# Simulated properties of CaAlSClO, polymorph S2 (part 1 of 4)

The nominal charges in CaAlSClO are Ca +2, Al +3, S -2, Cl -1 and O -2. A structure search gave the polymorphs and their orderings their names. “The learned potential” is the interatomic potential of that search. PET-MAD and PET-OMat are open learned potentials, and are named wherever they're used. Our DFT code, like VASP, is a plane-wave DFT code. These logs supplement a report on the compound, whose other calculations supply the inputs that aren't derived here.

S2, an ordered state, as relaxed in r²SCAN+rVV10 with no U, in fractional coordinates:
P1; a 7.382, b 11.366, c 15.669, α 96.8, β 97.9, γ 102.2
Ca 0.226 0.719 0.311
Ca 0.139 0.225 0.733
Ca 0.858 0.704 0.499
Ca 0.018 0.361 0.489
Ca 0.944 0.200 0.237
Ca 0.242 0.587 0.737
Ca 0.394 0.113 0.284
Ca 0.651 0.347 0.678
Ca 0.629 0.484 0.250
Ca 0.932 0.870 0.749
Ca 0.739 0.845 0.251
Ca 0.486 0.955 0.705
Al 0.005 0.908 0.055
Al 0.925 0.111 0.937
Al 0.951 0.631 0.053
Al 0.971 0.387 0.937
Al 0.671 0.241 0.031
Al 0.583 0.447 0.938
Al 0.625 0.969 0.041
Al 0.633 0.721 0.939
Al 0.336 0.572 0.047
Al 0.245 0.773 0.953
Al 0.293 0.297 0.048
Al 0.297 0.045 0.946
S 0.823 0.087 0.798
S 0.058 0.984 0.192
S 0.977 0.405 0.800
S 0.903 0.661 0.187
S 0.452 0.421 0.803
S 0.811 0.355 0.149
S 0.575 0.766 0.807
S 0.603 0.023 0.174
S 0.046 0.710 0.836
S 0.421 0.653 0.182
S 0.274 0.048 0.809
S 0.295 0.305 0.187
Cl 0.697 0.852 0.597
Cl 0.004 0.858 0.397
Cl 0.176 0.212 0.391
Cl 0.016 0.552 0.394
Cl 0.868 0.205 0.590
Cl 0.861 0.514 0.596
Cl 0.343 0.456 0.596
Cl 0.503 0.925 0.364
Cl 0.377 0.141 0.622
Cl 0.530 0.609 0.393
Cl 0.168 0.785 0.629
Cl 0.710 0.282 0.358
O 0.731 0.344 0.954
O 0.754 0.857 0.015
O 0.090 0.774 0.033
O 0.069 0.264 0.975
O 0.408 0.681 0.977
O 0.420 0.190 0.007
O 0.740 0.101 0.000
O 0.732 0.599 0.975
O 0.071 0.016 0.981
O 0.083 0.524 0.013
O 0.414 0.436 0.013
O 0.394 0.924 0.979
Ca has 6 or 7 S/Cl at 2.61–3.22 Å (uncounted ones from 3.27); Al has 4 S/O at 1.77–2.19 Å.
By those neighbours, the Ca polyhedra share corners, edges and faces with one another and form sheets; the Al polyhedra share corners with one another and form sheets. All the bonds between cations and anions together form a three-dimensional network.

A calculation below may use another cell or other axes, or relax the structure again.

## Charges and bonding of CaAlSClO in polymorph S2

It is one ordered structure, in space group P1.

Bader's analysis divides space at the surfaces across which the electron density has no gradient, so that each nucleus has a basin. The basins were found in the density of all electrons, rebuilt from the projector-augmented waves, with the weights of Yu and Trinkle in critic2. The smooth valence density was then added up in them, since a grid can't resolve the cusps at the nuclei.

The cell has 60 atoms, and these vectors in Å, which fix the axes x, y and z and all fractional coordinates: a₁ = (7.3821, 0.0029, 0.0009); a₂ = (-2.4108, 11.1074, -0.0010); a₃ = (-2.1485, -2.3699, 15.3386). The density is that of r²SCAN+rVV10 in VASP at 600 eV, on a 3×2×1 mesh of k-points, and is tabulated on a grid of 128×192×270 points.

```
       N       E                     dE             d eps       ncg     rms          rms(c)
DAV:   1    -0.607805458366E+03   -0.60781E+03   -0.13353E+01  2865   0.117E+01    0.697E+00
DAV:   2    -0.607805998676E+03   -0.54031E-03   -0.85597E-01  3315   0.435E+00    0.510E+00
DAV:   3    -0.607776995977E+03    0.29003E-01   -0.14822E-01  3360   0.149E+00    0.342E+00
DAV:   4    -0.607777113622E+03   -0.11765E-03   -0.35457E-02  3330   0.655E-01    0.282E-01
DAV:   5    -0.607777098520E+03    0.15102E-04   -0.29729E-03  3195   0.238E-01    0.206E-01
DAV:   6    -0.607777114948E+03   -0.16428E-04   -0.82740E-04  3405   0.976E-02    0.147E-01
DAV:   7    -0.607777107470E+03    0.74783E-05   -0.18733E-04  2745   0.574E-02    0.604E-02
DAV:   8    -0.607777125846E+03   -0.18376E-04   -0.90274E-05  2490   0.271E-02    0.206E-02
DAV:   9    -0.607777118917E+03    0.69286E-05   -0.12591E-05  1800   0.291E-02
   1 F= -.60777712E+03 E0= -.60777712E+03  d E =-.401114E-14
```

This is critic2's table, with the atoms in order of atomic number. Volumes are in bohr³, each of 0.14818 Å³. The last column has the valence electrons in each basin, and the columns cp, ncp and mult, which label the sites, aren't used. Nor are Pop and Lap, the sums of the whole density and its Laplacian, which the cusps spoil.

```
* Integrated atomic properties
# Integrable properties 1 to 4
# Id   cp   ncp   Name  Z   mult     Volume            Pop             Lap          electrons
  1    1    1      O    8   --   1.10343019E+02  9.71888468E+00 -2.10379496E-01  7.69152228E+00
  2    2    2      O    8   --   1.10765861E+02  9.70872992E+00  8.33661120E-01  7.68993397E+00
  3    3    3      O    8   --   1.09397200E+02  9.71764452E+00 -2.43976030E-01  7.68974136E+00
  4    4    4      O    8   --   1.11369262E+02  9.72724407E+00  2.37454108E-01  7.68899422E+00
  5    5    5      O    8   --   1.09643962E+02  9.72579106E+00  2.67952621E-01  7.69591522E+00
  6    6    6      O    8   --   1.09813862E+02  9.71922640E+00 -7.31371670E-02  7.68960716E+00
  7    7    7      O    8   --   1.11059961E+02  9.72166033E+00 -8.60896170E-02  7.69532348E+00
  8    8    8      O    8   --   1.11307549E+02  9.74341013E+00  1.46653300E-01  7.68519472E+00
  9    9    9      O    8   --   1.13239589E+02  9.81598959E+00  9.48667039E-02  7.69824773E+00
  10   10   10     O    8   --   1.10720988E+02  9.70460353E+00  1.40736072E-01  7.68508795E+00
  11   11   11     O    8   --   1.12240483E+02  9.73302094E+00  1.30206323E-01  7.69647345E+00
  12   12   12     O    8   --   1.08330652E+02  9.70458315E+00  3.92722309E-01  7.68976095E+00
  13   13   13     Al   13  --   2.80171743E+01  1.04403317E+01 -8.35895029E-02  5.60881536E-01
  14   14   14     Al   13  --   2.79244110E+01  1.04690517E+01 -2.43429104E-01  5.66419411E-01
  15   15   15     Al   13  --   2.85786453E+01  1.04914246E+01 -2.79368720E-01  5.60350439E-01
  16   16   16     Al   13  --   2.82592196E+01  1.05187533E+01  1.83375750E-01  5.61461049E-01
  17   17   17     Al   13  --   2.66757896E+01  1.05357097E+01  3.43794898E-01  5.64073701E-01
  18   18   18     Al   13  --   2.76598211E+01  1.04753058E+01 -2.35811909E-01  5.61237944E-01
  19   19   19     Al   13  --   2.69182011E+01  1.12033405E+01 -1.60246112E+00  5.60623516E-01
  20   20   20     Al   13  --   2.91157302E+01  1.04141729E+01 -2.36768791E-01  5.65598964E-01
  21   21   21     Al   13  --   2.74847862E+01  1.04984593E+01 -2.18396956E-01  5.60941650E-01
  22   22   22     Al   13  --   2.68193944E+01  1.03981846E+01  5.11801687E-02  5.64650425E-01
  23   23   23     Al   13  --   2.85967039E+01  1.05068400E+01 -2.90961273E-01  5.70673036E-01
  24   24   24     Al   13  --   2.66826807E+01  1.04273741E+01 -4.52040800E-01  5.62934281E-01
  25   25   25     S    16  --   2.24760034E+02  1.72406936E+01  2.90151585E-01  7.49965510E+00
  26   26   26     S    16  --   2.24508921E+02  1.74509908E+01 -3.09531477E-02  7.50125428E+00
  27   27   27     S    16  --   2.15917977E+02  1.80070310E+01 -4.44472666E-02  7.48792622E+00
  28   28   28     S    16  --   2.17139359E+02  1.73217285E+01  5.18807593E-01  7.49455316E+00
  29   29   29     S    16  --   2.30718328E+02  1.82570864E+01 -3.91688608E-02  7.50310012E+00
  30   30   30     S    16  --   2.20740670E+02  1.76474231E+01  5.73267316E-01  7.48148789E+00
  31   31   31     S    16  --   2.44279645E+02  1.77001411E+01 -6.09450582E-01  7.51415721E+00
  32   32   32     S    16  --   2.22917946E+02  1.74495510E+01  6.69114373E-01  7.50709747E+00
  33   33   33     S    16  --   2.21116139E+02  1.74318870E+01  8.79446364E-02  7.48010826E+00
  34   34   34     S    16  --   2.33222891E+02  1.75272668E+01  1.13545767E-01  7.50679069E+00
  35   35   35     S    16  --   2.22971773E+02  1.74216203E+01 -3.94881560E-01  7.50300510E+00
  36   36   36     S    16  --   2.45665147E+02  1.72225351E+01 -4.27487149E-01  7.50562143E+00
  37   37   37     Cl   17  --   2.61920610E+02  1.77071467E+01  4.18462951E-01  7.80304843E+00
  38   38   38     Cl   17  --   2.52447337E+02  1.77226434E+01 -1.31846965E+00  7.80315704E+00
  39   39   39     Cl   17  --   2.61256411E+02  1.74358733E+01 -1.67267169E-01  7.80189562E+00
  40   40   40     Cl   17  --   2.26345976E+02  1.82260849E+01  1.35563329E+00  7.81843009E+00
  41   41   41     Cl   17  --   2.52508936E+02  1.76446795E+01 -4.86205922E-01  7.80381596E+00
  42   42   42     Cl   17  --   2.25923566E+02  1.78690944E+01 -1.77180015E-01  7.81789893E+00
  43   43   43     Cl   17  --   2.50454974E+02  1.79126734E+01  2.56823589E-01  7.81396903E+00
  44   44   44     Cl   17  --   2.63653342E+02  1.74339461E+01  5.77924668E-01  7.81013024E+00
  45   45   45     Cl   17  --   2.63314699E+02  1.85307643E+01  6.75465726E-01  7.80836574E+00
  46   46   46     Cl   17  --   2.50856074E+02  1.85344176E+01 -4.84708635E-01  7.81433593E+00
  47   47   47     Cl   17  --   2.35090467E+02  1.76997592E+01 -8.79352185E-02  7.82124346E+00
  48   48   48     Cl   17  --   2.34585894E+02  1.81970868E+01  6.98668673E-02  7.82030464E+00
  49   49   49     Ca   20  --   9.74878793E+01  2.14674001E+01  3.27850607E-01  8.41347370E+00
  50   50   50     Ca   20  --   9.39895885E+01  1.88810653E+01 -3.08387517E-02  8.45531570E+00
  51   51   51     Ca   20  --   9.04400847E+01  1.86418164E+01 -1.46855538E-01  8.40373068E+00
  52   52   52     Ca   20  --   9.02702072E+01  1.86003152E+01  1.22321634E-01  8.40489376E+00
  53   53   53     Ca   20  --   9.36802651E+01  1.82503735E+01 -3.41406346E-02  8.46985141E+00
  54   54   54     Ca   20  --   9.40038912E+01  1.86507803E+01 -3.05358955E-02  8.43794370E+00
  55   55   55     Ca   20  --   9.23305291E+01  1.79377319E+01 -5.51291609E-02  8.43190363E+00
  56   56   56     Ca   20  --   9.77337541E+01  1.82491932E+01  4.90479262E-02  8.41387290E+00
  57   57   57     Ca   20  --   9.44476274E+01  1.79875948E+01  2.70175723E-02  8.43661407E+00
  58   58   58     Ca   20  --   9.37807798E+01  1.84518067E+01  2.18319970E-01  8.47122202E+00
  59   59   59     Ca   20  --   9.42675204E+01  1.84313010E+01 -2.16068406E-01  8.45205167E+00
  60   60   60     Ca   20  --   9.24039229E+01  1.82985648E+01 -1.36035390E-01  8.43212619E+00
------------------------------------------------------------------------------------------------
  Sum                            8.48811811E+03  8.92559804E+02 -4.71830908E-12  3.84000000E+02
```

critic2 took 18.7 s, reading the grids included, with 16 threads (Intel(R) Xeon(R) Processor).

The basins hold 384.000 of the cell's 384 valence electrons, and fill 1257.81 of its 1257.81 Å³. An atom's charge is the valence count that the calculation gives it, less the electrons N in its basin. Its radius is that of a sphere of the basin's volume.

| Site | Atoms | Fractional position | Valence | N | Charge (e) | Volume (Å³) | Radius (Å) |
| --- | --- | --- | --- | --- | --- | --- | --- |
| Ca1 | 1 | 0.226 0.719 0.311 | 10 | 8.414 | +1.586 | 14.45 | 1.51 |
| Ca2 | 1 | 0.139 0.225 0.733 | 10 | 8.455 | +1.545 | 13.93 | 1.49 |
| Ca3 | 1 | 0.858 0.704 0.499 | 10 | 8.404 | +1.596 | 13.40 | 1.47 |
| Ca4 | 1 | 0.018 0.361 0.489 | 10 | 8.405 | +1.595 | 13.38 | 1.47 |
| Ca5 | 1 | 0.944 0.200 0.237 | 10 | 8.470 | +1.530 | 13.88 | 1.49 |
| Ca6 | 1 | 0.242 0.587 0.737 | 10 | 8.438 | +1.562 | 13.93 | 1.49 |
| Ca7 | 1 | 0.394 0.113 0.284 | 10 | 8.432 | +1.568 | 13.68 | 1.48 |
| Ca8 | 1 | 0.651 0.347 0.678 | 10 | 8.414 | +1.586 | 14.48 | 1.51 |
| Ca9 | 1 | 0.629 0.484 0.250 | 10 | 8.437 | +1.563 | 14.00 | 1.49 |
| Ca10 | 1 | 0.932 0.870 0.749 | 10 | 8.471 | +1.529 | 13.90 | 1.49 |
| Ca11 | 1 | 0.739 0.845 0.251 | 10 | 8.452 | +1.548 | 13.97 | 1.49 |
| Ca12 | 1 | 0.486 0.955 0.705 | 10 | 8.432 | +1.568 | 13.69 | 1.48 |
| Al1 | 1 | 0.005 0.908 0.055 | 3 | 0.561 | +2.439 | 4.15 | 1.00 |
| Al2 | 1 | 0.925 0.111 0.937 | 3 | 0.566 | +2.434 | 4.14 | 1.00 |
| Al3 | 1 | 0.951 0.631 0.053 | 3 | 0.560 | +2.440 | 4.23 | 1.00 |
| Al4 | 1 | 0.971 0.387 0.937 | 3 | 0.561 | +2.438 | 4.19 | 1.00 |
| Al5 | 1 | 0.671 0.241 0.031 | 3 | 0.564 | +2.436 | 3.95 | 0.98 |
| Al6 | 1 | 0.583 0.447 0.938 | 3 | 0.561 | +2.439 | 4.10 | 0.99 |
| Al7 | 1 | 0.625 0.969 0.041 | 3 | 0.561 | +2.439 | 3.99 | 0.98 |
| Al8 | 1 | 0.633 0.721 0.939 | 3 | 0.566 | +2.434 | 4.31 | 1.01 |
| Al9 | 1 | 0.336 0.572 0.047 | 3 | 0.561 | +2.439 | 4.07 | 0.99 |
| Al10 | 1 | 0.245 0.773 0.953 | 3 | 0.565 | +2.435 | 3.97 | 0.98 |
| Al11 | 1 | 0.293 0.297 0.048 | 3 | 0.571 | +2.429 | 4.24 | 1.00 |
| Al12 | 1 | 0.297 0.045 0.946 | 3 | 0.563 | +2.437 | 3.95 | 0.98 |
| S1 | 1 | 0.823 0.087 0.798 | 6 | 7.500 | -1.500 | 33.31 | 2.00 |
| S2 | 1 | 0.058 0.984 0.192 | 6 | 7.501 | -1.501 | 33.27 | 2.00 |
| S3 | 1 | 0.977 0.405 0.800 | 6 | 7.488 | -1.488 | 32.00 | 1.97 |
| S4 | 1 | 0.903 0.661 0.187 | 6 | 7.495 | -1.495 | 32.18 | 1.97 |
| S5 | 1 | 0.452 0.421 0.803 | 6 | 7.503 | -1.503 | 34.19 | 2.01 |
| S6 | 1 | 0.811 0.355 0.149 | 6 | 7.481 | -1.481 | 32.71 | 1.98 |
| S7 | 1 | 0.575 0.766 0.807 | 6 | 7.514 | -1.514 | 36.20 | 2.05 |
| S8 | 1 | 0.603 0.023 0.174 | 6 | 7.507 | -1.507 | 33.03 | 1.99 |
| S9 | 1 | 0.046 0.710 0.836 | 6 | 7.480 | -1.480 | 32.77 | 1.99 |
| S10 | 1 | 0.421 0.653 0.182 | 6 | 7.507 | -1.507 | 34.56 | 2.02 |
| S11 | 1 | 0.274 0.048 0.809 | 6 | 7.503 | -1.503 | 33.04 | 1.99 |
| S12 | 1 | 0.295 0.305 0.187 | 6 | 7.506 | -1.506 | 36.40 | 2.06 |
| Cl1 | 1 | 0.697 0.852 0.597 | 7 | 7.803 | -0.803 | 38.81 | 2.10 |
| Cl2 | 1 | 0.004 0.859 0.397 | 7 | 7.803 | -0.803 | 37.41 | 2.07 |
| Cl3 | 1 | 0.176 0.212 0.391 | 7 | 7.802 | -0.802 | 38.71 | 2.10 |
| Cl4 | 1 | 0.016 0.552 0.394 | 7 | 7.818 | -0.818 | 33.54 | 2.00 |
| Cl5 | 1 | 0.868 0.205 0.590 | 7 | 7.804 | -0.804 | 37.42 | 2.07 |
| Cl6 | 1 | 0.861 0.514 0.596 | 7 | 7.818 | -0.818 | 33.48 | 2.00 |
| Cl7 | 1 | 0.343 0.456 0.596 | 7 | 7.814 | -0.814 | 37.11 | 2.07 |
| Cl8 | 1 | 0.503 0.925 0.364 | 7 | 7.810 | -0.810 | 39.07 | 2.10 |
| Cl9 | 1 | 0.377 0.141 0.622 | 7 | 7.808 | -0.808 | 39.02 | 2.10 |
| Cl10 | 1 | 0.530 0.609 0.393 | 7 | 7.814 | -0.814 | 37.17 | 2.07 |
| Cl11 | 1 | 0.168 0.785 0.629 | 7 | 7.821 | -0.821 | 34.84 | 2.03 |
| Cl12 | 1 | 0.710 0.282 0.358 | 7 | 7.820 | -0.820 | 34.76 | 2.02 |
| O1 | 1 | 0.731 0.344 0.954 | 6 | 7.691 | -1.691 | 16.35 | 1.57 |
| O2 | 1 | 0.754 0.857 0.015 | 6 | 7.690 | -1.690 | 16.41 | 1.58 |
| O3 | 1 | 0.090 0.774 0.033 | 6 | 7.690 | -1.690 | 16.21 | 1.57 |
| O4 | 1 | 0.069 0.264 0.975 | 6 | 7.689 | -1.689 | 16.50 | 1.58 |
| O5 | 1 | 0.408 0.681 0.977 | 6 | 7.696 | -1.696 | 16.25 | 1.57 |
| O6 | 1 | 0.420 0.190 0.007 | 6 | 7.690 | -1.690 | 16.27 | 1.57 |
| O7 | 1 | 0.740 0.101 0.000 | 6 | 7.695 | -1.695 | 16.46 | 1.58 |
| O8 | 1 | 0.732 0.599 0.975 | 6 | 7.685 | -1.685 | 16.49 | 1.58 |
| O9 | 1 | 0.071 0.016 0.981 | 6 | 7.698 | -1.698 | 16.78 | 1.59 |
| O10 | 1 | 0.083 0.524 0.013 | 6 | 7.685 | -1.685 | 16.41 | 1.58 |
| O11 | 1 | 0.414 0.436 0.013 | 6 | 7.697 | -1.697 | 16.63 | 1.58 |
| O12 | 1 | 0.394 0.924 0.979 | 6 | 7.690 | -1.690 | 16.05 | 1.56 |

For an error bar the charges were found again in r²SCAN with lighter settings: 500 eV, a 2×1×1 mesh, a grid of 108×160×216 points and no rVV10.

```
* Integrated atomic properties
# Integrable properties 1 to 4
# Id   cp   ncp   Name  Z   mult     Volume            Pop             Lap          electrons
  1    1    1      O    8   --   1.10300923E+02  9.89721083E+00  5.46524467E-01  7.68858091E+00
  2    2    2      O    8   --   1.10739781E+02  9.70348337E+00  2.13899380E-01  7.68729002E+00
  3    3    3      O    8   --   1.09332298E+02  9.81264378E+00 -7.40430819E-02  7.68677389E+00
  4    4    4      O    8   --   1.11412187E+02  9.67603452E+00  1.48736941E-01  7.68687094E+00
  5    5    5      O    8   --   1.09646214E+02  9.91377140E+00  1.67981085E-01  7.69402329E+00
  6    6    6      O    8   --   1.09945377E+02  9.67442521E+00  1.37161013E-01  7.68806240E+00
  7    7    7      O    8   --   1.11030574E+02  9.78907219E+00  1.84247265E-01  7.69248048E+00
  8    8    8      O    8   --   1.11400059E+02  9.70015433E+00 -9.47016031E-02  7.68310178E+00
  9    9    9      O    8   --   1.13223689E+02  9.72830842E+00  8.76041395E-02  7.69589215E+00
  10   10   10     O    8   --   1.10839582E+02  9.91944690E+00 -2.00236901E-03  7.68330625E+00
  11   11   11     O    8   --   1.12224841E+02  9.78586954E+00 -2.62313247E-01  7.69432491E+00
  12   12   12     O    8   --   1.08396965E+02  9.68864709E+00 -5.83302421E-01  7.68695359E+00
  13   13   13     Al   13  --   2.81443195E+01  1.04334428E+01  6.60282705E-01  5.64203944E-01
  14   14   14     Al   13  --   2.80799611E+01  1.03915118E+01  5.29328231E-03  5.70008902E-01
  15   15   15     Al   13  --   2.87162978E+01  1.03921528E+01 -1.40175771E-01  5.63642080E-01
  16   16   16     Al   13  --   2.83842651E+01  1.06135843E+01 -4.93862535E-01  5.64603706E-01
  17   17   17     Al   13  --   2.69340834E+01  1.02185302E+01  1.79961505E-02  5.68916440E-01
  18   18   18     Al   13  --   2.78185455E+01  1.03206913E+01 -5.57525529E-01  5.64884236E-01
  19   19   19     Al   13  --   2.71296867E+01  1.04371837E+01  1.70650869E-01  5.64813577E-01
  20   20   20     Al   13  --   2.92344801E+01  1.04540584E+01  3.22892702E-02  5.68581894E-01
  21   21   21     Al   13  --   2.76584308E+01  1.04226183E+01  5.48557640E-01  5.64777786E-01
  22   22   22     Al   13  --   2.71032058E+01  1.03665173E+01 -2.71602688E-01  5.69949371E-01
  23   23   23     Al   13  --   2.86965039E+01  1.02679594E+01  3.09691190E-01  5.73510889E-01
  24   24   24     Al   13  --   2.68569421E+01  1.04220731E+01  7.25924302E-01  5.66557006E-01
  25   25   25     S    16  --   2.24492352E+02  1.74766105E+01  9.01985893E-02  7.49787707E+00
  26   26   26     S    16  --   2.24254363E+02  1.70979063E+01 -5.97775960E-01  7.49980206E+00
  27   27   27     S    16  --   2.15612930E+02  1.75498247E+01  2.17162177E-01  7.48727456E+00
  28   28   28     S    16  --   2.16857828E+02  1.70163003E+01  2.00096598E-03  7.49400927E+00
  29   29   29     S    16  --   2.30344747E+02  1.70097276E+01 -5.55767992E-01  7.50110468E+00
  30   30   30     S    16  --   2.20333036E+02  1.75885558E+01 -8.59542066E-02  7.47925855E+00
  31   31   31     S    16  --   2.44110191E+02  1.70762895E+01  4.80820285E-01  7.51321207E+00
  32   32   32     S    16  --   2.22485319E+02  1.73754320E+01 -4.63583806E-01  7.50450382E+00
  33   33   33     S    16  --   2.20735461E+02  1.72349283E+01 -1.46181779E-01  7.47771482E+00
  34   34   34     S    16  --   2.32848702E+02  1.70503154E+01 -8.10387007E-02  7.50453680E+00
  35   35   35     S    16  --   2.22580523E+02  1.72453514E+01 -4.71890019E-02  7.50036984E+00
  36   36   36     S    16  --   2.45498029E+02  1.72083806E+01 -3.47239316E-01  7.50464335E+00
  37   37   37     Cl   17  --   2.61522643E+02  1.78191070E+01 -2.09240298E-01  7.80234138E+00
  38   38   38     Cl   17  --   2.52205123E+02  1.72454730E+01 -6.88137231E-02  7.80270908E+00
  39   39   39     Cl   17  --   2.60865420E+02  1.76231857E+01 -4.15798911E-01  7.80129745E+00
  40   40   40     Cl   17  --   2.26157042E+02  1.79220636E+01  9.79369984E-02  7.81808305E+00
  41   41   41     Cl   17  --   2.52274457E+02  1.74563413E+01  5.49922195E-01  7.80340921E+00
  42   42   42     Cl   17  --   2.25722547E+02  1.76493373E+01  4.53267893E-02  7.81752831E+00
  43   43   43     Cl   17  --   2.50409236E+02  1.84684719E+01 -9.80361974E-01  7.81402615E+00
  44   44   44     Cl   17  --   2.63634347E+02  1.75853392E+01 -6.34674313E-01  7.80980189E+00
  45   45   45     Cl   17  --   2.63235302E+02  1.72229863E+01  4.75920635E-01  7.80805693E+00
  46   46   46     Cl   17  --   2.50814705E+02  1.76851067E+01  3.13224103E-01  7.81448565E+00
  47   47   47     Cl   17  --   2.34969966E+02  1.77970609E+01 -5.04634330E-02  7.82104623E+00
  48   48   48     Cl   17  --   2.34498203E+02  1.74169948E+01  2.66727688E-01  7.82007467E+00
  49   49   49     Ca   20  --   9.79095605E+01  1.84265591E+01  1.60471773E-02  8.41422716E+00
  50   50   50     Ca   20  --   9.42873275E+01  1.86212141E+01 -1.10328043E-01  8.45590007E+00
  51   51   51     Ca   20  --   9.05642796E+01  1.78836778E+01  9.77797726E-02  8.40402447E+00
  52   52   52     Ca   20  --   9.03860031E+01  1.81345280E+01 -4.00395970E-02  8.40516049E+00
  53   53   53     Ca   20  --   9.39783179E+01  1.96057433E+01  6.97848365E-01  8.47056967E+00
  54   54   54     Ca   20  --   9.42556679E+01  1.93123042E+01  1.59948881E-01  8.43835547E+00
  55   55   55     Ca   20  --   9.27315872E+01  1.77853992E+01 -3.40036905E-02  8.43290247E+00
  56   56   56     Ca   20  --   9.81619517E+01  1.75412251E+01 -2.84084444E-03  8.41467040E+00
  57   57   57     Ca   20  --   9.47031226E+01  1.82982302E+01  8.84427620E-02  8.43716577E+00
  58   58   58     Ca   20  --   9.40710136E+01  1.81953616E+01  1.73605779E-01  8.47215199E+00
  59   59   59     Ca   20  --   9.45712578E+01  1.87165747E+01 -2.10762754E-01  8.45249192E+00
  60   60   60     Ca   20  --   9.27863374E+01  1.80058175E+01 -1.68165275E-01  8.43310095E+00
------------------------------------------------------------------------------------------------
  Sum                            8.48811811E+03  8.81377115E+02 -8.86921092E-12  3.83999998E+02
```

critic2 took 8.7 s, reading the grids included, with 16 threads (AMD EPYC).

Then they were found with those settings in the hybrid HSE06.

```
       N       E                     dE             d eps       ncg     rms          rms(c)
DAV:   1    -0.465846806816E+03   -0.46585E+03   -0.60651E+00  1470   0.824E+00    0.145E+01
DAV:   2    -0.465928184876E+03   -0.81378E-01   -0.65277E-01  1920   0.279E+00    0.191E+01
DAV:   3    -0.465923874908E+03    0.43100E-02   -0.40058E-02  1950   0.623E-01    0.156E+01
DAV:   4    -0.465921194384E+03    0.26805E-02   -0.68879E-03  1590   0.209E-01    0.119E+01
DAV:   5    -0.465919775257E+03    0.14191E-02   -0.10638E-03  1080   0.103E-01    0.894E+00
DAV:   6    -0.465918973084E+03    0.80217E-03   -0.74111E-04  1080   0.124E-01    0.670E+00
DAV:   7    -0.465918553582E+03    0.41950E-03   -0.70149E-04   900   0.114E-01    0.501E+00
DAV:   8    -0.465918342685E+03    0.21090E-03   -0.64016E-04   900   0.118E-01    0.375E+00
DAV:   9    -0.465918236954E+03    0.10573E-03   -0.55431E-04   900   0.109E-01    0.280E+00
DAV:  10    -0.465918189507E+03    0.47447E-04   -0.49982E-04  1020   0.102E-01    0.208E+00
DAV:  11    -0.465918165022E+03    0.24485E-04   -0.33843E-04   900   0.861E-02    0.154E+00
DAV:  12    -0.465918150721E+03    0.14301E-04   -0.26230E-04   900   0.777E-02    0.114E+00
DAV:  13    -0.465918141441E+03    0.92802E-05   -0.19791E-04   720   0.674E-02    0.841E-01
DAV:  14    -0.465918134805E+03    0.66363E-05   -0.15316E-04   720   0.595E-02
   1 F= -.46591813E+03 E0= -.46591813E+03  d E =-.132338E-16
```

```
* Integrated atomic properties
# Integrable properties 1 to 4
# Id   cp   ncp   Name  Z   mult     Volume            Pop             Lap          electrons
  1    1    1      O    8   --   1.10134492E+02  9.89145675E+00  5.47428981E-01  7.68264074E+00
  2    2    2      O    8   --   1.10475949E+02  9.69703915E+00  1.99178219E-01  7.68056324E+00
  3    3    3      O    8   --   1.09164472E+02  9.80708222E+00 -8.26774642E-02  7.68098200E+00
  4    4    4      O    8   --   1.11163249E+02  9.66969244E+00  1.62278339E-01  7.68023985E+00
  5    5    5      O    8   --   1.09448031E+02  9.90783560E+00  1.80165599E-01  7.68789357E+00
  6    6    6      O    8   --   1.09707630E+02  9.66806345E+00  1.31858421E-01  7.68140629E+00
  7    7    7      O    8   --   1.10800378E+02  9.78287210E+00  1.88286152E-01  7.68603530E+00
  8    8    8      O    8   --   1.11126771E+02  9.69325955E+00 -7.50758703E-02  7.67590226E+00
  9    9    9      O    8   --   1.12978106E+02  9.72192474E+00  8.98610790E-02  7.68922770E+00
  10   10   10     O    8   --   1.10572971E+02  9.91265217E+00 -5.19531307E-03  7.67629352E+00
  11   11   11     O    8   --   1.11981204E+02  9.77919445E+00 -2.37392797E-01  7.68742176E+00
  12   12   12     O    8   --   1.08136858E+02  9.68201434E+00 -5.61362992E-01  7.68002485E+00
  13   13   13     Al   13  --   2.84652516E+01  1.04476977E+01  6.49213768E-01  5.77860448E-01
  14   14   14     Al   13  --   2.83967960E+01  1.04057954E+01  9.88898993E-03  5.83704049E-01
  15   15   15     Al   13  --   2.90380343E+01  1.04065175E+01 -1.48048533E-01  5.77409784E-01
  16   16   16     Al   13  --   2.87142066E+01  1.06279877E+01 -4.84811375E-01  5.78402414E-01
  17   17   17     Al   13  --   2.72212986E+01  1.02330181E+01  1.54896556E-02  5.82782264E-01
  18   18   18     Al   13  --   2.81430616E+01  1.03350897E+01 -5.60367455E-01  5.78674149E-01
  19   19   19     Al   13  --   2.74165546E+01  1.04511493E+01  1.78319412E-01  5.78161651E-01
  20   20   20     Al   13  --   2.95534242E+01  1.04685503E+01 -5.46528140E-03  5.82472885E-01
  21   21   21     Al   13  --   2.79743546E+01  1.04368603E+01  5.45641526E-01  5.78410254E-01
  22   22   22     Al   13  --   2.73975291E+01  1.03810585E+01 -2.73996726E-01  5.83858670E-01
  23   23   23     Al   13  --   2.90476498E+01  1.02827359E+01  3.02145137E-01  5.87698850E-01
  24   24   24     Al   13  --   2.71474818E+01  1.04361092E+01  7.20969954E-01  5.79980430E-01
  25   25   25     S    16  --   2.24363000E+02  1.74741329E+01  9.70809099E-02  7.49518416E+00
  26   26   26     S    16  --   2.24135885E+02  1.70956767E+01 -5.72283522E-01  7.49734323E+00
  27   27   27     S    16  --   2.15539840E+02  1.75484476E+01  2.00033474E-01  7.48558562E+00
  28   28   28     S    16  --   2.16807674E+02  1.70147620E+01  1.80990600E-02  7.49216371E+00
  29   29   29     S    16  --   2.30271620E+02  1.70071775E+01 -5.23097138E-01  7.49838172E+00
  30   30   30     S    16  --   2.20264384E+02  1.75852826E+01 -1.10806412E-01  7.47551196E+00
  31   31   31     S    16  --   2.44120016E+02  1.70737705E+01  4.89732066E-01  7.51037375E+00
  32   32   32     S    16  --   2.22431043E+02  1.73726497E+01 -4.69644554E-01  7.50148063E+00
  33   33   33     S    16  --   2.20667898E+02  1.72319615E+01 -1.23867183E-01  7.47424700E+00
  34   34   34     S    16  --   2.32811008E+02  1.70479680E+01 -9.00801471E-02  7.50201514E+00
  35   35   35     S    16  --   2.22477095E+02  1.72423349E+01 -9.29808884E-02  7.49715504E+00
  36   36   36     S    16  --   2.45399552E+02  1.72053799E+01 -3.29635476E-01  7.50142178E+00
  37   37   37     Cl   17  --   2.61607753E+02  1.78235695E+01 -1.92698296E-01  7.80799433E+00
  38   38   38     Cl   17  --   2.52358482E+02  1.72504998E+01 -5.00106298E-02  7.80888362E+00
  39   39   39     Cl   17  --   2.60963996E+02  1.76278564E+01 -4.00793184E-01  7.80713412E+00
  40   40   40     Cl   17  --   2.26223164E+02  1.79264376E+01  7.68647106E-02  7.82310954E+00
  41   41   41     Cl   17  --   2.52433593E+02  1.74613280E+01  5.72965020E-01  7.80953931E+00
  42   42   42     Cl   17  --   2.25791050E+02  1.76536334E+01 -2.26229558E-03  7.82245643E+00
  43   43   43     Cl   17  --   2.50559974E+02  1.84736368E+01 -9.72830728E-01  7.82000431E+00
  44   44   44     Cl   17  --   2.63824938E+02  1.75900928E+01 -6.48565563E-01  7.81581286E+00
  45   45   45     Cl   17  --   2.63438993E+02  1.72278520E+01  4.39528844E-01  7.81417507E+00
  46   46   46     Cl   17  --   2.50951675E+02  1.76902277E+01  3.27189565E-01  7.82043825E+00
  47   47   47     Cl   17  --   2.35061564E+02  1.78014821E+01 -4.04204004E-02  7.82614933E+00
  48   48   48     Cl   17  --   2.34587180E+02  1.74214032E+01  2.68571255E-01  7.82514054E+00
  49   49   49     Ca   20  --   9.77572252E+01  1.84162469E+01  1.20099430E-02  8.40423339E+00
  50   50   50     Ca   20  --   9.41523492E+01  1.86105717E+01 -9.16986265E-02  8.44540229E+00
  51   51   51     Ca   20  --   9.04139824E+01  1.78735201E+01  1.02816526E-01  8.39435064E+00
  52   52   52     Ca   20  --   9.02349058E+01  1.81243634E+01 -3.22828882E-02  8.39545403E+00
  53   53   53     Ca   20  --   9.38458127E+01  1.95952662E+01  6.63617724E-01  8.46007133E+00
  54   54   54     Ca   20  --   9.41362771E+01  1.93020288E+01  1.33929016E-01  8.42808355E+00
  55   55   55     Ca   20  --   9.26283957E+01  1.77758439E+01 -2.89475892E-02  8.42359962E+00
  56   56   56     Ca   20  --   9.80199937E+01  1.75309933E+01 -2.55098132E-03  8.40482186E+00
  57   57   57     Ca   20  --   9.45879433E+01  1.82879842E+01  9.02723264E-02  8.42701951E+00
  58   58   58     Ca   20  --   9.39193212E+01  1.81845849E+01  1.56375793E-01  8.46147327E+00
  59   59   59     Ca   20  --   9.44369499E+01  1.87059925E+01 -2.09295792E-01  8.44204322E+00
  60   60   60     Ca   20  --   9.26878214E+01  1.79961739E+01 -1.50665363E-01  8.42369704E+00
------------------------------------------------------------------------------------------------
  Sum                            8.48811811E+03  8.81376789E+02  2.31112351E-12  3.83999998E+02
```

The error bar is the root of the sum of the squares of the two changes in each element's mean. It covers the settings and the choice between these two functionals, and not the choice of how to divide space.

| Element | First run (e) | Lighter settings (e) | HSE06 (e) | ± |
| --- | --- | --- | --- | --- |
| Ca | +1.565 | +1.564 | +1.574 | 0.010 |
| Al | +2.437 | +2.433 | +2.419 | 0.014 |
| S | -1.499 | -1.497 | -1.494 | 0.003 |
| Cl | -0.811 | -0.811 | -0.817 | 0.006 |
| O | -1.691 | -1.689 | -1.682 | 0.007 |

Hirshfeld's rule divides space otherwise. It shares the density at each point among the atoms in proportion to their free, neutral densities, and usually gives smaller charges. Here it was applied to the smooth valence density of the first run.

```
* Integrated atomic properties
# Integrable properties 1 to 4
# Id   cp   ncp   Name  Z   mult     Volume            Pop             Lap          electrons
  1    1    1      O    8   --   5.41852754E+01  8.32482939E+00 -3.19576974E+00  6.27541160E+00
  2    2    2      O    8   --   5.33834562E+01  8.30709312E+00 -3.23748577E+00  6.26760448E+00
  3    3    3      O    8   --   5.40796043E+01  8.32682110E+00 -3.19520394E+00  6.27756379E+00
  4    4    4      O    8   --   5.36743334E+01  8.32830887E+00 -3.24425812E+00  6.27080558E+00
  5    5    5      O    8   --   5.30475693E+01  8.32296249E+00 -3.22994172E+00  6.27157131E+00
  6    6    6      O    8   --   5.35139750E+01  8.32048625E+00 -3.22239982E+00  6.26871076E+00
  7    7    7      O    8   --   5.29400191E+01  8.31307842E+00 -3.24201398E+00  6.26414958E+00
  8    8    8      O    8   --   5.42663576E+01  8.35174086E+00 -3.21743171E+00  6.27397904E+00
  9    9    9      O    8   --   5.34944543E+01  8.40401044E+00 -3.25757638E+00  6.26609038E+00
  10   10   10     O    8   --   5.41620136E+01  8.31060919E+00 -3.22248730E+00  6.27147048E+00
  11   11   11     O    8   --   5.36238266E+01  8.32586745E+00 -3.24609753E+00  6.26964160E+00
  12   12   12     O    8   --   5.30007287E+01  8.30262942E+00 -3.21998206E+00  6.26448332E+00
  13   13   13     Al   13  --   1.20952067E+02  1.24613813E+01  3.74531448E+00  2.60916227E+00
  14   14   14     Al   13  --   1.18111822E+02  1.24891723E+01  3.71455171E+00  2.61448425E+00
  15   15   15     Al   13  --   1.20710858E+02  1.25128299E+01  3.79712384E+00  2.60647439E+00
  16   16   16     Al   13  --   1.20135517E+02  1.25398481E+01  3.78926187E+00  2.60803910E+00
  17   17   17     Al   13  --   1.15140528E+02  1.25879326E+01  3.73296621E+00  2.64477968E+00
  18   18   18     Al   13  --   1.22344650E+02  1.25038987E+01  3.76473345E+00  2.61618890E+00
  19   19   19     Al   13  --   1.16777066E+02  1.32345498E+01  3.74332824E+00  2.62156084E+00
  20   20   20     Al   13  --   1.21618287E+02  1.24293667E+01  3.74865286E+00  2.60617454E+00
  21   21   21     Al   13  --   1.20881461E+02  1.25295835E+01  3.75421223E+00  2.61884264E+00
  22   22   22     Al   13  --   1.15116318E+02  1.24511331E+01  3.73257666E+00  2.64621798E+00
  23   23   23     Al   13  --   1.22212756E+02  1.25243735E+01  3.72499256E+00  2.61451519E+00
  24   24   24     Al   13  --   1.17471181E+02  1.24634076E+01  3.73259700E+00  2.62847559E+00
  25   25   25     S    16  --   1.41385250E+02  1.59784954E+01 -1.51758443E+00  6.24269351E+00
  26   26   26     S    16  --   1.40309011E+02  1.61906356E+01 -1.51996868E+00  6.24607439E+00
  27   27   27     S    16  --   1.38706919E+02  1.67818295E+01 -1.47292242E+00  6.26773597E+00
  28   28   28     S    16  --   1.38868310E+02  1.60907935E+01 -1.48774349E+00  6.26863664E+00
  29   29   29     S    16  --   1.42656047E+02  1.70079071E+01 -1.50174630E+00  6.25821325E+00
  30   30   30     S    16  --   1.43699215E+02  1.64434321E+01 -1.35647520E+00  6.28047385E+00
  31   31   31     S    16  --   1.50053045E+02  1.64423764E+01 -1.54493372E+00  6.26022913E+00
  32   32   32     S    16  --   1.39150512E+02  1.61843271E+01 -1.49998521E+00  6.24693494E+00
  33   33   33     S    16  --   1.43842569E+02  1.62280699E+01 -1.34881633E+00  6.27921061E+00
  34   34   34     S    16  --   1.44347169E+02  1.62747837E+01 -1.51123314E+00  6.25869794E+00
  35   35   35     S    16  --   1.38786981E+02  1.61603246E+01 -1.48358600E+00  6.24671833E+00
  36   36   36     S    16  --   1.51161586E+02  1.59692944E+01 -1.51638316E+00  6.25640046E+00
  37   37   37     Cl   17  --   1.73072205E+02  1.70401608E+01 -1.47272080E+00  7.14308631E+00
  38   38   38     Cl   17  --   1.72380268E+02  1.70612974E+01 -1.46587673E+00  7.14856792E+00
  39   39   39     Cl   17  --   1.72831666E+02  1.67713328E+01 -1.46847412E+00  7.14431428E+00
  40   40   40     Cl   17  --   1.49524809E+02  1.75111705E+01 -1.62622709E+00  7.11086264E+00
  41   41   41     Cl   17  --   1.72420036E+02  1.69830171E+01 -1.46334681E+00  7.14889858E+00
  42   42   42     Cl   17  --   1.49253031E+02  1.71512045E+01 -1.63435925E+00  7.10739503E+00
  43   43   43     Cl   17  --   1.66679010E+02  1.72411780E+01 -1.50674272E+00  7.14882993E+00
  44   44   44     Cl   17  --   1.77110919E+02  1.67770017E+01 -1.45339329E+00  7.15959543E+00
  45   45   45     Cl   17  --   1.77107322E+02  1.78753338E+01 -1.45818410E+00  7.15932790E+00
  46   46   46     Cl   17  --   1.67081470E+02  1.78641571E+01 -1.50576282E+00  7.15046350E+00
  47   47   47     Cl   17  --   1.54945999E+02  1.69792025E+01 -1.63614548E+00  7.10806380E+00
  48   48   48     Cl   17  --   1.54589859E+02  1.74784622E+01 -1.63444916E+00  7.10909258E+00
  49   49   49     Ca   20  --   2.41826778E+02  2.27529666E+01  2.54571057E+00  9.68352049E+00
  50   50   50     Ca   20  --   2.08726487E+02  2.01732981E+01  2.32225194E+00  9.72840534E+00
  51   51   51     Ca   20  --   2.49850207E+02  1.99565623E+01  2.90546947E+00  9.70444222E+00
  52   52   52     Ca   20  --   2.49271109E+02  1.99160878E+01  2.90195770E+00  9.70658111E+00
  53   53   53     Ca   20  --   2.08682664E+02  1.95344264E+01  2.25749013E+00  9.73352911E+00
  54   54   54     Ca   20  --   2.10890746E+02  1.99603382E+01  2.41555532E+00  9.72841488E+00
  55   55   55     Ca   20  --   2.37286279E+02  1.92368352E+01  2.47974754E+00  9.71405428E+00
  56   56   56     Ca   20  --   2.41298759E+02  1.95314343E+01  2.55400511E+00  9.68063019E+00
  57   57   57     Ca   20  --   2.11851907E+02  1.92937714E+01  2.40483679E+00  9.72396372E+00
  58   58   58     Ca   20  --   2.08498040E+02  1.97347561E+01  2.24344867E+00  9.73379935E+00
  59   59   59     Ca   20  --   2.08801748E+02  1.97227123E+01  2.32900902E+00  9.72415852E+00
  60   60   60     Ca   20  --   2.36326053E+02  1.95949132E+01  2.47791514E+00  9.71158653E+00
------------------------------------------------------------------------------------------------
  Sum                            8.48811811E+03  8.92559804E+02  1.63868474E-10  3.84000000E+02
```

critic2 took 37.2 s, reading the grids included, with 16 threads (Intel(R) Xeon(R) Processor).

| Element | Valence | Mean N | Hirshfeld charge (e) | Bader charge (e) |
| --- | --- | --- | --- | --- |
| Ca | 10 | 9.714 | +0.286 | +1.565 |
| Al | 3 | 2.620 | +0.380 | +2.437 |
| S | 6 | 6.259 | -0.259 | -1.499 |
| Cl | 7 | 7.137 | -0.137 | -0.811 |
| O | 6 | 6.270 | -0.270 | -1.691 |

The nominal charges are oxidation states that were assumed with the composition, and not calculated, so they need not be this structure's. Against them the mean Bader charges are Ca +1.56 for +2 (78%), Al +2.44 for +3 (81%), S -1.50 for -2 (75%), Cl -0.81 for -1 (81%) and O -1.69 for -2 (85%).

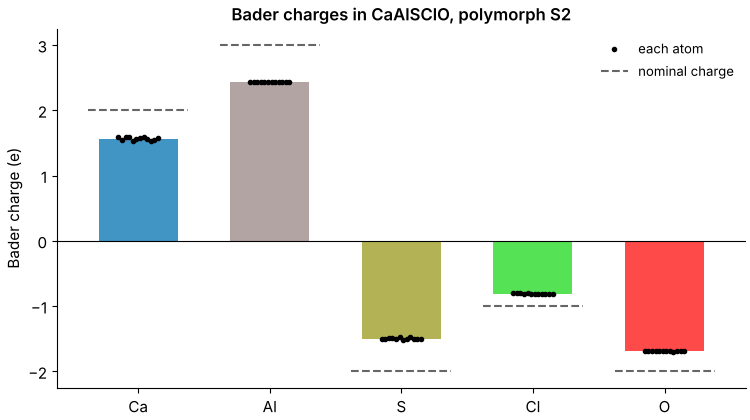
The Bader charge of each atom (dots) and each element's mean (bars), with the assumed nominal charges (dashed).

Neighbours are pairs with no third atom in the sphere that they span, and within 1.2 times either atom's nearest distance, with each distance scaled by the two covalent radii. A contact with under a fifth of the density of the densest one between the same elements is left out, as is one whose line dips twice. Along each pair's straight line the density of all electrons was interpolated, and its least value found. That lies close to the bond critical point of an unbent bond. It is low where closed shells touch, and higher where electrons are shared. Its place divides the distance into two radii.

| Pair | Distance (Å) | In the cell | Least density (e/Å³) | First radius (Å) | Second radius (Å) |
| --- | --- | --- | --- | --- | --- |
| Al12–O12 | 1.772 | 1 | 0.643 | 0.74 | 1.03 |
| Al1–O3 | 1.778 | 1 | 0.637 | 0.75 | 1.03 |
| Al7–O12 | 1.778 | 1 | 0.629 | 0.75 | 1.03 |
| Al2–O7 | 1.780 | 1 | 0.627 | 0.75 | 1.03 |
| Al6–O1 | 1.781 | 1 | 0.629 | 0.75 | 1.03 |
| Al7–O2 | 1.785 | 1 | 0.625 | 0.75 | 1.04 |
| Al12–O6 | 1.786 | 1 | 0.619 | 0.75 | 1.04 |
| Al10–O5 | 1.790 | 1 | 0.617 | 0.75 | 1.04 |
| Al9–O5 | 1.793 | 1 | 0.609 | 0.75 | 1.04 |
| Al5–O6 | 1.796 | 1 | 0.600 | 0.75 | 1.04 |
| Al5–O7 | 1.797 | 1 | 0.601 | 0.75 | 1.04 |
| Al7–O7 | 1.797 | 1 | 0.599 | 0.75 | 1.04 |
| Al11–O6 | 1.798 | 1 | 0.601 | 0.76 | 1.04 |
| Al9–O11 | 1.800 | 1 | 0.601 | 0.76 | 1.04 |
| Al10–O12 | 1.800 | 1 | 0.590 | 0.76 | 1.04 |
| Al4–O1 | 1.801 | 1 | 0.596 | 0.76 | 1.04 |
| Al12–O9 | 1.802 | 1 | 0.596 | 0.76 | 1.05 |
| Al5–O1 | 1.805 | 1 | 0.590 | 0.76 | 1.05 |
| Al2–O9 | 1.808 | 1 | 0.587 | 0.76 | 1.05 |
| Al8–O8 | 1.810 | 1 | 0.588 | 0.76 | 1.05 |
| Al10–O3 | 1.810 | 1 | 0.582 | 0.76 | 1.05 |
| Al1–O2 | 1.813 | 1 | 0.577 | 0.76 | 1.05 |
| Al3–O10 | 1.814 | 1 | 0.580 | 0.76 | 1.05 |
| Al6–O8 | 1.814 | 1 | 0.578 | 0.76 | 1.05 |
| Al9–O10 | 1.814 | 1 | 0.579 | 0.76 | 1.05 |
| Al11–O4 | 1.815 | 1 | 0.575 | 0.76 | 1.05 |
| Al2–O4 | 1.816 | 1 | 0.577 | 0.76 | 1.05 |
| Al3–O3 | 1.816 | 1 | 0.574 | 0.76 | 1.05 |
| Al4–O10 | 1.818 | 1 | 0.571 | 0.76 | 1.05 |
| Al8–O2 | 1.820 | 1 | 0.564 | 0.76 | 1.06 |
| Al8–O5 | 1.822 | 1 | 0.562 | 0.77 | 1.06 |
| Al11–O11 | 1.823 | 1 | 0.563 | 0.77 | 1.06 |
| Al3–O8 | 1.824 | 1 | 0.561 | 0.77 | 1.06 |
| Al1–O9 | 1.826 | 1 | 0.555 | 0.77 | 1.06 |
| Al4–O4 | 1.826 | 1 | 0.562 | 0.77 | 1.06 |
| Al6–O11 | 1.827 | 1 | 0.556 | 0.77 | 1.06 |
| Al10–S9 | 2.125 | 1 | 0.549 | 0.81 | 1.32 |
| Al5–S6 | 2.126 | 1 | 0.549 | 0.81 | 1.32 |
| Al12–S11 | 2.139 | 1 | 0.536 | 0.81 | 1.33 |
| Al7–S8 | 2.151 | 1 | 0.523 | 0.80 | 1.36 |
| Al6–S5 | 2.155 | 1 | 0.525 | 0.80 | 1.36 |
| Al9–S10 | 2.161 | 1 | 0.517 | 0.80 | 1.36 |
| Al1–S2 | 2.166 | 1 | 0.513 | 0.80 | 1.36 |
| Al2–S1 | 2.173 | 1 | 0.509 | 0.80 | 1.37 |
| Al11–S12 | 2.176 | 1 | 0.511 | 0.81 | 1.37 |
| Al4–S3 | 2.177 | 1 | 0.505 | 0.81 | 1.37 |
| Al3–S4 | 2.185 | 1 | 0.498 | 0.81 | 1.38 |
| Al8–S7 | 2.193 | 1 | 0.493 | 0.81 | 1.38 |
| Ca10–S9 | 2.608 | 1 | 0.283 | 1.20 | 1.41 |
| Ca5–S6 | 2.635 | 1 | 0.272 | 1.21 | 1.42 |
| Ca12–S11 | 2.693 | 1 | 0.233 | 1.24 | 1.45 |
| Ca9–S6 | 2.710 | 1 | 0.227 | 1.25 | 1.46 |
| Ca7–S8 | 2.711 | 1 | 0.215 | 1.25 | 1.46 |
| Ca7–S2 | 2.715 | 1 | 0.224 | 1.25 | 1.47 |
| Ca6–S9 | 2.730 | 1 | 0.224 | 1.23 | 1.50 |
| Ca12–S1 | 2.737 | 1 | 0.213 | 1.23 | 1.51 |
| Ca2–S11 | 2.745 | 1 | 0.211 | 1.24 | 1.51 |
| Ca2–S3 | 2.755 | 1 | 0.217 | 1.24 | 1.52 |
| Ca1–S10 | 2.759 | 1 | 0.203 | 1.24 | 1.52 |
| Ca8–S5 | 2.762 | 1 | 0.209 | 1.24 | 1.52 |
| Ca1–S4 | 2.765 | 1 | 0.210 | 1.24 | 1.52 |
| Ca8–S3 | 2.770 | 1 | 0.205 | 1.25 | 1.52 |
| Ca11–S8 | 2.777 | 1 | 0.202 | 1.25 | 1.53 |
| Ca11–S4 | 2.780 | 1 | 0.200 | 1.25 | 1.53 |
| Ca10–S1 | 2.807 | 1 | 0.194 | 1.26 | 1.54 |
| Ca5–S2 | 2.810 | 1 | 0.190 | 1.26 | 1.55 |
| Ca9–S12 | 2.815 | 1 | 0.187 | 1.27 | 1.55 |
| Ca6–S7 | 2.833 | 1 | 0.182 | 1.27 | 1.56 |
| Ca11–S10 | 2.834 | 1 | 0.177 | 1.28 | 1.56 |
| Ca5–S8 | 2.835 | 1 | 0.180 | 1.28 | 1.56 |
| Ca2–S5 | 2.838 | 1 | 0.176 | 1.28 | 1.56 |
| Ca10–S11 | 2.838 | 1 | 0.179 | 1.28 | 1.56 |
| Ca5–S12 | 2.870 | 1 | 0.164 | 1.29 | 1.58 |
| Ca6–S5 | 2.873 | 1 | 0.163 | 1.29 | 1.58 |
| Ca11–S2 | 2.874 | 1 | 0.165 | 1.29 | 1.58 |
| Ca6–S3 | 2.890 | 1 | 0.158 | 1.30 | 1.59 |
| Ca2–S1 | 2.899 | 1 | 0.157 | 1.30 | 1.59 |
| Ca9–S4 | 2.900 | 1 | 0.158 | 1.30 | 1.59 |
| Ca9–S10 | 2.907 | 1 | 0.155 | 1.31 | 1.60 |
| Ca7–S12 | 2.960 | 1 | 0.138 | 1.33 | 1.63 |
| Ca10–S7 | 2.961 | 1 | 0.138 | 1.33 | 1.63 |
| Ca12–S7 | 2.965 | 1 | 0.128 | 1.33 | 1.63 |
| Ca4–Cl7 | 2.668 | 1 | 0.223 | 1.23 | 1.44 |
| Ca3–Cl10 | 2.675 | 1 | 0.219 | 1.23 | 1.44 |
| Ca3–Cl2 | 2.680 | 1 | 0.219 | 1.23 | 1.45 |
| Ca4–Cl5 | 2.681 | 1 | 0.218 | 1.23 | 1.45 |
| Ca4–Cl3 | 2.703 | 1 | 0.200 | 1.24 | 1.46 |
| Ca3–Cl1 | 2.706 | 1 | 0.198 | 1.24 | 1.46 |
| Ca7–Cl12 | 2.709 | 1 | 0.198 | 1.25 | 1.46 |
| Ca10–Cl1 | 2.716 | 1 | 0.201 | 1.25 | 1.47 |
| Ca8–Cl9 | 2.720 | 1 | 0.200 | 1.25 | 1.47 |
| Ca1–Cl8 | 2.722 | 1 | 0.199 | 1.25 | 1.47 |
| Ca12–Cl11 | 2.723 | 1 | 0.192 | 1.25 | 1.47 |
| Ca5–Cl3 | 2.731 | 1 | 0.195 | 1.26 | 1.47 |
| Ca2–Cl5 | 2.746 | 1 | 0.186 | 1.26 | 1.48 |
| Ca4–Cl12 | 2.750 | 1 | 0.181 | 1.27 | 1.49 |
| Ca8–Cl6 | 2.752 | 1 | 0.178 | 1.27 | 1.49 |
| Ca1–Cl4 | 2.754 | 1 | 0.177 | 1.27 | 1.49 |
| Ca11–Cl2 | 2.756 | 1 | 0.181 | 1.27 | 1.49 |
| Ca3–Cl11 | 2.764 | 1 | 0.175 | 1.27 | 1.49 |
| Ca9–Cl10 | 2.769 | 1 | 0.179 | 1.27 | 1.50 |
| Ca12–Cl1 | 2.771 | 1 | 0.172 | 1.27 | 1.50 |
| Ca4–Cl4 | 2.774 | 1 | 0.172 | 1.28 | 1.50 |
| Ca7–Cl3 | 2.777 | 1 | 0.170 | 1.28 | 1.50 |
| Ca3–Cl6 | 2.778 | 1 | 0.170 | 1.28 | 1.50 |
| Ca6–Cl7 | 2.790 | 1 | 0.171 | 1.28 | 1.51 |
| Ca3–Cl4 | 2.792 | 1 | 0.168 | 1.28 | 1.51 |
| Ca12–Cl9 | 2.802 | 1 | 0.167 | 1.29 | 1.51 |
| Ca7–Cl8 | 2.803 | 1 | 0.166 | 1.29 | 1.51 |
| Ca4–Cl6 | 2.806 | 1 | 0.162 | 1.29 | 1.52 |
| Ca11–Cl8 | 2.855 | 1 | 0.149 | 1.28 | 1.57 |
| Ca1–Cl2 | 2.861 | 1 | 0.146 | 1.29 | 1.57 |
| Ca2–Cl9 | 2.863 | 1 | 0.146 | 1.29 | 1.57 |
| Ca8–Cl5 | 2.877 | 1 | 0.141 | 1.29 | 1.58 |
| Ca5–Cl12 | 2.932 | 1 | 0.121 | 1.32 | 1.61 |
| Ca10–Cl11 | 2.947 | 1 | 0.118 | 1.33 | 1.62 |
| Ca1–Cl10 | 3.006 | 1 | 0.101 | 1.35 | 1.65 |
| Ca8–Cl7 | 3.019 | 1 | 0.098 | 1.36 | 1.66 |
| Ca6–Cl11 | 3.070 | 1 | 0.088 | 1.38 | 1.69 |
| Ca9–Cl12 | 3.122 | 1 | 0.078 | 1.40 | 1.72 |
| Ca6–Cl6 | 3.218 | 1 | 0.063 | 1.45 | 1.77 |
| Ca9–Cl4 | 3.274 | 1 | 0.056 | 1.47 | 1.80 |
| Ca10–Ca12 | 3.626 | 1 | 0.048 | 1.81 | 1.81 |
| Ca5–Ca7 | 3.671 | 1 | 0.049 | 1.84 | 1.84 |
| Ca11–Ca9 | 4.003 | 1 | 0.045 | 2.20 | 1.80 |

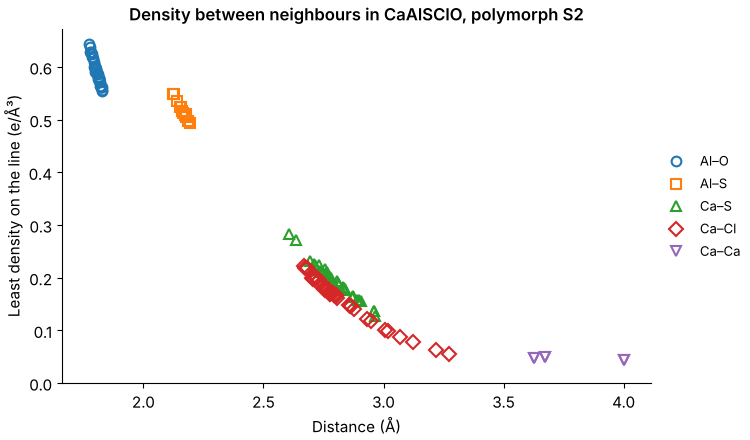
The least electron density on the straight line between each pair of neighbours, against their distance.

This is the density in e/Å³ along the densest contact of each pair of elements, against the share of the way from the first atom to the second.

| Share | Al–O, 1.77 Å | Al–S, 2.13 Å | Ca–S, 2.61 Å | Ca–Cl, 2.67 Å | Ca–Ca, 3.67 Å |
| --- | --- | --- | --- | --- | --- |
| 0.15 | 26.4 | 16 | 6.17 | 6.08 | 3.86 |
| 0.20 | 11.2 | 5.38 | 4.27 | 4.14 | 1.57 |
| 0.25 | 4.48 | 1.87 | 2.42 | 2.27 | 0.541 |
| 0.30 | 1.87 | 0.825 | 1.22 | 1.1 | 0.189 |
| 0.35 | 0.94 | 0.57 | 0.612 | 0.532 | 0.0848 |
| 0.40 | 0.666 | 0.56 | 0.357 | 0.293 | 0.0565 |
| 0.45 | 0.663 | 0.633 | 0.284 | 0.224 | 0.0499 |
| 0.50 | 0.799 | 0.744 | 0.309 | 0.247 | 0.0488 |
| 0.55 | 1.05 | 0.884 | 0.399 | 0.339 | 0.0497 |
| 0.60 | 1.45 | 1.05 | 0.549 | 0.506 | 0.056 |
| 0.65 | 2.02 | 1.22 | 0.763 | 0.773 | 0.0837 |
| 0.70 | 2.86 | 1.39 | 1.02 | 1.16 | 0.187 |
| 0.75 | 4.03 | 1.69 | 1.29 | 1.64 | 0.537 |
| 0.80 | 5.51 | 3.35 | 1.71 | 2.12 | 1.56 |
| 0.85 | 7.5 | 13 | 4.85 | 4.04 | 3.85 |

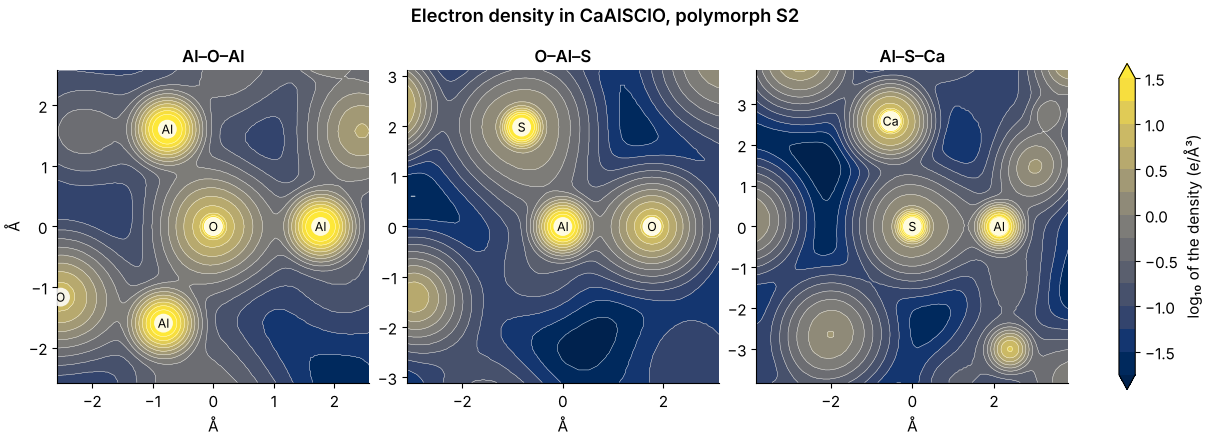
The density of all electrons in planes through Al–O–Al, O–Al–S and Al–S–Ca, with contours a quarter of a decade apart. Atoms within 0.35 Å of a plane are labelled.

The electron localisation function, ELF, is near 1 where electrons pair, 0.5 in a uniform gas, and near 0 between closed shells. It was found from the smooth valence orbitals on a grid of 48×70×96 points, so it is only qualitative near a nucleus, and means nothing inside the cores. These are its values along the same lines.

| Share | Al–O | Al–S | Ca–S | Ca–Cl | Ca–Ca |
| --- | --- | --- | --- | --- | --- |
| 0.25 | 0.20 | 0.50 | 0.84 | 0.85 | 0.58 |
| 0.30 | 0.40 | 0.71 | 0.72 | 0.76 | 0.15 |
| 0.35 | 0.59 | 0.81 | 0.41 | 0.43 | 0.03 |
| 0.40 | 0.71 | 0.86 | 0.15 | 0.12 | 0.02 |
| 0.45 | 0.78 | 0.88 | 0.14 | 0.09 | 0.03 |
| 0.50 | 0.82 | 0.89 | 0.35 | 0.23 | 0.03 |
| 0.55 | 0.85 | 0.88 | 0.68 | 0.59 | 0.03 |
| 0.60 | 0.86 | 0.87 | 0.84 | 0.80 | 0.02 |
| 0.65 | 0.86 | 0.85 | 0.89 | 0.86 | 0.03 |
| 0.70 | 0.85 | 0.79 | 0.89 | 0.88 | 0.16 |
| 0.75 | 0.80 | 0.67 | 0.86 | 0.87 | 0.59 |

| Pair | Mean ELF where the density is least |
| --- | --- |
| Al–O | 0.74 |
| Al–S | 0.86 |
| Ca–S | 0.11 |
| Ca–Cl | 0.07 |
| Ca–Ca | 0.04 |

Only the outer shell of Al counts in this ELF, which raises it beside that element even where a bond is ionic. A high value there doesn't show covalent bonding.

Its maxima above 0.6 that lie over 0.45 Å from every nucleus mark bonding pairs, lone pairs, or the closed outer shell of an anion or a cation. One this close to a heavy atom can lie inside its core. In a void with almost no density the function is unreliable. Those over 0.5 Å beyond the nearest atom's covalent radius aren't listed. This is the highest beside each site.

| Nearest site | ELF | Fractional position | Distance (Å) | Next nearest | Its distance (Å) |
| --- | --- | --- | --- | --- | --- |
| S8 | 0.91 | 0.500 0.043 0.188 | 0.88 | Ca7 | 1.96 |
| S3 | 0.91 | 0.062 0.471 0.792 | 0.91 | Ca6 | 2.01 |
| S4 | 0.91 | 0.812 0.600 0.198 | 0.90 | Ca9 | 2.01 |
| S11 | 0.91 | 0.250 0.114 0.792 | 0.87 | Ca2 | 1.90 |
| S12 | 0.91 | 0.188 0.300 0.208 | 0.90 | Ca5 | 2.05 |
| S6 | 0.91 | 0.896 0.414 0.135 | 0.88 | Al5 | 2.53 |
| S5 | 0.91 | 0.396 0.486 0.792 | 0.94 | Ca6 | 1.96 |
| S1 | 0.91 | 0.917 0.129 0.771 | 0.93 | Ca2 | 1.97 |
| S9 | 0.91 | 0.958 0.657 0.854 | 0.88 | Al10 | 2.46 |
| S2 | 0.91 | 0.979 0.943 0.219 | 0.85 | Ca11 | 2.05 |
| S10 | 0.91 | 0.333 0.671 0.208 | 0.86 | Ca1 | 1.96 |
| Al3 | 0.90 | 0.917 0.643 0.115 | 1.04 | S4 | 1.16 |
| Al6 | 0.90 | 0.521 0.443 0.875 | 1.02 | S5 | 1.14 |
| S7 | 0.90 | 0.500 0.700 0.771 | 0.91 | Ca6 | 2.02 |
| Al4 | 0.90 | 0.979 0.400 0.875 | 1.00 | S3 | 1.18 |
| Cl9 | 0.90 | 0.354 0.129 0.573 | 0.75 | Ca8 | 3.07 |
| Cl5 | 0.90 | 0.812 0.143 0.562 | 0.78 | Ca4 | 3.06 |
| Cl8 | 0.90 | 0.521 0.929 0.417 | 0.81 | Ca1 | 3.00 |
| Al11 | 0.90 | 0.292 0.300 0.115 | 1.05 | S12 | 1.13 |
| Cl2 | 0.90 | 0.042 0.929 0.417 | 0.80 | Ca11 | 3.09 |
| Al7 | 0.90 | 0.604 0.000 0.104 | 1.06 | S8 | 1.10 |
| Al8 | 0.90 | 0.625 0.743 0.875 | 1.06 | S7 | 1.15 |
| Cl12 | 0.89 | 0.688 0.343 0.344 | 0.80 | Ca9 | 2.37 |
| Cl3 | 0.89 | 0.146 0.157 0.417 | 0.79 | Ca4 | 2.85 |
| Cl4 | 0.89 | 0.104 0.586 0.375 | 0.79 | Ca1 | 2.03 |
| Cl6 | 0.89 | 0.833 0.571 0.573 | 0.83 | Ca3 | 2.00 |
| Cl11 | 0.89 | 0.188 0.729 0.646 | 0.76 | Ca6 | 2.34 |
| Cl1 | 0.89 | 0.708 0.900 0.562 | 0.81 | Ca3 | 2.83 |
| Cl10 | 0.89 | 0.479 0.557 0.417 | 0.79 | Ca3 | 2.96 |
| Cl7 | 0.89 | 0.438 0.429 0.604 | 0.82 | Ca8 | 2.25 |
| Al5 | 0.89 | 0.729 0.286 0.094 | 1.05 | S6 | 1.11 |
| Al10 | 0.89 | 0.146 0.743 0.896 | 1.04 | S9 | 1.08 |
| Ca5 | 0.88 | 0.938 0.186 0.198 | 0.61 | S6 | 2.47 |
| Ca8 | 0.88 | 0.646 0.314 0.708 | 0.64 | Cl9 | 2.58 |
| Ca2 | 0.88 | 0.167 0.229 0.771 | 0.59 | S11 | 2.46 |
| Ca1 | 0.88 | 0.208 0.757 0.292 | 0.58 | S4 | 2.54 |
| Ca10 | 0.87 | 0.938 0.886 0.792 | 0.66 | S9 | 2.44 |
| Ca9 | 0.87 | 0.604 0.471 0.208 | 0.64 | S6 | 2.43 |
| Ca11 | 0.87 | 0.729 0.800 0.271 | 0.62 | Cl2 | 2.54 |
| Ca6 | 0.87 | 0.271 0.571 0.771 | 0.60 | S5 | 2.44 |
| Ca3 | 0.87 | 0.812 0.671 0.521 | 0.61 | Cl6 | 2.31 |
| Ca4 | 0.87 | 0.062 0.400 0.469 | 0.64 | Cl4 | 2.26 |
| Ca12 | 0.87 | 0.479 0.914 0.729 | 0.64 | S7 | 2.37 |
| Ca7 | 0.87 | 0.375 0.157 0.271 | 0.61 | S12 | 2.37 |
| O7 | 0.87 | 0.812 0.100 0.979 | 0.67 | Al2 | 1.12 |
| O1 | 0.87 | 0.708 0.300 0.979 | 0.68 | Al5 | 1.13 |
| O6 | 0.87 | 0.375 0.229 0.021 | 0.64 | Al11 | 1.16 |
| O10 | 0.87 | 0.042 0.471 0.990 | 0.66 | Al4 | 1.17 |
| O3 | 0.87 | 0.146 0.771 0.000 | 0.70 | Al10 | 1.11 |
| O5 | 0.87 | 0.500 0.700 0.969 | 0.70 | Al8 | 1.13 |
| O12 | 0.87 | 0.479 0.929 0.000 | 0.66 | Al7 | 1.14 |
| O4 | 0.87 | 0.146 0.271 0.000 | 0.63 | Al11 | 1.19 |
| O8 | 0.87 | 0.812 0.614 0.000 | 0.64 | Al3 | 1.19 |
| O2 | 0.87 | 0.708 0.800 0.990 | 0.71 | Al8 | 1.12 |
| O11 | 0.87 | 0.375 0.386 0.021 | 0.62 | Al11 | 1.21 |
| O9 | 0.86 | 0.167 0.029 0.979 | 0.69 | Al12 | 1.14 |

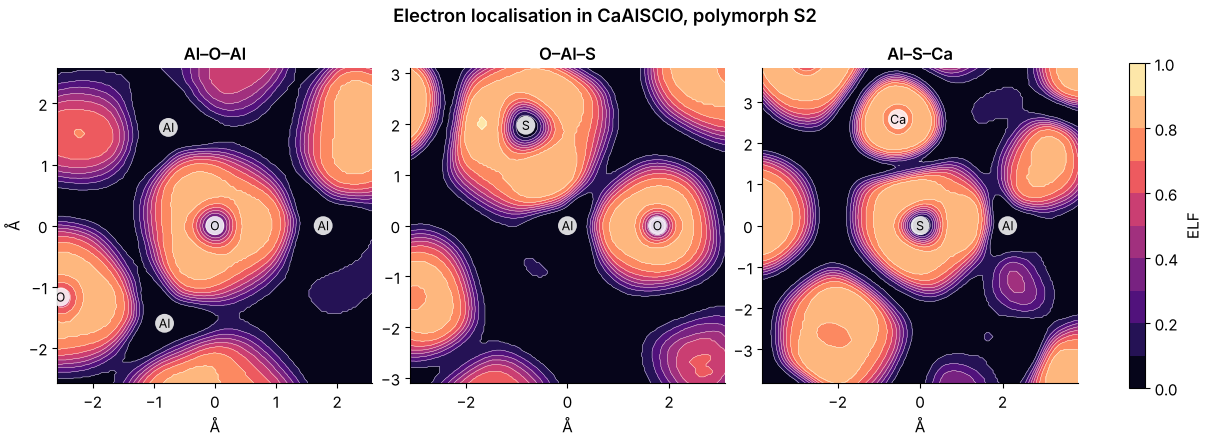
The electron localisation function of the valence electrons in planes through Al–O–Al, O–Al–S and Al–S–Ca. Atoms within 0.35 Å of a plane are labelled, and values inside their cores mean nothing. Any specks or ragged edges where the density is low are numerical noise.

VASP averages an electron's electrostatic energy in the smooth density over a small sphere round each nucleus. Between atoms of one element, a lower energy tends to bind the core electrons more tightly. It isn't a core level, which also feels exchange and correlation, and the true shape of the atom's own shells inside its sphere. So calculated core levels can split by more or less. These are VASP's values in eV, with the atoms in order of atomic number.

```
 average (electrostatic) potential at core
       1-121.2777       2-121.6009       3-121.2412       4-121.5388       5-121.3955
       6-121.5460       7-121.6435       8-121.4166       9-121.7041      10-121.4329
      11-121.5493      12-121.6108      13 -79.5302      14 -79.5793      15 -79.4786
      16 -79.4704      17 -79.2304      18 -79.3986      19 -79.4956      20 -79.5737
      21 -79.4188      22 -79.1772      23 -79.4959      24 -79.4377      25-139.4340
      26-139.3974      27-139.1137      28-139.1404      29-139.2786      30-138.8922
      31-139.2718      32-139.4374      33-138.9036      34-139.3176      35-139.4401
      36-139.2715      37-149.7589      38-149.5853      39-149.7047      40-150.0231
      41-149.5801      42-150.0522      43-149.6024      44-149.4412      45-149.4477
      46-149.6165      47-149.9670      48-149.9424      49 -99.9255      50 -99.5450
      51-100.1460      52-100.1108      53 -99.4416      54 -99.6688      55 -99.7779
      56 -99.9353      57 -99.7056      58 -99.4882      59 -99.6128      60 -99.8336
```

| Site | Energy at the core (eV) | Below the element's mean (eV) | Madelung potential of the Bader charges (V) | Of the nominal charges (V) |
| --- | --- | --- | --- | --- |
| Ca1 | -99.925 | +0.16 | -14.86 | -19.02 |
| Ca2 | -99.545 | -0.22 | -13.81 | -18.16 |
| Ca3 | -100.146 | +0.38 | -14.86 | -18.41 |
| Ca4 | -100.111 | +0.34 | -14.91 | -18.48 |
| Ca5 | -99.442 | -0.32 | -13.26 | -17.52 |
| Ca6 | -99.669 | -0.10 | -14.11 | -18.44 |
| Ca7 | -99.778 | +0.01 | -14.82 | -19.06 |
| Ca8 | -99.935 | +0.17 | -14.84 | -19.01 |
| Ca9 | -99.706 | -0.06 | -14.06 | -18.37 |
| Ca10 | -99.488 | -0.28 | -13.02 | -17.20 |
| Ca11 | -99.613 | -0.15 | -13.76 | -18.04 |
| Ca12 | -99.834 | +0.07 | -14.70 | -18.89 |
| Al1 | -79.530 | +0.09 | -23.29 | -27.86 |
| Al2 | -79.579 | +0.14 | -22.85 | -27.28 |
| Al3 | -79.479 | +0.04 | -24.10 | -29.17 |
| Al4 | -79.470 | +0.03 | -23.89 | -28.86 |
| Al5 | -79.230 | -0.21 | -23.15 | -27.76 |
| Al6 | -79.399 | -0.04 | -23.87 | -28.74 |
| Al7 | -79.496 | +0.06 | -23.05 | -27.45 |
| Al8 | -79.574 | +0.13 | -23.52 | -28.27 |
| Al9 | -79.419 | -0.02 | -23.75 | -28.53 |
| Al10 | -79.177 | -0.26 | -23.35 | -28.06 |
| Al11 | -79.496 | +0.06 | -23.10 | -27.73 |
| Al12 | -79.438 | 0.00 | -22.92 | -27.30 |
| S1 | -139.434 | +0.19 | +14.90 | +19.39 |
| S2 | -139.397 | +0.16 | +14.90 | +19.35 |
| S3 | -139.114 | -0.13 | +13.97 | +18.06 |
| S4 | -139.140 | -0.10 | +14.08 | +18.14 |
| S5 | -139.279 | +0.04 | +14.60 | +18.83 |
| S6 | -138.892 | -0.35 | +14.85 | +19.44 |
| S7 | -139.272 | +0.03 | +14.46 | +18.68 |
| S8 | -139.437 | +0.20 | +15.71 | +20.43 |
| S9 | -138.904 | -0.34 | +14.77 | +19.36 |
| S10 | -139.318 | +0.08 | +14.69 | +18.94 |
| S11 | -139.440 | +0.20 | +15.77 | +20.55 |
| S12 | -139.272 | +0.03 | +14.38 | +18.64 |
| Cl1 | -149.759 | +0.03 | +4.84 | +6.15 |
| Cl2 | -149.585 | -0.14 | +4.66 | +5.82 |
| Cl3 | -149.705 | -0.02 | +4.65 | +5.89 |
| Cl4 | -150.023 | +0.30 | +5.73 | +7.04 |
| Cl5 | -149.580 | -0.15 | +4.65 | +5.80 |
| Cl6 | -150.052 | +0.33 | +5.74 | +7.05 |
| Cl7 | -149.602 | -0.12 | +4.82 | +5.92 |
| Cl8 | -149.441 | -0.29 | +4.42 | +5.45 |
| Cl9 | -149.448 | -0.28 | +4.37 | +5.40 |
| Cl10 | -149.617 | -0.11 | +4.88 | +6.01 |
| Cl11 | -149.967 | +0.24 | +5.81 | +7.18 |
| Cl12 | -149.942 | +0.22 | +5.73 | +7.07 |
| O1 | -121.278 | -0.22 | +27.73 | +33.94 |
| O2 | -121.601 | +0.10 | +28.43 | +35.06 |
| O3 | -121.241 | -0.26 | +27.74 | +34.00 |
| O4 | -121.539 | +0.04 | +28.10 | +34.66 |
| O5 | -121.395 | -0.10 | +28.16 | +34.58 |
| O6 | -121.546 | +0.05 | +28.75 | +35.51 |
| O7 | -121.644 | +0.15 | +29.04 | +35.83 |
| O8 | -121.417 | -0.08 | +27.30 | +33.49 |
| O9 | -121.704 | +0.21 | +28.98 | +35.77 |
| O10 | -121.433 | -0.06 | +27.32 | +33.47 |
| O11 | -121.549 | +0.05 | +28.05 | +34.43 |
| O12 | -121.611 | +0.11 | +28.98 | +35.77 |

The Madelung potentials are Ewald sums over point charges at the other nuclei. A higher one binds electrons more tightly, but it leaves out the atom's own charge and the shapes of its neighbours, so it need not follow small shifts. Their energy, E = ½ Σ qV, is -15.33 eV per atom with the Bader charges and -23.50 with the nominal ones.

## Elastic constants of CaAlSClO, polymorph S2

The elastic tensor says how hard the crystal is to deform in each way, and so whether it is mechanically stable, how stiff a polycrystal or a film of it would be, and how fast sound travels in it. It is found here by straining the cell a little, relaxing the atoms and reading the stress.

### The set-up

The calculations are in VASP, with the projector augmented-wave method, plane waves up to 600 eV and r²SCAN+rVV10. The cell has 60 atoms, and its k-mesh is 3×2×1, centred on Γ. There is no spin polarisation or spin–orbit coupling. Every distorted cell keeps that mesh and the same Fourier grids, of which the finer is 150×240×320, so that the errors of the grids cancel between cells. VASP calculates one fixed geometry at a time, which is called a point, and a quasi-Newton optimiser outside it moves the atoms between points, with a first guess at the curvatures that it corrects as it goes. The first point of a run starts from rough orbitals in PBE.

These settings move the minimum a little, so the cell was relaxed again, from where an earlier relaxation had ended, and then the atoms alone. The points' volumes were 1257.81, 1281.75, 1256.60, 1256.60, 1256.60, 1256.60, 1256.60, 1256.60, 1256.60 and 1256.60 Å³. The second is a deliberate change, which tests the stress against the energy. A soft crystal's stress depends strongly on where its atoms sit, so the limit on forces is 3 meV/Å, or 6 after eight points. VASP's input for the last of these points was:

```
ENCUT = 600
PREC = Normal
LASPH = True
GGA_COMPAT = False
LMAXMIX = 6
LREAL = False
ISIF = 2
ALGO = Normal
EDIFF = 3e-06
NELM = 100
NELMIN = 14
NBANDS = 246
ISMEAR = 0
SIGMA = 0.03
NGXF = 150
NGYF = 240
NGZF = 320
NGX = 48
NGY = 72
NGZ = 100
AMIX = 0.4
AMIX_MAG = 0.6
BMIX_MAG = 0.3
AMIN = 0.1
METAGGA = R2SCAN
LUSE_VDW = True
IVDW_NL = 2
BPARAM = 11.95
CPARAM = 0.0093
```

At the first point the electrons settled in these cycles, whose columns are the step, the energy in eV, its change, the change of the band energy, the number of evaluations, and the residuals of the orbitals and of the density:

```
DAV:   1    -0.607805846938E+03   -0.60781E+03   -0.13354E+01  2865   0.117E+01    0.697E+00
DAV:   2    -0.607806360006E+03   -0.51307E-03   -0.85598E-01  3315   0.435E+00    0.510E+00
DAV:   3    -0.607777347608E+03    0.29012E-01   -0.14821E-01  3360   0.149E+00    0.342E+00
DAV:   4    -0.607777485482E+03   -0.13787E-03   -0.35459E-02  3330   0.655E-01    0.282E-01
DAV:   5    -0.607777477815E+03    0.76668E-05   -0.29738E-03  3195   0.238E-01    0.206E-01
DAV:   6    -0.607777492975E+03   -0.15160E-04   -0.82781E-04  3420   0.976E-02    0.147E-01
DAV:   7    -0.607777485073E+03    0.79016E-05   -0.20344E-04  3255   0.575E-02    0.599E-02
DAV:   8    -0.607777501828E+03   -0.16755E-04   -0.70041E-05  3390   0.248E-02    0.227E-02
DAV:   9    -0.607777493180E+03    0.86478E-05   -0.13266E-05  2460   0.180E-02    0.148E-02
DAV:  10    -0.607777494543E+03   -0.13628E-05   -0.86096E-06  2220   0.909E-03
```

For each point the next listing has VASP's last cycle, its energy in eV and its stress, and then the largest force. The stress is in kbar, in the order xx, yy, zz, xy, yz, zx, and is positive in compression. Below, stresses are multiplied by −0.1, to be in GPa and positive in tension, and are put in the order xx, yy, zz, yz, xz, xy.

```
point 1
DAV:  10    -0.607777494543E+03   -0.13628E-05   -0.86096E-06  2220   0.909E-03
   1 F= -.60777749E+03 E0= -.60777749E+03  d E =-.110668E-12
  in kB      -0.96479    -1.23820    -0.45122     0.13710     0.07829     0.04263
  largest force 23.6 meV/Å
point 2
DAV:  13    -0.607716369702E+03    0.29190E-05   -0.40605E-06  1860   0.107E-02
   1 F= -.60771637E+03 E0= -.60771637E+03  d E =-.208970E-16
  in kB      -7.51636    -8.07680    -7.00024    -0.01029     0.33659     0.30691
  largest force 137.7 meV/Å
point 3
DAV:  16    -0.607778394678E+03    0.14497E-05   -0.13725E-05  2160   0.102E-02
   1 F= -.60777839E+03 E0= -.60777839E+03  d E =-.323174E-27
  in kB      -0.46622    -0.42970    -0.53865    -0.01025     0.01545     0.02026
  largest force 7.0 meV/Å
point 4
DAV:   5    -0.607778380864E+03   -0.21025E-06   -0.26020E-06  1425   0.530E-03
   1 F= -.60777838E+03 E0= -.60777838E+03  d E =-.278736E-26
  in kB      -0.51440    -0.47386    -0.56270    -0.00883     0.00285     0.01506
  largest force 7.7 meV/Å
point 5
DAV:   7    -0.607778267401E+03   -0.15104E-06   -0.22435E-06  1920   0.653E-03
   1 F= -.60777827E+03 E0= -.60777827E+03  d E =-.287250E-25
  in kB      -0.44852    -0.43227    -0.43243     0.02997     0.01052     0.02471
  largest force 24.5 meV/Å
point 6
DAV:   7    -0.607778259620E+03    0.25628E-06   -0.22793E-06  1950   0.609E-03
   1 F= -.60777826E+03 E0= -.60777826E+03  d E =-.663106E-25
  in kB      -0.44595    -0.45878    -0.40197    -0.00595    -0.03173     0.03102
  largest force 22.1 meV/Å
point 7
DAV:   7    -0.607778205876E+03   -0.70832E-06   -0.22197E-05  2925   0.169E-02
   1 F= -.60777821E+03 E0= -.60777821E+03  d E =-.166226E-23
  in kB      -0.47960    -0.48039    -0.53843    -0.01004    -0.01962     0.03911
  largest force 26.9 meV/Å
point 8
DAV:  14    -0.607778418133E+03   -0.57335E-08   -0.49649E-08  1380   0.105E-03
   1 F= -.60777842E+03 E0= -.60777842E+03  d E =-.103460E-21
  in kB      -0.49251    -0.46474    -0.52207     0.00376     0.00706     0.02229
  largest force 4.8 meV/Å
point 9
DAV:  14    -0.607778429097E+03    0.16626E-08   -0.48528E-08  1200   0.117E-03
   1 F= -.60777843E+03 E0= -.60777843E+03  d E =-.222776E-21
  in kB      -0.48351    -0.46194    -0.49222     0.00200    -0.00936     0.02720
  largest force 1.9 meV/Å
point 10
DAV:  14    -0.607778429101E+03   -0.12005E-08   -0.10050E-09  1200   0.211E-04
   1 F= -.60777843E+03 E0= -.60777843E+03  d E =-.913926E-21
  in kB      -0.48354    -0.46191    -0.49222     0.00207    -0.00939     0.02723
  largest force 1.9 meV/Å
```

The last point's cell, and its atoms' positions in Å and forces in eV/Å, follow. The atoms are in the order 12 O, 12 Al, 12 S, 12 Cl and 12 Ca.

```
  volume of cell :     1256.60
      direct lattice vectors                 reciprocal lattice vectors
     7.378941226  0.001484770  0.000323392     0.135513866  0.029333103  0.023477660
    -2.403143682 11.099050467  0.003820576    -0.000018735  0.090088965  0.013873625
    -2.146426921 -2.363048264 15.341654763    -0.000002852 -0.000023053  0.065178067

 POSITION                                       TOTAL-FORCE (eV/Angst)
 -----------------------------------------------------------------------------------
      2.52201      1.56716     14.64557        -0.000023      0.000068      0.000551
      3.47291      9.47762      0.23904        -0.000230      0.000385     -0.000064
     -1.26176      8.51338      0.50180        -0.000493     -0.000210     -0.000790
     -2.21947      0.62643     14.95561         0.000017     -0.000266      0.000074
     -0.71874      5.24607     14.98973        -0.000212      0.000049      0.000517
      2.62630      2.09129      0.11054        -0.000002     -0.000412     -0.000158
      3.06812     -1.23623     15.34049         0.000231     -0.000049      0.000203
      1.87508      4.34154     14.95588        -0.000172     -0.000067     -0.000038
     -1.61712     -2.13919     15.05431         0.000252      0.000072      0.000219
     -0.67544      5.78654      0.20911        -0.000041     -0.000267      0.000145
      1.97918      4.81096      0.20669         0.000083     -0.000062     -0.000117
     -1.41355      7.94769     15.02293         0.000166     -0.000113      0.000661
     -2.26257      9.94202      0.84508         0.000034     -0.000173      0.000113
      4.54601     -0.98158     14.38291        -0.000457     -0.000282     -0.000290
      5.38691      6.88101      0.80994        -0.000126     -0.000062      0.000377
      4.22523      2.08307     14.37113         0.000212      0.000042     -0.000351
      4.30855      2.60442      0.47401        -0.000175     -0.000103     -0.000291
      1.21396      2.74886     14.39219        -0.000168      0.000053     -0.000543
      2.19406     10.66009      0.63039        -0.000003      0.000134      0.000488
      0.92312      5.78059     14.40950        -0.000346      0.000259      0.000027
      1.00589      6.23549      0.71928         0.000049     -0.000107      0.000459
     -2.09145      6.33152     14.61500         0.000104      0.000052     -0.000084
      1.34318      3.18494      0.73256         0.001042      0.000829     -0.000398
      0.05375     -1.73247     14.51846        -0.000335     -0.000689     -0.001042
      4.14589     -0.91407     12.24774        -0.000426     -0.000193      0.000121
     -2.34562     10.46139      2.94682         0.000553      0.000008     -0.000283
      4.51592      2.61589     12.28079        -0.000151      0.000664     -0.000085
      4.67307      6.88918      2.87461        -0.000148     -0.000376      0.000103
      0.59244      2.77629     12.32896         0.000195     -0.000496     -0.000108
      4.81040      3.59308      2.28778        -0.001612      0.000633     -0.000098
      0.67324      6.59209     12.38786        -0.000183     -0.000140      0.000331
      4.01461     -0.15725      2.67819        -0.000347     -0.000232      0.000265
     -3.16224      5.91078     12.82886         0.001135      0.000389     -0.000627
      1.14449      6.81717      2.79549         0.000155      0.000177      0.000184
      0.17068     -1.37163     12.41278         0.000986      0.000374     -0.000000
      1.04232      2.93918      2.87311         0.001783     -0.000472     -0.000068
      1.81833      8.05526      9.15385         0.000141      0.000480     -0.000181
     -2.87826      8.59560      6.08793         0.000042      0.000136     -0.000105
     -0.05651      1.41872      6.00178        -0.000050     -0.000266      0.000135
     -2.04866      5.19197      6.04052        -0.000115      0.000183     -0.000190
      4.63867      0.88208      9.05682        -0.000221     -0.000075     -0.000021
      3.83661      4.30352      9.14325        -0.000032     -0.000029      0.000270
      0.15399      3.65742      9.14357         0.000093      0.000134     -0.000210
      0.71447      9.40715      5.59782        -0.000021     -0.000070      0.000178
      1.09857      0.09270      9.53895        -0.000110      0.000019     -0.000135
      1.60523      5.82882      6.02952        -0.000167      0.000187      0.000354
     -1.99453      7.22884      9.65187         0.000256      0.000316     -0.000149
      3.78916      2.28534      5.50431        -0.000085      0.000036      0.000042
     -0.72691      7.24876      4.77558        -0.000095      0.000012      0.000334
     -1.09566      0.76633     11.25388        -0.000029      0.000046      0.000116
      3.56836      6.63450      7.65711         0.000029      0.000187      0.000047
     -1.78929      2.84948      7.50348         0.000018     -0.000105      0.000079
      5.97182      1.65612      3.64151        -0.000379     -0.000271      0.001046
     -1.20398      4.76992     11.30905         0.000227     -0.000055     -0.000013
      2.02368      0.57753      4.36769         0.000090     -0.000103      0.000849
      2.50520      2.25405     10.40626        -0.000318     -0.000013     -0.000712
      2.93536      4.78121      3.84073        -0.000106     -0.000012      0.000098
      3.18111      7.89780     11.49664        -0.000122     -0.000115      0.000020
      2.89085      8.78061      3.85694        -0.000405      0.000170     -0.000569
     -0.22128      8.93842     10.80697         0.000013     -0.000211     -0.000686
 -----------------------------------------------------------------------------------
    total drift:                                0.001691     -0.000524     -0.001658
```

This is the unstrained structure of polymorph S2. Reduced by its symmetry, with the conventional cell in Å and degrees and one atom of each site, it is:

```
P1; a 7.379, b 11.356, c 15.670, α 96.8, β 97.9, γ 102.2
Ca 0.226 0.719 0.311
Ca 0.138 0.225 0.733
Ca 0.858 0.704 0.499
Ca 0.017 0.361 0.489
Ca 0.943 0.200 0.237
Ca 0.242 0.587 0.737
Ca 0.394 0.113 0.285
Ca 0.650 0.347 0.678
Ca 0.628 0.484 0.250
Ca 0.933 0.871 0.749
Ca 0.740 0.844 0.251
Ca 0.486 0.955 0.704
Al 0.005 0.907 0.055
Al 0.925 0.111 0.937
Al 0.951 0.631 0.053
Al 0.971 0.387 0.937
Al 0.671 0.241 0.031
Al 0.583 0.447 0.938
Al 0.625 0.969 0.041
Al 0.633 0.721 0.939
Al 0.336 0.572 0.047
Al 0.245 0.773 0.952
Al 0.293 0.297 0.048
Al 0.297 0.045 0.946
S 0.823 0.087 0.798
S 0.058 0.983 0.192
S 0.977 0.406 0.800
S 0.903 0.660 0.187
S 0.451 0.421 0.804
S 0.811 0.355 0.149
S 0.575 0.766 0.807
S 0.602 0.023 0.175
S 0.046 0.711 0.836
S 0.421 0.653 0.182
S 0.274 0.049 0.809
S 0.295 0.305 0.187
Cl 0.698 0.853 0.596
Cl 0.005 0.859 0.397
Cl 0.175 0.211 0.391
Cl 0.016 0.552 0.394
Cl 0.867 0.205 0.590
Cl 0.861 0.514 0.596
Cl 0.343 0.456 0.596
Cl 0.504 0.925 0.365
Cl 0.376 0.141 0.622
Cl 0.530 0.609 0.393
Cl 0.168 0.785 0.629
Cl 0.710 0.282 0.359
O 0.732 0.344 0.955
O 0.754 0.857 0.015
O 0.091 0.774 0.033
O 0.069 0.264 0.975
O 0.408 0.681 0.977
O 0.420 0.190 0.007
O 0.740 0.101 0.000
O 0.733 0.599 0.975
O 0.072 0.016 0.981
O 0.083 0.524 0.013
O 0.414 0.436 0.013
O 0.394 0.924 0.979
Ca has 6 or 7 S/Cl at 2.61–3.22 Å; Al has 4 S/O at 1.77–2.19 Å.
```

Tensors and directions refer to the frame that has x along a and y in the plane of a and b. In it the conventional cell's vectors, in Å, are:

```
a = 7.3789 0.0015 0.0003
b = -2.4031 11.0991 0.0038
c = -2.1464 -2.3630 15.3417
```

### The strained cells

Hooke's law in Voigt's notation is σ = C ε, where the indices 1 to 6 stand for xx, yy, zz, yz, xz and xy, and a shear is the engineering strain, twice the tensor's entry. The symmetry of this cell leaves 21 independent constants. Each strain gives six stresses, and 6 strains fix them all. Each is taken with both signs, and half the difference of the two stresses is used, which cancels the stress at rest and the term of second order. In each run the first point has the atoms carried along by the strain, and the later ones relax them at a fixed cell. Where a strain needed many points, the run of its opposite may take the atoms' whole moves in it, reversed, as its first step. The last geometry is calculated again, from its own orbitals, since the stress settles later than the energy. The forces' change between such repeats is their noise, and can take them a little over the limit.

Strain 1 is ε₁ = 1%.

```
point 1
DAV:  10    -0.607722280689E+03   -0.26727E-05   -0.12030E-05  2144   0.101E-02
   1 F= -.60772228E+03 E0= -.60772228E+03  d E =-.107791E-31
  in kB     -14.78529    -4.69783    -4.26532     0.45769    -0.37073    -0.15244
  largest force 179.9 meV/Å
point 2
DAV:  11    -0.607740803477E+03   -0.38537E-06   -0.24447E-06  1696   0.888E-03
   1 F= -.60774080E+03 E0= -.60774080E+03  d E =-.323912E-26
  in kB      -9.54376    -2.63630    -1.86392     0.31184    -0.10190     0.39948
  largest force 51.8 meV/Å
point 3
DAV:  10    -0.607730820380E+03    0.23792E-05   -0.86465E-06  2072   0.100E-02
   1 F= -.60773082E+03 E0= -.60773082E+03  d E =-.247669E-24
  in kB      -9.32315    -2.64626    -1.66650     0.11532    -0.13952     0.24397
  largest force 221.4 meV/Å
point 4
DAV:  10    -0.607741417021E+03    0.59045E-06   -0.10735E-05  2120   0.937E-03
   1 F= -.60774142E+03 E0= -.60774142E+03  d E =-.453116E-21
  in kB     -10.01234    -2.80678    -2.01580     0.21102    -0.18428     0.36119
  largest force 34.1 meV/Å
point 5
DAV:  14    -0.607741546593E+03   -0.25902E-07   -0.23007E-07  1352   0.297E-03
   1 F= -.60774155E+03 E0= -.60774155E+03  d E =-.128149E-17
  in kB     -10.09644    -2.85029    -2.00295     0.27878    -0.16418     0.28765
  largest force 21.3 meV/Å
point 6
DAV:  14    -0.607741787623E+03   -0.84983E-08   -0.70247E-08  1280   0.130E-03
   1 F= -.60774179E+03 E0= -.60774179E+03  d E =-.607291E-16
  in kB      -9.91993    -2.79196    -1.97036     0.26728    -0.15552     0.33790
  largest force 2.6 meV/Å
point 7
DAV:  14    -0.607741787638E+03   -0.17099E-09   -0.10260E-09  1184   0.208E-04
   1 F= -.60774179E+03 E0= -.60774179E+03  d E =-.379126E-15
  in kB      -9.91977    -2.79175    -1.96993     0.26726    -0.15552     0.33783
  largest force 2.6 meV/Å
```

The last point's cell, positions and forces are:

```
  volume of cell :     1269.17
      direct lattice vectors                 reciprocal lattice vectors
     7.452730600  0.001484800  0.000323400     0.134172145  0.029333103  0.023477660
    -2.427175100 11.099050500  0.003820600    -0.000018550  0.090088965  0.013873625
    -2.167891200 -2.363048300 15.341654800    -0.000002824 -0.000023054  0.065178067

 POSITION                                       TOTAL-FORCE (eV/Angst)
 -----------------------------------------------------------------------------------
      2.54825      1.57946     14.64855        -0.000517     -0.000543     -0.000557
      3.50031      9.48927      0.23979        -0.000303     -0.000238      0.000174
     -1.28808      8.52360      0.49648         0.000498     -0.000370     -0.000282
     -2.24508      0.63204     14.95951        -0.000547     -0.000380     -0.000206
     -0.73291      5.25657     15.00185        -0.000040     -0.000417      0.000061
      2.65238      2.09945      0.09821        -0.000783     -0.000446      0.000414
      3.09690     -1.22852     15.33393        -0.000566     -0.000224      0.000011
      1.88630      4.34956     14.96069        -0.000274     -0.000343      0.000125
     -1.63520     -2.13147     15.05942        -0.000204      0.000017     -0.000520
     -0.68680      5.79571      0.20785        -0.000022      0.000657     -0.000436
      1.99342      4.81891      0.19832        -0.000279     -0.000509      0.000294
     -1.43245      7.95666     15.03296        -0.000459     -0.000061      0.000342
     -2.30109      9.94642      0.84353         0.001561     -0.000251     -0.000166
      4.59051     -0.97802     14.39089        -0.000226      0.000012      0.000151
      5.43729      6.88744      0.80146        -0.000135      0.000020      0.000250
      4.26010      2.08460     14.37608         0.000230     -0.000065      0.000200
      4.34194      2.60562      0.46350         0.000636      0.000294      0.000145
      1.22687      2.75413     14.39858         0.000070      0.000252     -0.000197
      2.21192     10.66909      0.62554         0.000174     -0.000249      0.000082
      0.91569      5.78252     14.42543         0.001698      0.000316     -0.000828
      1.00350      6.23428      0.71586         0.000311      0.000287     -0.000201
     -2.11482      6.33870     14.63049        -0.000301     -0.000352     -0.000945
      1.35885      3.18901      0.71704        -0.001480     -0.000923      0.000817
      0.04234     -1.73303     14.52094         0.000620      0.000324      0.000351
      4.20286     -0.92512     12.25191        -0.000813     -0.000094      0.000165
     -2.37783     10.46478      2.94691         0.000338      0.000069      0.000002
      4.57638      2.60748     12.28526        -0.000177     -0.000156     -0.000053
      4.71487      6.89072      2.86586        -0.000385      0.000626     -0.000073
      0.60792      2.76680     12.33324        -0.000072      0.000436      0.000018
      4.83843      3.58564      2.28538         0.001132     -0.000327      0.000175
      0.69727      6.57789     12.39486        -0.000415      0.000057      0.000229
      4.06767     -0.15359      2.67903        -0.001987     -0.000528      0.000459
     -3.15893      5.91169     12.82926        -0.000851      0.000577      0.000817
      1.15156      6.81389      2.79367         0.000251      0.000923      0.000288
      0.16778     -1.38474     12.41151         0.000999     -0.000104     -0.000291
      1.04991      2.94251      2.85705         0.000192      0.000098      0.000134
      1.84382      8.03184      9.16972         0.000261      0.000029     -0.000380
     -2.91238      8.59232      6.07724         0.000480     -0.000115      0.000358
     -0.05573      1.44098      5.98574        -0.000369     -0.000252      0.000692
     -2.05264      5.19545      6.05054         0.000195     -0.000368     -0.000225
      4.69494      0.87594      9.06664         0.000095      0.000285     -0.000077
      3.86318      4.29221      9.13380         0.000306      0.000239      0.000155
      0.12582      3.62483      9.15440         0.000334      0.000571      0.000095
      0.70244      9.40617      5.57553        -0.000005      0.000473      0.000541
      1.13748      0.08517      9.56066         0.000181      0.000147      0.000002
      1.65456      5.84763      6.01934         0.000393      0.000157     -0.000541
     -2.00956      7.22475      9.65708         0.000099     -0.000102     -0.000169
      3.83084      2.28068      5.49476        -0.000577     -0.000165      0.001083
     -0.74420      7.24888      4.76268        -0.000185      0.000403     -0.000316
     -1.09364      0.76364     11.25243         0.000100      0.000010      0.000096
      3.61764      6.63439      7.66101        -0.000004      0.000155      0.000058
     -1.81789      2.84087      7.49974         0.000190      0.000366      0.000131
      6.03497      1.66163      3.63323         0.001191      0.000386     -0.002252
     -1.19881      4.76256     11.32018         0.000120      0.000089      0.000261
      2.04152      0.58689      4.34679        -0.000486     -0.000587     -0.000204
      2.54648      2.24573     10.42209        -0.000028     -0.000197     -0.000583
      2.95576      4.78114      3.82656        -0.000109      0.000137      0.000157
      3.21813      7.88622     11.50440         0.000252     -0.000196      0.000283
      2.91408      8.77512      3.85625        -0.000165      0.000086     -0.000030
     -0.21445      8.92048     10.82955        -0.000139      0.000062     -0.000085
 -----------------------------------------------------------------------------------
    total drift:                                0.001196     -0.000153     -0.000606
```

Strain 1 reversed is ε₁ = −1%.

```
point 1
DAV:  10    -0.607718835628E+03    0.10656E-05   -0.12670E-05  2216   0.103E-02
   1 F= -.60771884E+03 E0= -.60771884E+03  d E =-.191174E-23
  in kB      14.64163     4.01631     3.48676    -0.48103     0.39610     0.19862
  largest force 203.4 meV/Å
point 2
DAV:  11    -0.607739040236E+03    0.83187E-06   -0.23369E-06  1648   0.960E-03
   1 F= -.60773904E+03 E0= -.60773904E+03  d E =-.905690E-33
  in kB       9.37659     1.97892     1.03217    -0.32779     0.15587    -0.24550
  largest force 11.8 meV/Å
point 3
DAV:   8    -0.607739109996E+03   -0.85422E-06   -0.13743E-06  1640   0.767E-03
   1 F= -.60773911E+03 E0= -.60773911E+03  d E =-.350705E-26
  in kB       9.38993     1.94355     1.19864    -0.30494     0.18327    -0.12412
  largest force 10.2 meV/Å
point 4
DAV:   8    -0.607738351588E+03   -0.23392E-05   -0.10176E-05  2112   0.974E-03
   1 F= -.60773835E+03 E0= -.60773835E+03  d E =-.521556E-25
  in kB       9.36478     1.83387     1.28841    -0.35510     0.15419     0.01188
  largest force 26.6 meV/Å
point 5
DAV:  14    -0.607739117455E+03   -0.11177E-06   -0.21887E-07  1304   0.279E-03
   1 F= -.60773912E+03 E0= -.60773912E+03  d E =-.210306E-22
  in kB       9.36629     1.90878     1.16463    -0.32127     0.16606    -0.07698
  largest force 2.8 meV/Å
point 6
DAV:  14    -0.607739140495E+03   -0.12991E-07   -0.17741E-07  1232   0.229E-03
   1 F= -.60773914E+03 E0= -.60773914E+03  d E =-.432332E-22
  in kB       9.32170     1.92172     1.11327    -0.33962     0.16302    -0.13186
  largest force 11.1 meV/Å
point 7
DAV:  14    -0.607739175070E+03   -0.54497E-08   -0.57223E-08  1184   0.133E-03
   1 F= -.60773918E+03 E0= -.60773918E+03  d E =-.140973E-21
  in kB       9.34787     1.93048     1.13435    -0.32735     0.16561    -0.12147
  largest force 1.5 meV/Å
point 8
DAV:  14    -0.607739175074E+03    0.26557E-09   -0.16872E-09  1088   0.274E-04
   1 F= -.60773918E+03 E0= -.60773918E+03  d E =-.196613E-21
  in kB       9.34770     1.93053     1.13420    -0.32741     0.16555    -0.12148
  largest force 1.4 meV/Å
```

The last point's cell, positions and forces are:

```
  volume of cell :     1244.03
      direct lattice vectors                 reciprocal lattice vectors
     7.305151800  0.001484800  0.000323400     0.136882693  0.029333104  0.023477659
    -2.379112300 11.099050500  0.003820600    -0.000018925  0.090088965  0.013873625
    -2.124962600 -2.363048300 15.341654800    -0.000002881 -0.000023054  0.065178067

 POSITION                                       TOTAL-FORCE (eV/Angst)
 -----------------------------------------------------------------------------------
      2.49753      1.55495     14.64195        -0.000134      0.000038      0.000023
      3.44656      9.46630      0.23840        -0.000025     -0.000048     -0.000033
     -1.23411      8.50332      0.50761        -0.000082     -0.000149      0.000135
     -2.19228      0.62100     14.95103        -0.000192      0.000022      0.000249
     -0.70308      5.23566     14.97777         0.000037     -0.000040     -0.000060
      2.60154      2.08322      0.12160        -0.000077     -0.000144      0.000045
      5.16606      1.11933      0.00642         0.000035     -0.000003      0.000110
      1.86506      4.33356     14.95137        -0.000144      0.000108      0.000158
     -1.59757     -2.14701     15.04845        -0.000140      0.000006     -0.000107
     -0.66316      5.77724      0.21048        -0.000034      0.000041      0.000004
      1.96637      4.80348      0.21539        -0.000057      0.000080      0.000022
     -1.39317      7.93926     15.01295        -0.000071      0.000042     -0.000015
     -2.22274      9.93803      0.84647        -0.000243      0.000007     -0.000044
      4.50271     -0.98504     14.37479        -0.000087     -0.000044     -0.000033
      5.33753      6.87473      0.81887        -0.000132     -0.000016     -0.000022
      4.19217      2.08179     14.36580        -0.000128      0.000034     -0.000034
      4.27643      2.60360      0.48349        -0.000111     -0.000029     -0.000063
      1.20257      2.74379     14.38606        -0.000052      0.000004     -0.000009
      2.17729     10.65135      0.63625        -0.000100      0.000027     -0.000045
      0.93249      5.77901     14.39374        -0.000055     -0.000055     -0.000012
      1.00934      6.23697      0.72260        -0.000057      0.000007     -0.000125
     -2.06657      6.32474     14.60031        -0.000039     -0.000040      0.000107
      1.32906      3.18099      0.74718         0.000329      0.000424     -0.000296
      0.06679     -1.73181     14.51486         0.000011     -0.000023      0.000164
      4.08895     -0.90281     12.24384        -0.000146      0.000012      0.000066
     -2.31506     10.45864      2.94630         0.000205     -0.000139      0.000020
      4.45696      2.62478     12.27614        -0.000307     -0.000045      0.000163
      4.62963      6.88765      2.88307         0.000270      0.000098      0.000051
      0.57911      2.78451     12.32495        -0.000221      0.000031      0.000011
      4.77916      3.60145      2.28983         0.000152     -0.000184      0.000109
      0.64860      6.60685     12.38179        -0.000122     -0.000036     -0.000173
      3.96001     -0.16158      2.67777        -0.000029      0.001093     -0.000071
     -3.16475      5.91004     12.83010        -0.000110      0.000054     -0.000188
      1.13449      6.82070      2.79746        -0.000192     -0.000846     -0.000104
      0.17435     -1.35794     12.41299        -0.000103     -0.000038     -0.000078
      1.03486      2.93393      2.88782        -0.000128      0.000226      0.000137
      1.79850      8.08232      9.13847        -0.000547     -0.000170      0.000004
     -2.84479      8.60185      6.09897         0.000289     -0.000320      0.000102
     -0.06380      1.39551      6.01712         0.000539     -0.000239      0.000150
     -2.03963      5.19079      6.03395        -0.000632     -0.000264     -0.000438
      4.58025      0.88432      9.04605         0.000060      0.000404      0.000144
      3.80025      4.31225      9.14921         0.000874      0.000230      0.000500
      0.17184      3.68111      9.13570         0.000839      0.001029     -0.000313
      0.72444      9.41025      5.62104         0.000315     -0.000507      0.000024
      1.06049      0.09694      9.51548        -0.000339      0.000495      0.000135
      1.56136      5.81546      6.03924        -0.000518     -0.000800     -0.000018
     -1.97574      7.22711      9.64861        -0.000486      0.000779     -0.000165
      3.74174      2.29533      5.51180         0.000642     -0.000890      0.000230
     -0.71305      7.25255      4.78766         0.000444     -0.000633      0.000104
     -1.09649      0.76999     11.25263        -0.000262     -0.000007      0.000191
      3.52290      6.63558      7.65417        -0.000549     -0.000315     -0.000094
     -1.76805      2.85697      7.50639         0.000635      0.000029      0.000006
      5.90568      1.65149      3.64912         0.000548     -0.000341     -0.000396
     -1.20734      4.77655     11.30067        -0.000265      0.000109     -0.000246
      2.00344      0.56811      4.38951         0.000439     -0.000191     -0.000220
      2.46611      2.25691     10.39209        -0.000320      0.000712     -0.000196
      2.91111      4.78180      3.85348         0.000429     -0.000050      0.000162
      3.14487      7.90928     11.49072        -0.000236      0.000075     -0.000075
      2.86564      8.78555      3.85838         0.000600      0.000022      0.000244
     -0.22703      8.95580     10.78315        -0.000220      0.000371      0.000101
 -----------------------------------------------------------------------------------
    total drift:                               -0.000447     -0.002783     -0.000977
```

Strain 2 is ε₂ = 1%.

```
point 1
DAV:  10    -0.607724734602E+03   -0.25576E-05   -0.11329E-05  2120   0.983E-03
   1 F= -.60772473E+03 E0= -.60772473E+03  d E =-.486246E-34
  in kB      -4.72203   -14.19718    -3.94959     0.28517    -0.10835    -0.02466
  largest force 181.9 meV/Å
point 2
DAV:   8    -0.607743344356E+03   -0.14090E-05   -0.23526E-05  2656   0.198E-02
   1 F= -.60774334E+03 E0= -.60774334E+03  d E =-.880901E-29
  in kB      -2.84405    -9.36033    -2.57524    -0.07305    -0.16725    -0.12900
  largest force 26.6 meV/Å
point 3
DAV:  11    -0.607740427504E+03   -0.10971E-06   -0.18202E-06  1592   0.782E-03
   1 F= -.60774043E+03 E0= -.60774043E+03  d E =-.564899E-25
  in kB      -2.43088    -8.40864    -1.89279    -0.30955    -0.04977    -0.40309
  largest force 59.1 meV/Å
point 4
DAV:   8    -0.607742984362E+03   -0.17897E-05   -0.14861E-05  2384   0.130E-02
   1 F= -.60774298E+03 E0= -.60774298E+03  d E =-.428812E-22
  in kB      -2.65439    -9.10877    -2.14681    -0.17930    -0.10570    -0.19113
  largest force 16.2 meV/Å
point 5
DAV:  14    -0.607743397889E+03   -0.51281E-07   -0.10548E-06  1280   0.437E-03
   1 F= -.60774340E+03 E0= -.60774340E+03  d E =-.102988E-17
  in kB      -2.72742    -9.30436    -2.31533    -0.11185    -0.15227    -0.14558
  largest force 14.1 meV/Å
point 6
DAV:  14    -0.607743498566E+03   -0.73269E-08   -0.31621E-08  1184   0.104E-03
   1 F= -.60774350E+03 E0= -.60774350E+03  d E =-.912828E-16
  in kB      -2.77639    -9.40267    -2.30510    -0.11922    -0.15116    -0.15482
  largest force 10.7 meV/Å
point 7
DAV:  14    -0.607743548599E+03   -0.69194E-08   -0.82541E-08  1184   0.180E-03
   1 F= -.60774355E+03 E0= -.60774355E+03  d E =-.534429E-16
  in kB      -2.74467    -9.38802    -2.27903    -0.11947    -0.17847    -0.16378
  largest force 7.7 meV/Å
point 8
DAV:  14    -0.607743565837E+03   -0.33324E-07   -0.29130E-08  1184   0.115E-03
   1 F= -.60774357E+03 E0= -.60774357E+03  d E =-.112340E-15
  in kB      -2.78799    -9.42883    -2.35691    -0.10473    -0.17768    -0.15765
  largest force 6.4 meV/Å
point 9
DAV:  14    -0.607743586155E+03   -0.64683E-08   -0.31295E-08  1104   0.101E-03
   1 F= -.60774359E+03 E0= -.60774359E+03  d E =-.143493E-15
  in kB      -2.79253    -9.44225    -2.35906    -0.10745    -0.18372    -0.16249
  largest force 3.3 meV/Å
point 10
DAV:  14    -0.607743586159E+03   -0.10405E-08   -0.12339E-09  1088   0.236E-04
   1 F= -.60774359E+03 E0= -.60774359E+03  d E =-.212390E-15
  in kB      -2.79252    -9.44230    -2.35907    -0.10752    -0.18373    -0.16246
  largest force 3.2 meV/Å
```

The last point's cell, positions and forces are:

```
  volume of cell :     1269.17
      direct lattice vectors                 reciprocal lattice vectors
     7.378941200  0.001499600  0.000323400     0.135513867  0.029042677  0.023477660
    -2.403143700 11.210041000  0.003820600    -0.000018735  0.089196995  0.013873625
    -2.146426900 -2.386678800 15.341654800    -0.000002852 -0.000022825  0.065178067

 POSITION                                       TOTAL-FORCE (eV/Angst)
 -----------------------------------------------------------------------------------
      2.51293      1.59871     14.66054         0.000276     -0.001009     -0.000571
      3.46720      9.58493      0.23013         0.000182     -0.000524      0.000025
     -1.27256      8.60885      0.48881         0.000558     -0.000918      0.000510
     -2.22949      0.63983     14.96173         0.000808     -0.000884     -0.000253
     -0.72630      5.31120     15.00040         0.000172     -0.000933     -0.000204
      2.61837      2.12331      0.10320         0.000501     -0.000710      0.000331
      3.05788     -1.23773     15.33967         0.000449     -0.000529      0.000080
      1.86434      4.39548     14.95156         0.000133     -0.001009      0.000620
     -1.62457     -2.14879     15.06253         0.000758     -0.001605     -0.000803
     -0.68294      5.85510      0.20379         0.000245     -0.000948      0.000530
      1.96854      4.86695      0.20238         0.000677     -0.000328     -0.000011
     -1.42276      8.03676     15.02522         0.000322     -0.001033     -0.000011
     -2.26569     10.04633      0.83746         0.000038     -0.000274      0.000126
      4.54452     -0.97815     14.39245         0.000249     -0.000129     -0.000007
      5.38676      6.96768      0.79380         0.000507      0.001230     -0.000492
      4.21919      2.10733     14.38374         0.000113     -0.000586      0.000232
      4.30205      2.63676      0.47003         0.000054     -0.000416     -0.000280
      1.21219      2.79045     14.39641         0.000323      0.000024     -0.000174
      2.19463     10.77977      0.62011        -0.000042     -0.000319     -0.000096
      0.91562      5.84477     14.41568        -0.000009     -0.000014      0.000229
      1.00045      6.30295      0.71116        -0.000044     -0.000231     -0.000680
     -2.08928      6.41013     14.61345         0.000588      0.000181      0.000246
      1.34259      3.22977      0.72961         0.000977      0.000715     -0.000695
      0.04906     -1.74242     14.52999         0.000562      0.000001      0.000493
      4.14767     -0.92882     12.25497        -0.000036     -0.000064     -0.000623
     -2.33947     10.55547      2.94326        -0.000135      0.000430      0.000338
      4.51860      2.63724     12.29347         0.000067     -0.000142     -0.000219
      4.67425      6.94645      2.85812        -0.000040      0.000256      0.000394
      0.59431      2.80639     12.32994        -0.000165     -0.000177     -0.000089
      4.80450      3.60079      2.29892        -0.000494      0.000318     -0.000696
      0.66924      6.65342     12.39192         0.000101      0.000007      0.000252
      4.02560     -0.17075      2.67454        -0.000183      0.001815     -0.000185
     -3.14804      5.97177     12.82098        -0.000456      0.000301      0.000596
      1.14803      6.86628      2.79343        -0.000672     -0.000250     -0.000222
      0.16666     -1.39319     12.42050        -0.000374      0.000431      0.000062
      1.04849      2.95958      2.86994         0.000718      0.000269     -0.000007
      1.82018      8.12793      9.16540        -0.000083      0.000505     -0.000493
     -2.89071      8.63730      6.07442        -0.000003      0.001014      0.000656
     -0.04511      1.42853      5.99596        -0.000217     -0.000241      0.000271
     -2.06970      5.22974      6.02690         0.000260      0.000168     -0.000018
      4.66028      0.92590      9.06917        -0.000513     -0.001098     -0.000611
      3.86725      4.34956      9.15347        -0.000601     -0.000068     -0.000298
      0.17516      3.70615      9.13615        -0.000241     -0.000504     -0.000262
      0.70209      9.47391      5.56663        -0.000258      0.000504      0.001163
      1.11577      0.11031      9.57105         0.000043     -0.000664     -0.000927
      1.59950      5.87334      6.03146        -0.000275      0.000341      0.000249
     -1.99902      7.31310      9.65343         0.000246      0.000173     -0.000343
      3.80382      2.27978      5.50910        -0.000266      0.000129     -0.000164
     -0.72979      7.29516      4.77070        -0.000612      0.002377      0.000421
     -1.09231      0.76999     11.27879        -0.000066     -0.000029     -0.001961
      3.56260      6.68475      7.66462         0.000304      0.001138     -0.000498
     -1.77006      2.88470      7.49587        -0.001628     -0.000538      0.000787
      5.97868      1.65221      3.63380        -0.001490      0.001480      0.001545
     -1.19748      4.80765     11.30820        -0.000222      0.000431     -0.000225
      2.03477      0.57315      4.36052        -0.001068      0.000633      0.000659
      2.51327      2.29391     10.40578        -0.000599     -0.001525     -0.000018
      2.93610      4.82388      3.83675         0.000071      0.000917      0.000445
      3.18050      7.97655     11.51302         0.000281     -0.000034     -0.001364
      2.89156      8.85375      3.83451         0.000040      0.002174      0.002345
     -0.22427      9.02984     10.81162         0.000168     -0.000227     -0.000109
 -----------------------------------------------------------------------------------
    total drift:                                0.003512      0.000896      0.000729
```

Strain 2 reversed is ε₂ = −1%.

```
point 1
DAV:  10    -0.607720966406E+03    0.19447E-05   -0.11429E-05  2080   0.100E-02
   1 F= -.60772097E+03 E0= -.60772097E+03  d E =-.102953E-11
  in kB       4.00591    14.13854     3.12782    -0.32130     0.04372     0.09515
  largest force 199.2 meV/Å
point 2
DAV:  11    -0.607740913827E+03    0.12336E-05   -0.35672E-06  1744   0.108E-02
   1 F= -.60774091E+03 E0= -.60774091E+03  d E =-.640972E-33
  in kB       1.88416     8.90664     1.38774     0.04617     0.16498     0.22952
  largest force 16.4 meV/Å
point 3
DAV:   8    -0.607740900407E+03   -0.24282E-05   -0.65772E-06  1920   0.964E-03
   1 F= -.60774090E+03 E0= -.60774090E+03  d E =-.357360E-32
  in kB       1.98374     9.02255     1.57197     0.01189     0.23250     0.13593
  largest force 10.3 meV/Å
point 4
DAV:   8    -0.607740141746E+03   -0.21497E-05   -0.71282E-06  1952   0.111E-02
   1 F= -.60774014E+03 E0= -.60774014E+03  d E =-.646651E-26
  in kB       1.91385     9.04526     1.53789     0.03858     0.26213     0.05883
  largest force 36.9 meV/Å
point 5
DAV:  14    -0.607740879294E+03   -0.59496E-07   -0.26261E-07  1288   0.317E-03
   1 F= -.60774088E+03 E0= -.60774088E+03  d E =-.509151E-24
  in kB       1.90314     8.96925     1.51161     0.01913     0.23017     0.07870
  largest force 3.4 meV/Å
point 6
DAV:  14    -0.607740915623E+03   -0.14934E-07   -0.15600E-07  1248   0.232E-03
   1 F= -.60774092E+03 E0= -.60774092E+03  d E =-.147127E-22
  in kB       1.87490     8.90091     1.47381     0.04178     0.20470     0.12648
  largest force 14.0 meV/Å
point 7
DAV:  14    -0.607740997561E+03   -0.64392E-08   -0.46244E-08  1184   0.132E-03
   1 F= -.60774100E+03 E0= -.60774100E+03  d E =-.458568E-22
  in kB       1.91469     8.91868     1.49750     0.03375     0.20493     0.14351
  largest force 3.4 meV/Å
point 8
DAV:  14    -0.607741031187E+03    0.17899E-08   -0.91190E-08  1240   0.157E-03
   1 F= -.60774103E+03 E0= -.60774103E+03  d E =-.319191E-22
  in kB       1.94267     8.87372     1.53483     0.03516     0.18752     0.19135
  largest force 5.0 meV/Å
point 9
DAV:  14    -0.607741031687E+03   -0.28522E-08   -0.47528E-08  1088   0.107E-03
   1 F= -.60774103E+03 E0= -.60774103E+03  d E =-.752070E-22
  in kB       1.92870     8.89014     1.52004     0.03536     0.19437     0.17865
  largest force 1.1 meV/Å
point 10
DAV:  14    -0.607741031696E+03   -0.30923E-09   -0.10342E-09  1088   0.191E-04
   1 F= -.60774103E+03 E0= -.60774103E+03  d E =-.912968E-22
  in kB       1.92873     8.89021     1.52009     0.03541     0.19451     0.17872
  largest force 0.6 meV/Å
```

The last point's cell, positions and forces are:

```
  volume of cell :     1244.03
      direct lattice vectors                 reciprocal lattice vectors
     7.378941200  0.001470000  0.000323400     0.135513866  0.029629397  0.023477660
    -2.403143700 10.988060000  0.003820600    -0.000018736  0.090998954  0.013873624
    -2.146426900 -2.339417800 15.341654800    -0.000002852 -0.000023286  0.065178067

 POSITION                                       TOTAL-FORCE (eV/Angst)
 -----------------------------------------------------------------------------------
      2.53026      1.53545     14.63081         0.000060     -0.000003      0.000002
      3.47728      9.36992      0.24933         0.000001     -0.000106      0.000002
     -1.25300      8.41719      0.51430         0.000047     -0.000020      0.000111
     -2.21047      0.61261     14.94891         0.000077      0.000005      0.000035
     -0.71230      5.18059     14.97944         0.000110     -0.000051     -0.000035
      2.63329      2.05864      0.11693        -0.000013     -0.000071      0.000032
      3.07729     -1.23540     15.34123         0.000113     -0.000043      0.000090
      1.88481      4.28735     14.96061         0.000102      0.000005     -0.000011
     -1.61090     -2.12988     15.04573         0.000071     -0.000017     -0.000016
     -0.66845      5.71788      0.21441         0.000060     -0.000092      0.000002
      1.98899      4.75445      0.21074         0.000077      0.000112      0.000017
     -1.40588      7.85831     15.02188         0.000160      0.000015      0.000029
     -2.26046      9.83762      0.85268        -0.000013      0.000028     -0.000068
      4.54597     -0.98568     14.37301        -0.000009     -0.000008     -0.000012
      5.38589      6.79292      0.82662         0.000020     -0.000113     -0.000044
      4.23041      2.05890     14.35860         0.000003      0.000070      0.000019
      4.31398      2.57157      0.47761        -0.000040      0.000040     -0.000048
      1.21487      2.70699     14.38810         0.000037     -0.000006     -0.000021
      2.19209     10.54009      0.64137         0.000005      0.000015      0.000039
      0.92957      5.71643     14.40417         0.000027      0.000015     -0.000030
      1.01072      6.16753      0.72761        -0.000041      0.000018      0.000027
     -2.09492      6.25230     14.61736        -0.000034     -0.000060      0.000008
      1.34279      3.13920      0.73480         0.000125      0.000035     -0.000055
      0.05723     -1.72326     14.50611         0.000000     -0.000011     -0.000032
      4.14370     -0.89883     12.24013        -0.000025     -0.000052      0.000031
     -2.35056     10.36808      2.95002        -0.000055      0.000078      0.000020
      4.51292      2.59584     12.26877         0.000030     -0.000081     -0.000055
      4.67307      6.83207      2.89203        -0.000053      0.000059      0.000018
      0.59086      2.74682     12.32790        -0.000044     -0.000069      0.000043
      4.81555      3.58487      2.27589        -0.000133      0.000101     -0.000038
      0.67760      6.53170     12.38509         0.000039     -0.000022     -0.000035
      4.00483     -0.14292      2.68274        -0.000037     -0.000015     -0.000004
     -3.17480      5.85243     12.83548         0.000006     -0.000024      0.000097
      1.14221      6.76861      2.79709         0.000017      0.000060      0.000006
      0.17489     -1.35003     12.40458         0.000083     -0.000044     -0.000033
      1.03715      2.91876      2.87565        -0.000000      0.000090     -0.000049
      1.81307      7.97817      9.14210         0.000139      0.000026      0.000115
     -2.86521      8.55122      6.09981         0.000047      0.000164      0.000029
     -0.06348      1.41243      6.00752        -0.000294      0.000057     -0.000016
     -2.02947      5.15197      6.05295         0.000322      0.000069      0.000083
      4.61900      0.84130      9.04632        -0.000229     -0.000085     -0.000047
      3.80915      4.25929      9.13377        -0.000383     -0.000169     -0.000104
      0.13591      3.61428      9.15062        -0.000328     -0.000421      0.000066
      0.72828      9.33674      5.62836         0.000008      0.000252     -0.000012
      1.08153      0.07882      9.50798        -0.000016     -0.000274     -0.000025
      1.60961      5.78025      6.02764         0.000182      0.000319     -0.000039
     -1.99236      7.14970      9.64785         0.000204     -0.000364      0.000078
      3.77889      2.28521      5.50159        -0.000321      0.000454     -0.000090
     -0.72231      7.19843      4.78101         0.000034      0.000322     -0.000005
     -1.09898      0.76363     11.23113        -0.000008     -0.000068     -0.000204
      3.57289      6.58357      7.64869         0.000368      0.000117      0.000135
     -1.80493      2.81493      7.51175        -0.000561     -0.000086     -0.000160
      5.96652      1.66080      3.64979         0.000058      0.000197     -0.000366
     -1.20875      4.73299     11.31104         0.000105     -0.000295      0.000236
      2.01435      0.57944      4.37657        -0.000099      0.000445     -0.000037
      2.49768      2.21762     10.40650        -0.000090     -0.000366     -0.000037
      2.93446      4.73899      3.84322        -0.000187      0.000257     -0.000121
      3.18098      7.81950     11.47896         0.000135     -0.000158      0.000136
      2.89127      8.70747      3.87787        -0.000058      0.000149      0.000208
     -0.21897      8.84929     10.80046         0.000199     -0.000382      0.000132
 -----------------------------------------------------------------------------------
    total drift:                                0.001464      0.000213      0.000496
```

Strain 3 is ε₃ = 1%.

```
point 1
DAV:  10    -0.607716716223E+03   -0.23243E-05   -0.98329E-06  1984   0.962E-03
   1 F= -.60771672E+03 E0= -.60771672E+03  d E =-.162791E-31
  in kB      -4.23686    -3.89503   -16.19841    -0.24368    -0.17783    -0.09349
  largest force 265.6 meV/Å
point 2
DAV:  11    -0.607757471051E+03   -0.88914E-06   -0.21751E-05  2368   0.175E-02
   1 F= -.60775747E+03 E0= -.60775747E+03  d E =-.433533E-26
  in kB      -1.70018    -2.29916    -4.91953    -0.10612    -0.02023     0.08072
  largest force 60.8 meV/Å
point 3
DAV:  10    -0.607756190177E+03    0.64059E-06   -0.73834E-06  1832   0.115E-02
   1 F= -.60775619E+03 E0= -.60775619E+03  d E =-.685262E-19
  in kB      -1.97409    -2.34182    -5.20858    -0.23234    -0.12630     0.17319
  largest force 78.2 meV/Å
point 4
DAV:  10    -0.607758709244E+03    0.10508E-06   -0.40591E-06  1704   0.846E-03
   1 F= -.60775871E+03 E0= -.60775871E+03  d E =-.340962E-16
  in kB      -1.90686    -2.35473    -5.59296    -0.14257    -0.07670     0.09921
  largest force 8.4 meV/Å
point 5
DAV:  14    -0.607758691596E+03   -0.97021E-07   -0.92276E-08  1272   0.221E-03
   1 F= -.60775869E+03 E0= -.60775869E+03  d E =-.103296E-13
  in kB      -1.96400    -2.41403    -5.64782    -0.16815    -0.06821     0.11397
  largest force 10.8 meV/Å
point 6
DAV:  14    -0.607758757701E+03   -0.53478E-09   -0.48621E-08  1224   0.105E-03
   1 F= -.60775876E+03 E0= -.60775876E+03  d E =-.214473E-12
  in kB      -1.95254    -2.40367    -5.60694    -0.15138    -0.06195     0.09580
  largest force 3.4 meV/Å
point 7
DAV:  14    -0.607758764060E+03   -0.51623E-08   -0.48205E-08  1184   0.122E-03
   1 F= -.60775876E+03 E0= -.60775876E+03  d E =-.565990E-12
  in kB      -1.94257    -2.39307    -5.59813    -0.15206    -0.06976     0.10827
  largest force 1.2 meV/Å
point 8
DAV:  14    -0.607758764060E+03   -0.26921E-09   -0.10797E-09  1112   0.207E-04
   1 F= -.60775876E+03 E0= -.60775876E+03  d E =-.106884E-11
  in kB      -1.94267    -2.39299    -5.59813    -0.15203    -0.06979     0.10839
  largest force 1.2 meV/Å
```

The last point's cell, positions and forces are:

```
  volume of cell :     1269.17
      direct lattice vectors                 reciprocal lattice vectors
     7.378941200  0.001484800  0.000326600     0.135513867  0.029333103  0.023245208
    -2.403143700 11.099050500  0.003858800    -0.000018736  0.090088965  0.013736262
    -2.146426900 -2.363048300 15.495071300    -0.000002852 -0.000023053  0.064532740

 POSITION                                       TOTAL-FORCE (eV/Angst)
 -----------------------------------------------------------------------------------
      2.52147      1.57371     14.79876        -0.000012     -0.000009     -0.000342
      3.47061      9.48359      0.24163        -0.000250      0.000107      0.000202
     -1.26819      8.51606      0.50158        -0.000074     -0.000063     -0.000022
     -2.22259      0.62914     15.10151        -0.000087     -0.000143     -0.000093
     -0.72084      5.25077     15.15077         0.000040     -0.000025     -0.000046
      2.62477      2.09457      0.10326        -0.000119      0.000041     -0.000123
      3.06558     -1.23298     15.49052        -0.000090     -0.000198     -0.000160
      1.87150      4.34484     15.11272        -0.000103      0.000004     -0.000125
     -1.61848     -2.13524     15.20669         0.000013      0.000188      0.000223
     -0.67770      5.78971      0.20726        -0.000092     -0.000122     -0.000033
      1.97555      4.81376      0.20161        -0.000027     -0.000194     -0.000006
     -1.41641      7.95100     15.17860         0.000090     -0.000124      0.000258
     -2.26451      9.94860      0.84876        -0.000256     -0.000484     -0.000470
      4.54308     -0.98115     14.52938        -0.000067     -0.000083      0.000098
      5.38382      6.88201      0.81483         0.000048     -0.000087     -0.000067
      4.22446      2.08834     14.51709        -0.000081      0.000010      0.000246
      4.30696      2.60835      0.47071        -0.000140     -0.000075     -0.000150
      1.21142      2.75324     14.54085         0.000014      0.000060      0.000291
      2.19063     10.66548      0.63469         0.000088     -0.000144      0.000013
      0.91998      5.78545     14.56738         0.000038     -0.000123      0.000176
      1.00376      6.23684      0.72334         0.000027     -0.000057      0.000146
     -2.09441      6.33381     14.77103        -0.000097      0.000191     -0.000048
      1.34034      3.18625      0.72662         0.000065     -0.000193      0.000109
      0.05217     -1.73063     14.66469        -0.000164     -0.000384     -0.000329
      4.14886     -0.92248     12.39066        -0.000144     -0.000107     -0.000169
     -2.34523     10.46406      2.95402         0.000039      0.000164      0.000050
      4.51359      2.61313     12.42092         0.000132      0.000022     -0.000134
      4.67997      6.88445      2.88706        -0.000345      0.000041      0.000035
      0.59835      2.77455     12.47273        -0.000048      0.000082     -0.000136
      4.79970      3.58720      2.29311        -0.000679      0.000258     -0.000137
      0.67648      6.58572     12.53895        -0.000118      0.000068     -0.000168
      4.01748     -0.15889      2.68640        -0.000002     -0.001166      0.000395
     -3.14996      5.91219     12.97533        -0.000131      0.000018     -0.000088
      1.14193      6.81146      2.80388         0.000475      0.000814      0.000221
      0.17121     -1.37606     12.55641         0.000075      0.000045     -0.000192
      1.04057      2.94019      2.86966         0.000920     -0.000191      0.000224
      1.81833      8.02723      9.28072        -0.000192      0.000023      0.000060
     -2.88014      8.58570      6.11617        -0.000104      0.000137     -0.000211
     -0.05279      1.44447      6.02544         0.000044      0.000137      0.000227
     -2.01900      5.19733      6.12924         0.000017      0.000132      0.000064
      4.64412      0.88803      9.17903        -0.000021      0.000008      0.000057
      3.81537      4.29648      9.21404        -0.000132     -0.000060     -0.000083
      0.12104      3.62037      9.27145         0.000066      0.000029      0.000304
      0.70932      9.40983      5.60577         0.000211      0.000184     -0.000164
      1.10739      0.08607      9.68168         0.000035     -0.000037      0.000000
      1.64255      5.85927      6.05435        -0.000041     -0.000004      0.000158
     -2.00131      7.22245      9.77646        -0.000064      0.000182     -0.000043
      3.79834      2.29022      5.53150         0.000187      0.000305      0.000255
     -0.72540      7.23752      4.80056         0.000356      0.000068     -0.000006
     -1.09320      0.76643     11.38704        -0.000094     -0.000004     -0.000150
      3.58147      6.64625      7.73585         0.000356      0.000365     -0.000315
     -1.79851      2.83415      7.57678         0.000221     -0.000031     -0.000075
      5.97088      1.66141      3.65901         0.000182     -0.000434      0.000068
     -1.19839      4.76363     11.44892        -0.000139      0.000028     -0.000128
      2.02562      0.58649      4.37591         0.000336      0.000167      0.000877
      2.50740      2.26114     10.53337        -0.000068      0.000071     -0.000167
      2.93017      4.78165      3.85128        -0.000054      0.000102      0.000129
      3.18417      7.88762     11.62968        -0.000215      0.000141     -0.000166
      2.89265      8.77493      3.87383         0.000091      0.000097      0.000015
     -0.22037      8.92577     10.94913         0.000088      0.000253     -0.000357
 -----------------------------------------------------------------------------------
    total drift:                                0.002008     -0.000940     -0.001747
```

Strain 3 reversed is ε₃ = −1%.

```
point 1
DAV:  10    -0.607712918465E+03    0.43270E-06   -0.12487E-05  2184   0.104E-02
   1 F= -.60771292E+03 E0= -.60771292E+03  d E =-.564397E-21
  in kB       3.52023     3.17354    16.16850     0.26507     0.16058     0.16474
  largest force 294.3 meV/Å
point 2
DAV:  11    -0.607756126670E+03    0.23884E-05   -0.10891E-05  2016   0.120E-02
   1 F= -.60775613E+03 E0= -.60775613E+03  d E =-.514823E-39
  in kB       1.05147     1.56162     4.91164     0.16996     0.03859     0.00569
  largest force 10.9 meV/Å
point 3
DAV:   8    -0.607756326455E+03   -0.26747E-05   -0.78485E-06  2000   0.101E-02
   1 F= -.60775633E+03 E0= -.60775633E+03  d E =-.820452E-34
  in kB       1.20151     1.51299     4.96781     0.17874     0.00899     0.15216
  largest force 3.7 meV/Å
point 4
DAV:  10    -0.607755903437E+03   -0.23865E-07   -0.23188E-06  1480   0.762E-03
   1 F= -.60775590E+03 E0= -.60775590E+03  d E =-.285529E-32
  in kB       1.27661     1.45138     4.96710     0.16732    -0.07300     0.32399
  largest force 17.5 meV/Å
point 5
DAV:  14    -0.607756316800E+03   -0.50033E-07   -0.70587E-07  1280   0.394E-03
   1 F= -.60775632E+03 E0= -.60775632E+03  d E =-.268629E-28
  in kB       1.20679     1.52738     4.97289     0.18039    -0.01813     0.19293
  largest force 4.0 meV/Å
point 6
DAV:  14    -0.607756199046E+03   -0.24629E-08   -0.20396E-07  1224   0.256E-03
   1 F= -.60775620E+03 E0= -.60775620E+03  d E =-.377904E-28
  in kB       1.22978     1.52411     5.00430     0.18188    -0.06761     0.24768
  largest force 6.0 meV/Å
point 7
DAV:  14    -0.607756311396E+03   -0.12806E-07   -0.91097E-08  1184   0.152E-03
   1 F= -.60775631E+03 E0= -.60775631E+03  d E =-.212420E-27
  in kB       1.21925     1.52469     4.98782     0.17739    -0.03348     0.20520
  largest force 2.6 meV/Å
point 8
DAV:  14    -0.607756346058E+03   -0.62319E-08   -0.61194E-08  1184   0.158E-03
   1 F= -.60775635E+03 E0= -.60775635E+03  d E =-.539883E-27
  in kB       1.19226     1.53228     4.98341     0.17653    -0.03092     0.14763
  largest force 6.0 meV/Å
point 9
DAV:  14    -0.607756366359E+03    0.10783E-07   -0.68608E-08  1184   0.187E-03
   1 F= -.60775637E+03 E0= -.60775637E+03  d E =-.231825E-26
  in kB       1.19258     1.56274     4.98960     0.18111    -0.01767     0.12897
  largest force 5.3 meV/Å
point 10
DAV:  14    -0.607756375231E+03   -0.13606E-07   -0.48670E-08  1184   0.145E-03
   1 F= -.60775638E+03 E0= -.60775638E+03  d E =-.371366E-26
  in kB       1.18164     1.56029     4.98695     0.16959    -0.00885     0.11539
  largest force 5.3 meV/Å
point 11
DAV:  14    -0.607756375241E+03    0.31287E-09   -0.85841E-10  1088   0.185E-04
   1 F= -.60775638E+03 E0= -.60775638E+03  d E =-.538985E-26
  in kB       1.18167     1.56023     4.98699     0.16955    -0.00874     0.11547
  largest force 5.4 meV/Å
```

The last point's cell, positions and forces are:

```
  volume of cell :     1244.03
      direct lattice vectors                 reciprocal lattice vectors
     7.378941200  0.001484800  0.000320200     0.135513867  0.029333103  0.023714808
    -2.403143700 11.099050500  0.003782400    -0.000018736  0.090088965  0.014013762
    -2.146426900 -2.363048300 15.188238300    -0.000002852 -0.000023054  0.065836431

 POSITION                                       TOTAL-FORCE (eV/Angst)
 -----------------------------------------------------------------------------------
      2.52293      1.55968     14.49100        -0.000058      0.000205      0.000190
      3.47480      9.47128      0.23771         0.000152      0.000051     -0.000521
     -1.25576      8.51005      0.50253         0.000234     -0.000212      0.000097
     -2.21626      0.62308     14.80894         0.000301      0.000191     -0.000321
     -0.71648      5.24052     14.82846        -0.000213     -0.000099      0.000054
      2.62765      2.08713      0.11692         0.000078      0.000296      0.000162
      5.21751      1.12305      0.00307         0.000138      0.000297      0.000070
      1.87890      4.33757     14.79997        -0.000139      0.000032      0.000313
     -1.61568     -2.14429     14.90124         0.000092     -0.000022     -0.000226
     -0.67345      5.78240      0.21109         0.000251      0.000313      0.000122
      1.98302      4.80794      0.21173         0.000081      0.000184      0.000135
     -1.41054      7.94372     14.86807        -0.000046     -0.000066     -0.000216
     -2.26076      9.93504      0.84181        -0.000668     -0.000188     -0.000219
      4.54893     -0.98284     14.23645         0.000046      0.000027      0.000134
      5.39005      6.87913      0.80627         0.000069      0.000019     -0.000374
      4.22627      2.07720     14.22431         0.000434      0.000184      0.000462
      4.30979      2.60007      0.47595        -0.000023     -0.000087      0.000005
      1.21709      2.74411     14.24381         0.000144      0.000348     -0.000329
      2.19729     10.65451      0.62733        -0.000125     -0.000520     -0.000225
      0.92661      5.77528     14.25305         0.000267      0.000303     -0.000107
      1.00766      6.23354      0.71492        -0.000102      0.000462     -0.000145
     -2.08844      6.32860     14.46015         0.000320      0.000227     -0.000066
      1.34619      3.18320      0.73706        -0.000901     -0.000639      0.000538
      0.05541     -1.73556     14.37161         0.000635      0.000342      0.000662
      4.14386     -0.90628     12.10499        -0.000101     -0.000069     -0.000039
     -2.34762     10.46058      2.93914         0.001181     -0.000117      0.000286
      4.51969      2.61815     12.14004        -0.000352     -0.000036     -0.000156
      4.66501      6.89507      2.86314         0.001198     -0.000155      0.000174
      0.58810      2.77613     12.18550         0.000187     -0.000577     -0.000232
      4.81768      3.60118      2.28033         0.000210     -0.001001      0.000382
      0.67318      6.59776     12.23809         0.000194     -0.000068      0.000024
      4.00953     -0.15582      2.67064        -0.000471      0.005359     -0.000504
     -3.17218      5.90824     12.68279         0.000047     -0.000059      0.000033
      1.14518      6.82696      2.78549        -0.001814     -0.004293     -0.000151
      0.17252     -1.36763     12.26889         0.000003      0.000133     -0.000166
      1.04136      2.93887      2.87468        -0.000333      0.000274     -0.000287
      1.82451      8.08433      9.02899        -0.000025      0.000232     -0.000405
     -2.87529      8.60840      6.06047         0.000040     -0.000175     -0.000049
     -0.06691      1.39307      5.97538         0.000018     -0.000465      0.000671
     -2.06743      5.19032      5.95993         0.000311     -0.000038      0.000867
      4.63236      0.87388      8.93409        -0.000112      0.000082      0.000202
      3.84843      4.30808      9.06670        -0.000039      0.000165     -0.000670
      0.18148      3.68634      9.01905         0.000072      0.000471      0.000023
      0.71762      9.40954      5.58961         0.000093     -0.001086     -0.000148
      1.09174      0.09479      9.39703        -0.000201      0.000545      0.000082
      1.57380      5.80763      6.00059         0.000283     -0.000014     -0.000183
     -1.98254      7.22791      9.52965        -0.000298      0.000250     -0.000326
      3.77453      2.29018      5.47393         0.000190     -0.000625      0.000166
     -0.72902      7.26378      4.75136        -0.000442      0.000455      0.000554
     -1.09689      0.76550     11.11928        -0.000425      0.000081     -0.000156
      3.55959      6.62342      7.57889        -0.000327     -0.000052     -0.000215
     -1.78446      2.86487      7.43012        -0.000164     -0.000043      0.000505
      5.96901      1.65268      3.62179         0.000714     -0.000241     -0.000494
     -1.20542      4.77513     11.17282         0.000964      0.000081      0.001430
      2.01924      0.57189      4.35919        -0.000186     -0.000514      0.000631
      2.50395      2.24340     10.27893        -0.000490     -0.000228     -0.000934
      2.93556      4.78286      3.82548        -0.001064     -0.000101     -0.001186
      3.18076      7.90751     11.36582        -0.000239      0.000187     -0.000013
      2.88826      8.78762      3.84188         0.000317     -0.000334      0.000796
     -0.21983      8.94777     10.66538         0.000094      0.000328     -0.000710
 -----------------------------------------------------------------------------------
    total drift:                               -0.000528      0.000529     -0.001799
```

Strain 4 is ε₄ = 1.5%.

```
point 1
DAV:  10    -0.607742479392E+03   -0.65469E-06   -0.11844E-05  2064   0.975E-03
   1 F= -.60774248E+03 E0= -.60774248E+03  d E =-.115274E-41
  in kB      -0.97482    -0.47565    -0.63305    -0.07474    -6.10243    -0.35196
  largest force 264.8 meV/Å
point 2
DAV:  11    -0.607761978527E+03    0.33693E-06   -0.16975E-06  1672   0.808E-03
   1 F= -.60776198E+03 E0= -.60776198E+03  d E =-.334392E-30
  in kB      -0.58280    -0.47542    -0.35890     0.00147    -1.80839     0.08496
  largest force 108.2 meV/Å
point 3
DAV:  10    -0.607735177144E+03    0.90332E-06   -0.40977E-06  1744   0.936E-03
   1 F= -.60773518E+03 E0= -.60773518E+03  d E =-.378169E-24
  in kB      -0.61871    -1.31819    -0.57781    -0.15267    -0.34030     0.64316
  largest force 279.2 meV/Å
point 4
DAV:   9    -0.607766217620E+03    0.19190E-05   -0.11463E-05  2096   0.144E-02
   1 F= -.60776622E+03 E0= -.60776622E+03  d E =-.557939E-27
  in kB      -0.67431    -0.79841    -0.42462     0.01266    -2.04848     0.10802
  largest force 24.7 meV/Å
point 5
DAV:  14    -0.607765813810E+03   -0.28813E-07   -0.36769E-07  1328   0.421E-03
   1 F= -.60776581E+03 E0= -.60776581E+03  d E =-.238689E-24
  in kB      -0.82981    -0.73721    -0.59454    -0.07595    -2.00830     0.11312
  largest force 32.4 meV/Å
point 6
DAV:  14    -0.607766378392E+03   -0.21166E-07   -0.32216E-07  1296   0.311E-03
   1 F= -.60776638E+03 E0= -.60776638E+03  d E =-.905448E-24
  in kB      -0.68697    -0.77863    -0.47558     0.01507    -2.01856     0.12535
  largest force 4.0 meV/Å
point 7
DAV:  14    -0.607766382159E+03   -0.15498E-08   -0.49724E-08  1184   0.157E-03
   1 F= -.60776638E+03 E0= -.60776638E+03  d E =-.136972E-22
  in kB      -0.73995    -0.77562    -0.52609     0.00845    -2.04569     0.10920
  largest force 4.4 meV/Å
point 8
DAV:  14    -0.607766395583E+03   -0.72032E-08   -0.81946E-08  1152   0.172E-03
   1 F= -.60776640E+03 E0= -.60776640E+03  d E =-.550160E-22
  in kB      -0.71861    -0.78456    -0.50265     0.01292    -2.04301     0.12482
  largest force 1.2 meV/Å
point 9
DAV:  14    -0.607766395564E+03    0.58571E-09   -0.11562E-09  1112   0.238E-04
   1 F= -.60776640E+03 E0= -.60776640E+03  d E =-.293995E-21
  in kB      -0.71940    -0.78493    -0.50353     0.01294    -2.04329     0.12481
  largest force 0.9 meV/Å
```

The last point's cell, positions and forces are:

```
  volume of cell :     1256.53
      direct lattice vectors                 reciprocal lattice vectors
     7.378941200  0.001487200  0.000334500     0.135513867  0.029158661  0.023258970
    -2.403143700 11.099079200  0.087063500    -0.000018735  0.089989974  0.013198700
    -2.146426900 -2.247985900 15.323931900    -0.000002852 -0.000511918  0.065181906

 POSITION                                       TOTAL-FORCE (eV/Angst)
 -----------------------------------------------------------------------------------
      2.52326      1.68525     14.65810         0.000030      0.000028      0.000040
      3.47080      9.47704      0.31547         0.000073      0.000031      0.000064
     -1.26431      8.51120      0.56290        -0.000070      0.000003      0.000192
     -2.21959      0.73977     14.96026         0.000047     -0.000037      0.000014
     -0.71911      5.36315     15.03246         0.000103      0.000061      0.000059
      2.62508      2.08982      0.12464         0.000101     -0.000024      0.000020
      3.06756     -1.11987     15.33249         0.000041      0.000087     -0.000127
      1.87428      4.45749     14.98904        -0.000040     -0.000081      0.000008
     -1.61751     -2.02416     15.03705         0.000086     -0.000059      0.000096
     -0.67678      5.78378      0.25380         0.000066      0.000042     -0.000056
      1.97728      4.81065      0.24148         0.000076     -0.000012      0.000013
     -1.41379      8.06273     15.08551         0.000128     -0.000135      0.000292
     -2.26272      9.93747      0.92273         0.000041      0.000093      0.000177
      4.54437     -0.86337     14.37369         0.000036      0.000012     -0.000119
      5.38601      6.87588      0.86077        -0.000036      0.000017     -0.000020
      4.22643      2.20220     14.38917         0.000031      0.000066     -0.000005
      4.30729      2.60118      0.49576         0.000028     -0.000108      0.000041
      1.21465      2.86865     14.41377        -0.000003      0.000039     -0.000111
      2.19231     10.65816      0.71337        -0.000017      0.000077      0.000161
      0.92164      5.90143     14.45931        -0.000011      0.000101      0.000055
      1.00421      6.23013      0.76796        -0.000077     -0.000112      0.000080
     -2.09152      6.44991     14.66123         0.000046     -0.000292      0.000695
      1.34348      3.18050      0.75489        -0.000010     -0.000059     -0.000055
      0.05358     -1.61408     14.50583         0.000001      0.000028      0.000008
      4.14459     -0.79713     12.23776        -0.000027     -0.000159     -0.000037
     -2.34006     10.45682      3.02586         0.000106      0.000060      0.000030
      4.52409      2.73420     12.30049         0.000010     -0.000124     -0.000092
      4.66602      6.88557      2.92341        -0.000054      0.000120      0.000025
      0.60044      2.89346     12.34873        -0.000034     -0.000160     -0.000005
      4.79810      3.58977      2.31374        -0.000138      0.000073      0.000016
      0.67795      6.70883     12.43682         0.000103     -0.000000     -0.000123
      4.01116     -0.15630      2.67776         0.000018      0.000937     -0.000161
     -3.15165      6.02483     12.87007         0.000044      0.000055      0.000125
      1.13803      6.81050      2.84521        -0.000358     -0.000114     -0.000680
      0.17761     -1.25766     12.39964        -0.000011     -0.000056      0.000009
      1.03913      2.93866      2.89512         0.000302      0.000158      0.000037
      1.81685      8.13946      9.21185         0.000094     -0.000101     -0.000050
     -2.87277      8.63761      6.13689        -0.000258      0.000138     -0.000218
     -0.05502      1.44589      6.01514         0.000088      0.000328      0.000278
     -2.07032      5.23364      6.07765         0.000106      0.000249      0.000009
      4.63427      0.95203      9.07868        -0.000140     -0.000110     -0.000185
      3.85455      4.37431      9.17461        -0.000163     -0.000032     -0.000149
      0.14383      3.73359      9.16867        -0.000076     -0.000022     -0.000016
      0.71869      9.41223      5.67103        -0.000036      0.000133     -0.000037
      1.09595      0.20009      9.53374        -0.000024     -0.000232     -0.000063
      1.61274      5.86388      6.07527         0.000040      0.000192     -0.000225
     -1.99595      7.33377      9.69977         0.000087     -0.000162      0.000077
      3.79102      2.29461      5.52500         0.000106      0.000238     -0.000132
     -0.73391      7.27557      4.81684        -0.000029      0.000119     -0.000114
     -1.08757      0.88936     11.26358        -0.000144      0.000147      0.000166
      3.55769      6.69817      7.71444        -0.000122     -0.000050     -0.000036
     -1.78007      2.89859      7.51729         0.000135     -0.000022     -0.000031
      5.97034      1.64916      3.65481        -0.000231     -0.000727      0.000058
     -1.19774      4.88672     11.33575        -0.000132     -0.000003     -0.000054
      2.02247      0.58590      4.37597        -0.000023     -0.000083     -0.000179
      2.51328      2.33857     10.43636        -0.000151     -0.000108     -0.000046
      2.93311      4.77628      3.88892         0.000063     -0.000071      0.000169
      3.18581      8.01952     11.55385        -0.000179      0.000098     -0.000129
      2.88463      8.77187      3.91676         0.000353     -0.000448      0.000232
     -0.21855      9.04274     10.86973         0.000003     -0.000025      0.000006
 -----------------------------------------------------------------------------------
    total drift:                                0.001764     -0.001107     -0.000818
```

Strain 4 reversed is ε₄ = −1.5%.

```
point 1
DAV:  10    -0.607742978845E+03   -0.18158E-05   -0.11648E-05  2120   0.973E-03
   1 F= -.60774298E+03 E0= -.60774298E+03  d E =-.498097E-14
  in kB       0.16192    -0.25968    -0.13750     0.07015     6.05405     0.40125
  largest force 266.2 meV/Å
point 2
DAV:  11    -0.607766650904E+03    0.12689E-05   -0.29457E-06  1648   0.115E-02
   1 F= -.60776665E+03 E0= -.60776665E+03  d E =-.187411E-29
  in kB      -0.22174    -0.19724    -0.29801    -0.01717     2.01520    -0.09028
  largest force 6.9 meV/Å
point 3
DAV:   7    -0.607766699479E+03   -0.42563E-06   -0.35872E-06  1720   0.925E-03
   1 F= -.60776670E+03 E0= -.60776670E+03  d E =-.107744E-25
  in kB      -0.17950    -0.20472    -0.37981    -0.03515     2.00966    -0.03184
  largest force 5.7 meV/Å
point 4
DAV:   6    -0.607766659796E+03   -0.16685E-05   -0.10480E-05  2000   0.113E-02
   1 F= -.60776666E+03 E0= -.60776666E+03  d E =-.123364E-23
  in kB      -0.17982    -0.19267    -0.40766    -0.02652     2.03487    -0.03774
  largest force 10.8 meV/Å
point 5
DAV:  14    -0.607766705761E+03   -0.15498E-08   -0.76376E-08  1256   0.150E-03
   1 F= -.60776671E+03 E0= -.60776671E+03  d E =-.592305E-22
  in kB      -0.20767    -0.20150    -0.39953    -0.03647     2.02865    -0.05753
  largest force 2.2 meV/Å
point 6
DAV:  14    -0.607766705757E+03    0.70577E-09   -0.10825E-09  1184   0.218E-04
   1 F= -.60776671E+03 E0= -.60776671E+03  d E =-.168585E-21
  in kB      -0.20768    -0.20149    -0.39952    -0.03644     2.02869    -0.05755
  largest force 2.3 meV/Å
```

The last point's cell, positions and forces are:

```
  volume of cell :     1256.53
      direct lattice vectors                 reciprocal lattice vectors
     7.378941200  0.001482400  0.000312300     0.135513866  0.029510846  0.023698991
    -2.403143700 11.099021800 -0.079422300    -0.000018736  0.090198091  0.014550110
    -2.146426900 -2.478110700 15.359377700    -0.000002852  0.000465808  0.065181560

 POSITION                                       TOTAL-FORCE (eV/Angst)
 -----------------------------------------------------------------------------------
      2.52078      1.44919     14.63392         0.000106     -0.000148      0.000283
      3.47461      9.47842      0.16246         0.000151     -0.000233     -0.000051
     -1.25985      8.51547      0.43930         0.000573     -0.000346     -0.000139
     -2.21944      0.51284     14.95153        -0.000107      0.000287      0.000184
     -0.71862      5.12909     14.94714        -0.000084     -0.000221     -0.000170
      2.62750      2.09263      0.09620        -0.000139     -0.000112      0.000007
      3.06866     -1.35256     15.34940         0.000147     -0.000169     -0.000253
      1.87568      4.22569     14.92241         0.000081     -0.000045      0.000134
     -1.61675     -2.25437     15.07078        -0.000142     -0.000046      0.000475
     -0.67427      5.78907      0.16472        -0.000015      0.000236     -0.000154
      1.98097      4.81131      0.17191         0.000004      0.000399      0.000075
     -1.41352      7.83288     14.96061         0.000275      0.000065      0.000155
     -2.26257      9.94649      0.76658        -0.000269      0.000442      0.000211
      4.54729     -1.09979     14.39261        -0.000152     -0.000135     -0.000374
      5.38762      6.88623      0.75863        -0.000118     -0.000073     -0.000004
      4.22412      1.96353     14.35366        -0.000046      0.000444     -0.000377
      4.30960      2.60758      0.45277        -0.000153      0.000474      0.000253
      1.21331      2.62906     14.37080         0.000040     -0.000280     -0.000073
      2.19549     10.66210      0.54792        -0.000093     -0.000031      0.000101
      0.92433      5.65981     14.35983        -0.000288      0.000455     -0.000141
      1.00735      6.24083      0.67046        -0.000130      0.000327      0.001775
     -2.09130      6.21353     14.56838        -0.000041     -0.000121     -0.000288
      1.34307      3.18925      0.71029         0.000331      0.000077      0.000324
      0.05386     -1.85082     14.53048         0.000134      0.000117     -0.000048
      4.14651     -1.03045     12.25835         0.000212     -0.000176      0.000160
     -2.35068     10.46594      2.86680         0.000171     -0.000010     -0.000024
      4.50821      2.49807     12.26199         0.000094     -0.000132      0.000502
      4.67960      6.89284      2.82511        -0.000125      0.000169     -0.000581
      0.58526      2.65844     12.30914         0.000935     -0.000569     -0.000514
      4.82157      3.59577      2.26294        -0.002033      0.000042     -0.000722
      0.66953      6.47528     12.33892         0.000115     -0.000228      0.000419
      4.01798     -0.15912      2.67938        -0.000072      0.000446     -0.000244
     -3.17072      5.79817     12.78594         0.000494     -0.000228      0.000276
      1.15023      6.82440      2.74569        -0.000355     -0.000387     -0.000667
      0.16421     -1.48462     12.42544        -0.000123     -0.000026      0.000279
      1.04571      2.93889      2.85115         0.001409      0.000286     -0.000561
      1.82044      7.97352      9.09542         0.000404      0.000199      0.000064
     -2.88395      8.55334      6.03914        -0.000477      0.000140     -0.000163
     -0.05860      1.38879      5.98911        -0.000271     -0.000169     -0.000280
     -2.02704      5.15008      6.00259         0.000027      0.000148     -0.000048
      4.64350      0.81235      9.03470         0.000608     -0.000273      0.000408
      3.81854      4.23269      9.11292        -0.000347     -0.000016     -0.000246
      0.16405      3.58091      9.11880        -0.000045     -0.000365     -0.000106
      0.71062      9.40083      5.52517        -0.001527      0.000835      0.001438
      1.10092     -0.01397      9.54346         0.001458     -0.000662     -0.001056
      1.59799      5.79392      5.98348        -0.000318      0.000544      0.000007
     -1.99296      7.12547      9.60209         0.000454      0.000080     -0.000261
      3.78735      2.27422      5.48559        -0.000594      0.000098     -0.000001
     -0.72099      7.22249      4.73357         0.000826     -0.000893      0.000424
     -1.10379      0.64391     11.24353        -0.000466     -0.000325      0.001515
      3.57816      6.57153      7.59991         0.000923     -0.001943      0.000267
     -1.79757      2.79995      7.48957        -0.000957      0.001309      0.000151
      5.97282      1.66288      3.62950         0.000753     -0.000427     -0.000819
     -1.20834      4.65238     11.28314        -0.001048      0.000565     -0.000621
      2.02503      0.56756      4.36107         0.000056      0.000664     -0.001276
      2.49848      2.16820     10.37714        -0.000833      0.001434     -0.000860
      2.93597      4.78732      3.79130         0.000987     -0.000682      0.000151
      3.17673      7.77693     11.43863        -0.000608      0.000061      0.000848
      2.89719      8.78923      3.79740         0.000206     -0.000234     -0.001145
     -0.22420      8.83529     10.74261         0.000006     -0.000638      0.001381
 -----------------------------------------------------------------------------------
    total drift:                               -0.001299      0.001348     -0.000886
```

Strain 5 is ε₅ = 1.5%.

```
point 1
DAV:  10    -0.607740098779E+03   -0.10113E-05   -0.13018E-05  2240   0.107E-02
   1 F= -.60774010E+03 E0= -.60774010E+03  d E =-.311979E-13
  in kB      -0.59527    -0.46965    -0.54281    -0.68528    -0.35716    -6.53988
  largest force 276.7 meV/Å
point 2
DAV:  12    -0.607764276395E+03    0.19484E-05   -0.96423E-06  2048   0.880E-03
   1 F= -.60776428E+03 E0= -.60776428E+03  d E =-.970813E-34
  in kB      -0.06083    -0.89993    -0.61716    -0.32239     0.02974    -1.33449
  largest force 134.1 meV/Å
point 3
DAV:   9    -0.607743044331E+03    0.25209E-05   -0.24686E-05  2528   0.183E-02
   1 F= -.60774304E+03 E0= -.60774304E+03  d E =-.408920E-26
  in kB       0.42730    -0.52861    -0.18033     0.33994     0.56915     0.03140
  largest force 307.0 meV/Å
point 4
DAV:   9    -0.607768615873E+03    0.37490E-06   -0.15289E-05  2368   0.163E-02
   1 F= -.60776862E+03 E0= -.60776862E+03  d E =-.703291E-26
  in kB      -0.09906    -0.78128    -0.49076    -0.22873     0.14478    -1.73977
  largest force 13.9 meV/Å
point 5
DAV:  14    -0.607768603608E+03   -0.31483E-07   -0.53376E-07  1288   0.297E-03
   1 F= -.60776860E+03 E0= -.60776860E+03  d E =-.436028E-23
  in kB       0.01115    -0.78951    -0.45584    -0.19257     0.13015    -1.54398
  largest force 4.8 meV/Å
point 6
DAV:  14    -0.607768674418E+03   -0.15127E-07   -0.13333E-07  1256   0.183E-03
   1 F= -.60776867E+03 E0= -.60776867E+03  d E =-.466436E-22
  in kB      -0.02063    -0.75610    -0.47571    -0.20315     0.13344    -1.63479
  largest force 2.1 meV/Å
point 7
DAV:  14    -0.607768674460E+03    0.14552E-09   -0.16994E-09  1160   0.261E-04
   1 F= -.60776867E+03 E0= -.60776867E+03  d E =-.782808E-22
  in kB      -0.02054    -0.75540    -0.47540    -0.20328     0.13333    -1.63434
  largest force 2.0 meV/Å
```

The last point's cell, positions and forces are:

```
  volume of cell :     1256.53
      direct lattice vectors                 reciprocal lattice vectors
     7.378943600  0.001484800  0.055665500     0.135345398  0.029333103  0.022462569
    -2.403115000 11.099050500 -0.014203000    -0.000122795  0.090088965  0.013874546
    -2.031364500 -2.363048300 15.325556600    -0.000491715 -0.000023054  0.065181755

 POSITION                                       TOTAL-FORCE (eV/Angst)
 -----------------------------------------------------------------------------------
      2.63909      1.56747     14.66604         0.000037     -0.000463      0.000281
      3.47353      9.47698      0.26106         0.000260      0.000437      0.000256
     -1.26434      8.51265      0.49285        -0.000123     -0.000215      0.000603
     -2.10222      0.62710     14.93495        -0.000087      0.000036      0.000470
     -0.60342      5.24687     14.97899        -0.000060     -0.000693      0.000079
      2.62518      2.09045      0.13219        -0.000047      0.000576      0.000104
      3.18203     -1.23725     15.36091         0.000005      0.000589      0.000663
      1.99124      4.34117     14.97106         0.000042     -0.000995      0.000098
     -1.50361     -2.13740     15.04269        -0.000036      0.000973     -0.000034
     -0.67638      5.78671      0.20182        -0.000110     -0.001201      0.000124
      1.97731      4.81080      0.22440         0.000182     -0.001076      0.000362
     -1.29753      7.95072     15.01158        -0.000081      0.001056     -0.000012
     -2.26751      9.94214      0.82826         0.000381     -0.000035      0.000090
      4.66552     -0.98108     14.41200        -0.000156     -0.000250     -0.000106
      5.38167      6.88118      0.84925         0.000192      0.000016      0.000104
      4.34410      2.08304     14.40154         0.000048      0.000294     -0.000010
      4.30539      2.60252      0.50650        -0.000148     -0.000205     -0.000167
      1.33329      2.74824     14.40267         0.000160      0.000170      0.000101
      2.19105     10.65870      0.64392         0.000285     -0.000080      0.000712
      1.04453      5.77999     14.41367         0.000051      0.000186     -0.000277
      1.00077      6.23711      0.72383         0.000228      0.000294      0.000726
     -1.97256      6.33431     14.59851        -0.000068     -0.000225     -0.000115
      1.33617      3.18491      0.74056         0.000575      0.000228      0.000060
      0.17064     -1.73060     14.51837         0.000083      0.000052     -0.000158
      4.25620     -0.91198     12.27728         0.000260      0.000364      0.000218
     -2.33884     10.45566      2.93243        -0.000270      0.000714      0.000239
      4.62671      2.62151     12.31065         0.000316     -0.000394      0.000214
      4.67298      6.88247      2.91573        -0.000326     -0.000475      0.000030
      0.70401      2.77411     12.34235         0.000228     -0.000508      0.000035
      4.80902      3.58229      2.32399        -0.001863      0.000244     -0.000566
      0.79607      6.58807     12.38909         0.000197      0.000202     -0.000054
      4.02079     -0.17067      2.71295        -0.001496      0.001085     -0.000672
     -3.04359      5.92454     12.80951         0.000028     -0.000380     -0.000283
      1.14608      6.82254      2.79754        -0.000783     -0.001275     -0.000250
      0.27830     -1.35742     12.41436        -0.000030      0.000400      0.000349
      1.03173      2.94124      2.88166         0.001990     -0.000320     -0.000223
      1.93841      8.07853      9.17434        -0.000442     -0.000133     -0.000426
     -2.85555      8.61472      6.06903         0.000485     -0.000008      0.000329
     -0.06568      1.39323      5.99497         0.000180      0.000801     -0.000290
     -1.96736      5.19298      6.02652        -0.000297      0.000098     -0.000211
      4.72686      0.86247      9.09237        -0.000178      0.000177     -0.000301
      3.87568      4.30420      9.17992         0.000215     -0.000877     -0.000619
      0.19477      3.58012      9.15218         0.000181      0.000057     -0.000209
      0.71367      9.43096      5.61570         0.000273      0.000611      0.001183
      1.21229      0.06859      9.53646        -0.000324      0.000375      0.000169
      1.67628      5.89935      6.03727        -0.000278     -0.001049     -0.000629
     -1.87828      7.21312      9.62541        -0.000920     -0.000233      0.000467
      3.78429      2.30434      5.54598         0.000284      0.000518     -0.000888
     -0.72506      7.28535      4.75606         0.000590     -0.000619     -0.000602
     -0.98312      0.77640     11.22279         0.000316     -0.000183      0.000246
      3.65375      6.62700      7.68762         0.000073      0.000327      0.000104
     -1.76362      2.85494      7.48624         0.000412     -0.000581     -0.000129
      5.96590      1.64789      3.68848        -0.000542     -0.000010     -0.000104
     -1.08420      4.76916     11.30822         0.000036     -0.000034     -0.000110
      2.02597      0.58958      4.37953         0.000058      0.000914     -0.001100
      2.61586      2.21800     10.44049        -0.000487      0.000105     -0.000122
      2.92340      4.78191      3.84956        -0.000179      0.000368     -0.000433
      3.30088      7.90396     11.51681         0.000054      0.000385      0.000050
      2.89247      8.77258      3.90028         0.000574     -0.000339      0.000756
     -0.11080      8.92697     10.81085         0.000054      0.000204     -0.000121
 -----------------------------------------------------------------------------------
    total drift:                                0.001052     -0.000171     -0.002006
```

Strain 5 reversed is ε₅ = −1.5%.

```
point 1
DAV:  10    -0.607739365871E+03   -0.15125E-05   -0.12932E-05  2144   0.980E-03
   1 F= -.60773937E+03 E0= -.60773937E+03  d E =-.625069E-41
  in kB      -0.07169    -0.29427    -0.16508     0.68483     0.39415     6.59218
  largest force 274.2 meV/Å
point 2
DAV:  12    -0.607767123488E+03    0.23194E-05   -0.10345E-05  2080   0.112E-02
   1 F= -.60776712E+03 E0= -.60776712E+03  d E =-.478676E-29
  in kB      -0.99746    -0.24167    -0.53944     0.18679    -0.08322     1.66524
  largest force 18.9 meV/Å
point 3
DAV:  11    -0.607765750467E+03    0.30578E-06   -0.30705E-06  1648   0.820E-03
   1 F= -.60776575E+03 E0= -.60776575E+03  d E =-.819148E-21
  in kB      -0.96750    -0.14379    -0.54802     0.17807     0.03097     1.29952
  largest force 22.6 meV/Å
point 4
DAV:  10    -0.607767226970E+03   -0.76531E-06   -0.79408E-06  1848   0.110E-02
   1 F= -.60776723E+03 E0= -.60776723E+03  d E =-.556815E-19
  in kB      -0.86027    -0.18855    -0.47619     0.19514    -0.02976     1.60032
  largest force 10.2 meV/Å
point 5
DAV:  14    -0.607767001782E+03   -0.19689E-07   -0.20917E-07  1280   0.263E-03
   1 F= -.60776700E+03 E0= -.60776700E+03  d E =-.156206E-17
  in kB      -0.87870    -0.24230    -0.53131     0.18366     0.01750     1.62007
  largest force 24.1 meV/Å
point 6
DAV:  14    -0.607767313334E+03   -0.20726E-07   -0.24287E-07  1280   0.283E-03
   1 F= -.60776731E+03 E0= -.60776731E+03  d E =-.104516E-16
  in kB      -0.84812    -0.20841    -0.49788     0.20499    -0.00894     1.63072
  largest force 7.8 meV/Å
point 7
DAV:  14    -0.607767385302E+03   -0.13468E-07   -0.13939E-07  1216   0.224E-03
   1 F= -.60776739E+03 E0= -.60776739E+03  d E =-.124847E-16
  in kB      -0.83781    -0.24752    -0.50934     0.19674    -0.01746     1.70429
  largest force 9.3 meV/Å
point 8
DAV:  14    -0.607767440395E+03    0.46603E-08   -0.37963E-08  1184   0.126E-03
   1 F= -.60776744E+03 E0= -.60776744E+03  d E =-.284566E-16
  in kB      -0.83934    -0.23746    -0.49066     0.20929    -0.00427     1.71856
  largest force 2.8 meV/Å
point 9
DAV:  14    -0.607767501473E+03   -0.44347E-08   -0.13363E-07  1184   0.172E-03
   1 F= -.60776750E+03 E0= -.60776750E+03  d E =-.404741E-16
  in kB      -0.84310    -0.22888    -0.49291     0.21289    -0.01739     1.76934
  largest force 3.1 meV/Å
point 10
DAV:  14    -0.607767510484E+03   -0.80581E-08   -0.53361E-08  1088   0.124E-03
   1 F= -.60776751E+03 E0= -.60776751E+03  d E =-.440900E-16
  in kB      -0.83383    -0.24529    -0.48794     0.20855    -0.03036     1.76105
  largest force 1.6 meV/Å
point 11
DAV:  14    -0.607767510492E+03   -0.33469E-09   -0.90293E-10  1088   0.198E-04
   1 F= -.60776751E+03 E0= -.60776751E+03  d E =-.549945E-16
  in kB      -0.83387    -0.24542    -0.48789     0.20860    -0.03022     1.76091
  largest force 1.6 meV/Å
```

The last point's cell, positions and forces are:

```
  volume of cell :     1256.53
      direct lattice vectors                 reciprocal lattice vectors
     7.378938800  0.001484800 -0.055018700     0.135697582  0.029333104  0.024495391
    -2.403172400 11.099050500  0.021844200     0.000085321  0.090088965  0.013874265
    -2.261489300 -2.363048300 15.357753000     0.000486011 -0.000023054  0.065181712

 POSITION                                       TOTAL-FORCE (eV/Angst)
 -----------------------------------------------------------------------------------
      2.40455      1.56701     14.62512        -0.000041      0.000021      0.000072
      3.47186      9.47823      0.21817        -0.000067      0.000101     -0.000009
     -1.26019      8.51353      0.51043        -0.000051     -0.000051     -0.000032
     -2.33712      0.62538     14.97550         0.000035      0.000051     -0.000007
     -0.83457      5.24527     15.00069        -0.000015     -0.000013      0.000014
      2.62732      2.09161      0.08766         0.000016      0.000117     -0.000032
      5.21544      1.12724     -0.03788        -0.000132      0.000148     -0.000130
      1.75831      4.34203     14.94053         0.000012     -0.000099     -0.000124
     -1.73111     -2.14141     15.06586         0.000008      0.000098     -0.000011
     -0.67512      5.78604      0.21586        -0.000047     -0.000098     -0.000116
      1.98063      4.81089      0.18858        -0.000028     -0.000159     -0.000001
     -1.53022      7.94464     15.03526        -0.000005      0.000100      0.000007
     -2.25794      9.94173      0.86249         0.000078     -0.000042      0.000050
      4.42603     -0.98261     14.35331         0.000052     -0.000002      0.000110
      5.39157      6.88030      0.77027         0.000035      0.000089      0.000043
      4.10601      2.08272     14.34024         0.000023     -0.000082      0.000125
      4.31144      2.60589      0.44085         0.000043     -0.000060      0.000060
      1.09430      2.74963     14.38140        -0.000108     -0.000078     -0.000043
      2.19652     10.66144      0.61770         0.000012      0.000073      0.000146
      0.80124      5.78162     14.40639        -0.000134     -0.000060      0.000154
      1.01019      6.23338      0.71420         0.000026     -0.000011      0.000134
     -2.21086      6.32883     14.63212         0.000050      0.000039     -0.000138
      1.35006      3.18423      0.72309        -0.000062     -0.000167     -0.000028
     -0.06371     -1.73492     14.51749        -0.000131      0.000044     -0.000097
      4.03462     -0.91467     12.21762         0.000065      0.000009      0.000010
     -2.34980     10.46385      2.96290        -0.000430      0.000168     -0.000053
      4.40577      2.61231     12.25131         0.000127      0.000018     -0.000035
      4.67139      6.89306      2.83272        -0.000348     -0.000080      0.000087
      0.48140      2.77890     12.31515         0.000118     -0.000005     -0.000046
      4.81151      3.60103      2.25208         0.000064      0.000222      0.000026
      0.55106      6.59797     12.38827         0.000154     -0.000138     -0.000125
      4.01033     -0.14602      2.64529         0.000133     -0.001528     -0.000094
     -3.27982      5.89940     12.84756         0.000212     -0.000111     -0.000053
      1.14115      6.81092      2.79297         0.000455      0.001186      0.000216
      0.06227     -1.38427     12.41041         0.000096      0.000033      0.000064
      1.05293      2.93402      2.86285        -0.000346     -0.000024      0.000021
      1.69783      8.03150      9.13306         0.000943      0.000497      0.000139
     -2.90084      8.58014      6.10821         0.000207     -0.000003      0.000226
     -0.04600      1.44502      6.00974        -0.000923     -0.000349     -0.000252
     -2.11782      5.19451      6.06107         0.000425      0.000016      0.000170
      4.55014      0.89986      9.01960        -0.000101     -0.000038     -0.000041
      3.78916      4.30175      9.10307        -0.000500     -0.000131     -0.000141
      0.10639      3.73321      9.13936        -0.000517     -0.000896     -0.000115
      0.71590      9.38309      5.58161        -0.000296      0.000614      0.000050
      0.98466      0.11719      9.54028         0.000234     -0.000347      0.000095
      1.54349      5.76252      6.01677         0.000386      0.000755      0.000176
     -2.11153      7.24357      9.67966         0.000816     -0.000800     -0.000099
      3.79649      2.26891      5.46160        -0.000859      0.000959      0.000263
     -0.73239      7.21719      4.79177        -0.000133     -0.000044     -0.000035
     -1.20844      0.75903     11.28235         0.000878     -0.000250     -0.000683
      3.48497      6.64337      7.62541         0.000062     -0.000254      0.000221
     -1.81558      2.84426      7.52231        -0.000300      0.000111     -0.000360
      5.97937      1.66204      3.59567        -0.001084      0.001035     -0.000685
     -1.32143      4.77259     11.31249         0.000888     -0.000754     -0.000330
      2.02341      0.56497      4.35780        -0.000437      0.000523     -0.000075
      2.39682      2.28772     10.37444         0.000195     -0.000331      0.000079
      2.94419      4.77852      3.82799        -0.000589      0.000509      0.000570
      3.06027      7.89281     11.47581         0.001285     -0.000291      0.000462
      2.88886      8.78502      3.81570        -0.000789      0.000382      0.000009
     -0.33282      8.95055     10.80217         0.000338     -0.000620      0.000189
 -----------------------------------------------------------------------------------
    total drift:                               -0.000858     -0.000668     -0.002123
```

Strain 6 is ε₆ = 1.5%.

```
point 1
DAV:  10    -0.607733857600E+03   -0.49495E-06   -0.10109E-05  2016   0.946E-03
   1 F= -.60773386E+03 E0= -.60773386E+03  d E =-.220516E-12
  in kB       0.40503     0.17248    -0.79336    -7.58782    -0.07188    -0.65960
  largest force 220.7 meV/Å
point 2
DAV:  10    -0.607750754387E+03    0.10014E-05   -0.29883E-06  1672   0.888E-03
   1 F= -.60775075E+03 E0= -.60775075E+03  d E =-.142483E-31
  in kB       0.02834    -0.52728    -0.74341    -4.07850     0.04749    -0.17373
  largest force 96.0 meV/Å
point 3
DAV:   9    -0.607738498585E+03    0.12945E-05   -0.10534E-05  2120   0.138E-02
   1 F= -.60773850E+03 E0= -.60773850E+03  d E =-.365859E-29
  in kB      -0.26574    -0.95279    -0.98014    -3.45424    -0.12212     0.08587
  largest force 225.6 meV/Å
point 4
DAV:   9    -0.607753195063E+03    0.10489E-06   -0.12959E-05  2128   0.131E-02
   1 F= -.60775320E+03 E0= -.60775320E+03  d E =-.794450E-24
  in kB      -0.03324    -0.60585    -0.68673    -4.25784     0.03453    -0.18568
  largest force 12.4 meV/Å
point 5
DAV:  14    -0.607753162348E+03   -0.42906E-07   -0.27272E-07  1280   0.265E-03
   1 F= -.60775316E+03 E0= -.60775316E+03  d E =-.331767E-21
  in kB      -0.04756    -0.59720    -0.75774    -4.26976    -0.01139    -0.20018
  largest force 8.1 meV/Å
point 6
DAV:  14    -0.607753257160E+03    0.26193E-09   -0.23628E-07  1200   0.216E-03
   1 F= -.60775326E+03 E0= -.60775326E+03  d E =-.254496E-19
  in kB      -0.01597    -0.56762    -0.73065    -4.26865     0.02543    -0.17440
  largest force 3.2 meV/Å
point 7
DAV:  14    -0.607753253858E+03   -0.77234E-08   -0.68577E-08  1184   0.130E-03
   1 F= -.60775325E+03 E0= -.60775325E+03  d E =-.417804E-18
  in kB      -0.03845    -0.56868    -0.76156    -4.27955     0.02377    -0.20371
  largest force 2.5 meV/Å
point 8
DAV:  14    -0.607753253874E+03    0.14552E-10   -0.82781E-10  1136   0.187E-04
   1 F= -.60775325E+03 E0= -.60775325E+03  d E =-.124778E-17
  in kB      -0.03846    -0.56903    -0.76175    -4.27939     0.02402    -0.20370
  largest force 1.5 meV/Å
```

The last point's cell, positions and forces are:

```
  volume of cell :     1256.53
      direct lattice vectors                 reciprocal lattice vectors
     7.378952300  0.056826900  0.000323400     0.135301480  0.028318342  0.023477660
    -2.319900800 11.081026900  0.003820600    -0.000694443  0.090094173  0.013873625
    -2.164149800 -2.379146500 15.341654800    -0.000002679 -0.000023033  0.065178067

 POSITION                                       TOTAL-FORCE (eV/Angst)
 -----------------------------------------------------------------------------------
      2.54254      1.57335     14.63990        -0.000071     -0.000017     -0.000034
      3.55539      9.49250      0.24035        -0.000227      0.000054      0.000128
     -1.18648      8.48976      0.50824         0.000130      0.000232     -0.000010
     -2.20551      0.59938     14.94936        -0.000162      0.000181      0.000169
     -0.66666      5.22865     14.98777        -0.000098      0.000114     -0.000034
      2.64784      2.09956      0.11012        -0.000042      0.000122     -0.000055
      3.06755     -1.22336     15.33603        -0.000035      0.000081      0.000131
      1.91978      4.34282     14.95360         0.000021      0.000095     -0.000143
     -1.62809     -2.16134     15.05915        -0.000166      0.000243      0.000254
     -0.62076      5.76816      0.21060        -0.000205     -0.000159     -0.000008
      2.02482      4.81475      0.20682         0.000055     -0.000062     -0.000017
     -1.34499      7.92663     15.03152         0.000169      0.000281      0.000008
     -2.18388      9.91979      0.84901         0.000164     -0.000257     -0.000078
      4.54148     -0.94925     14.37774         0.000067     -0.000090     -0.000158
      5.44449      6.91703      0.81173        -0.000130     -0.000141      0.000052
      4.24111      2.11075     14.36852        -0.000057      0.000026     -0.000019
      4.32655      2.63101      0.46723        -0.000162      0.000065      0.000021
      1.23748      2.75612     14.39258        -0.000013     -0.000087     -0.000024
      2.28113     10.67744      0.62899         0.000033      0.000032      0.000184
      0.97217      5.78317     14.40914        -0.000101     -0.000008      0.000158
      1.05622      6.23921      0.71830        -0.000061     -0.000160      0.000093
     -2.03694      6.31546     14.62236        -0.000094      0.000146     -0.000102
      1.36825      3.19436      0.73161        -0.000139     -0.000133     -0.000006
      0.03883     -1.73850     14.52478        -0.000407     -0.000060     -0.000061
      4.12091     -0.87180     12.24495         0.000190      0.000147     -0.000060
     -2.25365     10.43680      2.95297        -0.000570      0.000028      0.000012
      4.51983      2.66598     12.28182        -0.000052      0.000011     -0.000025
      4.72846      6.91741      2.87555        -0.000620      0.000036     -0.000187
      0.60235      2.77194     12.33269        -0.000131      0.000119     -0.000031
      4.82542      3.62963      2.27609         0.000057      0.000287     -0.000149
      0.72187      6.59044     12.38554        -0.000004      0.000124      0.000184
      4.02478     -0.10361      2.67566         0.000438     -0.001358      0.000112
     -3.11740      5.90206     12.84096        -0.000125      0.000034      0.000037
      1.19661      6.84421      2.78901         0.000248      0.000585      0.000369
      0.14266     -1.38014     12.41850        -0.000176      0.000030     -0.000071
      1.05512      2.96171      2.87260         0.000034     -0.000400     -0.000076
      1.86750      8.07990      9.14932         0.000775      0.000566      0.000176
     -2.82676      8.58004      6.09193         0.000105      0.000312     -0.000382
     -0.04188      1.42044      6.00416        -0.000607     -0.000861     -0.000055
     -2.00475      5.17408      6.03203         0.001155      0.000155      0.000932
      4.65048      0.92188      9.05308        -0.000405     -0.000257      0.000007
      3.85324      4.34536      9.15081        -0.000153      0.000057     -0.000076
      0.17259      3.65968      9.13818        -0.000224     -0.000666      0.000121
      0.77609      9.41355      5.58873         0.000105      0.000092      0.000021
      1.10252      0.10548      9.55043        -0.000084      0.000128     -0.000138
      1.64633      5.84797      6.03548         0.001204      0.000823      0.000140
     -1.94326      7.21501      9.65100         0.000751     -0.000269      0.000270
      3.80079      2.32293      5.50302        -0.000388      0.000726     -0.000232
     -0.67478      7.25036      4.77609         0.000082     -0.000207     -0.000116
     -1.09725      0.76272     11.25934        -0.000127      0.000048     -0.000152
      3.61787      6.66741      7.65177         0.000156     -0.000050      0.000118
     -1.77780      2.84033      7.50701        -0.000098     -0.000059     -0.000224
      5.98526      1.70573      3.64379         0.000287     -0.000210     -0.000476
     -1.17125      4.76578     11.31236         0.000028      0.000144     -0.000124
      2.03094      0.60718      4.36146         0.000207      0.000246      0.000088
      2.51485      2.27561     10.40308        -0.000174      0.000093     -0.000238
      2.96221      4.80648      3.83911         0.000022     -0.000603      0.000091
      3.23815      7.93049     11.48775         0.000141      0.000101      0.000204
      2.95628      8.80849      3.85182        -0.000434     -0.000350     -0.000561
     -0.16332      8.92757     10.81767        -0.000083     -0.000097      0.000040
 -----------------------------------------------------------------------------------
    total drift:                                0.001879     -0.000299     -0.000088
```

Strain 6 reversed is ε₆ = −1.5%.

```
point 1
DAV:  10    -0.607733810134E+03   -0.86868E-07   -0.10113E-05  2016   0.951E-03
   1 F= -.60773381E+03 E0= -.60773381E+03  d E =-.118343E-40
  in kB      -1.00115    -0.73565    -0.03219     7.58350     0.07144     0.71154
  largest force 211.2 meV/Å
point 2
DAV:  10    -0.607752689891E+03    0.59558E-06   -0.17736E-06  1640   0.764E-03
   1 F= -.60775269E+03 E0= -.60775269E+03  d E =-.872202E-30
  in kB      -0.84032    -0.34085    -0.21255     4.35167    -0.06166     0.26168
  largest force 9.7 meV/Å
point 3
DAV:   7    -0.607752765439E+03   -0.95734E-06   -0.69733E-06  1888   0.959E-03
   1 F= -.60775277E+03 E0= -.60775277E+03  d E =-.892120E-25
  in kB      -0.90760    -0.43012    -0.23702     4.41150    -0.02024     0.25277
  largest force 3.4 meV/Å
point 4
DAV:   6    -0.607752762939E+03   -0.12705E-05   -0.79834E-06  1832   0.103E-02
   1 F= -.60775276E+03 E0= -.60775276E+03  d E =-.719734E-23
  in kB      -0.92851    -0.43176    -0.25247     4.38272    -0.00671     0.25002
  largest force 2.8 meV/Å
point 5
DAV:  14    -0.607752679640E+03   -0.47457E-07   -0.10460E-07  1280   0.249E-03
   1 F= -.60775268E+03 E0= -.60775268E+03  d E =-.220125E-21
  in kB      -0.96111    -0.38952    -0.29662     4.31911     0.02071     0.21538
  largest force 6.6 meV/Å
point 6
DAV:  14    -0.607752767112E+03   -0.25182E-07   -0.20246E-07  1184   0.273E-03
   1 F= -.60775277E+03 E0= -.60775277E+03  d E =-.101324E-20
  in kB      -0.92690    -0.39491    -0.26681     4.35066    -0.00559     0.23543
  largest force 2.3 meV/Å
point 7
DAV:  14    -0.607752767093E+03    0.57116E-09   -0.10964E-09  1184   0.207E-04
   1 F= -.60775277E+03 E0= -.60775277E+03  d E =-.429465E-20
  in kB      -0.92727    -0.39503    -0.26727     4.35068    -0.00569     0.23527
  largest force 2.5 meV/Å
```

The last point's cell, positions and forces are:

```
  volume of cell :     1256.53
      direct lattice vectors                 reciprocal lattice vectors
     7.378930100 -0.053857300  0.000323400     0.135741500  0.030351165  0.023477659
    -2.486386600 11.117074100  0.003820600     0.000656969  0.090093892  0.013873625
    -2.128704000 -2.346950100 15.341654800    -0.000003025 -0.000023076  0.065178067

 POSITION                                       TOTAL-FORCE (eV/Angst)
 -----------------------------------------------------------------------------------
      2.50107      1.56223     14.65241         0.000692     -0.000597      0.000433
      3.38988      9.46379      0.23759         0.000254     -0.000020     -0.000002
     -1.33793      8.53759      0.49403         0.000284     -0.000628     -0.000915
     -2.23387      0.65395     14.96212         0.000580     -0.000333     -0.000225
     -0.77140      5.26437     14.99271         0.000254     -0.000528      0.000488
      2.60445      2.08374      0.11064         0.000516     -0.000742     -0.000025
      5.19677      1.09839      0.00373         0.000705     -0.000329      0.000483
      1.82974      4.34122     14.95765         0.000339     -0.000167     -0.000113
     -1.60631     -2.11632     15.04894         0.000196     -0.000111      0.000313
     -0.73043      5.80561      0.20807         0.000430     -0.000596      0.000066
      1.93304      4.80781      0.20628         0.000855     -0.000110     -0.000047
     -1.48266      7.96954     15.01422         0.000517     -0.000354      0.000521
     -2.34168      9.96511      0.84051         0.000023     -0.000183     -0.000193
      4.54969     -1.01332     14.38831        -0.000272      0.000050     -0.000084
      5.32861      6.84583      0.80751        -0.000253     -0.000071      0.000266
      4.20887      2.05622     14.37428        -0.000016      0.000210     -0.000492
      4.28991      2.57865      0.48135        -0.000369      0.000259      0.000107
      1.18980      2.74256     14.39161        -0.000186      0.000112     -0.000211
      2.10598     10.64339      0.63191        -0.000131      0.000292      0.000292
      0.87309      5.77901     14.40993        -0.000304      0.000066     -0.000016
      0.95509      6.23237      0.72103         0.000078      0.000001      0.000194
     -2.14638      6.34839     14.60710         0.000059      0.000105     -0.000376
      1.31779      3.17632      0.73378        -0.000401     -0.000100      0.000378
      0.06836     -1.72541     14.51158         0.000003     -0.000329     -0.000235
      4.17085     -0.95678     12.25078        -0.000603     -0.000109      0.000152
     -2.43687     10.48537      2.94034         0.000207     -0.000092     -0.000085
      4.51168      2.56645     12.28061        -0.000320      0.000219      0.000009
      4.61839      6.85974      2.87317         0.000079      0.000231     -0.000052
      0.58300      2.78042     12.32471        -0.000034     -0.000384      0.000102
      4.79533      3.55491      2.30112        -0.001238      0.000102     -0.000164
      0.62461      6.59367     12.39002         0.000160     -0.000232     -0.000002
      4.00417     -0.21237      2.68119        -0.000145      0.000793      0.000013
     -3.20568      5.92070     12.81512         0.000855      0.000662     -0.000164
      1.09318      6.78746      2.80337        -0.000351      0.000126     -0.000200
      0.19994     -1.36239     12.40649         0.000137     -0.000009     -0.000146
      1.03089      2.91502      2.87385         0.000797      0.000158     -0.000285
      1.76863      8.03098      9.15757        -0.000310      0.000840      0.000026
     -2.92987      8.60988      6.08309        -0.000622      0.000145     -0.000230
     -0.06972      1.41582      6.00047         0.000266      0.000191      0.000306
     -2.09743      5.20818      6.04612        -0.000797     -0.000312     -0.000501
      4.62799      0.84292      9.06130        -0.000194      0.000272      0.000030
      3.82320      4.26235      9.13639        -0.000219      0.000301      0.000409
      0.13847      3.65907      9.14739        -0.000552      0.000690     -0.000367
      0.65494      9.39732      5.60843        -0.000545      0.000173     -0.000377
      1.09375      0.08241      9.52609        -0.000173     -0.000148      0.000270
      1.56039      5.80414      6.02619        -0.000144      0.000051      0.000145
     -2.04629      7.24537      9.65011        -0.000252      0.000547     -0.000258
      3.77929      2.24293      5.50784        -0.000209     -0.000381      0.000394
     -0.77919      7.24556      4.77435         0.000501      0.000209      0.000664
     -1.09383      0.77062     11.24952        -0.000158      0.000078     -0.000279
      3.51635      6.60093      7.66159         0.001541     -0.000032      0.000271
     -1.79828      2.85898      7.50036        -0.000522     -0.000439      0.000227
      5.95845      1.60480      3.64068         0.000386      0.000503     -0.000370
     -1.23559      4.77507     11.30428        -0.000674     -0.000590      0.000546
      2.01692      0.54402      4.37631        -0.000016      0.001318     -0.000974
      2.49613      2.23368     10.40967         0.000199     -0.000419     -0.000034
      2.90930      4.75325      3.84581        -0.000469      0.000872     -0.002265
      3.12535      7.86626     11.50399        -0.000729      0.000054      0.000428
      2.82572      8.75134      3.86083         0.000214      0.000185      0.000550
     -0.27899      8.95225     10.79313         0.000081     -0.001468      0.001606
 -----------------------------------------------------------------------------------
    total drift:                                0.000011      0.000610     -0.002957
```

### From the stresses to their changes

With a finite basis, VASP's normal stresses carry an offset, which its energies don't, and which falls as one over the volume. It can be read from any strain that changes the volume, provided that both its cells settled and stayed in the same state. Between the two signs, Simpson's rule gives the work per volume as (σ₊ + 4σ₀ + σ₋)·ε/3, and the excess of that over the rise in energy per volume, divided by the change in relative volume, is the offset.

| strain | work (MPa) | rise in energy (MPa) | change in relative volume | offset (GPa) |
| --- | --- | --- | --- | --- |
| 1 | 0.84 | -0.33 | 0.020 | 0.058 |
| 2 | 0.80 | -0.33 | 0.020 | 0.056 |
| 3 | 0.86 | -0.30 | 0.020 | 0.058 |

Their median, 0.058 GPa, times the unstrained volume over the cell's own, is taken off every normal stress from here on. The values span 0.002 GPa. That leaves the unstrained cell with a stress of -0.010 -0.012 -0.009 0.001 -0.003 0.000 GPa.

Strain 1. Less the offset, the relaxed stress is 0.934 0.222 0.139 0.016 -0.034 -0.027 GPa, and the opposite strain's -0.994 -0.252 -0.172 -0.017 0.012 0.033. Half their difference is 0.964 0.237 0.156 0.016 -0.023 -0.030 GPa. From the first points, with the atoms clamped, it is 1.472 0.436 0.388 0.038 0.018 -0.047 GPa. The atoms relaxed away from where the strain put them. Taking half the difference between the two signs, the root mean square and the largest shift of each element are, in mÅ: O 13.3 and 18.4; Al 14.3 and 23.8; S 18.0 and 34.5; Cl 25.3 and 38.5; Ca 17.4 and 30.4.

Strain 2. Less the offset, the relaxed stress is 0.222 0.887 0.178 0.018 0.016 0.011 GPa, and the opposite strain's -0.252 -0.948 -0.211 -0.019 -0.018 -0.004. Half their difference is 0.237 0.917 0.195 0.019 0.017 0.007 GPa. From the first points, with the atoms clamped, it is 0.437 1.417 0.354 0.008 0.006 -0.030 GPa. The atoms relaxed away from where the strain put them. Taking half the difference between the two signs, the root mean square and the largest shift of each element are, in mÅ: O 16.4 and 23.5; Al 15.0 and 24.8; S 15.9 and 30.7; Cl 30.0 and 46.5; Ca 18.8 and 26.2.

Strain 3. Less the offset, the relaxed stress is 0.137 0.182 0.502 0.007 -0.011 0.015 GPa, and the opposite strain's -0.177 -0.215 -0.558 0.001 -0.012 -0.017. Half their difference is 0.157 0.198 0.530 0.003 0.000 0.016 GPa. From the first points, with the atoms clamped, it is 0.388 0.354 1.619 0.017 0.013 0.025 GPa. The atoms relaxed away from where the strain put them. Taking half the difference between the two signs, the root mean square and the largest shift of each element are, in mÅ: O 8.1 and 12.6; Al 8.3 and 14.4; S 22.1 and 31.3; Cl 41.3 and 56.7; Ca 25.0 and 36.2.

Strain 4. Less the offset, the relaxed stress is 0.014 0.020 -0.008 0.204 -0.012 -0.001 GPa, and the opposite strain's -0.037 -0.038 -0.018 -0.203 0.006 0.004. Half their difference is 0.026 0.029 0.005 0.204 -0.009 -0.002 GPa. From the first points, with the atoms clamped, it is 0.057 0.011 0.025 0.608 0.038 0.007 GPa. The atoms relaxed away from where the strain put them. Taking half the difference between the two signs, the root mean square and the largest shift of each element are, in mÅ: O 4.7 and 8.3; Al 10.6 and 14.3; S 24.4 and 28.6; Cl 23.9 and 36.6; Ca 28.9 and 39.4.

Strain 5. Less the offset, the relaxed stress is -0.056 0.017 -0.011 -0.013 0.163 0.020 GPa, and the opposite strain's 0.025 -0.034 -0.009 0.003 -0.176 -0.021. Half their difference is -0.041 0.025 -0.001 -0.008 0.170 0.021 GPa. From the first points, with the atoms clamped, it is 0.026 0.009 0.019 0.038 0.657 0.069 GPa. The atoms relaxed away from where the strain put them. Taking half the difference between the two signs, the root mean square and the largest shift of each element are, in mÅ: O 4.9 and 7.6; Al 10.9 and 14.0; S 22.8 and 32.4; Cl 51.6 and 80.5; Ca 37.2 and 49.1.

Strain 6. Less the offset, the relaxed stress is -0.054 -0.001 0.018 -0.002 0.020 0.428 GPa, and the opposite strain's 0.034 -0.019 -0.032 0.001 -0.024 -0.435. Half their difference is -0.044 0.009 0.025 -0.001 0.022 0.432 GPa. From the first points, with the atoms clamped, it is -0.070 -0.045 0.038 0.007 0.069 0.759 GPa. The atoms relaxed away from where the strain put them. Taking half the difference between the two signs, the root mean square and the largest shift of each element are, in mÅ: O 16.5 and 20.0; Al 7.5 and 10.5; S 18.7 and 27.0; Cl 12.9 and 22.6; Ca 11.4 and 18.7.

### Checks

The energies give a second estimate of each strain's stiffness, ε·Cε/|ε|², which owes nothing to the stresses. It can be much noisier, since the number of plane waves changes in steps with the cell, and so is only a check against gross errors. The sag is the work done on a cell, by the trapezoid rule, less its rise in energy, as a mean over the two signs. It is near zero if the response is linear, and large if the atoms or electrons fell into another state.

| strain | stiffness from the stresses (GPa) | from the energies (GPa) | mean sag (meV/atom) | largest shift of an atom (mÅ) | largest stress that the fit misses (GPa) |
| --- | --- | --- | --- | --- | --- |
| 1 | 96.4 | 96.8 | -0.002 | 45.4 | 0.003 |
| 2 | 91.7 | 92.1 | -0.003 | 47.9 | 0.002 |
| 3 | 53.0 | 53.2 | -0.001 | 61.5 | 0.002 |
| 4 | 13.6 | 13.5 | 0.002 | 39.7 | 0.000 |
| 5 | 11.3 | 11.7 | -0.006 | 82.5 | 0.002 |
| 6 | 28.8 | 28.8 | -0.001 | 27.7 | 0.001 |

To test the k-mesh, strain 1's relaxed cells were calculated again on a 4×2×2 mesh, without relaxing further. Less the offset, the stress came out, in GPa, as:

```
strain 1          0.9357 0.2217 0.1375 0.0149 -0.0341 -0.0264
strain 1 reversed -0.9916 -0.2517 -0.1745 -0.0174 0.0116 0.0330
```

Divided by the strain's smallest component, 1%, the change in half their difference moves a constant by at most 0.03 GPa.

To test the strain's size, strain 6 was repeated at half of it.

For ε₆ = 0.75%, the points were:

```
point 1
DAV:  10    -0.607767369888E+03   -0.74285E-06   -0.11596E-05  2088   0.981E-03
   1 F= -.60776737E+03 E0= -.60776737E+03  d E =-.114343E-13
  in kB      -0.09381    -0.20051    -0.68000    -3.79193    -0.04359    -0.31510
  largest force 109.2 meV/Å
point 2
DAV:   9    -0.607771526867E+03   -0.13608E-05   -0.17099E-05  2408   0.126E-02
   1 F= -.60777153E+03 E0= -.60777153E+03  d E =-.906321E-35
  in kB      -0.21262    -0.47183    -0.62956    -2.06464     0.04930    -0.03412
  largest force 47.4 meV/Å
point 3
DAV:   9    -0.607765308978E+03    0.43905E-06   -0.85436E-06  2088   0.112E-02
   1 F= -.60776531E+03 E0= -.60776531E+03  d E =-.106063E-32
  in kB      -0.44094    -0.78441    -0.66397    -1.53585    -0.08480    -0.03901
  largest force 123.1 meV/Å
point 4
DAV:   9    -0.607772124114E+03    0.29086E-07   -0.26959E-05  2864   0.133E-02
   1 F= -.60777212E+03 E0= -.60777212E+03  d E =-.530633E-27
  in kB      -0.27158    -0.53081    -0.65394    -2.16234     0.01159    -0.05847
  largest force 15.6 meV/Å
point 5
DAV:  14    -0.607771832831E+03   -0.12802E-07   -0.16318E-07  1304   0.237E-03
   1 F= -.60777183E+03 E0= -.60777183E+03  d E =-.152687E-22
  in kB      -0.25335    -0.50028    -0.55459    -2.20398     0.01084    -0.13297
  largest force 40.4 meV/Å
point 6
DAV:  14    -0.607772201354E+03   -0.87824E-07   -0.41375E-07  1280   0.306E-03
   1 F= -.60777220E+03 E0= -.60777220E+03  d E =-.100735E-18
  in kB      -0.25504    -0.50780    -0.62756    -2.15652     0.00856    -0.08149
  largest force 3.5 meV/Å
point 7
DAV:  14    -0.607772005956E+03   -0.86657E-08   -0.26323E-07  1280   0.249E-03
   1 F= -.60777201E+03 E0= -.60777201E+03  d E =-.334657E-18
  in kB      -0.26441    -0.51759    -0.57606    -2.15211     0.00262    -0.14462
  largest force 15.9 meV/Å
point 8
DAV:  14    -0.607772191959E+03   -0.82218E-08   -0.13999E-07  1248   0.180E-03
   1 F= -.60777219E+03 E0= -.60777219E+03  d E =-.826429E-18
  in kB      -0.26322    -0.51507    -0.61556    -2.15638     0.00865    -0.10022
  largest force 4.0 meV/Å
point 9
DAV:  14    -0.607772194576E+03   -0.60281E-08   -0.65707E-08  1128   0.140E-03
   1 F= -.60777219E+03 E0= -.60777219E+03  d E =-.942683E-18
  in kB      -0.26759    -0.52726    -0.62274    -2.15148     0.00682    -0.08646
  largest force 1.7 meV/Å
point 10
DAV:  14    -0.607772194589E+03    0.20373E-09   -0.91459E-10  1088   0.203E-04
   1 F= -.60777219E+03 E0= -.60777219E+03  d E =-.103744E-17
  in kB      -0.26761    -0.52729    -0.62275    -2.15154     0.00679    -0.08644
  largest force 1.7 meV/Å
```

For ε₆ = −0.75%, the points were:

```
point 1
DAV:  10    -0.607767254584E+03   -0.66027E-06   -0.14460E-05  2280   0.107E-02
   1 F= -.60776725E+03 E0= -.60776725E+03  d E =-.537345E-11
  in kB      -0.79637    -0.65354    -0.29736     3.79326     0.02750     0.36937
  largest force 106.6 meV/Å
point 2
DAV:   9    -0.607771995823E+03   -0.96718E-06   -0.15685E-05  2280   0.111E-02
   1 F= -.60777200E+03 E0= -.60777200E+03  d E =-.534264E-33
  in kB      -0.67435    -0.39010    -0.35815     2.17085    -0.03246     0.14212
  largest force 3.9 meV/Å
point 3
DAV:   7    -0.607771977937E+03   -0.59466E-06   -0.34697E-06  1720   0.744E-03
   1 F= -.60777198E+03 E0= -.60777198E+03  d E =-.431370E-33
  in kB      -0.69383    -0.44376    -0.35487     2.21516    -0.01735     0.13912
  largest force 6.6 meV/Å
point 4
DAV:   7    -0.607771946172E+03   -0.17891E-06   -0.18543E-06  1672   0.676E-03
   1 F= -.60777195E+03 E0= -.60777195E+03  d E =-.111888E-28
  in kB      -0.72813    -0.46902    -0.40691     2.19580    -0.02278     0.14996
  largest force 11.7 meV/Å
point 5
DAV:  14    -0.607772007622E+03    0.16007E-08   -0.10338E-07  1264   0.190E-03
   1 F= -.60777201E+03 E0= -.60777201E+03  d E =-.182544E-23
  in kB      -0.71822    -0.42455    -0.40190     2.17912    -0.00910     0.12841
  largest force 6.5 meV/Å
point 6
DAV:  14    -0.607771943330E+03   -0.96625E-08   -0.79833E-08  1256   0.139E-03
   1 F= -.60777194E+03 E0= -.60777194E+03  d E =-.176435E-21
  in kB      -0.70672    -0.42972    -0.37566     2.16036    -0.02206     0.12250
  largest force 18.4 meV/Å
point 7
DAV:  14    -0.607772020741E+03   -0.81745E-08   -0.57337E-08  1200   0.128E-03
   1 F= -.60777202E+03 E0= -.60777202E+03  d E =-.897015E-20
  in kB      -0.70699    -0.44015    -0.38687     2.18243    -0.01273     0.14560
  largest force 1.5 meV/Å
point 8
DAV:  14    -0.607772020769E+03   -0.62573E-09   -0.10069E-09  1128   0.192E-04
   1 F= -.60777202E+03 E0= -.60777202E+03  d E =-.376599E-19
  in kB      -0.70682    -0.43994    -0.38661     2.18240    -0.01268     0.14556
  largest force 1.6 meV/Å
```

Less the offset, the relaxed stress is -0.031 -0.006 0.004 -0.001 0.009 0.215 GPa, and the opposite strain's 0.012 -0.014 -0.020 0.001 -0.015 -0.218. Half their difference is -0.022 0.004 0.012 -0.001 0.012 0.217 GPa. Doubled, that is -0.044 0.009 0.024 -0.002 0.023 0.433 GPa, against the whole strain's -0.044 0.009 0.025 -0.001 0.022 0.432. The difference has a part of 0.0002 GPa that is common to the three normal stresses, and at most 0.0019 GPa besides. The first is read as noise in the pressure, which any strain would have, and over a normal strain of 1% it is 0.02 GPa in a constant. The second holds noise as well as any curvature, and over the whole strain's smallest component, 1.5%, it is 0.13 GPa.

### The tensor

A least-squares fit of a tensor with the crystal's symmetry to all these stresses has 15 to spare. It leaves at most 0.29 GPa unexplained in a constant, and a standard deviation of 0.12 GPa. With the atoms relaxed it is, in GPa:

```
    96.4     23.7     15.6      1.7     -2.6     -3.0
    23.7     91.7     19.6      1.9      1.7      0.6
    15.6     19.6     53.0      0.3      0.0      1.6
     1.7      1.9      0.3     13.6     -0.6     -0.1
    -2.6      1.7      0.0     -0.6     11.3      1.4
    -3.0      0.6      1.6     -0.1      1.4     28.8
```

With the atoms clamped it is:

```
   147.2     43.7     38.8      3.8      1.7     -4.7
    43.7    141.7     35.4      0.7      0.6     -3.0
    38.8     35.4    161.9      1.7      1.3      2.5
     3.8      0.7      1.7     40.5      2.5      0.5
     1.7      0.6      1.3      2.5     43.8      4.6
    -4.7     -3.0      2.5      0.5      4.6     50.6
```

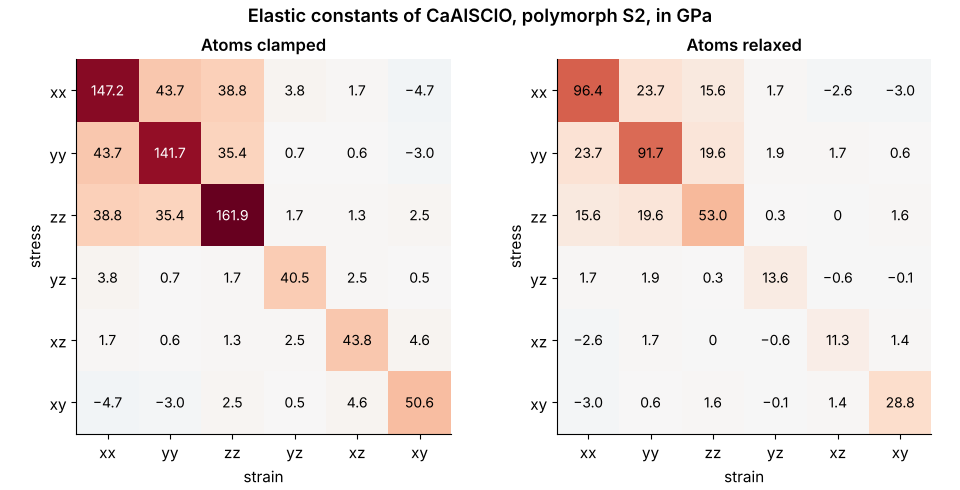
The elastic constants of polymorph S2 in GPa, with the atoms carried along by the strain (left) and after they relax (right). The atoms' own relaxation lowers the six diagonal constants by 35 to 74%.

The error bar of a constant is taken as the root of the summed squares of the fit's scatter, the change with the mesh and the change with the size of the strain, which is √(0.12² + 0.03² + 0.13²) = 0.17 GPa. A constant with an index of 1, 2 or 3 also has the noise in the pressure, which makes √(0.17² + 0.02²) = 0.18 GPa. It covers those alone, as far as the runs here test them. It leaves out the cutoff, the Fourier grids, the limit on forces, the stress left in the unstrained cell, the functional's error and the effect of temperature.

A crystal is mechanically stable if every strain costs energy, which needs all six eigenvalues to be positive in Kelvin's form, where each shear's row and column is multiplied by √2. They are 21.8, 27.2, 43.6, 56.9, 72.4 and 126.4 GPa. It is mechanically stable, since the tensor's least eigenvalue is 21.8 GPa, for a strain in the proportions ε₄ = 0.22, ε₅ = 1, ε₆ = −0.07. This tests uniform strains only. The atoms relax within each strained cell's own size and symmetry, so an unstable vibration need not show.

### A polycrystal's moduli

The compliance is the tensor's inverse. In 1/TPa it is:

```
   11.52    -2.48    -2.51    -0.88     2.80     1.24
   -2.48    12.45    -3.87    -1.48    -2.49    -0.19
   -2.51    -3.87    21.09     0.34     0.23    -1.38
   -0.88    -1.48     0.34    74.15     3.79     0.08
    2.80    -2.49     0.23     3.79    90.08    -4.09
    1.24    -0.19    -1.38     0.08    -4.09    35.18
```

Voigt's bound gives every grain the same strain. With A = C₁₁ + C₂₂ + C₃₃ = 241.1, B = C₁₂ + C₁₃ + C₂₃ = 58.9 and D = C₄₄ + C₅₅ + C₆₆ = 53.7 GPa, the bulk modulus is (A + 2B)/9 = 39.9 GPa and the shear modulus (A − B + 3D)/15 = 22.9 GPa. Reuss's bound gives every grain the same stress. The same sums of the compliance are A′ = 45.06, B′ = -8.86 and D′ = 199.40 per TPa, so the bulk modulus is 1/(A′ + 2B′) = 36.6 GPa and the shear modulus 15/(4A′ − 4B′ + 3D′) = 18.4 GPa.

Hill's means of the two bounds are K = 38.2 GPa and G = 20.7 GPa. Young's modulus is then 9KG/(3K + G) = 52.5 GPa, and Poisson's ratio (3K − 2G)/(6K + 2G) = 0.271. The universal index of anisotropy comes from the ratios of the bounds, as 5 × 22.876/18.431 + 39.886/36.575 − 6 = 1.30, where an isotropic solid has 0.

Pugh's ratio K/G is 1.85. The larger it is, the more easily the crystal shears for its resistance to compression.

### How it depends on direction

Written with four indices, C_ijkl is the entry of Voigt's matrix, and S_ijkl is that of the compliance above, halved for each of its two pairs of indices that is a shear. Along a unit vector n, Young's modulus is 1/(S_ijkl n_i n_j n_k n_l), and the linear compressibility, by which a pressure shortens that direction, is S_ijkk n_i n_j. The shear modulus and Poisson's ratio also depend on a second direction at right angles, so the table has their ranges. The squares of the three sound speeds are the eigenvalues of C_ijkl n_j n_l over the density. The directions are those of the conventional cell.

| direction | Young's modulus (GPa) | linear compressibility (1/TPa) | shear modulus (GPa) | Poisson's ratio | sound speeds (km/s) |
| --- | --- | --- | --- | --- | --- |
| [1 0 0] | 86.8 | 6.53 | 11.1 to 28.7 | 0.18 to 0.25 | 2.16, 3.47, 6.36 |
| [0 1 0] | 78.6 | 6.19 | 13.6 to 30.3 | 0.19 to 0.33 | 2.39, 3.61, 6.16 |
| [0 0 1] | 44.7 | 14.58 | 11.7 to 14.1 | 0.12 to 0.23 | 2.32, 2.49, 4.67 |
| [1 1 0] | 75.8 | 6.05 | 12.6 to 30.2 | 0.17 to 0.37 | 2.30, 3.57, 6.11 |
| [1 −1 0] | 76.1 | 6.45 | 12.9 to 35.2 | 0.19 to 0.32 | 2.33, 3.86, 6.12 |
| [1 0 1] | 39.4 | 14.14 | 12.8 to 15.6 | 0.18 to 0.26 | 2.47, 2.74, 4.59 |
| [1 0 −1] | 34.9 | 12.29 | 16.2 to 21.6 | 0.09 to 0.48 | 2.76, 3.31, 4.65 |
| [0 1 1] | 39.1 | 11.34 | 15.0 to 22.2 | 0.15 to 0.41 | 2.91, 3.20, 4.78 |
| [0 1 −1] | 38.7 | 11.97 | 14.1 to 23.9 | 0.07 to 0.46 | 2.70, 3.20, 4.88 |
| [1 1 1] | 39.1 | 11.65 | 13.8 to 20.9 | 0.09 to 0.46 | 2.62, 3.12, 4.80 |
| [1 1 −1] | 35.9 | 11.18 | 17.6 to 23.6 | 0.10 to 0.50 | 3.04, 3.16, 4.89 |
| [1 −1 1] | 37.9 | 11.50 | 15.3 to 24.9 | 0.13 to 0.44 | 2.93, 3.24, 4.91 |
| [1 −1 −1] | 38.2 | 9.96 | 18.1 to 26.4 | 0.11 to 0.51 | 3.07, 3.32, 5.12 |

Over all directions, given as Cartesian unit vectors, Young's modulus runs from 32.1 GPa along (0.66, -0.02, 0.75) to 89.9 GPa along (0.98, -0.18, -0.06), and the linear compressibility runs from 5.96 per TPa along (0.23, 0.97, 0.10) to 14.83 per TPa along (0.03, -0.12, 0.99). The shear modulus runs from 10.9 to 35.7 GPa, and Poisson's ratio from 0.07 to 0.57.

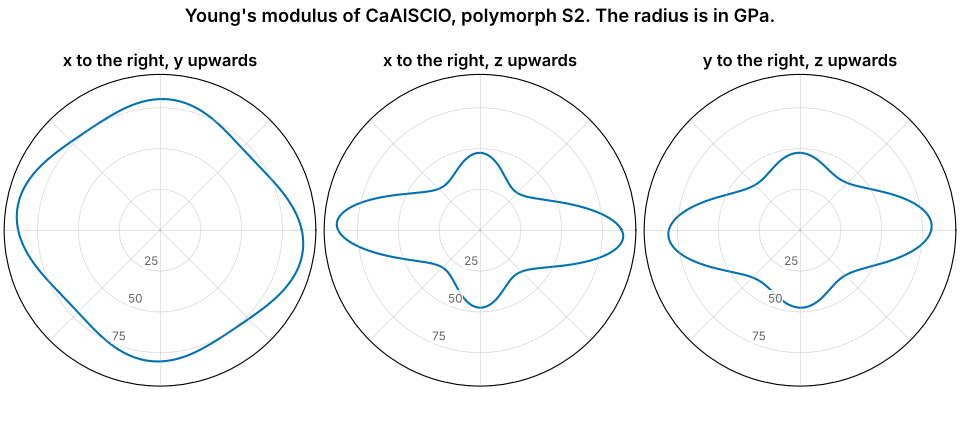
Young's modulus of polymorph S2 along each direction in the three Cartesian planes. An isotropic solid would give three equal circles. Over all directions, in these planes or not, it runs from 32.1 to 89.9 GPa.

### Sound and the Debye temperature

With the standard atomic masses, the cell's 1806.82 u in 1256.60 Å³ make a density ρ of 2.388 g/cm³. In a polycrystal the longitudinal speed is √((K + 4G/3)/ρ) = 5.248 km/s and the transverse √(G/ρ) = 2.941 km/s. With these as v_l and v_t, Debye's mean speed is v = [(2/v_t³ + 1/v_l³)/3]^(−1/3) = 3.273 km/s. Averaging the single crystal's own 1/v³ over directions gives 3.179 km/s instead. With 60 atoms in the cell, Debye's wave number is k_D = (6π² N/V)^(1/3) = 1.4141 per Å, and the Debye temperature is ħ k_D v/k_B = 354 K. It governs the lattice's heat capacity at low temperatures, and ignores the optical branches.

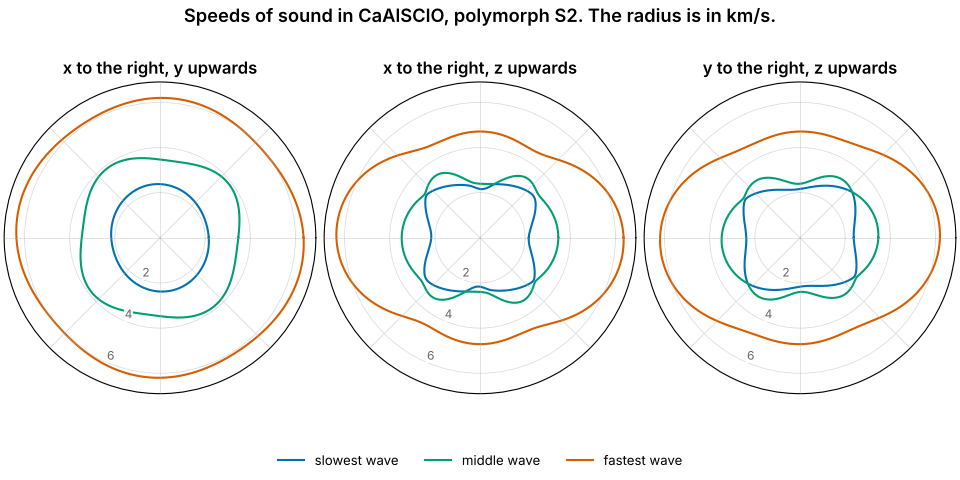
The phase speeds of the three sound waves of polymorph S2 along each direction in the three Cartesian planes. In these planes the slowest falls to 2.14 km/s, and the fastest reaches 6.39 km/s.

For error bars, the working above was repeated on 1,000 tensors. In each, every independent constant was shifted by a Gaussian draw with a standard deviation of 0.17 GPa. The noise in the pressure, 0.02 GPa, was drawn once for all the constants whose indices are both at most 3, and separately for each that has one such index. Half the range that holds the middle 68% of the results gives K = 38.2 ± 0.1 GPa, G = 20.7 ± 0.1 GPa, a Young's modulus of 52.5 ± 0.2 GPa, a Poisson's ratio of 0.271 ± 0.001, a longitudinal speed of 5.25 ± 0.01 km/s, a transverse speed of 2.94 ± 0.01 km/s and a Debye temperature of 354 ± 1 K. These leave out the uncertainty of Hill's mean itself, which the bounds put within ±1.7 GPa for K and ±2.2 GPa for G.

### Films

A film that is held to a substrate has an equal strain e in its plane and no stress on its faces. Its energy per volume is M e², where M is the plane's biaxial modulus, and its strain along the normal is proportional to e. The tensor gives these for the low-index planes:

| plane | biaxial modulus (GPa) | normal strain over e | energy at a misfit of 2% (meV/atom) |
| --- | --- | --- | --- |
| (1 0 0) | 76.2 | -0.57 | 4.0 |
| (0 1 0) | 78.3 | -0.50 | 4.1 |
| (0 0 1) | 105.6 | -0.66 | 5.5 |
| (1 1 0) | 71.6 | -0.63 | 3.7 |
| (1 0 1) | 65.2 | -0.93 | 3.4 |
| (1 0 −1) | 76.3 | -0.62 | 4.0 |
| (1 −1 0) | 80.7 | -0.47 | 4.2 |
| (0 1 1) | 70.7 | -0.83 | 3.7 |
| (0 1 −1) | 76.4 | -0.73 | 4.0 |
| (1 1 1) | 66.9 | -0.84 | 3.5 |
| (1 1 −1) | 71.5 | -0.64 | 3.7 |
| (1 −1 1) | 68.4 | -0.86 | 3.6 |
| (1 −1 −1) | 77.1 | -0.60 | 4.0 |

### How far to trust it

These are the constants of a perfect crystal at 0 K without vibrations. Warming usually softens a crystal, and pores soften a polycrystal much more. No error bar here covers the functional's own error. The cell has no centre of inversion, so a strain may polarise it. These constants are at zero electric field, and the sound speeds leave out the stiffening that such a polarisation would bring.

## Ideal strength of CaAlSClO, polymorph S2

The ideal strength is the highest stress that a perfect crystal bears before it gives way. A real one fails at its flaws far sooner, but the ideal strength sets the limit, and shows which bonds go first and whether shear or tension is the easier way to fail.

The settings and the unstrained structure are those of the elastic constants: VASP with plane waves up to 600 eV and r²SCAN+rVV10, in a cell of 60 atoms with a 3×2×1 k-mesh. There is no spin polarisation or spin–orbit coupling. A load is applied in steps, each to the last one's relaxed cell. One strain is imposed, and the other five and the atoms relax until those stresses match the unstrained cell's, to forces under 10 meV/Å, or 20 after eight points. A relaxation starts from a guess in the open learned potential PET-OMat, where that stays near the start. That guess could break a bond too soon, so where the stress falls by over 3% straight after its highest, the step is done again without it. A load ends once its stress has fallen by about 2% from its highest, or after twelve steps, or at a step that doesn't settle. So only the first peak is found, which may be a slip or a change of structure rather than a fracture. The first pull is across the most widely spaced planes. The shear slides the most widely spaced planes along their shortest repeat, in one sense only. The cell keeps whatever symmetry the load leaves it, so a weaker way of failing that breaks that symmetry, or needs a larger cell, would be missed. The numbers of k-points and of points in the Fourier grids stay as they were, so along a stretch the k-mesh gets finer and the grids coarser.

For each point the listings have VASP's last cycle, its energy in eV and its stress, and then the largest force. The stress is in kbar, in the order xx, yy, zz, xy, yz, zx, and is positive in compression. In the tables it is multiplied by −0.1 and resolved on the load. It is the true stress, and the strain is the engineering one. Normal stresses first have the finite basis's offset taken off, which is 0.058 GPa, with tension positive, times the unstrained volume over the cell's own. The unstrained cell keeps a stress of -0.010 -0.012 -0.009 0.001 -0.003 0.000 GPa, with tension positive and in the order xx, yy, zz, yz, xz, xy. Indices are the conventional cell's, and Cartesian directions refer to the frame that has x along a and y in the plane of a and b. The unstrained cell's last point was:

```
DAV:  14    -0.607778429101E+03   -0.12005E-08   -0.10050E-09  1200   0.211E-04
   1 F= -.60777843E+03 E0= -.60777843E+03  d E =-.913926E-21
  in kB      -0.48354    -0.46191    -0.49222     0.00207    -0.00939     0.02723
```

Gaps are followed on the k-mesh alone, whose points are in the calculated cell's reciprocal vectors, so the true one may be smaller.

The levels, in eV, are:

```
on the mesh  k = 0.0000 0.5000 0.0000  highest filled 3.2869  lowest empty 7.1922
on the mesh  k = 0.0000 0.0000 0.0000  highest filled 3.2773  lowest empty 6.8348
```

The gap is 6.8348 − 3.2869 = 3.5479 eV.

### The pull across (0 0 1)

In Cartesian axes the pull is along (0.00, 0.00, 1.00). Each step adds a strain of 4% to the last cell.

Step 1:

```
point 1
DAV:  11    -0.607505869131E+03   -0.13406E-05   -0.19820E-06  1664   0.992E-03
   1 F= -.60750587E+03 E0= -.60750587E+03  d E =-.687186E-33
  in kB       0.52748     0.85588   -15.99617     0.07967    -0.10468    -0.08160
  largest force 44.0 meV/Å
point 2
DAV:  12    -0.607515553957E+03    0.20839E-05   -0.13613E-05  1976   0.972E-03
   1 F= -.60751555E+03 E0= -.60751555E+03  d E =-.980929E-28
  in kB      -0.53068    -0.45524   -16.57682    -0.00194    -0.06662    -0.05697
  largest force 20.2 meV/Å
point 3
DAV:  10    -0.607516449448E+03    0.69685E-06   -0.72243E-06  1776   0.130E-02
   1 F= -.60751645E+03 E0= -.60751645E+03  d E =-.208135E-19
  in kB      -0.54953    -0.53040   -16.58430    -0.00356     0.00057     0.00866
  largest force 8.1 meV/Å
```

The last point's cell, positions and forces are:

```
  volume of cell :     1292.09
      direct lattice vectors                 reciprocal lattice vectors
     7.359137901 -0.007772568  0.044785207     0.135784692  0.029730094  0.021721524
    -2.410481934 11.006810630  0.003362451     0.000015456  0.090852183  0.013227844
    -2.041736847 -2.320337417 15.939050425    -0.000381528 -0.000102701  0.062675172

 POSITION                                       TOTAL-FORCE (eV/Angst)
 -----------------------------------------------------------------------------------
      2.61690      1.57635     15.25148         0.001272      0.001384      0.000948
      3.44902      9.39934      0.30230         0.000080      0.001208      0.000619
     -1.28270      8.43990      0.53159        -0.002066      0.001679     -0.002116
     -2.11988      0.64528     15.50499        -0.001309      0.000489      0.001848
     -0.62739      5.22444     15.61541         0.001463      0.002821     -0.000691
      2.61583      2.06800      0.10192         0.001322      0.000325     -0.000800
      3.15644     -1.21296     15.95518         0.001027     -0.000590      0.000102
      1.95913      4.32211     15.61460         0.001542      0.001040     -0.000245
     -1.51513     -2.09759     15.63996         0.000020      0.000904      0.002239
     -0.68556      5.73575      0.20466        -0.000124      0.000841     -0.000800
      1.96239      4.76780      0.21208         0.001648      0.000458     -0.001319
     -1.32521      7.90600     15.64520         0.001850      0.003459      0.001621
     -2.27190      9.88045      0.87424        -0.000746     -0.001081      0.002465
      4.62406     -0.97416     14.97338         0.000627     -0.000121     -0.001838
      5.35194      6.79698      0.89561        -0.000571     -0.001737      0.001866
      4.31451      2.09614     14.96323         0.001263      0.002343     -0.002191
      4.29369      2.58081      0.48449        -0.002513     -0.000536     -0.000376
      1.30273      2.74731     14.99744        -0.001392      0.001771     -0.001666
      2.15874     10.57071      0.68893        -0.002202      0.000580      0.001699
      1.01840      5.76332     15.05685        -0.000977     -0.000810     -0.000372
      0.98795      6.17869      0.74997        -0.002023     -0.003216      0.002936
     -2.00926      6.29494     15.24256        -0.002337      0.000789      0.000020
      1.31699      3.14221      0.71203        -0.002545     -0.000588      0.000580
      0.15471     -1.70014     15.08356         0.001748     -0.004086      0.002649
      4.23511     -0.91224     12.82694         0.000260     -0.003847      0.001561
     -2.34843     10.38786      2.98837        -0.000430      0.002055     -0.003151
      4.58484      2.61018     12.85048        -0.001034      0.000431      0.003562
      4.67916      6.80654      2.99273         0.002023      0.000404     -0.003243
      0.71550      2.76072     12.91951         0.000602     -0.002048     -0.000450
      4.76082      3.55409      2.31494        -0.002861      0.001477      0.002225
      0.78987      6.54838     13.01697         0.000484     -0.000751     -0.000427
      4.00516     -0.17709      2.74883        -0.000267     -0.000860     -0.006682
     -3.04190      5.89706     13.43049         0.001736     -0.003133     -0.001664
      1.10790      6.76821      2.82962         0.002454      0.002088      0.002339
      0.27157     -1.33110     12.97412        -0.000678     -0.000377      0.000170
      1.00235      2.91769      2.85883         0.004078      0.000573      0.000753
      1.91480      7.90723      9.68240        -0.000124     -0.000574      0.000266
     -2.82739      8.57017      6.22108        -0.000905     -0.002068     -0.001817
     -0.07731      1.50877      6.09173        -0.000307      0.000409     -0.000443
     -1.73941      5.23608      6.51428        -0.000694      0.000109     -0.001111
      4.67579      0.83909      9.55506         0.000132     -0.000404     -0.000839
      3.61870      4.19896      9.32538        -0.000213     -0.001163      0.000592
     -0.04531      3.38076      9.73313         0.001190      0.003223     -0.001123
      0.69745      9.40549      5.69434         0.000251     -0.001297     -0.000052
      1.20360      0.02950     10.06706         0.000114      0.003132      0.001223
      1.87315      6.02640      6.07815        -0.002386     -0.004524     -0.001711
     -1.92270      7.07189     10.17199         0.000805      0.002140     -0.001181
      3.79207      2.38975      5.61082        -0.000627     -0.001077      0.001064
     -0.71978      7.21369      4.88421        -0.003132     -0.002488      0.000996
     -0.99193      0.80894     11.71849        -0.001055     -0.000370     -0.005835
      3.69470      6.64399      7.99930         0.001295     -0.000988      0.003102
     -1.84008      2.77470      7.78985        -0.001431      0.000491     -0.001416
      5.93034      1.66394      3.74465         0.000631     -0.001668      0.001226
     -1.06625      4.74021     11.93137        -0.001795     -0.001419     -0.002598
      2.01608      0.63726      4.42300        -0.001140      0.000379      0.005072
      2.59299      2.21522     10.93766         0.005643      0.005719     -0.001016
      2.86882      4.74541      3.84970        -0.000302      0.001118      0.004259
      3.27817      7.81521     12.05274         0.000484     -0.000006     -0.004177
      2.88293      8.67401      4.01291        -0.000174     -0.000931      0.005552
     -0.13459      8.81426     11.37683         0.002317     -0.001082     -0.002205
 -----------------------------------------------------------------------------------
    total drift:                                0.006458     -0.001719      0.000852
```

The levels, in eV, are:

```
on the mesh  k = 0.0000 0.5000 0.0000  highest filled 3.0698  lowest empty 6.9615
on the mesh  k = 0.0000 0.0000 0.0000  highest filled 3.0502  lowest empty 6.5579
```

The gap is 6.5579 − 3.0698 = 3.4881 eV.

Step 2:

```
point 1
DAV:  11    -0.606724974388E+03   -0.23240E-05   -0.29149E-06  1672   0.883E-03
   1 F= -.60672497E+03 E0= -.60672497E+03  d E =-.886472E-28
  in kB       0.70069     0.64279   -32.92656     0.08406     0.19260    -0.11881
  largest force 26.8 meV/Å
point 2
DAV:  10    -0.606728915374E+03   -0.51591E-06   -0.72944E-06  1744   0.106E-02
   1 F= -.60672892E+03 E0= -.60672892E+03  d E =-.321748E-17
  in kB      -0.47701    -0.50863   -33.11718     0.01553     0.02906     0.07925
  largest force 14.2 meV/Å
point 3
DAV:   7    -0.606729116280E+03   -0.31888E-06   -0.79399E-06  1888   0.112E-02
   1 F= -.60672912E+03 E0= -.60672912E+03  d E =-.185080E-15
  in kB      -0.46115    -0.40890   -32.87296    -0.00594    -0.02278     0.01891
  largest force 5.9 meV/Å
```

The last point's cell, positions and forces are:

```
  volume of cell :     1329.01
      direct lattice vectors                 reciprocal lattice vectors
     7.323605780 -0.015163639  0.061321821     0.136434353  0.030057996  0.020618655
    -2.409948284 10.941374928 -0.003689527     0.000082629  0.091418687  0.012737703
    -1.996252917 -2.307368934 16.572970879    -0.000504804 -0.000090866  0.060265756

 POSITION                                       TOTAL-FORCE (eV/Angst)
 -----------------------------------------------------------------------------------
      2.63596      1.57034     15.87352         0.000175      0.000729      0.000670
      3.41833      9.34656      0.33332         0.000925     -0.000113      0.000398
     -1.29656      8.38887      0.54551        -0.000802      0.000254     -0.000561
     -2.08138      0.64322     16.10209        -0.000608      0.000243     -0.000149
     -0.59560      5.19371     16.27277        -0.001350      0.001439      0.001480
      2.59743      2.05407      0.08792         0.000293      0.000713     -0.001037
      3.17132     -1.20956     16.58857        -0.000120     -0.000252      0.000751
      1.97638      4.29154     16.26622         0.001296     -0.000556     -0.000047
     -1.47418     -2.08439     16.26255         0.000078     -0.000915      0.000237
     -0.68908      5.70203      0.20385        -0.001302     -0.000353      0.000026
      1.94221      4.73836      0.19852         0.000584      0.000378      0.000084
     -1.29694      7.85764     16.28519        -0.000445      0.000116      0.000305
     -2.27017      9.84110      0.88919         0.000944      0.003430      0.004707
      4.62792     -0.98638     15.58598         0.000214     -0.001377     -0.000276
      5.30771      6.73684      0.93723        -0.000182      0.000004      0.000652
      4.32958      2.09338     15.57680         0.000619      0.000282     -0.000712
      4.26981      2.57263      0.48075         0.001116     -0.001884     -0.001987
      1.31821      2.73232     15.60658        -0.000538     -0.000285     -0.001659
      2.12428     10.51364      0.71759         0.000206     -0.000695     -0.000891
      1.04462      5.73783     15.70860        -0.000538     -0.000046     -0.000694
      0.97909      6.13914      0.77910        -0.000131     -0.000954      0.000593
     -1.98263      6.24853     15.88713        -0.000573     -0.000754     -0.000317
      1.29289      3.11553      0.69853         0.000240     -0.000760      0.001124
      0.19292     -1.69484     15.68890         0.002333     -0.000788      0.003576
      4.25732     -0.94176     13.42909        -0.000826     -0.000167     -0.000799
     -2.35047     10.35144      3.00938         0.000526     -0.000216     -0.001060
      4.58187      2.58341     13.44320        -0.000017      0.000121     -0.000623
      4.67723      6.75589      3.06186         0.000390     -0.000195     -0.001011
      0.76591      2.73443     13.50855         0.001203     -0.001187     -0.000200
      4.71432      3.53379      2.32374        -0.000884     -0.000331     -0.000112
      0.82999      6.49998     13.65338        -0.000345      0.000214      0.001279
      3.97535     -0.17474      2.78957        -0.002684      0.000188     -0.002767
     -2.97992      5.86494     14.05292         0.001688     -0.001977     -0.001047
      1.09111      6.71805      2.87196        -0.001470      0.000480     -0.000297
      0.32205     -1.33448     13.57431         0.000204     -0.000171     -0.000504
      0.98137      2.90546      2.85420         0.001249     -0.001421     -0.001454
      1.95253      7.78642     10.20975        -0.000309     -0.000500     -0.000128
      4.48320      8.44562      6.39667         0.000008      0.001278      0.002103
     -0.09605      1.56746      6.19213        -0.000820     -0.000233      0.000399
     -1.63957      5.23891      6.90212         0.000278     -0.001021      0.001336
      4.71039      0.87217     10.06897         0.000474     -0.001208     -0.000900
      3.51441      4.11849      9.55165         0.000769     -0.000328      0.000344
     -0.09654      3.35391     10.26004         0.000042     -0.000158     -0.001226
      0.66782      9.34213      5.73734         0.000263      0.000612      0.000922
      1.25472      0.02654     10.65389        -0.000057     -0.000768     -0.000431
      1.92431      5.98497      6.19076        -0.000090      0.000719      0.001275
     -1.90969      6.96637     10.70877        -0.000025      0.001360     -0.001253
      3.79694      2.42276      5.70623        -0.000970     -0.001404      0.000639
     -0.71612      7.10027      5.00691         0.001946     -0.002265     -0.000075
     -0.95622      0.79723     12.28290        -0.000256      0.002096      0.002507
      3.65261      6.60173      8.29161        -0.002043     -0.000899     -0.000995
     -1.78581      2.74679      8.12787         0.000635      0.001145      0.000641
      5.88198      1.68068      3.81938         0.002044     -0.000861     -0.001322
     -1.00674      4.70831     12.53517        -0.001804      0.003015      0.001828
      2.00498      0.66516      4.48329        -0.001392     -0.001167     -0.001625
      2.62161      2.25538     11.45054        -0.001135      0.003317      0.002472
      2.83662      4.70876      3.89682        -0.000484      0.001384     -0.000893
      3.30900      7.72818     12.61895        -0.000016      0.001124      0.000015
      2.87281      8.61902      4.07707         0.001109     -0.000047     -0.003629
     -0.10682      8.71808     11.94735         0.000365      0.001618      0.000316
 -----------------------------------------------------------------------------------
    total drift:                                0.002259      0.006148     -0.000088
```

The levels, in eV, are:

```
on the mesh  k = 0.0000 0.5000 0.0000  highest filled 2.8941  lowest empty 6.7233
on the mesh  k = 0.0000 0.0000 0.0000  highest filled 2.8659  lowest empty 6.2667
```

The gap is 6.2667 − 2.8941 = 3.3726 eV.

Step 3:

```
point 1
DAV:   9    -0.604740573487E+03    0.28492E-05   -0.26282E-05  2688   0.185E-02
   1 F= -.60474057E+03 E0= -.60474057E+03  d E =-.806444E-17
  in kB     -12.18405   -11.47836   -85.48741    -0.60267    -0.70089     0.28892
  largest force 938.6 meV/Å
point 2
DAV:  15    -0.605413999910E+03   -0.15684E-05   -0.17792E-06  1648   0.636E-03
   1 F= -.60541400E+03 E0= -.60541400E+03  d E =-.253679E-16
  in kB      -0.36389    -0.50067   -49.11750    -0.08439     0.19352     0.55966
  largest force 177.4 meV/Å
point 3
DAV:  16    -0.605514449099E+03   -0.21313E-05   -0.25180E-06  1664   0.703E-03
   1 F= -.60551445E+03 E0= -.60551445E+03  d E =-.696593E-21
  in kB       0.64615     0.38816   -43.00645     0.11104     0.00832     0.56422
  largest force 82.8 meV/Å
point 4
DAV:  16    -0.605579896857E+03   -0.24662E-05   -0.15736E-06  1592   0.783E-03
   1 F= -.60557990E+03 E0= -.60557990E+03  d E =-.245792E-27
  in kB       0.26589    -0.06234   -38.38203     0.22975     0.20863     0.47370
  largest force 61.4 meV/Å
point 5
DAV:  14    -0.605625971087E+03   -0.17451E-05   -0.55808E-06  1768   0.137E-02
   1 F= -.60562597E+03 E0= -.60562597E+03  d E =-.296468E-35
  in kB      -0.30167    -0.26215   -34.76413     0.09611     0.02548    -0.00033
  largest force 84.8 meV/Å
point 6
DAV:  12    -0.605653122976E+03   -0.17159E-05   -0.26228E-05  2176   0.134E-02
   1 F= -.60565312E+03 E0= -.60565312E+03  d E =-.849079E-34
  in kB      -0.63946    -0.60806   -33.28777     0.00225     0.21842    -0.35956
  largest force 136.3 meV/Å
point 7
DAV:  12    -0.605676405632E+03   -0.88910E-06   -0.23251E-05  2448   0.137E-02
   1 F= -.60567641E+03 E0= -.60567641E+03  d E =-.176880E-32
  in kB      -0.66668    -0.56375   -34.19853    -0.13416     0.14440    -0.33935
  largest force 95.2 meV/Å
point 8
DAV:  11    -0.605685731796E+03    0.10173E-05   -0.73989E-06  1896   0.963E-03
   1 F= -.60568573E+03 E0= -.60568573E+03  d E =-.500967E-33
  in kB      -0.66661    -0.43540   -35.33886    -0.18033    -0.46793    -0.69079
  largest force 83.2 meV/Å
point 9
DAV:  11    -0.605695997939E+03    0.76123E-06   -0.15917E-05  2296   0.144E-02
   1 F= -.60569600E+03 E0= -.60569600E+03  d E =-.202373E-34
  in kB      -0.21984    -0.23016   -34.61030    -0.09612    -0.30971    -0.64749
  largest force 66.1 meV/Å
point 10
DAV:  13    -0.605701780799E+03   -0.18684E-06   -0.25101E-06  1664   0.752E-03
   1 F= -.60570178E+03 E0= -.60570178E+03  d E =-.955472E-37
  in kB      -0.49403    -0.59930   -34.14361    -0.03473     0.24800    -0.83743
  largest force 68.8 meV/Å
point 11
DAV:  11    -0.605709791778E+03    0.61928E-06   -0.11942E-05  2104   0.126E-02
   1 F= -.60570979E+03 E0= -.60570979E+03  d E =-.691163E-42
  in kB      -0.73330    -0.40170   -33.39437    -0.04978    -0.18134    -0.70045
  largest force 44.9 meV/Å
point 12
DAV:  13    -0.605723025791E+03   -0.63754E-06   -0.12195E-05  2184   0.131E-02
   1 F= -.60572303E+03 E0= -.60572303E+03  d E =-.198087E-11
  in kB      -0.94127    -0.46932   -32.75045    -0.03120    -0.53951    -0.78462
  largest force 69.2 meV/Å
point 13
DAV:  15    -0.605738992392E+03   -0.23886E-05   -0.93323E-06  2088   0.109E-02
   1 F= -.60573899E+03 E0= -.60573899E+03  d E =-.155797E-11
  in kB      -0.43891    -0.27463   -33.38694    -0.17880    -0.76775    -0.95206
  largest force 131.5 meV/Å
point 14
DAV:  12    -0.605771333794E+03    0.97072E-07   -0.20874E-05  2376   0.146E-02
   1 F= -.60577133E+03 E0= -.60577133E+03  d E =-.108115E-13
  in kB      -0.34537    -0.53220   -33.86956    -0.24281    -0.78379    -1.04075
  largest force 143.6 meV/Å
point 15
DAV:  12    -0.605829315524E+03   -0.90578E-06   -0.21534E-05  2448   0.142E-02
   1 F= -.60582932E+03 E0= -.60582932E+03  d E =-.316862E-16
  in kB      -0.46903    -0.58600   -33.73787    -0.27166    -0.57082    -0.80977
  largest force 165.1 meV/Å
point 16
DAV:  12    -0.605907167042E+03   -0.41807E-06   -0.16589E-05  2248   0.105E-02
   1 F= -.60590717E+03 E0= -.60590717E+03  d E =-.839906E-20
  in kB      -0.47837    -0.46338   -33.21915    -0.34134    -0.49565    -0.58508
  largest force 171.5 meV/Å
point 17
DAV:  12    -0.606007635066E+03    0.28852E-05   -0.20030E-05  2456   0.158E-02
   1 F= -.60600764E+03 E0= -.60600764E+03  d E =-.106733E-22
  in kB      -0.22406    -0.37237   -32.48548    -0.16585    -0.48120    -0.64750
  largest force 151.1 meV/Å
point 18
DAV:  13    -0.606077236452E+03    0.86510E-06   -0.22528E-06  1592   0.666E-03
   1 F= -.60607724E+03 E0= -.60607724E+03  d E =-.181074E-25
  in kB       0.04388    -0.14911   -31.28961     0.45162    -0.48222    -0.94693
  largest force 206.6 meV/Å
```

The last point's cell, positions and forces are:

```
  volume of cell :     1371.04
      direct lattice vectors                 reciprocal lattice vectors
     7.346151968 -0.045852936  0.669038741     0.135614936  0.030514227  0.007699462
    -2.464689175 10.922828804  0.122994471    -0.000299254  0.091376332  0.009548385
    -0.565126314 -1.778528139 17.002483964    -0.005334211 -0.001861727  0.058442894

 POSITION                                       TOTAL-FORCE (eV/Angst)
 -----------------------------------------------------------------------------------
      4.10182      2.10789     16.75335         0.018671      0.006040     -0.007419
      3.34442      9.29931      0.94110         0.011119      0.007855      0.008257
     -1.41338      8.34750      0.71530        -0.023349     -0.004803      0.016537
     -0.64391      1.16409     16.58888        -0.003364     -0.002922     -0.015182
      0.79651      5.71513     17.13142        -0.000818     -0.007609      0.001622
      2.58810      2.04380      0.32615         0.006585      0.003434     -0.000635
      4.58924     -0.70053     17.41137        -0.000285     -0.001278      0.000529
      3.39202      4.78940     17.18058        -0.000415      0.001109     -0.015181
     -0.06102     -1.54700     16.77784         0.000193      0.003622      0.000455
     -0.74992      5.68057      0.33738        -0.012943      0.006465      0.006266
      1.88800      4.72895      0.44104         0.007568      0.001757     -0.004463
      0.07544      8.35899     17.11364        -0.005734      0.007939     -0.005836
      4.93204      9.74262      1.70316        -0.004657     -0.007691      0.024213
      6.14260     -0.47487     16.57224         0.004602      0.001770     -0.014431
      5.18439      6.65258      1.52770         0.006008      0.004844      0.001913
      5.83128      2.61458     16.69128        -0.025725     -0.016602     -0.003209
      4.22890      2.54182      0.86960        -0.004574      0.007466      0.007874
      2.79429      3.26790     16.38809         0.003760     -0.001404      0.011120
      2.01983     10.47327      1.17968         0.002443      0.001761      0.010858
      2.47217      6.25535     16.68803         0.001303     -0.002517     -0.002055
      0.86709      6.07216      1.09280        -0.000006      0.004682      0.017176
     -0.56074      6.75574     16.61097         0.006259     -0.003150      0.010317
      1.22874      3.08428      0.83462         0.020382      0.003377      0.020367
      1.65509     -1.17547     16.34384        -0.006478     -0.006246     -0.014498
      5.88084     -0.37223     14.37584         0.028136      0.012826      0.014972
      4.79936     10.14417      3.86949        -0.012364     -0.011957      0.011020
     -0.98217      3.20694     13.97072         0.004771      0.003339     -0.050369
      4.25590      6.63262      3.52461        -0.037956     -0.013720     -0.019640
      2.45793      3.32801     14.22510         0.020869      0.014072     -0.024469
      4.60279      3.45405      2.75468        -0.009321     -0.011132     -0.003768
      2.37002      7.07406     14.66346         0.011965      0.008631      0.009427
      3.86312     -0.17679      3.09564        -0.008755     -0.014666     -0.000372
     -1.43921      6.41520     14.71133         0.005941      0.000879     -0.042898
      0.77772      6.53972      3.24082        -0.029870     -0.007706      0.022933
      1.87670     -0.81416     14.24604         0.010834     -0.001957      0.015812
      0.81081      2.82167      2.95399        -0.023991     -0.021546     -0.021672
      3.46473      8.01903     11.28549         0.018904     -0.001118      0.005719
      3.72656      8.15835      6.93501        -0.083362     -0.025286      0.010065
     -0.21347      1.79699      6.22919        -0.018635      0.016788      0.022736
      5.64918      5.37300      7.47369        -0.032239     -0.073126      0.016395
     -0.52347      1.63486     10.54260         0.073386      0.045447     -0.016524
      4.96544      4.43964     10.68039         0.059448      0.092972     -0.018882
      1.45421      4.69911     10.52302        -0.025516     -0.028880     -0.006754
      0.20545      9.20002      6.03785        -0.047543     -0.031239     -0.000859
      3.09335      0.64809     11.44771         0.038397      0.025259     -0.009098
      1.79633      5.07891      7.08563         0.074869      0.063897     -0.144443
     -0.21820      7.60022     11.61113         0.032213     -0.008658      0.001518
      3.51266      2.27852      5.90745        -0.024117     -0.010214     -0.025949
     -1.39082      7.38077      4.84558         0.009986     -0.008354      0.035165
      0.80449      1.34787     12.96528         0.000586     -0.004126     -0.000035
      3.42691      6.13866      9.05191         0.096596      0.043311      0.038372
     -0.15885      3.68915      8.44417        -0.171047     -0.077226      0.086309
      5.71262      1.63206      4.38905        -0.042555      0.004964      0.019923
      0.66564      5.39677     13.21347        -0.009683      0.018054      0.013995
      1.77259      0.63246      4.65327        -0.004265     -0.013593      0.001897
      4.61869      2.52488     12.62912         0.083341      0.014011      0.027980
      2.57730      4.47409      4.32166         0.008217     -0.008303      0.006237
     -2.44807      8.23613     13.08134         0.010459     -0.005009     -0.004969
      2.46031      8.52918      4.47626        -0.034970      0.008885     -0.009747
      1.51107      9.24527     12.88705         0.026730     -0.003419     -0.014620
 -----------------------------------------------------------------------------------
    total drift:                               -0.001025     -0.000633      0.016156
```

The levels, in eV, are:

```
on the mesh  k = 0.0000 0.5000 0.0000  highest filled 2.5571  lowest empty 6.3159
on the mesh  k = 0.0000 0.0000 0.0000  highest filled 2.5496  lowest empty 5.9090
```

The gap is 5.9090 − 2.5571 = 3.3519 eV.

The table follows the longest of each kind of bond that the unstrained crystal has, which are the contacts within 1.2 times an atom's nearest distance and under 1 Å longer than the sum of the covalent radii, or else under 1.1 times that sum, counting only a cation's distances to anions. Together, the steps are:

| strain (%) | stress (GPa) | energy (meV/atom) | volume (Å³/atom) | space group | gap on the mesh (eV) | longest Al–O (Å) | longest Al–S (Å) | longest Ca–Cl (Å) | longest Ca–S (Å) |
| --- | --- | --- | --- | --- | --- | --- | --- | --- | --- |
| 0.00 | -0.009 | 0.00 | 20.943 | P1 | 3.548 | 1.826 | 2.193 | 3.222 | 2.967 |
| 4.00 | 1.602 | 4.37 | 21.535 | P1 | 3.488 | 1.827 | 2.202 | 3.803 | 2.954 |
| 8.16 | 3.232 | 17.49 | 22.150 | P1 | 3.373 | 1.830 | 2.216 | 4.178 | 2.954 |
| 12.56 | 3.076 | 28.35 | 22.851 | P1 | 3.352 | 1.838 | 2.214 | 5.111 | 2.945 |

At step 3 the atoms were still moving when the relaxation stopped, with a force of 207 meV/Å, so that row is no relaxed state. In the relaxed steps the other five stresses stay within 0.008 GPa of the unstrained cell's. The first step's rise in stress over its strain is 40.3 GPa, where the elastic tensor, calculated separately, gives 47.4 for a very small one. The work of a step is the mean of stress times volume at its two ends, times its logarithmic strain, summed over the components. Up to step 2 that comes to 17.2 meV per atom, against a rise in energy of 17.5.

The stress was at its highest in the last relaxed step, and the next step did not settle, so that stress, 3.23 GPa at a strain of 8.2%, is only a lower bound on this path's strength.

### The shear on (0 0 −1) along [1 0 0]

In Cartesian axes the plane's normal is (0.00, 0.00, -1.00), and the side that it faces slides along (1.00, 0.00, 0.00). Each step adds a strain of 5.3% to the last cell.

Step 1:

```
point 1
DAV:  10    -0.607642324072E+03   -0.13219E-05   -0.10954E-05  2088   0.991E-03
   1 F= -.60764232E+03 E0= -.60764232E+03  d E =-.459033E-35
  in kB      -0.30133    -0.32960    -0.62474    -0.16716    -0.07108     6.50132
  largest force 25.9 meV/Å
point 2
DAV:   7    -0.607643860321E+03   -0.25485E-05   -0.20850E-05  1928   0.160E-02
   1 F= -.60764386E+03 E0= -.60764386E+03  d E =-.498498E-32
  in kB      -0.51793    -0.43512    -0.48608    -0.02260     0.00332     6.48621
  largest force 10.8 meV/Å
point 3
DAV:   7    -0.607643770958E+03   -0.84176E-06   -0.98369E-06  1936   0.111E-02
   1 F= -.60764377E+03 E0= -.60764377E+03  d E =-.322960E-27
  in kB      -0.51214    -0.46876    -0.46841     0.00405     0.00381     6.40356
  largest force 5.2 meV/Å
```

The last point's cell, positions and forces are:

```
  volume of cell :     1255.42
      direct lattice vectors                 reciprocal lattice vectors
     7.369577721  0.009496995  0.000324103     0.135654079  0.029143146  0.030702115
    -2.388049876 11.105008854  0.010221236    -0.000116604  0.090011653  0.013827719
    -2.963498078 -2.359392290 15.333494430    -0.000002790 -0.000060617  0.065206840

 POSITION                                       TOTAL-FORCE (eV/Angst)
 -----------------------------------------------------------------------------------
      1.71460      1.57721     14.63350         0.000001     -0.000304     -0.000927
      3.47219      9.48979      0.26264         0.000124     -0.000327      0.000160
     -1.25535      8.51693      0.50737        -0.000224     -0.000297      0.000405
     -3.03172      0.62725     14.95735        -0.000664     -0.000727      0.000790
     -1.51953      5.25331     15.00501        -0.000353     -0.000256     -0.000052
      2.62674      2.09563      0.09969        -0.000679     -0.000230     -0.000599
      5.21359      1.13341      0.00895         0.000732     -0.000359     -0.001257
      1.06708      4.35474     14.94662         0.000007     -0.000023      0.000649
     -2.42209     -2.14325     15.04628        -0.000633     -0.000567     -0.000935
     -0.67149      5.78646      0.21685        -0.000583      0.000444      0.001193
      1.98291      4.81496      0.19941        -0.000361      0.000437     -0.000125
     -2.21526      7.94878     15.02634        -0.001639     -0.001193     -0.000112
     -2.25178      9.94619      0.85561         0.000675      0.000242     -0.001201
      3.73060     -0.97293     14.38877        -0.000447     -0.000418      0.000492
      5.38422      6.88945      0.81807        -0.000530     -0.000526     -0.000038
      3.41711      2.09615     14.36651         0.000078      0.000514     -0.000615
      4.30487      2.61630      0.47096        -0.001464     -0.000416     -0.000521
      0.40778      2.76414     14.38076        -0.000945     -0.000579      0.001090
      2.19705     10.67527      0.65093         0.000111      0.000878     -0.000756
      0.11605      5.79868     14.41943        -0.000883     -0.000630     -0.001164
      1.00857      6.23425      0.73067         0.001389     -0.000087     -0.000827
     -2.89332      6.33391     14.61816        -0.000959     -0.000010     -0.000742
      1.34877      3.18576      0.73530         0.003314      0.001601     -0.001125
     -0.75077     -1.73378     14.50807         0.002319      0.001596     -0.001386
      3.41435     -0.90136     12.24261        -0.000199     -0.000532      0.000085
     -2.41998     10.46883      2.95157        -0.000195      0.000101     -0.000813
      3.79430      2.62105     12.29117         0.000380      0.000334     -0.000562
      4.58853      6.90697      2.85347        -0.000478      0.000566     -0.000587
     -0.12776      2.79455     12.29184         0.001233      0.002405     -0.000328
      4.74756      3.62544      2.29017        -0.001302     -0.000352     -0.000392
     -0.08224      6.62741     12.40416        -0.000395      0.000573      0.001407
      3.92398     -0.12156      2.66905        -0.000733      0.002325     -0.000466
     -3.91321      5.88150     12.81213         0.001234     -0.000994      0.000108
      1.05980      6.80499      2.81735        -0.000955     -0.000681      0.000114
     -0.54816     -1.40530     12.40197        -0.000006     -0.000855      0.001091
      0.99598      2.92250      2.86305         0.002394      0.000248      0.000048
      1.16261      7.99478      9.12455         0.001050      0.000383     -0.000590
     -3.10270      8.55708      6.09588        -0.000347     -0.001431      0.000112
     -0.18585      1.50913      6.02960        -0.002202     -0.000635     -0.000158
     -2.41004      5.21288      6.07373        -0.000044      0.000209      0.000707
      4.07405      0.94872      9.03572         0.001116      0.000006     -0.000142
      3.39283      4.30517      9.09010         0.000683     -0.000792     -0.000150
     -0.28369      3.91537      9.14651        -0.000631     -0.005090      0.000622
      0.58072      9.33829      5.56980         0.000671     -0.000411     -0.001407
      0.43682      0.18280      9.56216         0.001501      0.000056      0.000130
      1.25650      5.62264      6.01421         0.000736      0.001120     -0.002039
     -2.65481      7.27295      9.70324         0.000264     -0.000797     -0.000234
      3.66264      2.25572      5.44934         0.000235      0.000762     -0.001125
     -0.87364      7.16119      4.81071         0.000205     -0.001066     -0.001013
     -1.79649      0.75293     11.30832         0.002553      0.003035     -0.000982
      3.08072      6.68281      7.63301        -0.003609     -0.000455      0.003131
     -2.08577      2.83295      7.52734        -0.001262     -0.002934     -0.000905
      5.89180      1.67923      3.63882        -0.002295      0.002166      0.000005
     -1.91227      4.79023     11.29164         0.002759      0.001073      0.003822
      1.90670      0.54480      4.38500        -0.003002     -0.001531      0.002149
      1.84725      2.37209     10.36105         0.000903     -0.000301      0.003514
      2.85229      4.77570      3.86766         0.000645      0.002605     -0.000110
      2.45314      7.90071     11.50432        -0.000760     -0.002608      0.000073
      2.78764      8.79795      3.80327         0.001187      0.003082      0.000125
     -0.89691      8.98988     10.78223         0.000279      0.001650      0.002363
 -----------------------------------------------------------------------------------
    total drift:                               -0.010566     -0.008214     -0.009221
```

The levels, in eV, are:

```
on the mesh  k = 0.0000 0.0000 0.0000  highest filled 3.3156  lowest empty 6.8466
```

The gap is 6.8466 − 3.3156 = 3.5310 eV.

Step 2:

```
point 1
DAV:  10    -0.607239322184E+03   -0.21696E-05   -0.12755E-05  2152   0.104E-02
   1 F= -.60723932E+03 E0= -.60723932E+03  d E =-.450451E-22
  in kB      -0.61087    -0.42443    -0.86530     0.08482    -0.08667    12.58580
  largest force 75.8 meV/Å
point 2
DAV:  10    -0.607242721108E+03    0.14928E-06   -0.20484E-06  1608   0.102E-02
   1 F= -.60724272E+03 E0= -.60724272E+03  d E =-.209692E-13
  in kB      -0.50955    -0.29771    -0.56792     0.02717     0.02903    12.51385
  largest force 42.2 meV/Å
point 3
DAV:   7    -0.607243309327E+03   -0.75444E-07   -0.43611E-06  1800   0.879E-03
   1 F= -.60724331E+03 E0= -.60724331E+03  d E =-.186648E-41
  in kB      -0.54397    -0.38547    -0.47753     0.01069    -0.01867    12.51339
  largest force 24.7 meV/Å
point 4
DAV:   7    -0.607243474409E+03    0.27707E-07   -0.80799E-06  1936   0.113E-02
   1 F= -.60724347E+03 E0= -.60724347E+03  d E =-.583517E-39
  in kB      -0.51849    -0.43540    -0.49945    -0.01137    -0.03160    12.54344
  largest force 12.4 meV/Å
point 5
DAV:   7    -0.607243561103E+03   -0.20820E-06   -0.14401E-06  1560   0.659E-03
   1 F= -.60724356E+03 E0= -.60724356E+03  d E =-.227548E-38
  in kB      -0.46529    -0.44976    -0.48320    -0.00996    -0.01689    12.52887
  largest force 5.0 meV/Å
```

The last point's cell, positions and forces are:

```
  volume of cell :     1251.23
      direct lattice vectors                 reciprocal lattice vectors
     7.357148260  0.017030721  0.000360104     0.135853627  0.028835095  0.037874022
    -2.373014572 11.102928212  0.058843677    -0.000208880  0.089950400  0.013450632
    -3.777370196 -2.296286819 15.297638354    -0.000002394 -0.000346681  0.065316937

 POSITION                                       TOTAL-FORCE (eV/Angst)
 -----------------------------------------------------------------------------------
      0.90962      1.64641     14.61026        -0.000085     -0.000261     -0.000122
      3.46935      9.49507      0.32406         0.000565      0.001067      0.000607
     -1.24929      8.51337      0.54419        -0.000463      0.000588     -0.000137
     -3.84180      0.68488     14.94216        -0.000506     -0.000463      0.001007
     -2.31820      5.31674     15.01888        -0.000760      0.000670      0.000707
      2.62630      2.09813      0.09288        -0.000407      0.000090      0.000612
      5.21041      1.13853      0.02389        -0.000332     -0.001086     -0.001185
      0.26129      4.42486     14.93538         0.000094      0.000274     -0.000124
     -3.22505     -2.08667     15.00793         0.000109     -0.000990      0.000123
     -0.66735      5.78180      0.24745        -0.000299      0.000117     -0.000050
      1.98556      4.81534      0.21297        -0.000528      0.000116      0.000106
     -3.01511      8.00484     15.03957         0.000063     -0.000327      0.000104
     -2.23981      9.94299      0.90510         0.000335      0.000210     -0.000484
      2.91320     -0.90383     14.36637         0.000789      0.000884     -0.001051
      5.37931      6.89024      0.85356        -0.000518     -0.000709     -0.000293
      2.61113      2.16825     14.35299         0.000085      0.000529      0.000500
      4.29966      2.62397      0.47825         0.000359     -0.000015     -0.000217
     -0.39657      2.83883     14.36335         0.000257      0.000399     -0.000120
      2.19671     10.68057      0.71491        -0.001796     -0.000331     -0.002657
     -0.68798      5.87570     14.43384         0.000337     -0.000897     -0.000704
      1.01103      6.22825      0.76579         0.001475      0.000328      0.001521
     -3.69397      6.39318     14.62483         0.000569     -0.000048     -0.002388
      1.35355      3.17971      0.74857        -0.000071     -0.000008     -0.000649
     -1.55373     -1.67185     14.46611         0.001061      0.000521     -0.000742
      2.67427     -0.81630     12.21114         0.000711      0.000042      0.000168
     -2.48088     10.45846      2.99772         0.000520      0.000808      0.000130
      3.08561      2.69703     12.30241         0.000252     -0.000109     -0.000233
      4.49574      6.90795      2.85371        -0.001884     -0.000449     -0.000811
     -0.83787      2.87855     12.25081        -0.000769     -0.000283      0.000019
      4.67440      3.64400      2.30768         0.001209      0.000573     -0.000655
     -0.83137      6.73101     12.42910         0.000802     -0.001314      0.002060
      3.83642     -0.10099      2.66313         0.001071      0.001125      0.000138
     -4.65664      5.92134     12.79458        -0.000586      0.000238      0.000349
      0.97070      6.78810      2.85943         0.000111     -0.001817      0.000393
     -1.27022     -1.36277     12.36336        -0.002722      0.003202      0.000664
      0.94629      2.89014      2.86093        -0.000914      0.000962      0.000485
      0.50357      8.00534      9.10084         0.000799      0.000400      0.000262
     -3.29714      8.53582      6.13703        -0.000640      0.000652     -0.000751
     -0.31952      1.57380      6.06457         0.000406      0.000109      0.000091
     -2.73577      5.23570      6.13332         0.000092      0.000002      0.000042
      3.47746      1.03393      9.00462         0.000586     -0.000371      0.000211
      2.91678      4.34701      9.04077         0.000351     -0.000020      0.000362
     -0.76874      4.16664      9.17107         0.000266     -0.000097     -0.000880
      0.47444      9.24376      5.59521        -0.001011      0.000157     -0.000537
     -0.25088      0.34396      9.54833         0.001150     -0.000281     -0.000119
      0.94705      5.44122      5.99742        -0.000305      0.000070      0.000141
     -3.33344      7.36604      9.75730         0.000483      0.000355     -0.000009
      3.55285      2.22764      5.40641        -0.000072     -0.000635      0.000142
     -1.03601      7.08406      4.85995         0.002821     -0.001338      0.001023
     -2.49624      0.82111     11.33167        -0.001920      0.001659     -0.001793
      2.58271      6.76862      7.60146         0.001929     -0.001452      0.000813
     -2.38348      2.81156      7.57838        -0.000185     -0.004326      0.000419
      5.81208      1.69061      3.64720         0.000855     -0.000725     -0.000827
     -2.60429      4.88033     11.28208        -0.002019     -0.001126      0.001323
      1.79929      0.50597      4.41644         0.000810      0.000045     -0.002570
      1.21017      2.51926     10.33358        -0.002534      0.000585      0.002077
      2.74865      4.75841      3.90020         0.002238      0.000828      0.001027
      1.72167      7.96977     11.51094        -0.003343     -0.000987      0.000135
      2.69457      8.79454      3.79444         0.003337      0.001035      0.003603
     -1.58410      9.09553     10.76873        -0.002229      0.001821     -0.001257
 -----------------------------------------------------------------------------------
    total drift:                                0.008234     -0.003150     -0.000944
```

The levels, in eV, are:

```
on the mesh  k = 0.0000 0.0000 0.0000  highest filled 3.3856  lowest empty 6.8700
```

The gap is 6.8700 − 3.3856 = 3.4844 eV.

Step 3:

```
point 1
DAV:  10    -0.606240362344E+03   -0.14326E-05   -0.11507E-05  2112   0.107E-02
   1 F= -.60624036E+03 E0= -.60624036E+03  d E =-.362073E-27
  in kB       1.22271     2.12612     1.88675     1.68822     2.77167    35.63469
  largest force 1093.5 meV/Å
point 2
DAV:  16    -0.606578793988E+03    0.42800E-06   -0.13579E-06  1528   0.748E-03
   1 F= -.60657879E+03 E0= -.60657879E+03  d E =-.218891E-31
  in kB       0.47604     0.07859    -0.07896     0.14112     0.06134    19.53896
  largest force 356.2 meV/Å
point 3
DAV:  15    -0.606603876112E+03   -0.94113E-06   -0.12434E-05  2032   0.136E-02
   1 F= -.60660388E+03 E0= -.60660388E+03  d E =-.231865E-33
  in kB      -0.89884    -0.81106     0.10648    -0.19816     0.32369    16.60258
  largest force 638.9 meV/Å
point 4
DAV:  12    -0.606652892900E+03    0.87218E-06   -0.29587E-05  2080   0.136E-02
   1 F= -.60665289E+03 E0= -.60665289E+03  d E =-.477669E-30
  in kB      -1.14613    -0.60771    -1.05215    -0.01938    -0.06524    15.83589
  largest force 98.5 meV/Å
point 5
DAV:  12    -0.606679216174E+03    0.48320E-06   -0.91538E-06  2032   0.792E-03
   1 F= -.60667922E+03 E0= -.60667922E+03  d E =-.360857E-22
  in kB      -0.03277    -0.04159    -0.26724    -0.22560     0.25712    15.72451
  largest force 141.0 meV/Å
point 6
DAV:  12    -0.606704330471E+03   -0.70449E-07   -0.14479E-05  2112   0.108E-02
   1 F= -.60670433E+03 E0= -.60670433E+03  d E =-.289412E-24
  in kB       0.21569     0.20983     0.12116    -0.32326     0.12676    14.87994
  largest force 178.7 meV/Å
point 7
DAV:  13    -0.606740349337E+03    0.69173E-07   -0.27275E-06  1600   0.838E-03
   1 F= -.60674035E+03 E0= -.60674035E+03  d E =-.467031E-34
  in kB      -0.34308    -0.16262    -0.11206    -0.06610    -0.02038    14.48855
  largest force 167.1 meV/Å
point 8
DAV:  12    -0.606776374658E+03    0.91064E-06   -0.82363E-06  1928   0.112E-02
   1 F= -.60677637E+03 E0= -.60677637E+03  d E =-.234055E-33
  in kB      -1.09193    -0.78956    -0.50134     0.19672    -0.23146    14.25318
  largest force 280.5 meV/Å
point 9
DAV:  13    -0.606824565516E+03    0.22602E-05   -0.31272E-06  1688   0.777E-03
   1 F= -.60682457E+03 E0= -.60682457E+03  d E =-.339724E-37
  in kB      -2.09133    -2.14281    -1.44735     0.95279    -0.15667    14.43802
  largest force 425.2 meV/Å
point 10
DAV:  16    -0.606880647097E+03    0.30559E-06   -0.13430E-06  1440   0.754E-03
   1 F= -.60688065E+03 E0= -.60688065E+03  d E =-.999548E-39
  in kB      -2.21423    -2.44793    -1.78628     1.24040     0.19816    14.62450
  largest force 341.6 meV/Å
point 11
DAV:  12    -0.606925038021E+03   -0.10216E-06   -0.19539E-05  2328   0.135E-02
   1 F= -.60692504E+03 E0= -.60692504E+03  d E =-.318291E-35
  in kB      -0.76646     0.01057    -0.20129    -0.01169     0.08040    14.45121
  largest force 286.1 meV/Å
point 12
DAV:  12    -0.606949479775E+03   -0.18549E-05   -0.98920E-06  2048   0.104E-02
   1 F= -.60694948E+03 E0= -.60694948E+03  d E =-.763542E-37
  in kB      -1.48262    -1.07184    -1.32126     0.73749    -0.42975    13.67253
  largest force 258.8 meV/Å
point 13
DAV:  12    -0.606898305165E+03    0.51303E-06   -0.18183E-05  2432   0.122E-02
   1 F= -.60689831E+03 E0= -.60689831E+03  d E =-.134510E-29
  in kB       1.02971    -1.26058    -0.23609     0.14077     1.21805    13.73387
  largest force 367.8 meV/Å
point 14
DAV:  12    -0.606969214754E+03   -0.16629E-05   -0.17097E-05  2280   0.163E-02
   1 F= -.60696921E+03 E0= -.60696921E+03  d E =-.202594E-35
  in kB      -0.81488    -0.63280    -1.04600     0.19692    -0.32005    13.77708
  largest force 187.8 meV/Å
point 15
DAV:  10    -0.606980955130E+03   -0.17478E-06   -0.11601E-05  2240   0.120E-02
   1 F= -.60698096E+03 E0= -.60698096E+03  d E =-.459512E-33
  in kB      -0.30454    -0.41986    -0.65902     0.10209     0.06496    13.69670
  largest force 83.7 meV/Å
point 16
DAV:  12    -0.606990390902E+03    0.19932E-06   -0.29194E-06  1616   0.888E-03
   1 F= -.60699039E+03 E0= -.60699039E+03  d E =-.216628E-34
  in kB      -0.57088    -0.54610    -0.50366     0.06628    -0.14445    13.47365
  largest force 78.4 meV/Å
point 17
DAV:  14    -0.607003530524E+03    0.23075E-05   -0.20995E-05  2328   0.932E-03
   1 F= -.60700353E+03 E0= -.60700353E+03  d E =-.935715E-36
  in kB      -0.57443    -0.45206    -0.35536     0.03717    -0.32967    13.13298
  largest force 94.5 meV/Å
point 18
DAV:  12    -0.607015495952E+03    0.13965E-05   -0.47816E-06  1952   0.730E-03
   1 F= -.60701550E+03 E0= -.60701550E+03  d E =-.340776E-36
  in kB      -0.66630    -0.38745    -0.44592     0.09946    -0.32900    12.99116
  largest force 109.9 meV/Å
```

The last point's cell, positions and forces are:

```
  volume of cell :     1265.07
      direct lattice vectors                 reciprocal lattice vectors
     7.383747977  0.010587399  0.000949243     0.135387843  0.027276033  0.043725595
    -2.394305188 11.114021929  0.480574124    -0.000129638  0.089517733  0.009962172
    -4.608019644 -1.713449653 15.336691250    -0.000004317 -0.002806720  0.064888242

 POSITION                                       TOTAL-FORCE (eV/Angst)
 -----------------------------------------------------------------------------------
      0.09399      2.27106     14.87123        -0.006571      0.010883      0.008579
      3.48195      9.51031      0.64222         0.017350     -0.005430     -0.001327
     -1.25851      8.52989      0.83136         0.003614     -0.007602     -0.017503
     -4.67177      1.28834     15.13515        -0.013091     -0.006488     -0.005522
     -3.14602      5.93915     15.33560        -0.009307     -0.008121     -0.004996
      2.62856      2.10557      0.19023         0.005262     -0.017290     -0.010435
      5.23095      1.14768      0.07022        -0.020003      0.014468      0.014648
     -0.55234      5.04896     15.18488        -0.009389     -0.011575     -0.007763
     -4.04452     -1.47427     15.06527        -0.008147     -0.011437      0.019308
     -0.67431      5.79569      0.47664        -0.006891      0.007375     -0.001201
      1.99054      4.82960      0.41215         0.000749      0.001643      0.002777
     -3.83998      8.63199     15.44973        -0.006022      0.029288      0.002679
     -2.25811      9.93325      1.27453        -0.007725      0.017569     -0.005582
      2.11247     -0.27998     14.47423         0.024885      0.009306      0.004613
      5.39640      6.89676      1.06177         0.010046      0.001804     -0.008057
      1.79780      2.77828     14.61120        -0.005600     -0.011439      0.020657
      4.30621      2.59486      0.61624         0.006289      0.005331      0.008962
     -1.21464      3.46341     14.61819         0.020691      0.001601     -0.000761
      2.20415     10.66849      1.10468        -0.010070      0.004413     -0.008796
     -1.51787      6.50983     14.75145         0.006135      0.006106     -0.002626
      1.00788      6.22846      0.98845        -0.002601      0.010965      0.007422
     -4.51828      7.04072     14.97474        -0.008196     -0.002299     -0.017191
      1.36796      3.16741      0.89794        -0.014269      0.008973      0.002679
     -2.37670     -1.03810     14.53060         0.010018     -0.022826      0.004182
      1.87189     -0.13291     12.31913        -0.007443      0.000757     -0.009780
     -2.48466     10.35621      3.39564        -0.007999      0.009117      0.004535
      2.28782      3.40235     12.60490         0.003848      0.000564     -0.027586
      4.45629      6.80744      3.01988         0.006004      0.003705      0.007908
     -1.65212      3.55564     12.50705        -0.011824      0.008637      0.000745
      4.58214      3.44390      2.54368        -0.007046     -0.005037      0.006604
     -1.63416      7.37784     12.74448         0.006303     -0.027384      0.027004
      3.87668     -0.24728      2.64563        -0.016387      0.013166      0.009016
     -5.42107      6.68064     13.09248         0.020747      0.005654     -0.002659
      0.92748      6.73356      3.09477         0.000603      0.003416     -0.008081
     -2.09298     -0.62953     12.44447         0.011253     -0.003287     -0.001491
      0.93297      2.84327      3.00897        -0.004733      0.004114     -0.015215
     -0.46715      8.81310      9.51292         0.005993     -0.012529      0.003432
     -3.47965      7.93512      6.42369        -0.004567     -0.006601     -0.011087
     -0.06604      1.40120      6.15135        -0.003990      0.024026     -0.012637
     -2.53618      4.52292      5.84776        -0.032532      0.028908     -0.029683
      2.83599      2.10570      9.19440        -0.008747      0.014327      0.001623
      1.88462      5.48174      9.68875         0.015942     -0.009395      0.015177
     -1.69121      4.73793      9.32913         0.021494     -0.006286      0.014224
      0.33793      8.93860      5.90812        -0.007480     -0.033554      0.008690
     -0.95565      1.17391      9.72318        -0.010695      0.038564     -0.028288
      1.01137      5.41318      6.29737        -0.026634      0.006207     -0.007590
     -4.34527      8.57576      9.93070         0.024981      0.038349      0.014124
      3.88765      1.24024      5.83349        -0.010910     -0.076991     -0.025367
     -1.11970      6.71217      5.04250         0.026147      0.003527     -0.008661
     -3.35577      1.58116     11.53257         0.008630      0.000857     -0.006442
      1.59901      7.51855      7.93939        -0.017566      0.015452     -0.021348
     -2.24201      2.61687      7.72314         0.033058     -0.072064      0.042656
     -1.54213      1.51950      3.83856        -0.007427     -0.000393      0.024268
     -3.42588      5.54608     11.54868         0.015189     -0.000148      0.012005
      1.83788      0.44361      4.35470         0.079185      0.061484      0.044969
      0.42958      3.41752     10.63874        -0.031540     -0.023443     -0.013310
      2.69929      4.74995      4.07269        -0.003199     -0.026097      0.001033
      0.93687      8.72645     11.83905        -0.009126     -0.001850     -0.004229
      2.71222      8.64442      4.10427        -0.000578     -0.001993      0.012130
     -2.41908      9.74256     11.32365        -0.026114      0.001003     -0.021436
 -----------------------------------------------------------------------------------
    total drift:                               -0.003033     -0.000799      0.002977
```

The levels, in eV, are:

```
on the mesh  k = 0.0000 0.0000 0.0000  highest filled 3.3162  lowest empty 6.7074
```

The gap is 6.7074 − 3.3162 = 3.3912 eV.

The table follows the longest of each kind of bond that the unstrained crystal has, which are the contacts within 1.2 times an atom's nearest distance and under 1 Å longer than the sum of the covalent radii, or else under 1.1 times that sum, counting only a cation's distances to anions. Together, the steps are:

| strain (%) | stress (GPa) | energy (meV/atom) | volume (Å³/atom) | space group | gap on the mesh (eV) | longest Al–O (Å) | longest Al–S (Å) | longest Ca–Cl (Å) | longest Ca–S (Å) |
| --- | --- | --- | --- | --- | --- | --- | --- | --- | --- |
| 0.00 | 0.003 | 0.00 | 20.943 | P1 | 3.548 | 1.826 | 2.193 | 3.222 | 2.967 |
| 5.33 | 0.640 | 2.24 | 20.924 | P1 | 3.531 | 1.830 | 2.188 | 3.084 | 2.979 |
| 10.64 | 1.253 | 8.91 | 20.854 | P1 | 3.484 | 1.834 | 2.187 | 3.053 | 2.986 |
| 16.02 | 1.299 | 12.72 | 21.085 | P1 | 3.391 | 1.840 | 2.190 | 4.882 | 3.041 |

At step 3 the atoms were still moving when the relaxation stopped, with a force of 110 meV/Å, so that row is no relaxed state. In the relaxed steps the other five stresses stay within 0.003 GPa of the unstrained cell's. The first step's rise in stress over its strain is 12.0 GPa, where the elastic tensor, calculated separately, gives 11.1 for a very small one. The work of a step is the mean of stress times volume at its two ends, times its logarithmic strain, summed over the components. Up to step 2 that comes to 8.8 meV per atom, against a rise in energy of 8.9.

The stress was at its highest in the last relaxed step, and the next step did not settle, so that stress, 1.25 GPa at a strain of 10.6%, is only a lower bound on this path's strength.

### All the loads

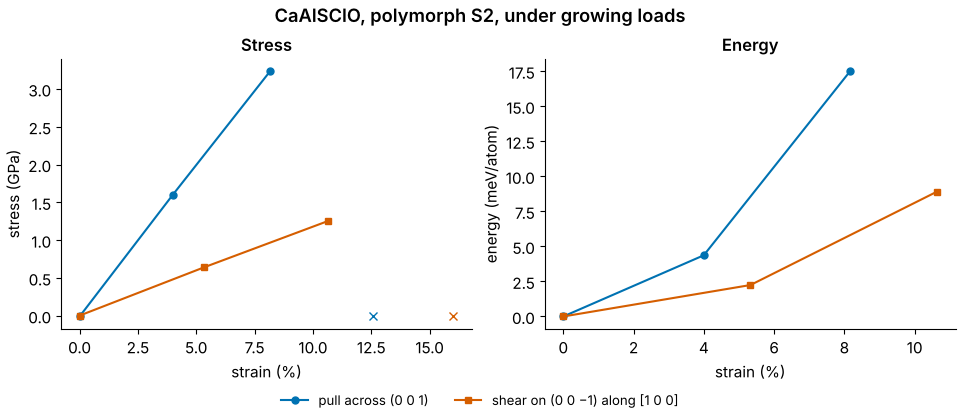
The stress (left) and the energy (right) of polymorph S2 along each load, with the other strains and the atoms relaxed at every step. A curve that ends without a peak gives only a lower bound on its strength. A cross at zero stress marks the strain of a further step, which isn't drawn since its atoms didn't settle.

In the pull across (0 0 1), the atoms were still moving when the last step stopped, with a force of 207 meV/Å. By then the volume had changed by +3.2% in that step and one Ca–Cl contact had come from 4.75 Å at rest to a bond's 2.76, so the structure may have been changing into another. In the shear on (0 0 −1) along [1 0 0], the atoms were still moving when the last step stopped, with a force of 110 meV/Å. By then one Ca–Cl contact had come from 4.48 Å at rest to a bond's 2.78, so the structure may have been changing into another. These strengths are for a perfect crystal at 0 K, with its symmetry kept, and along these loads alone. The weakest direction may be another, and vibrations and flaws would lower them all. Their ranges come from the steps' size alone, and leave out the k-mesh and the functional's error.

## Vibrations at the zone centre, in DFT: polymorph S2 of CaAlSClO

### The relaxed cell

Frequencies are curvatures of the energy at its minimum, and a low one moves a lot with a small error in the structure. So the cell and the atoms were relaxed again with the settings that give the forces: r²SCAN+rVV10 in our DFT code, with projector-augmented waves up to 500 eV and a mesh of 3×2×2 k-points through Γ. All the runs here are without spin polarisation or spin–orbit coupling. Our DFT code's steps follow, between which the energy can also shift slightly as the basis follows the cell. The aim was forces under 0.004 eV/Å and stresses under 0.01 GPa.

| Step | Energy above the lowest (meV/atom) | Largest force component (eV/Å) | Pressure (GPa) |
| --- | --- | --- | --- |
| 1 | 0.030 | 0.0515 | 0.097 |
| 2 | 0.012 | 0.0232 | -0.002 |
| 3 | 0.004 | 0.0108 | 0.006 |
| 4 | 0.003 | 0.0039 | 0.000 |
| 5 | 0.000 | 0.0039 | 0.000 |

The volume went from 20.964 to 20.983 Å³ per atom. The total energy at rest is -985.5074 eV per atom, which compares only with runs of the same build and settings. The space group is P1 and the point group 1. The gap on this mesh is 3.53 eV. The primitive cell that it returned, averaged over that symmetry, has these vectors, as rows in Å. They fix the Cartesian axes x, y and z of every tensor below:

```
 7.3821   0.0011   0.0003
-2.4048  11.1052   0.0050
-2.1473  -2.3627  15.3555
```

| Atom | Fractional coordinates in the primitive cell |
| --- | --- |
| O1 | 0.73164 0.34431 0.95455 |
| O2 | 0.75428 0.85705 0.01530 |
| O3 | 0.09044 0.77385 0.03249 |
| O4 | 0.06869 0.26390 0.97479 |
| O5 | 0.40851 0.68062 0.97695 |
| O6 | 0.41986 0.18986 0.00711 |
| O7 | 0.73968 0.10133 0.99983 |
| O8 | 0.73256 0.59853 0.97479 |
| O9 | 0.07162 0.01614 0.98128 |
| O10 | 0.08316 0.52420 0.01345 |
| O11 | 0.41408 0.43618 0.01329 |
| O12 | 0.39429 0.92444 0.97903 |
| Al1 | 0.00492 0.90733 0.05485 |
| Al2 | 0.92497 0.11096 0.93746 |
| Al3 | 0.95090 0.63094 0.05267 |
| Al4 | 0.97111 0.38693 0.93662 |
| Al5 | 0.67144 0.24106 0.03083 |
| Al6 | 0.58310 0.44724 0.93799 |
| Al7 | 0.62485 0.96899 0.04079 |
| Al8 | 0.63304 0.72058 0.93904 |
| Al9 | 0.33616 0.57165 0.04671 |
| Al10 | 0.24546 0.77317 0.95244 |
| Al11 | 0.29266 0.29699 0.04765 |
| Al12 | 0.29739 0.04532 0.94635 |
| S1 | 0.82254 0.08755 0.79829 |
| S2 | 0.05813 0.98336 0.19181 |
| S3 | 0.97699 0.40601 0.80035 |
| S4 | 0.90285 0.66049 0.18724 |
| S5 | 0.45125 0.42130 0.80352 |
| S6 | 0.81116 0.35555 0.14891 |
| S7 | 0.57523 0.76588 0.80730 |
| S8 | 0.60228 0.02303 0.17448 |
| S9 | 0.04575 0.71046 0.83613 |
| S10 | 0.42066 0.65282 0.18204 |
| S11 | 0.27433 0.04863 0.80908 |
| S12 | 0.29513 0.30449 0.18719 |
| Cl1 | 0.69761 0.85266 0.59656 |
| Cl2 | 0.00492 0.85870 0.39646 |
| Cl3 | 0.17483 0.21111 0.39099 |
| Cl4 | 0.01621 0.55159 0.39360 |
| Cl5 | 0.86719 0.20530 0.59043 |
| Cl6 | 0.86102 0.51454 0.59581 |
| Cl7 | 0.34279 0.45630 0.59601 |
| Cl8 | 0.50415 0.92504 0.36449 |
| Cl9 | 0.37559 0.14084 0.62192 |
| Cl10 | 0.53007 0.60886 0.39276 |
| Cl11 | 0.16819 0.78531 0.62903 |
| Cl12 | 0.70988 0.28209 0.35860 |
| Ca1 | 0.22622 0.71917 0.31110 |
| Ca2 | 0.13829 0.22530 0.73361 |
| Ca3 | 0.85783 0.70394 0.49897 |
| Ca4 | 0.01741 0.36082 0.48895 |
| Ca5 | 0.94329 0.19963 0.23714 |
| Ca6 | 0.24210 0.58672 0.73704 |
| Ca7 | 0.39372 0.11253 0.28464 |
| Ca8 | 0.64996 0.34761 0.67821 |
| Ca9 | 0.62827 0.48395 0.25020 |
| Ca10 | 0.93265 0.87103 0.74927 |
| Ca11 | 0.73974 0.84447 0.25107 |
| Ca12 | 0.48588 0.95525 0.70418 |

### Displaced cells and force constants

Each atom that symmetry doesn't relate to an earlier one was moved by 0.015 Å, in as many directions as its site's symmetry needs, and in both senses unless symmetry turns one into the other. That takes 360 cells, where there would be 360 without symmetry. Our DFT code returned these energies in eV (at zero smearing) and forces along x, y and z in eV/Å, with the shifts in Å:

```
at rest; energy -59130.445275
O1 -0.00265 0.00123 0.00119
O2 0.00040 -0.00016 0.00022
O3 0.00216 0.00255 -0.00328
O4 0.00171 0.00192 -0.00028
O5 -0.00253 0.00071 -0.00119
O6 -0.00014 -0.00045 0.00007
O7 -0.00164 0.00245 0.00251
O8 -0.00031 -0.00019 -0.00223
O9 -0.00028 -0.00021 0.00031
O10 -0.00157 -0.00031 0.00054
O11 0.00082 -0.00081 -0.00010
O12 -0.00183 0.00107 0.00032
Al1 -0.00268 0.00059 0.00040
Al2 -0.00200 -0.00034 0.00038
Al3 0.00015 -0.00044 -0.00058
Al4 0.00163 -0.00125 0.00174
Al5 0.00105 -0.00149 -0.00386
Al6 0.00142 -0.00080 0.00328
Al7 0.00374 -0.00152 -0.00124
Al8 -0.00010 0.00240 0.00189
Al9 0.00028 0.00049 -0.00097
Al10 0.00263 -0.00283 0.00277
Al11 -0.00065 0.00023 -0.00120
Al12 0.00047 -0.00040 0.00140
S1 -0.00015 0.00136 -0.00142
S2 -0.00039 -0.00076 0.00072
S3 0.00027 0.00000 -0.00079
S4 0.00044 -0.00072 0.00095
S5 -0.00097 -0.00031 -0.00139
S6 0.00057 -0.00032 0.00084
S7 -0.00056 -0.00152 -0.00002
S8 -0.00032 -0.00129 0.00128
S9 0.00034 -0.00119 -0.00207
S10 0.00023 -0.00041 0.00092
S11 -0.00018 0.00002 -0.00020
S12 -0.00042 0.00045 0.00105
Cl1 0.00039 0.00011 -0.00032
Cl2 -0.00099 -0.00042 0.00185
Cl3 -0.00071 0.00056 0.00110
Cl4 -0.00098 -0.00020 0.00101
Cl5 0.00067 0.00070 -0.00174
Cl6 0.00154 -0.00072 -0.00017
Cl7 -0.00103 0.00049 -0.00126
Cl8 0.00063 0.00015 -0.00079
Cl9 -0.00016 0.00062 -0.00157
Cl10 0.00052 -0.00060 0.00077
Cl11 -0.00104 -0.00109 0.00084
Cl12 0.00133 0.00144 -0.00108
Ca1 0.00008 0.00053 -0.00193
Ca2 -0.00074 -0.00106 0.00054
Ca3 0.00089 0.00247 -0.00188
Ca4 -0.00154 -0.00157 0.00100
Ca5 0.00171 -0.00120 0.00080
Ca6 0.00162 0.00086 0.00091
Ca7 -0.00099 -0.00074 -0.00069
Ca8 -0.00135 -0.00123 0.00085
Ca9 -0.00070 0.00062 -0.00054
Ca10 0.00000 0.00018 -0.00013
Ca11 0.00092 0.00159 -0.00051
Ca12 0.00098 0.00072 0.00093

O1 moved by 0.01500 0.00000 0.00000; energy -59130.442461
O1 -0.37420 0.01997 0.02626
O2 0.00046 -0.00144 0.00006
O3 0.00118 0.00377 -0.00299
O4 0.03610 -0.00973 0.00688
O5 0.00031 0.00007 -0.00143
O6 0.01770 0.01752 -0.00620
O7 -0.00665 -0.00376 0.00562
O8 -0.00394 -0.00866 -0.00301
O9 0.00250 -0.00151 0.00150
O10 0.01382 0.01455 0.00879
O11 0.02563 -0.00893 -0.00826
O12 -0.00202 0.00224 0.00077
Al1 -0.00235 0.00080 -0.00022
Al2 -0.00330 0.01292 0.00205
Al3 0.00846 -0.00476 -0.00143
Al4 0.15314 0.03396 -0.01816
Al5 0.04168 0.01117 -0.01928
Al6 0.11146 -0.06914 0.01526
Al7 0.00539 -0.00037 -0.00198
Al8 -0.00152 0.00570 0.00143
Al9 -0.01139 0.00608 -0.00050
Al10 0.00111 -0.00412 0.00247
Al11 -0.01950 -0.00432 -0.00335
Al12 -0.00287 -0.00647 -0.00326
S1 0.00032 -0.00162 -0.00435
S2 -0.00044 -0.00061 0.00100
S3 0.01042 0.00639 -0.01645
S4 -0.00017 -0.00064 0.00093
S5 0.00816 -0.00879 0.01350
S6 -0.00873 0.00162 0.00170
S7 -0.00055 -0.00293 0.00055
S8 -0.00068 -0.00112 0.00131
S9 0.00046 -0.00056 -0.00186
S10 0.00141 -0.00087 0.00079
S11 0.00090 0.00077 0.00123
S12 0.00076 0.00079 0.00067
Cl1 0.00040 -0.00018 -0.00060
Cl2 -0.00094 -0.00039 0.00173
Cl3 -0.00067 0.00061 0.00090
Cl4 -0.00084 -0.00021 0.00084
Cl5 0.00076 0.00059 -0.00256
Cl6 0.00135 -0.00028 -0.00096
Cl7 -0.00027 0.00029 0.00045
Cl8 0.00061 0.00013 -0.00089
Cl9 -0.00035 0.00091 -0.00139
Cl10 0.00041 -0.00064 0.00072
Cl11 -0.00095 -0.00109 0.00085
Cl12 0.00138 0.00131 -0.00093
Ca1 0.00004 0.00056 -0.00180
Ca2 -0.00583 -0.00098 0.00065
Ca3 0.00078 0.00235 -0.00152
Ca4 -0.00234 -0.00192 0.00137
Ca5 0.00135 -0.00144 0.00046
Ca6 -0.00295 0.00064 0.00100
Ca7 -0.00085 -0.00083 -0.00040
Ca8 0.00385 -0.00152 0.00082
Ca9 -0.00058 0.00056 0.00052
Ca10 -0.00061 0.00087 -0.00012
Ca11 0.00099 0.00147 -0.00034
Ca12 0.00221 0.00124 0.00113

O1 moved by -0.01500 0.00000 0.00000; energy -59130.442588
O1 0.35936 -0.03102 -0.01881
O2 0.00033 0.00114 0.00039
O3 0.00313 0.00136 -0.00355
O4 -0.03194 0.01324 -0.00732
O5 -0.00536 0.00140 -0.00095
O6 -0.01804 -0.01878 0.00648
O7 0.00327 0.00877 -0.00063
O8 0.00341 0.00813 -0.00144
O9 -0.00307 0.00104 -0.00086
O10 -0.01687 -0.01490 -0.00759
O11 -0.02441 0.00756 0.00825
O12 -0.00162 -0.00010 -0.00013
Al1 -0.00299 0.00040 0.00100
Al2 -0.00059 -0.01342 -0.00129
Al3 -0.00806 0.00388 0.00025
Al4 -0.13484 -0.03125 0.01889
Al5 -0.03906 -0.01380 0.01114
Al6 -0.11506 0.07528 -0.01032
Al7 0.00205 -0.00271 -0.00052
Al8 0.00129 -0.00089 0.00233
Al9 0.01194 -0.00520 -0.00149
Al10 0.00416 -0.00156 0.00306
Al11 0.01817 0.00487 0.00076
Al12 0.00377 0.00571 0.00608
S1 -0.00064 0.00433 0.00150
S2 -0.00034 -0.00091 0.00045
S3 -0.00986 -0.00633 0.01471
S4 0.00104 -0.00081 0.00097
S5 -0.01005 0.00822 -0.01639
S6 0.00986 -0.00215 -0.00044
S7 -0.00055 -0.00010 -0.00058
S8 0.00004 -0.00144 0.00126
S9 0.00021 -0.00181 -0.00228
S10 -0.00094 0.00007 0.00110
S11 -0.00126 -0.00074 -0.00163
S12 -0.00159 0.00010 0.00150
Cl1 0.00038 0.00040 -0.00004
Cl2 -0.00104 -0.00045 0.00196
Cl3 -0.00074 0.00051 0.00130
Cl4 -0.00112 -0.00020 0.00118
Cl5 0.00058 0.00081 -0.00093
Cl6 0.00174 -0.00116 0.00061
Cl7 -0.00179 0.00069 -0.00296
Cl8 0.00064 0.00017 -0.00069
Cl9 0.00003 0.00034 -0.00176
Cl10 0.00063 -0.00056 0.00081
Cl11 -0.00113 -0.00108 0.00083
Cl12 0.00129 0.00158 -0.00126
Ca1 0.00013 0.00050 -0.00206
Ca2 0.00434 -0.00113 0.00045
Ca3 0.00099 0.00260 -0.00223
Ca4 -0.00073 -0.00121 0.00066
Ca5 0.00211 -0.00101 0.00115
Ca6 0.00618 0.00108 0.00083
Ca7 -0.00115 -0.00066 -0.00098
Ca8 -0.00653 -0.00092 0.00089
Ca9 -0.00089 0.00072 -0.00158
Ca10 0.00061 -0.00050 -0.00013
Ca11 0.00084 0.00170 -0.00068
Ca12 -0.00026 0.00020 0.00074

O1 moved by -0.00317 0.01466 0.00001; energy -59130.443037
O1 0.10673 -0.28487 0.11194
O2 -0.00083 0.00802 0.00217
O3 0.00300 0.00673 -0.00222
O4 -0.02004 0.00019 -0.00302
O5 -0.00482 0.00428 -0.00109
O6 0.01270 0.00454 -0.00473
O7 -0.00509 0.02824 -0.00638
O8 -0.01003 0.03279 0.00010
O9 -0.00135 0.00395 0.00049
O10 0.01093 0.00356 0.00612
O11 -0.01025 -0.00630 0.00551
O12 -0.00042 0.00618 0.00145
Al1 -0.00221 -0.00491 0.00052
Al2 0.00917 -0.00952 -0.00608
Al3 -0.00679 -0.00835 -0.01280
Al4 0.00442 0.04010 -0.00507
Al5 0.00759 0.08428 -0.05386
Al6 -0.09857 0.12058 -0.01856
Al7 0.00075 -0.01263 0.00160
Al8 0.00531 -0.00929 0.00475
Al9 -0.00049 -0.00161 -0.00543
Al10 0.00236 -0.00788 0.00229
Al11 0.00135 0.01285 0.00302
Al12 -0.00133 -0.00727 -0.00305
S1 -0.00225 0.00410 0.00460
S2 -0.00061 0.00032 0.00035
S3 0.00418 -0.00390 -0.00471
S4 0.00045 -0.00113 0.00386
S5 -0.00967 0.00072 -0.01242
S6 0.00388 -0.00714 -0.00985
S7 -0.00058 0.00154 -0.00127
S8 0.00012 0.00030 -0.00071
S9 0.00019 0.00076 -0.00251
S10 0.00065 0.00004 0.00333
S11 -0.00001 0.00068 0.00245
S12 -0.00063 -0.00084 -0.00040
Cl1 0.00028 0.00064 0.00000
Cl2 -0.00104 -0.00015 0.00180
Cl3 -0.00058 0.00042 0.00030
Cl4 -0.00102 -0.00046 0.00058
Cl5 0.00069 0.00003 -0.00234
Cl6 0.00168 -0.00032 -0.00088
Cl7 -0.00145 0.00072 -0.00329
Cl8 0.00070 0.00078 -0.00109
Cl9 -0.00001 -0.00066 -0.00164
Cl10 0.00067 -0.00085 0.00055
Cl11 -0.00114 -0.00037 0.00078
Cl12 0.00124 0.00151 -0.00223
Ca1 0.00002 0.00021 -0.00248
Ca2 0.00085 0.00476 0.00031
Ca3 0.00098 0.00201 -0.00138
Ca4 -0.00100 -0.00101 0.00289
Ca5 0.00267 -0.00272 0.00309
Ca6 0.00303 -0.00247 0.00193
Ca7 -0.00144 -0.00112 0.00045
Ca8 -0.00278 0.00061 0.00328
Ca9 -0.00194 0.00352 0.00002
Ca10 0.00028 -0.00295 -0.00013
Ca11 0.00117 -0.00023 -0.00044
Ca12 0.00031 -0.00100 -0.00049

O1 moved by 0.00317 -0.01466 -0.00001; energy -59130.443007
O1 -0.09854 0.28552 -0.11340
O2 0.00163 -0.00832 -0.00171
O3 0.00135 -0.00162 -0.00433
O4 0.02372 0.00374 0.00251
O5 -0.00031 -0.00286 -0.00129
O6 -0.01306 -0.00541 0.00494
O7 0.00187 -0.02396 0.01166
O8 0.00916 -0.03235 -0.00449
O9 0.00083 -0.00436 0.00013
O10 -0.01400 -0.00427 -0.00503
O11 0.01180 0.00463 -0.00569
O12 -0.00327 -0.00405 -0.00082
Al1 -0.00319 0.00610 0.00025
Al2 -0.01338 0.00890 0.00690
Al3 0.00691 0.00745 0.01151
Al4 -0.00230 -0.04319 0.00875
Al5 -0.00759 -0.09216 0.05163
Al6 0.09152 -0.11503 0.02321
Al7 0.00680 0.00966 -0.00415
Al8 -0.00542 0.01401 -0.00089
Al9 0.00111 0.00262 0.00348
Al10 0.00291 0.00224 0.00326
Al11 -0.00263 -0.01238 -0.00546
Al12 0.00229 0.00646 0.00586
S1 0.00197 -0.00140 -0.00749
S2 -0.00016 -0.00184 0.00111
S3 -0.00373 0.00380 0.00322
S4 0.00043 -0.00033 -0.00193
S5 0.00771 -0.00144 0.00957
S6 -0.00277 0.00665 0.01120
S7 -0.00054 -0.00457 0.00120
S8 -0.00078 -0.00286 0.00332
S9 0.00049 -0.00314 -0.00164
S10 -0.00020 -0.00087 -0.00147
S11 -0.00037 -0.00064 -0.00286
S12 -0.00020 0.00175 0.00252
Cl1 0.00050 -0.00042 -0.00065
Cl2 -0.00094 -0.00070 0.00190
Cl3 -0.00084 0.00070 0.00190
Cl4 -0.00093 0.00004 0.00145
Cl5 0.00064 0.00137 -0.00113
Cl6 0.00141 -0.00113 0.00054
Cl7 -0.00061 0.00026 0.00078
Cl8 0.00055 -0.00048 -0.00049
Cl9 -0.00031 0.00192 -0.00151
Cl10 0.00037 -0.00035 0.00099
Cl11 -0.00094 -0.00181 0.00091
Cl12 0.00143 0.00138 0.00006
Ca1 0.00013 0.00085 -0.00138
Ca2 -0.00232 -0.00692 0.00078
Ca3 0.00079 0.00295 -0.00237
Ca4 -0.00206 -0.00213 -0.00089
Ca5 0.00077 0.00027 -0.00150
Ca6 0.00022 0.00423 -0.00010
Ca7 -0.00055 -0.00039 -0.00183
Ca8 0.00007 -0.00307 -0.00160
Ca9 0.00050 -0.00223 -0.00109
Ca10 -0.00028 0.00332 -0.00013
Ca11 0.00068 0.00341 -0.00059
Ca12 0.00164 0.00244 0.00237

O1 moved by -0.00205 -0.00226 0.01469; energy -59130.443487
O1 0.06602 0.16314 -0.21206
O2 0.00058 -0.00289 -0.00272
O3 0.00282 0.00195 -0.00630
O4 0.00048 0.00392 -0.00878
O5 -0.00180 0.00105 -0.00434
O6 -0.01063 -0.01009 -0.00321
O7 0.00190 -0.00558 -0.00141
O8 0.00037 -0.00353 -0.01039
O9 -0.00067 -0.00098 -0.00307
O10 -0.00204 0.00029 -0.00651
O11 -0.00691 0.00567 -0.00418
O12 -0.00319 -0.00134 -0.00293
Al1 -0.00309 0.00191 0.00385
Al2 -0.00374 -0.00204 0.00944
Al3 0.00009 -0.00274 0.00646
Al4 -0.03837 -0.02267 0.03908
Al5 -0.02657 -0.08598 0.09707
Al6 0.01065 -0.02544 0.03843
Al7 0.00437 0.00271 0.00160
Al8 -0.00058 0.00528 0.00632
Al9 0.00187 -0.00281 0.00272
Al10 0.00340 -0.00126 0.00753
Al11 0.00530 -0.00116 0.00271
Al12 0.00188 0.00431 0.00975
S1 -0.00110 0.00416 -0.00238
S2 0.00008 -0.00184 -0.00031
S3 -0.01402 -0.00581 0.01337
S4 0.00072 0.00119 0.00007
S5 0.01021 -0.00731 0.00638
S6 0.00249 -0.00813 0.04234
S7 -0.00091 -0.00272 -0.00150
S8 -0.00049 -0.00350 0.00076
S9 0.00054 -0.00268 -0.00441
S10 -0.00037 0.00036 -0.00005
S11 -0.00058 0.00067 -0.00317
S12 -0.00068 0.00011 0.00109
Cl1 0.00017 0.00047 0.00080
Cl2 -0.00111 -0.00064 0.00305
Cl3 -0.00068 0.00075 0.00339
Cl4 -0.00109 0.00002 0.00306
Cl5 0.00052 0.00090 0.00076
Cl6 0.00142 -0.00188 0.00224
Cl7 -0.00058 0.00029 0.00177
Cl8 0.00058 -0.00015 -0.00002
Cl9 -0.00018 0.00189 -0.00065
Cl10 0.00049 -0.00005 0.00244
Cl11 -0.00069 -0.00139 0.00175
Cl12 0.00108 0.00060 0.00254
Ca1 -0.00013 0.00015 -0.00337
Ca2 0.00031 -0.00703 -0.00144
Ca3 0.00098 0.00278 -0.00527
Ca4 -0.00219 -0.00180 -0.00451
Ca5 -0.00165 0.00466 -0.00255
Ca6 0.00154 0.00747 -0.00069
Ca7 -0.00037 0.00070 -0.00235
Ca8 -0.00199 -0.00192 -0.00520
Ca9 0.00379 -0.00413 -0.00482
Ca10 0.00032 0.00009 -0.00069
Ca11 0.00092 0.00199 -0.00161
Ca12 0.00052 0.00002 0.00014

O1 moved by 0.00205 0.00226 -0.01469; energy -59130.443490
O1 -0.07078 -0.15158 0.20707
O2 0.00022 0.00255 0.00315
O3 0.00151 0.00313 -0.00026
O4 0.00283 -0.00001 0.00820
O5 -0.00327 0.00035 0.00197
O6 0.01029 0.00911 0.00330
O7 -0.00517 0.01049 0.00637
O8 -0.00092 0.00295 0.00596
O9 0.00011 0.00057 0.00369
O10 -0.00124 -0.00102 0.00753
O11 0.00849 -0.00724 0.00395
O12 -0.00048 0.00346 0.00355
Al1 -0.00227 -0.00070 -0.00302
Al2 -0.00026 0.00131 -0.00869
Al3 0.00022 0.00194 -0.00751
Al4 0.04265 0.02033 -0.03498
Al5 0.02655 0.07469 -0.09922
Al6 -0.00719 0.02305 -0.03128
Al7 0.00309 -0.00574 -0.00406
Al8 0.00035 -0.00043 -0.00257
Al9 -0.00128 0.00383 -0.00461
Al10 0.00186 -0.00438 -0.00201
Al11 -0.00654 0.00160 -0.00505
Al12 -0.00095 -0.00511 -0.00695
S1 0.00081 -0.00145 -0.00045
S2 -0.00085 0.00030 0.00173
S3 0.01480 0.00592 -0.01517
S4 0.00016 -0.00263 0.00179
S5 -0.01229 0.00675 -0.00922
S6 -0.00125 0.00738 -0.03967
S7 -0.00020 -0.00032 0.00148
S8 -0.00015 0.00092 0.00179
S9 0.00013 0.00030 0.00028
S10 0.00082 -0.00118 0.00186
S11 0.00021 -0.00064 0.00278
S12 -0.00015 0.00080 0.00099
Cl1 0.00061 -0.00024 -0.00143
Cl2 -0.00088 -0.00021 0.00065
Cl3 -0.00072 0.00036 -0.00118
Cl4 -0.00087 -0.00042 -0.00103
Cl5 0.00082 0.00050 -0.00423
Cl6 0.00167 0.00043 -0.00258
Cl7 -0.00147 0.00069 -0.00426
Cl8 0.00067 0.00044 -0.00156
Cl9 -0.00014 -0.00065 -0.00249
Cl10 0.00054 -0.00113 -0.00091
Cl11 -0.00139 -0.00078 -0.00006
Cl12 0.00157 0.00227 -0.00468
Ca1 0.00029 0.00090 -0.00048
Ca2 -0.00181 0.00493 0.00251
Ca3 0.00080 0.00217 0.00151
Ca4 -0.00089 -0.00133 0.00650
Ca5 0.00504 -0.00700 0.00413
Ca6 0.00168 -0.00576 0.00251
Ca7 -0.00161 -0.00218 0.00098
Ca8 -0.00069 -0.00054 0.00690
Ca9 -0.00515 0.00533 0.00373
Ca10 -0.00031 0.00028 0.00042
Ca11 0.00092 0.00119 0.00060
Ca12 0.00143 0.00143 0.00172

O2 moved by 0.01500 0.00000 0.00000; energy -59130.442649
O1 -0.00258 0.00000 0.00118
O2 -0.35191 0.01966 -0.05132
O3 0.03572 -0.00982 -0.00409
O4 0.00050 0.00343 -0.00059
O5 0.01573 0.01966 0.00262
O6 0.00306 -0.00069 0.00022
O7 -0.00563 -0.00660 0.00267
O8 -0.00543 -0.00790 -0.00553
O9 0.02039 0.02060 -0.00684
O10 0.00127 -0.00172 -0.00066
O11 0.00034 0.00046 -0.00063
O12 0.02631 -0.00806 0.00578
Al1 0.12582 0.02626 0.03662
Al2 0.00717 -0.00601 0.00247
Al3 0.00014 0.01280 -0.00242
Al4 0.00181 -0.00114 0.00234
Al5 -0.00042 0.00175 -0.00352
Al6 0.00342 0.00044 0.00424
Al7 0.10862 -0.06650 -0.01959
Al8 0.04102 0.01728 0.01849
Al9 -0.00312 -0.00487 0.00438
Al10 -0.01796 -0.00765 0.00706
Al11 -0.00190 -0.00130 -0.00103
Al12 -0.01284 0.00582 0.00144
S1 -0.00103 0.00137 -0.00206
S2 0.00334 0.00528 0.01357
S3 0.00038 -0.00002 -0.00100
S4 -0.00022 -0.00290 0.00374
S5 -0.00130 0.00001 -0.00150
S6 0.00051 -0.00148 0.00026
S7 -0.00360 -0.00014 0.00701
S8 0.00349 -0.00835 -0.01002
S9 0.00332 -0.00167 -0.00397
S10 0.00118 0.00025 -0.00046
S11 0.00143 -0.00060 -0.00037
S12 0.00010 0.00112 0.00100
Cl1 0.00010 -0.00008 0.00016
Cl2 -0.00124 -0.00082 0.00246
Cl3 -0.00087 0.00115 0.00170
Cl4 -0.00099 -0.00048 0.00139
Cl5 0.00065 0.00068 -0.00167
Cl6 0.00147 -0.00075 -0.00006
Cl7 -0.00091 0.00065 -0.00105
Cl8 0.00128 0.00061 -0.00110
Cl9 -0.00016 0.00060 -0.00152
Cl10 0.00043 -0.00059 0.00079
Cl11 -0.00084 -0.00102 0.00088
Cl12 0.00145 0.00102 -0.00151
Ca1 -0.00136 0.00093 -0.00266
Ca2 -0.00091 -0.00104 0.00051
Ca3 0.00121 0.00258 -0.00250
Ca4 -0.00123 -0.00158 0.00068
Ca5 0.00540 -0.00207 0.00122
Ca6 0.00007 0.00036 0.00034
Ca7 -0.00601 -0.00166 -0.00034
Ca8 -0.00116 -0.00136 0.00074
Ca9 -0.00017 0.00126 -0.00064
Ca10 0.00113 0.00048 0.00111
Ca11 0.00500 0.00054 0.00127
Ca12 0.00054 0.00179 0.00027

O2 moved by -0.01500 0.00000 0.00000; energy -59130.442674
O1 -0.00272 0.00248 0.00118
O2 0.34521 -0.03151 0.04382
O3 -0.03072 0.01459 -0.00238
O4 0.00289 0.00044 0.00003
O5 -0.02089 -0.01860 -0.00512
O6 -0.00331 -0.00017 -0.00007
O7 0.00242 0.01137 0.00232
O8 0.00474 0.00765 0.00109
O9 -0.02077 -0.02061 0.00737
O10 -0.00443 0.00106 0.00172
O11 0.00132 -0.00208 0.00043
O12 -0.03050 0.01048 -0.00529
Al1 -0.11895 -0.02104 -0.03061
Al2 -0.01104 0.00532 -0.00168
Al3 0.00027 -0.01352 0.00127
Al4 0.00147 -0.00135 0.00117
Al5 0.00248 -0.00473 -0.00418
Al6 -0.00062 -0.00210 0.00232
Al7 -0.10678 0.07057 0.01944
Al8 -0.04070 -0.01233 -0.01453
Al9 0.00363 0.00589 -0.00633
Al10 0.02321 0.00211 -0.00137
Al11 0.00061 0.00174 -0.00138
Al12 0.01376 -0.00673 0.00142
S1 0.00072 0.00134 -0.00078
S2 -0.00418 -0.00680 -0.01206
S3 0.00016 0.00001 -0.00060
S4 0.00108 0.00146 -0.00185
S5 -0.00063 -0.00062 -0.00128
S6 0.00064 0.00085 0.00142
S7 0.00260 -0.00285 -0.00688
S8 -0.00409 0.00581 0.01265
S9 -0.00265 -0.00073 -0.00023
S10 -0.00071 -0.00108 0.00231
S11 -0.00179 0.00065 -0.00008
S12 -0.00093 -0.00022 0.00111
Cl1 0.00068 0.00030 -0.00079
Cl2 -0.00074 -0.00003 0.00125
Cl3 -0.00054 -0.00004 0.00051
Cl4 -0.00097 0.00007 0.00064
Cl5 0.00069 0.00072 -0.00180
Cl6 0.00162 -0.00070 -0.00028
Cl7 -0.00114 0.00033 -0.00146
Cl8 -0.00002 -0.00032 -0.00048
Cl9 -0.00016 0.00064 -0.00163
Cl10 0.00061 -0.00060 0.00075
Cl11 -0.00123 -0.00116 0.00081
Cl12 0.00122 0.00186 -0.00064
Ca1 0.00152 0.00013 -0.00121
Ca2 -0.00057 -0.00109 0.00058
Ca3 0.00057 0.00237 -0.00127
Ca4 -0.00184 -0.00156 0.00131
Ca5 -0.00198 -0.00033 0.00037
Ca6 0.00313 0.00132 0.00149
Ca7 0.00403 0.00017 -0.00104
Ca8 -0.00152 -0.00109 0.00095
Ca9 -0.00124 -0.00002 -0.00045
Ca10 -0.00109 -0.00010 -0.00136
Ca11 -0.00318 0.00264 -0.00227
Ca12 0.00139 -0.00030 0.00159

O2 moved by -0.00317 0.01466 0.00001; energy -59130.443007
O1 -0.00392 0.00939 -0.00050
O2 0.10557 -0.28715 -0.10781
O3 -0.01884 0.00125 -0.00476
O4 0.00285 0.00677 -0.00115
O5 0.01185 0.00651 0.00214
O6 -0.00196 0.00343 0.00012
O7 -0.01119 0.03713 0.00136
O8 -0.00332 0.02929 0.00510
O9 0.01552 0.00546 -0.00464
O10 -0.00250 0.00378 0.00015
O11 0.00232 0.00456 -0.00164
O12 -0.01410 -0.00477 -0.00397
Al1 -0.00443 0.04070 0.00975
Al2 -0.01030 -0.01025 0.01084
Al3 0.00988 -0.00955 0.00776
Al4 0.00248 -0.00711 0.00174
Al5 0.00597 -0.01357 -0.00601
Al6 -0.00211 -0.01261 0.00047
Al7 -0.09110 0.11608 0.02926
Al8 0.00530 0.08081 0.04388
Al9 -0.00120 -0.00608 0.00417
Al10 0.00463 0.01021 -0.00053
Al11 -0.00090 -0.00507 -0.00095
Al12 -0.00027 -0.00232 0.00652
S1 0.00012 0.00127 -0.00488
S2 0.00458 -0.00338 0.00632
S3 0.00035 0.00117 -0.00052
S4 -0.00067 0.00134 -0.00549
S5 -0.00046 0.00173 0.00062
S6 -0.00026 0.00300 0.00199
S7 0.00208 -0.00592 0.00608
S8 -0.00623 0.00150 0.01083
S9 -0.00012 -0.00289 0.00001
S10 0.00033 -0.00024 -0.00198
S11 0.00008 -0.00024 -0.00288
S12 -0.00015 0.00237 0.00098
Cl1 0.00031 -0.00032 0.00016
Cl2 -0.00093 -0.00131 0.00216
Cl3 -0.00117 0.00116 0.00213
Cl4 -0.00096 0.00037 0.00069
Cl5 0.00064 0.00099 -0.00147
Cl6 0.00149 -0.00053 0.00028
Cl7 -0.00091 0.00084 -0.00046
Cl8 0.00056 -0.00157 0.00007
Cl9 -0.00010 0.00096 -0.00152
Cl10 0.00042 -0.00047 0.00056
Cl11 -0.00072 -0.00158 0.00147
Cl12 0.00166 0.00254 -0.00005
Ca1 0.00082 0.00257 -0.00029
Ca2 -0.00128 -0.00291 0.00046
Ca3 0.00084 0.00276 -0.00257
Ca4 -0.00168 -0.00259 -0.00037
Ca5 0.00057 -0.00385 -0.00103
Ca6 0.00114 -0.00050 -0.00075
Ca7 0.00037 -0.00258 -0.00328
Ca8 -0.00088 -0.00212 -0.00006
Ca9 -0.00092 -0.00236 -0.00041
Ca10 0.00046 0.00328 -0.00023
Ca11 -0.00034 0.00718 0.00086
Ca12 0.00070 0.00342 0.00122

O2 moved by 0.00317 -0.01466 -0.00001; energy -59130.443038
O1 -0.00137 -0.00693 0.00286
O2 -0.09209 0.28467 0.11081
O3 0.02339 0.00394 -0.00176
O4 0.00060 -0.00292 0.00060
O5 -0.01704 -0.00507 -0.00458
O6 0.00163 -0.00433 0.00002
O7 0.00763 -0.03137 0.00361
O8 0.00280 -0.03039 -0.00980
O9 -0.01598 -0.00598 0.00525
O10 -0.00060 -0.00439 0.00094
O11 -0.00072 -0.00619 0.00146
O12 0.01036 0.00685 0.00460
Al1 -0.00197 -0.03992 -0.00933
Al2 0.00612 0.00955 -0.00998
Al3 -0.00976 0.00870 -0.00901
Al4 0.00074 0.00461 0.00177
Al5 -0.00379 0.01051 -0.00178
Al6 0.00502 0.01107 0.00614
Al7 0.08924 -0.11216 -0.02881
Al8 -0.00754 -0.08042 -0.04502
Al9 0.00177 0.00705 -0.00612
Al10 0.00064 -0.01586 0.00607
Al11 -0.00039 0.00555 -0.00149
Al12 0.00129 0.00154 -0.00372
S1 -0.00041 0.00143 0.00202
S2 -0.00541 0.00173 -0.00498
S3 0.00019 -0.00117 -0.00109
S4 0.00156 -0.00278 0.00743
S5 -0.00149 -0.00235 -0.00343
S6 0.00140 -0.00363 -0.00026
S7 -0.00314 0.00297 -0.00598
S8 0.00556 -0.00413 -0.00819
S9 0.00079 0.00052 -0.00416
S10 0.00012 -0.00057 0.00383
S11 -0.00045 0.00026 0.00248
S12 -0.00069 -0.00148 0.00114
Cl1 0.00047 0.00054 -0.00080
Cl2 -0.00105 0.00047 0.00154
Cl3 -0.00023 -0.00006 0.00007
Cl4 -0.00099 -0.00077 0.00134
Cl5 0.00070 0.00041 -0.00201
Cl6 0.00159 -0.00091 -0.00062
Cl7 -0.00115 0.00014 -0.00206
Cl8 0.00069 0.00187 -0.00165
Cl9 -0.00022 0.00028 -0.00162
Cl10 0.00062 -0.00072 0.00097
Cl11 -0.00135 -0.00060 0.00022
Cl12 0.00100 0.00033 -0.00211
Ca1 -0.00066 -0.00152 -0.00358
Ca2 -0.00021 0.00080 0.00063
Ca3 0.00093 0.00219 -0.00120
Ca4 -0.00140 -0.00054 0.00237
Ca5 0.00282 0.00150 0.00261
Ca6 0.00207 0.00217 0.00258
Ca7 -0.00232 0.00111 0.00192
Ca8 -0.00181 -0.00034 0.00177
Ca9 -0.00047 0.00360 -0.00068
Ca10 -0.00045 -0.00289 -0.00003
Ca11 0.00216 -0.00403 -0.00185
Ca12 0.00125 -0.00195 0.00065

O2 moved by -0.00205 -0.00226 0.01469; energy -59130.444261
O1 -0.00262 0.00209 -0.00122
O2 -0.00170 -0.07839 -0.15026
O3 0.00255 0.00348 -0.01170
O4 0.00115 0.00069 -0.00284
O5 -0.00109 0.00299 -0.00895
O6 -0.00130 -0.00194 -0.00322
O7 0.00203 -0.00288 -0.00572
O8 -0.00147 0.00460 -0.00748
O9 -0.01012 -0.00875 -0.00469
O10 -0.00170 -0.00047 -0.00243
O11 0.00179 -0.00010 -0.00309
O12 0.00051 -0.00076 -0.00579
Al1 0.01105 0.00659 0.04104
Al2 -0.00226 0.00628 0.00333
Al3 -0.00054 0.00021 0.00756
Al4 0.00171 -0.00111 0.00490
Al5 0.00043 -0.00150 0.00154
Al6 0.00072 -0.00272 0.00611
Al7 -0.02288 0.02044 0.03970
Al8 0.00827 0.03589 0.06552
Al9 0.00046 -0.00010 0.00487
Al10 0.00184 -0.00347 0.00939
Al11 -0.00039 0.00061 0.00396
Al12 0.00311 0.00140 0.00404
S1 -0.00048 -0.00038 -0.00153
S2 0.01018 0.00625 0.01189
S3 0.00054 0.00041 -0.00155
S4 0.00227 -0.00374 0.00180
S5 -0.00115 0.00107 -0.00198
S6 0.00046 0.00027 -0.00181
S7 0.00714 0.00461 0.02033
S8 -0.00831 0.00750 0.00845
S9 -0.00072 -0.00055 -0.00307
S10 -0.00051 -0.00180 -0.00060
S11 -0.00020 -0.00089 -0.00081
S12 -0.00023 0.00213 -0.00107
Cl1 -0.00039 -0.00007 0.00201
Cl2 -0.00110 -0.00140 0.00384
Cl3 -0.00158 0.00183 0.00330
Cl4 -0.00110 -0.00041 0.00238
Cl5 0.00057 0.00037 -0.00044
Cl6 0.00142 -0.00054 0.00119
Cl7 -0.00073 0.00136 0.00045
Cl8 0.00074 -0.00090 0.00062
Cl9 -0.00004 0.00023 -0.00074
Cl10 0.00082 -0.00059 0.00192
Cl11 0.00019 -0.00116 0.00279
Cl12 0.00203 0.00288 0.00063
Ca1 -0.00038 0.00186 -0.00375
Ca2 -0.00075 -0.00065 -0.00059
Ca3 0.00109 0.00244 -0.00586
Ca4 -0.00165 -0.00226 -0.00269
Ca5 0.00142 -0.00567 -0.00002
Ca6 -0.00123 -0.00328 -0.00095
Ca7 -0.00086 -0.00356 -0.00447
Ca8 -0.00098 -0.00148 -0.00055
Ca9 -0.00048 0.00082 -0.00123
Ca10 0.00269 0.00227 -0.00251
Ca11 0.00199 0.00543 -0.00795
Ca12 -0.00026 0.00450 -0.00198

O2 moved by 0.00205 0.00226 -0.01469; energy -59130.444247
O1 -0.00267 0.00037 0.00360
O2 0.00364 0.08103 0.15314
O3 0.00168 0.00167 0.00516
O4 0.00226 0.00315 0.00230
O5 -0.00391 -0.00150 0.00662
O6 0.00104 0.00102 0.00334
O7 -0.00528 0.00766 0.01076
O8 0.00085 -0.00493 0.00307
O9 0.00955 0.00833 0.00541
O10 -0.00143 -0.00014 0.00351
O11 -0.00015 -0.00151 0.00289
O12 -0.00413 0.00287 0.00646
Al1 -0.01678 -0.00547 -0.04070
Al2 -0.00173 -0.00696 -0.00265
Al3 0.00082 -0.00113 -0.00867
Al4 0.00155 -0.00138 -0.00144
Al5 0.00164 -0.00144 -0.00923
Al6 0.00210 0.00109 0.00043
Al7 0.03062 -0.02359 -0.04280
Al8 -0.00943 -0.03398 -0.06307
Al9 0.00009 0.00105 -0.00675
Al10 0.00342 -0.00219 -0.00395
Al11 -0.00091 -0.00014 -0.00635
Al12 -0.00216 -0.00216 -0.00127
S1 0.00019 0.00310 -0.00129
S2 -0.01082 -0.00768 -0.01031
S3 0.00000 -0.00042 -0.00003
S4 -0.00137 0.00227 0.00010
S5 -0.00078 -0.00169 -0.00078
S6 0.00068 -0.00091 0.00348
S7 -0.00839 -0.00774 -0.02075
S8 0.00754 -0.00994 -0.00579
S9 0.00141 -0.00184 -0.00105
S10 0.00096 0.00097 0.00243
S11 -0.00017 0.00092 0.00044
S12 -0.00060 -0.00122 0.00317
Cl1 0.00117 0.00030 -0.00265
Cl2 -0.00089 0.00055 -0.00014
Cl3 0.00017 -0.00072 -0.00109
Cl4 -0.00085 0.00000 -0.00036
Cl5 0.00077 0.00102 -0.00303
Cl6 0.00167 -0.00090 -0.00153
Cl7 -0.00132 -0.00038 -0.00296
Cl8 0.00051 0.00119 -0.00220
Cl9 -0.00028 0.00102 -0.00240
Cl10 0.00021 -0.00060 -0.00039
Cl11 -0.00227 -0.00101 -0.00110
Cl12 0.00064 0.00000 -0.00278
Ca1 0.00053 -0.00080 -0.00011
Ca2 -0.00073 -0.00146 0.00167
Ca3 0.00069 0.00251 0.00210
Ca4 -0.00142 -0.00088 0.00469
Ca5 0.00200 0.00327 0.00163
Ca6 0.00448 0.00501 0.00277
Ca7 -0.00112 0.00207 0.00310
Ca8 -0.00171 -0.00097 0.00224
Ca9 -0.00093 0.00042 0.00016
Ca10 -0.00271 -0.00191 0.00226
Ca11 -0.00014 -0.00224 0.00683
Ca12 0.00222 -0.00308 0.00384

O3 moved by 0.01500 0.00000 0.00000; energy -59130.443254
O1 -0.00361 0.00186 0.00181
O2 0.03328 -0.01436 0.00306
O3 -0.27225 0.02211 0.12511
O4 0.00194 0.00066 0.00021
O5 0.02225 -0.00588 -0.00922
O6 -0.00046 0.00107 0.00115
O7 0.00068 0.00177 0.00372
O8 0.01389 0.01444 0.00612
O9 -0.00516 -0.00366 0.00285
O10 -0.00555 -0.01197 -0.00054
O11 0.00297 -0.00168 0.00010
O12 0.01632 0.02151 -0.00614
Al1 0.08150 -0.06840 -0.02017
Al2 -0.00240 0.00151 -0.00129
Al3 0.05263 0.03749 -0.01393
Al4 0.00342 0.00088 0.00293
Al5 0.00009 -0.00216 -0.00529
Al6 -0.00150 -0.00521 0.00117
Al7 -0.01161 0.00194 -0.00486
Al8 -0.01864 -0.00342 -0.00654
Al9 -0.00559 0.01223 -0.00557
Al10 0.09041 0.00568 -0.05764
Al11 -0.00045 0.00082 -0.00278
Al12 0.00710 -0.00752 0.00248
S1 -0.00031 0.00147 -0.00091
S2 -0.00074 -0.00640 -0.00489
S3 0.00014 -0.00065 -0.00116
S4 0.00397 0.00777 -0.01109
S5 -0.00023 -0.00003 -0.00063
S6 0.00064 0.00018 0.00180
S7 0.00075 -0.00093 0.00052
S8 0.00157 -0.00111 0.00259
S9 -0.00540 -0.00023 -0.01024
S10 0.00384 -0.00302 0.00622
S11 -0.00088 0.00107 -0.00104
S12 -0.00058 -0.00038 0.00190
Cl1 0.00040 0.00007 -0.00095
Cl2 -0.00086 -0.00034 0.00088
Cl3 -0.00052 0.00005 0.00039
Cl4 -0.00109 0.00035 -0.00024
Cl5 0.00073 0.00076 -0.00217
Cl6 0.00166 -0.00079 -0.00085
Cl7 -0.00109 0.00035 -0.00165
Cl8 0.00043 0.00019 -0.00086
Cl9 -0.00011 0.00076 -0.00187
Cl10 0.00073 -0.00070 0.00102
Cl11 -0.00090 -0.00100 0.00008
Cl12 0.00127 0.00138 -0.00129
Ca1 0.00339 0.00079 -0.00138
Ca2 -0.00076 -0.00136 0.00099
Ca3 0.00053 0.00233 -0.00042
Ca4 -0.00175 -0.00167 0.00212
Ca5 0.00061 -0.00023 0.00072
Ca6 0.00023 0.00170 0.00259
Ca7 0.00069 -0.00011 -0.00024
Ca8 -0.00107 -0.00111 0.00130
Ca9 -0.00349 -0.00009 -0.00049
Ca10 0.00096 -0.00127 0.00050
Ca11 -0.00273 0.00191 0.00037
Ca12 0.00070 0.00054 0.00156

O3 moved by -0.01500 0.00000 0.00000; energy -59130.443209
O1 -0.00167 0.00060 0.00056
O2 -0.03317 0.01447 -0.00268
O3 0.27266 -0.02150 -0.12621
O4 0.00147 0.00319 -0.00077
O5 -0.02687 0.00711 0.00658
O6 0.00018 -0.00195 -0.00101
O7 -0.00396 0.00318 0.00130
O8 -0.01458 -0.01512 -0.01069
O9 0.00464 0.00317 -0.00219
O10 0.00233 0.01137 0.00163
O11 -0.00135 0.00002 -0.00028
O12 -0.01984 -0.01902 0.00657
Al1 -0.08869 0.07454 0.02211
Al2 -0.00164 -0.00221 0.00205
Al3 -0.05224 -0.04016 0.01307
Al4 -0.00019 -0.00340 0.00054
Al5 0.00201 -0.00084 -0.00245
Al6 0.00434 0.00365 0.00541
Al7 0.01908 -0.00509 0.00230
Al8 0.01845 0.00826 0.01050
Al9 0.00616 -0.01103 0.00355
Al10 -0.07939 -0.01033 0.05650
Al11 -0.00083 -0.00034 0.00036
Al12 -0.00609 0.00667 0.00035
S1 0.00003 0.00125 -0.00193
S2 0.00006 0.00483 0.00629
S3 0.00041 0.00065 -0.00043
S4 -0.00299 -0.00923 0.01302
S5 -0.00171 -0.00060 -0.00217
S6 0.00050 -0.00081 -0.00011
S7 -0.00186 -0.00209 -0.00062
S8 -0.00221 -0.00145 0.00002
S9 0.00595 -0.00213 0.00640
S10 -0.00337 0.00218 -0.00432
S11 0.00049 -0.00104 0.00063
S12 -0.00026 0.00128 0.00021
Cl1 0.00039 0.00016 0.00031
Cl2 -0.00113 -0.00051 0.00282
Cl3 -0.00089 0.00106 0.00181
Cl4 -0.00087 -0.00075 0.00227
Cl5 0.00061 0.00064 -0.00131
Cl6 0.00143 -0.00065 0.00051
Cl7 -0.00097 0.00063 -0.00086
Cl8 0.00082 0.00011 -0.00072
Cl9 -0.00021 0.00049 -0.00128
Cl10 0.00030 -0.00049 0.00052
Cl11 -0.00118 -0.00118 0.00162
Cl12 0.00139 0.00150 -0.00086
Ca1 -0.00321 0.00026 -0.00247
Ca2 -0.00072 -0.00076 0.00009
Ca3 0.00124 0.00261 -0.00335
Ca4 -0.00132 -0.00146 -0.00013
Ca5 0.00279 -0.00215 0.00087
Ca6 0.00306 -0.00001 -0.00076
Ca7 -0.00264 -0.00138 -0.00114
Ca8 -0.00162 -0.00135 0.00041
Ca9 0.00208 0.00131 -0.00059
Ca10 -0.00100 0.00168 -0.00077
Ca11 0.00454 0.00127 -0.00141
Ca12 0.00126 0.00090 0.00031

O3 moved by -0.00317 0.01466 0.00001; energy -59130.442551
O1 -0.00128 0.00553 0.00130
O2 -0.01863 -0.00107 -0.00178
O3 0.08941 -0.35555 -0.03297
O4 0.00043 0.01089 0.00036
O5 -0.01577 -0.00481 0.00528
O6 0.00120 0.00457 0.00093
O7 -0.00248 0.00756 0.00265
O8 0.01121 0.00387 0.00344
O9 -0.00593 0.02411 -0.00949
O10 -0.00871 0.03583 0.00793
O11 -0.00108 0.00372 -0.00018
O12 0.01380 0.00782 -0.00646
Al1 -0.09400 0.15375 0.02708
Al2 0.00372 -0.00936 0.00533
Al3 0.02304 0.10679 -0.01167
Al4 -0.00035 -0.01265 -0.00758
Al5 0.00035 -0.00747 -0.00427
Al6 0.00045 -0.00628 0.00009
Al7 0.00337 -0.00494 -0.00553
Al8 0.00331 0.01795 0.00335
Al9 0.01482 -0.00463 0.00219
Al10 -0.01088 0.03630 0.00922
Al11 0.00023 -0.00694 -0.00081
Al12 -0.00562 -0.00948 0.00798
S1 -0.00074 0.00217 -0.00346
S2 -0.00762 0.00686 0.01597
S3 0.00027 0.00065 0.00196
S4 0.00814 0.00114 -0.00990
S5 -0.00065 0.00059 0.00051
S6 0.00020 0.00250 0.00032
S7 -0.00090 -0.00368 -0.00044
S8 -0.00100 -0.00065 0.00335
S9 0.00300 -0.01043 0.00236
S10 -0.00323 0.00011 -0.00428
S11 0.00023 0.00068 -0.00313
S12 0.00035 0.00358 0.00058
Cl1 0.00060 -0.00016 -0.00058
Cl2 -0.00094 -0.00179 0.00177
Cl3 -0.00112 0.00176 0.00246
Cl4 -0.00100 0.00048 0.00019
Cl5 0.00059 0.00103 -0.00151
Cl6 0.00149 -0.00069 -0.00009
Cl7 -0.00093 0.00057 -0.00095
Cl8 0.00083 -0.00141 -0.00051
Cl9 -0.00009 0.00117 -0.00172
Cl10 0.00037 -0.00046 -0.00038
Cl11 -0.00131 -0.00159 0.00103
Cl12 0.00145 0.00249 -0.00070
Ca1 0.00032 0.00293 0.00078
Ca2 -0.00060 -0.00304 0.00051
Ca3 0.00101 0.00308 -0.00126
Ca4 -0.00122 -0.00268 0.00040
Ca5 0.00328 -0.00611 0.00080
Ca6 0.00184 0.00141 0.00019
Ca7 -0.00334 -0.00312 -0.00342
Ca8 -0.00144 -0.00196 0.00002
Ca9 -0.00114 -0.00363 0.00024
Ca10 -0.00032 0.00179 0.00141
Ca11 0.00222 0.00930 -0.00085
Ca12 0.00078 0.00159 0.00191

O3 moved by 0.00317 -0.01466 -0.00001; energy -59130.442524
O1 -0.00404 -0.00307 0.00105
O2 0.01928 0.00068 0.00218
O3 -0.06885 0.35721 0.01970
O4 0.00298 -0.00704 -0.00094
O5 0.01076 0.00634 -0.00772
O6 -0.00144 -0.00546 -0.00080
O7 -0.00084 -0.00267 0.00237
O8 -0.01187 -0.00416 -0.00792
O9 0.00523 -0.02397 0.00992
O10 0.00574 -0.03744 -0.00700
O11 0.00276 -0.00533 -0.00003
O12 -0.01730 -0.00579 0.00704
Al1 0.07855 -0.14008 -0.02270
Al2 -0.00762 0.00863 -0.00450
Al3 -0.02770 -0.11647 0.01250
Al4 0.00365 0.01022 0.01120
Al5 0.00175 0.00448 -0.00345
Al6 0.00240 0.00463 0.00651
Al7 0.00417 0.00193 0.00307
Al8 -0.00353 -0.01312 0.00048
Al9 -0.01451 0.00561 -0.00414
Al10 0.01526 -0.04194 -0.00274
Al11 -0.00157 0.00740 -0.00162
Al12 0.00638 0.00867 -0.00509
S1 0.00043 0.00054 0.00058
S2 0.00679 -0.00839 -0.01438
S3 0.00027 -0.00063 -0.00360
S4 -0.00726 -0.00250 0.01177
S5 -0.00129 -0.00119 -0.00331
S6 0.00093 -0.00313 0.00138
S7 -0.00021 0.00063 0.00038
S8 0.00036 -0.00193 -0.00079
S9 -0.00243 0.00810 -0.00609
S10 0.00372 -0.00092 0.00616
S11 -0.00059 -0.00067 0.00271
S12 -0.00118 -0.00267 0.00154
Cl1 0.00019 0.00038 -0.00005
Cl2 -0.00105 0.00093 0.00193
Cl3 -0.00030 -0.00064 -0.00024
Cl4 -0.00096 -0.00088 0.00184
Cl5 0.00075 0.00037 -0.00196
Cl6 0.00160 -0.00075 -0.00024
Cl7 -0.00113 0.00042 -0.00155
Cl8 0.00042 0.00171 -0.00106
Cl9 -0.00023 0.00008 -0.00143
Cl10 0.00067 -0.00073 0.00193
Cl11 -0.00077 -0.00060 0.00068
Cl12 0.00122 0.00038 -0.00145
Ca1 -0.00016 -0.00187 -0.00464
Ca2 -0.00089 0.00092 0.00057
Ca3 0.00076 0.00188 -0.00252
Ca4 -0.00185 -0.00047 0.00159
Ca5 0.00014 0.00372 0.00079
Ca6 0.00145 0.00025 0.00162
Ca7 0.00135 0.00163 0.00203
Ca8 -0.00125 -0.00050 0.00168
Ca9 -0.00028 0.00485 -0.00133
Ca10 0.00028 -0.00134 -0.00168
Ca11 -0.00037 -0.00611 -0.00017
Ca12 0.00117 -0.00011 -0.00004

O3 moved by -0.00205 -0.00226 0.01469; energy -59130.443456
O1 -0.00242 0.00159 -0.00175
O2 -0.00305 0.00070 -0.00877
O3 0.15495 0.05468 -0.21224
O4 0.00143 0.00026 -0.00301
O5 -0.01015 0.00598 -0.00569
O6 -0.00086 -0.00315 -0.00328
O7 -0.00157 0.00115 -0.00108
O8 -0.00148 0.00202 -0.00947
O9 0.00404 -0.00858 -0.00266
O10 -0.00040 -0.00111 -0.00743
O11 0.00157 -0.00052 -0.00361
O12 -0.01460 -0.01024 -0.00268
Al1 -0.02449 0.01282 0.03554
Al2 -0.00451 0.00190 0.00273
Al3 -0.02382 -0.03911 0.03724
Al4 0.00131 -0.00096 0.00682
Al5 0.00185 0.00000 0.00149
Al6 0.00169 -0.00139 0.00726
Al7 0.00944 -0.00057 0.00805
Al8 0.00117 0.00173 0.00835
Al9 -0.00155 -0.00141 0.00944
Al10 -0.06849 -0.01882 0.09806
Al11 -0.00058 0.00146 0.00393
Al12 0.00058 0.00666 0.00344
S1 0.00038 0.00041 -0.00206
S2 -0.00584 0.01047 0.00816
S3 0.00043 0.00183 -0.00188
S4 -0.01169 -0.01421 0.01767
S5 -0.00151 0.00038 -0.00247
S6 0.00053 -0.00157 -0.00196
S7 -0.00061 -0.00188 -0.00048
S8 -0.00121 -0.00097 -0.00202
S9 -0.00601 0.00124 0.03606
S10 0.00189 -0.00251 -0.00017
S11 -0.00036 -0.00205 -0.00001
S12 -0.00041 0.00060 -0.00097
Cl1 0.00039 0.00031 0.00182
Cl2 -0.00121 -0.00067 0.00439
Cl3 -0.00108 0.00151 0.00294
Cl4 -0.00101 -0.00133 0.00369
Cl5 0.00052 0.00049 -0.00045
Cl6 0.00141 -0.00040 0.00204
Cl7 -0.00103 0.00113 0.00053
Cl8 0.00082 0.00074 0.00010
Cl9 -0.00021 0.00033 -0.00072
Cl10 0.00073 -0.00061 0.00265
Cl11 -0.00127 -0.00193 0.00416
Cl12 0.00163 0.00152 -0.00007
Ca1 -0.00252 0.00059 -0.00673
Ca2 -0.00074 -0.00064 -0.00072
Ca3 0.00068 0.00255 -0.00710
Ca4 -0.00124 -0.00158 -0.00273
Ca5 0.00311 -0.00329 0.00056
Ca6 0.00621 -0.00333 -0.00284
Ca7 -0.00320 -0.00240 -0.00247
Ca8 -0.00161 -0.00174 -0.00065
Ca9 0.00133 0.00501 -0.00180
Ca10 -0.00326 0.00613 -0.00401
Ca11 0.00431 -0.00117 -0.00240
Ca12 0.00156 0.00198 -0.00077

O3 moved by 0.00205 0.00226 -0.01469; energy -59130.443530
O1 -0.00288 0.00089 0.00413
O2 0.00405 -0.00110 0.00920
O3 -0.15917 -0.04844 0.21327
O4 0.00199 0.00360 0.00247
O5 0.00511 -0.00457 0.00337
O6 0.00058 0.00226 0.00342
O7 -0.00171 0.00373 0.00610
O8 0.00100 -0.00227 0.00506
O9 -0.00463 0.00820 0.00334
O10 -0.00278 0.00061 0.00854
O11 0.00007 -0.00108 0.00341
O12 0.01108 0.01244 0.00337
Al1 0.01982 -0.01232 -0.03540
Al2 0.00051 -0.00257 -0.00200
Al3 0.02362 0.03687 -0.03892
Al4 0.00195 -0.00157 -0.00340
Al5 0.00025 -0.00298 -0.00921
Al6 0.00113 -0.00028 -0.00073
Al7 -0.00201 -0.00241 -0.01053
Al8 -0.00144 0.00308 -0.00468
Al9 0.00213 0.00241 -0.01135
Al10 0.08190 0.01409 -0.09845
Al11 -0.00071 -0.00100 -0.00633
Al12 0.00037 -0.00747 -0.00066
S1 -0.00068 0.00231 -0.00076
S2 0.00503 -0.01188 -0.00667
S3 0.00011 -0.00184 0.00031
S4 0.01237 0.01256 -0.01554
S5 -0.00041 -0.00100 -0.00029
S6 0.00061 0.00094 0.00364
S7 -0.00050 -0.00116 0.00047
S8 0.00058 -0.00162 0.00457
S9 0.00677 -0.00374 -0.04109
S10 -0.00142 0.00168 0.00200
S11 -0.00001 0.00209 -0.00037
S12 -0.00042 0.00031 0.00307
Cl1 0.00039 -0.00008 -0.00246
Cl2 -0.00078 -0.00018 -0.00070
Cl3 -0.00033 -0.00040 -0.00074
Cl4 -0.00095 0.00093 -0.00167
Cl5 0.00082 0.00091 -0.00302
Cl6 0.00167 -0.00105 -0.00239
Cl7 -0.00102 -0.00016 -0.00304
Cl8 0.00043 -0.00044 -0.00169
Cl9 -0.00012 0.00092 -0.00242
Cl10 0.00030 -0.00058 -0.00112
Cl11 -0.00080 -0.00024 -0.00248
Cl12 0.00103 0.00135 -0.00209
Ca1 0.00267 0.00047 0.00287
Ca2 -0.00075 -0.00147 0.00180
Ca3 0.00110 0.00240 0.00335
Ca4 -0.00183 -0.00155 0.00474
Ca5 0.00030 0.00091 0.00104
Ca6 -0.00301 0.00507 0.00467
Ca7 0.00122 0.00091 0.00111
Ca8 -0.00107 -0.00070 0.00234
Ca9 -0.00273 -0.00376 0.00073
Ca10 0.00329 -0.00581 0.00375
Ca11 -0.00248 0.00433 0.00140
Ca12 0.00039 -0.00054 0.00263

O4 moved by 0.01500 0.00000 0.00000; energy -59130.443306
O1 0.03100 -0.01358 0.00238
O2 -0.00079 0.00073 -0.00037
O3 0.00240 0.00130 -0.00373
O4 -0.26534 -0.00456 -0.13117
O5 -0.00313 0.00226 -0.00227
O6 0.03087 -0.00890 0.00551
O7 0.01690 0.02253 -0.00359
O8 0.00206 -0.00084 -0.00330
O9 -0.00438 -0.01133 0.00002
O10 -0.00633 -0.00518 -0.00205
O11 0.01926 0.01989 0.00380
O12 0.00050 0.00064 -0.00006
Al1 -0.00093 0.00272 -0.00061
Al2 0.04550 0.03058 0.01840
Al3 -0.00079 0.00163 0.00083
Al4 0.06086 -0.03795 0.02225
Al5 -0.02482 -0.00793 0.00459
Al6 -0.01344 0.00332 0.00851
Al7 0.00064 -0.00702 0.00218
Al8 -0.00075 0.00173 0.00299
Al9 0.00749 -0.00650 -0.00184
Al10 0.00311 -0.00228 0.00393
Al11 0.09850 0.00893 0.05673
Al12 -0.00425 0.01126 0.00698
S1 -0.00147 0.00807 0.00717
S2 -0.00093 -0.00139 0.00068
S3 -0.00253 -0.00315 0.00332
S4 0.00065 -0.00102 0.00055
S5 0.00074 -0.00034 -0.00230
S6 0.00518 -0.00125 -0.00439
S7 -0.00033 -0.00092 -0.00056
S8 0.00063 -0.00114 0.00007
S9 0.00020 -0.00166 -0.00295
S10 -0.00040 0.00075 0.00174
S11 0.00084 -0.00177 -0.00402
S12 0.00130 0.00016 0.01039
Cl1 0.00024 0.00071 0.00048
Cl2 -0.00104 -0.00054 0.00215
Cl3 -0.00120 0.00040 0.00194
Cl4 -0.00108 -0.00023 0.00130
Cl5 0.00054 0.00044 -0.00102
Cl6 0.00158 -0.00101 0.00045
Cl7 -0.00110 0.00051 -0.00094
Cl8 0.00074 0.00012 -0.00063
Cl9 0.00010 0.00076 -0.00153
Cl10 0.00073 -0.00038 0.00123
Cl11 -0.00097 -0.00117 0.00091
Cl12 0.00194 0.00159 -0.00086
Ca1 0.00050 0.00047 -0.00240
Ca2 0.00164 -0.00142 0.00256
Ca3 0.00101 0.00243 -0.00280
Ca4 -0.00121 -0.00163 -0.00019
Ca5 0.00417 -0.00110 0.00156
Ca6 0.00239 0.00168 0.00078
Ca7 -0.00202 0.00108 -0.00165
Ca8 -0.00262 -0.00090 -0.00012
Ca9 -0.00340 -0.00023 -0.00114
Ca10 0.00192 -0.00094 0.00034
Ca11 0.00081 0.00149 -0.00073
Ca12 -0.00169 0.00006 0.00051

O4 moved by -0.01500 0.00000 0.00000; energy -59130.443288
O1 -0.03703 0.01647 -0.00012
O2 0.00160 -0.00106 0.00081
O3 0.00193 0.00380 -0.00283
O4 0.26219 0.00492 0.12499
O5 -0.00195 -0.00082 -0.00012
O6 -0.03054 0.00774 -0.00518
O7 -0.02033 -0.01807 0.00869
O8 -0.00266 0.00051 -0.00117
O9 0.00373 0.01096 0.00058
O10 0.00324 0.00447 0.00310
O11 -0.01745 -0.02114 -0.00384
O12 -0.00419 0.00146 0.00067
Al1 -0.00446 -0.00156 0.00145
Al2 -0.04919 -0.03226 -0.01797
Al3 0.00102 -0.00252 -0.00198
Al4 -0.05866 0.03854 -0.01998
Al5 0.02700 0.00499 -0.01247
Al6 0.01629 -0.00503 -0.00188
Al7 0.00683 0.00403 -0.00467
Al8 0.00056 0.00305 0.00082
Al9 -0.00685 0.00745 -0.00010
Al10 0.00218 -0.00337 0.00162
Al11 -0.09259 -0.00725 -0.05228
Al12 0.00525 -0.01188 -0.00409
S1 0.00128 -0.00531 -0.00996
S2 0.00015 -0.00014 0.00075
S3 0.00314 0.00309 -0.00482
S4 0.00023 -0.00042 0.00135
S5 -0.00269 -0.00026 -0.00053
S6 -0.00404 0.00063 0.00615
S7 -0.00077 -0.00210 0.00050
S8 -0.00127 -0.00144 0.00252
S9 0.00046 -0.00072 -0.00119
S10 0.00085 -0.00157 0.00012
S11 -0.00122 0.00179 0.00359
S12 -0.00222 0.00074 -0.00829
Cl1 0.00054 -0.00048 -0.00111
Cl2 -0.00094 -0.00031 0.00155
Cl3 -0.00020 0.00072 0.00027
Cl4 -0.00087 -0.00018 0.00073
Cl5 0.00080 0.00096 -0.00244
Cl6 0.00151 -0.00044 -0.00078
Cl7 -0.00095 0.00047 -0.00157
Cl8 0.00051 0.00018 -0.00095
Cl9 -0.00042 0.00049 -0.00161
Cl10 0.00030 -0.00081 0.00030
Cl11 -0.00111 -0.00100 0.00078
Cl12 0.00072 0.00129 -0.00129
Ca1 -0.00034 0.00059 -0.00147
Ca2 -0.00308 -0.00070 -0.00149
Ca3 0.00077 0.00252 -0.00097
Ca4 -0.00186 -0.00151 0.00218
Ca5 -0.00077 -0.00129 0.00003
Ca6 0.00087 0.00004 0.00105
Ca7 0.00005 -0.00258 0.00027
Ca8 -0.00010 -0.00156 0.00182
Ca9 0.00201 0.00148 0.00004
Ca10 -0.00190 0.00129 -0.00061
Ca11 0.00103 0.00168 -0.00029
Ca12 0.00362 0.00138 0.00135

O4 moved by -0.00317 0.01466 0.00001; energy -59130.442842
O1 -0.02115 0.00018 0.00066
O2 0.00209 0.00481 0.00012
O3 0.00087 0.01152 -0.00368
O4 0.05909 -0.32131 0.01391
O5 -0.00110 0.00592 -0.00248
O6 -0.01753 -0.00604 -0.00526
O7 0.01334 0.00902 -0.00096
O8 -0.00121 0.00473 -0.00286
O9 -0.00754 0.03577 -0.00263
O10 -0.00847 0.02764 0.00843
O11 0.01789 0.00631 0.00465
O12 -0.00320 0.00607 0.00046
Al1 -0.00496 -0.01154 0.00945
Al2 0.01579 0.10713 0.02161
Al3 0.00712 -0.00934 -0.00546
Al4 -0.05223 0.10700 -0.02647
Al5 0.00524 0.01623 -0.00431
Al6 0.00122 -0.00394 0.00792
Al7 0.00235 -0.00793 0.00295
Al8 -0.00049 -0.00366 0.00234
Al9 -0.00661 -0.00930 -0.00675
Al10 0.00302 -0.01047 0.00274
Al11 -0.01335 0.04078 -0.00590
Al12 0.01367 -0.00572 -0.00363
S1 0.00508 0.00373 0.00989
S2 -0.00018 0.00017 -0.00207
S3 -0.00308 0.00461 -0.01590
S4 -0.00022 0.00033 0.00260
S5 -0.00131 -0.00030 -0.00361
S6 -0.00089 -0.00310 0.00297
S7 -0.00006 0.00098 -0.00035
S8 -0.00003 -0.00087 -0.00104
S9 -0.00049 0.00191 -0.00172
S10 0.00090 0.00106 0.00377
S11 -0.00216 0.00079 0.00412
S12 -0.00166 -0.00547 -0.00131
Cl1 -0.00009 0.00095 0.00070
Cl2 -0.00102 -0.00002 0.00192
Cl3 -0.00049 0.00028 0.00074
Cl4 -0.00099 -0.00014 0.00105
Cl5 0.00084 -0.00049 -0.00212
Cl6 0.00155 0.00027 -0.00152
Cl7 -0.00118 0.00058 -0.00199
Cl8 0.00064 0.00071 -0.00089
Cl9 -0.00010 -0.00111 -0.00113
Cl10 0.00056 -0.00060 0.00112
Cl11 -0.00074 0.00002 0.00141
Cl12 0.00112 0.00101 -0.00116
Ca1 0.00031 -0.00026 -0.00285
Ca2 -0.00167 0.00561 0.00039
Ca3 0.00102 0.00128 -0.00231
Ca4 -0.00170 -0.00100 0.00185
Ca5 0.00083 0.00054 0.00201
Ca6 0.00015 -0.00309 0.00154
Ca7 -0.00080 0.00001 0.00049
Ca8 0.00075 0.00147 0.00356
Ca9 0.00000 0.00161 -0.00164
Ca10 0.00058 -0.00350 -0.00161
Ca11 0.00053 -0.00065 -0.00044
Ca12 0.00015 -0.00120 -0.00137

O4 moved by 0.00317 -0.01466 -0.00001; energy -59130.442813
O1 0.01569 0.00223 0.00170
O2 -0.00133 -0.00513 0.00033
O3 0.00345 -0.00641 -0.00285
O4 -0.04330 0.32453 -0.00542
O5 -0.00394 -0.00449 0.00009
O6 0.01732 0.00527 0.00543
O7 -0.01672 -0.00404 0.00597
O8 0.00056 -0.00512 -0.00161
O9 0.00714 -0.03711 0.00331
O10 0.00518 -0.02763 -0.00719
O11 -0.01609 -0.00803 -0.00481
O12 -0.00041 -0.00392 0.00018
Al1 -0.00035 0.01280 -0.00876
Al2 -0.02408 -0.11643 -0.02452
Al3 -0.00672 0.00842 0.00425
Al4 0.04864 -0.10013 0.02552
Al5 -0.00316 -0.01919 -0.00347
Al6 0.00168 0.00236 -0.00137
Al7 0.00514 0.00485 -0.00546
Al8 0.00030 0.00847 0.00146
Al9 0.00699 0.01029 0.00475
Al10 0.00220 0.00480 0.00282
Al11 0.01112 -0.04028 0.00274
Al12 -0.01295 0.00489 0.00644
S1 -0.00538 -0.00093 -0.01272
S2 -0.00060 -0.00169 0.00355
S3 0.00361 -0.00462 0.01420
S4 0.00109 -0.00177 -0.00068
S5 -0.00063 -0.00033 0.00084
S6 0.00206 0.00245 -0.00129
S7 -0.00105 -0.00400 0.00029
S8 -0.00061 -0.00169 0.00362
S9 0.00117 -0.00429 -0.00244
S10 -0.00043 -0.00189 -0.00190
S11 0.00181 -0.00075 -0.00454
S12 0.00075 0.00640 0.00326
Cl1 0.00087 -0.00072 -0.00135
Cl2 -0.00096 -0.00083 0.00178
Cl3 -0.00092 0.00084 0.00145
Cl4 -0.00097 -0.00027 0.00097
Cl5 0.00050 0.00189 -0.00136
Cl6 0.00154 -0.00171 0.00118
Cl7 -0.00087 0.00040 -0.00053
Cl8 0.00061 -0.00041 -0.00069
Cl9 -0.00022 0.00235 -0.00202
Cl10 0.00048 -0.00060 0.00041
Cl11 -0.00134 -0.00219 0.00027
Cl12 0.00153 0.00187 -0.00101
Ca1 -0.00016 0.00132 -0.00102
Ca2 0.00018 -0.00772 0.00067
Ca3 0.00076 0.00367 -0.00145
Ca4 -0.00137 -0.00213 0.00017
Ca5 0.00257 -0.00297 -0.00041
Ca6 0.00308 0.00481 0.00030
Ca7 -0.00118 -0.00155 -0.00185
Ca8 -0.00344 -0.00393 -0.00186
Ca9 -0.00138 -0.00032 0.00057
Ca10 -0.00057 0.00385 0.00137
Ca11 0.00131 0.00382 -0.00059
Ca12 0.00179 0.00264 0.00324

O4 moved by -0.00205 -0.00226 0.01469; energy -59130.444147
O1 0.00144 0.00263 -0.00663
O2 0.00003 -0.00201 -0.00242
O3 0.00280 0.00214 -0.00570
O4 -0.08787 0.03391 -0.16002
O5 -0.00220 0.00136 -0.00401
O6 0.00333 -0.00180 -0.00620
O7 -0.00906 -0.00552 -0.00321
O8 -0.00084 -0.00040 -0.00525
O9 0.00207 -0.00725 -0.00724
O10 -0.00270 0.00311 -0.00476
O11 0.00319 0.00169 -0.00820
O12 -0.00305 -0.00055 -0.00283
Al1 -0.00261 0.00294 0.00267
Al2 0.00430 0.00956 0.04123
Al3 0.00090 -0.00115 0.00283
Al4 0.02106 -0.03627 0.04797
Al5 0.00515 -0.00360 0.00325
Al6 0.00031 -0.00062 0.00986
Al7 0.00449 0.00192 0.00090
Al8 0.00003 0.00304 0.00664
Al9 -0.00021 -0.00188 0.00282
Al10 0.00291 -0.00200 0.00751
Al11 0.04040 0.00011 0.06360
Al12 0.00012 -0.00008 0.01055
S1 0.00588 0.01283 0.00944
S2 -0.00059 -0.00231 0.00027
S3 0.00504 -0.00971 0.01146
S4 0.00076 -0.00004 0.00029
S5 -0.00158 -0.00103 -0.00303
S6 -0.00318 0.00110 0.00244
S7 -0.00047 -0.00055 -0.00207
S8 -0.00024 -0.00250 0.00059
S9 0.00008 -0.00190 -0.00481
S10 0.00006 0.00076 0.00020
S11 -0.00158 0.00176 -0.00193
S12 0.00827 0.00091 0.01629
Cl1 -0.00018 0.00121 0.00158
Cl2 -0.00110 -0.00075 0.00305
Cl3 -0.00148 0.00047 0.00347
Cl4 -0.00115 -0.00010 0.00247
Cl5 0.00040 0.00026 0.00053
Cl6 0.00146 -0.00166 0.00223
Cl7 -0.00075 0.00048 0.00013
Cl8 0.00075 -0.00032 0.00000
Cl9 0.00011 0.00078 -0.00066
Cl10 0.00074 0.00017 0.00249
Cl11 -0.00059 -0.00060 0.00189
Cl12 0.00257 0.00134 0.00119
Ca1 0.00034 0.00034 -0.00328
Ca2 0.00278 -0.00161 -0.00502
Ca3 0.00092 0.00242 -0.00534
Ca4 -0.00125 -0.00179 -0.00350
Ca5 0.00397 0.00152 -0.00215
Ca6 0.00340 0.00343 -0.00007
Ca7 -0.00198 0.00295 -0.00321
Ca8 -0.00402 -0.00155 -0.00260
Ca9 -0.00257 -0.00389 -0.00275
Ca10 0.00149 -0.00259 -0.00039
Ca11 0.00090 0.00201 -0.00155
Ca12 -0.00123 -0.00115 -0.00109

O4 moved by 0.00205 0.00226 -0.01469; energy -59130.444177
O1 -0.00661 -0.00025 0.00905
O2 0.00077 0.00171 0.00286
O3 0.00153 0.00296 -0.00086
O4 0.08914 -0.03239 0.15765
O5 -0.00287 0.00005 0.00163
O6 -0.00366 0.00092 0.00627
O7 0.00578 0.01048 0.00814
O8 0.00023 0.00000 0.00079
O9 -0.00263 0.00692 0.00780
O10 -0.00042 -0.00380 0.00581
O11 -0.00161 -0.00340 0.00795
O12 -0.00061 0.00270 0.00346
Al1 -0.00277 -0.00178 -0.00181
Al2 -0.00809 -0.00967 -0.03998
Al3 -0.00064 0.00029 -0.00395
Al4 -0.01871 0.03494 -0.04427
Al5 -0.00305 0.00063 -0.01087
Al6 0.00252 -0.00094 -0.00335
Al7 0.00298 -0.00500 -0.00335
Al8 -0.00023 0.00176 -0.00287
Al9 0.00076 0.00289 -0.00472
Al10 0.00235 -0.00366 -0.00200
Al11 -0.03875 0.00092 -0.06480
Al12 0.00084 -0.00074 -0.00780
S1 -0.00626 -0.01026 -0.01241
S2 -0.00019 0.00078 0.00115
S3 -0.00458 0.00990 -0.01323
S4 0.00012 -0.00140 0.00158
S5 -0.00034 0.00041 0.00027
S6 0.00426 -0.00172 -0.00074
S7 -0.00064 -0.00248 0.00204
S8 -0.00040 -0.00008 0.00195
S9 0.00059 -0.00047 0.00068
S10 0.00039 -0.00158 0.00162
S11 0.00121 -0.00174 0.00154
S12 -0.00896 0.00001 -0.01390
Cl1 0.00096 -0.00099 -0.00222
Cl2 -0.00089 -0.00010 0.00064
Cl3 0.00006 0.00064 -0.00126
Cl4 -0.00081 -0.00030 -0.00045
Cl5 0.00094 0.00114 -0.00400
Cl6 0.00163 0.00022 -0.00257
Cl7 -0.00131 0.00050 -0.00263
Cl8 0.00050 0.00061 -0.00158
Cl9 -0.00044 0.00046 -0.00248
Cl10 0.00030 -0.00136 -0.00095
Cl11 -0.00149 -0.00157 -0.00019
Cl12 0.00010 0.00153 -0.00335
Ca1 -0.00018 0.00071 -0.00057
Ca2 -0.00429 -0.00050 0.00616
Ca3 0.00086 0.00252 0.00158
Ca4 -0.00183 -0.00134 0.00549
Ca5 -0.00053 -0.00390 0.00373
Ca6 -0.00017 -0.00172 0.00189
Ca7 -0.00001 -0.00442 0.00183
Ca8 0.00134 -0.00089 0.00430
Ca9 0.00115 0.00510 0.00168
Ca10 -0.00149 0.00296 0.00012
Ca11 0.00094 0.00117 0.00053
Ca12 0.00318 0.00260 0.00295

O5 moved by 0.01500 0.00000 0.00000; energy -59130.442564
O1 0.00018 -0.00048 0.00208
O2 0.01878 0.01876 0.00715
O3 0.02652 -0.00558 -0.00884
O4 0.00113 0.00325 0.00019
O5 -0.35991 0.00775 0.04123
O6 -0.00002 -0.00180 0.00008
O7 -0.00276 0.00382 0.00272
O8 0.04100 -0.01474 0.00077
O9 0.00270 -0.00054 0.00016
O10 0.01912 0.01870 -0.00285
O11 -0.00470 -0.00869 0.00321
O12 -0.00579 -0.00852 0.00078
Al1 -0.01512 0.00614 -0.00049
Al2 -0.00320 -0.00156 -0.00001
Al3 -0.02078 -0.00439 -0.00505
Al4 -0.00166 -0.00718 -0.00381
Al5 0.00115 -0.00133 -0.00489
Al6 0.00069 0.01361 0.00650
Al7 0.01295 -0.00719 -0.00222
Al8 0.11634 0.02850 -0.02863
Al9 0.04436 0.02215 -0.02145
Al10 0.11459 -0.06369 0.02048
Al11 0.00115 0.00166 -0.00204
Al12 -0.00106 0.00287 0.00058
S1 0.00062 0.00201 -0.00137
S2 0.00087 -0.00111 0.00098
S3 0.00048 0.00101 0.00060
S4 0.00208 -0.00048 0.00156
S5 -0.00114 -0.00298 -0.00471
S6 0.00100 0.00005 0.00105
S7 0.00333 0.00613 -0.01254
S8 -0.00117 -0.00104 0.00163
S9 0.01145 -0.00852 0.01184
S10 -0.00571 0.00118 -0.00206
S11 -0.00038 -0.00094 0.00058
S12 -0.00053 0.00054 0.00131
Cl1 0.00122 0.00032 -0.00097
Cl2 -0.00104 -0.00043 0.00178
Cl3 -0.00073 0.00054 0.00099
Cl4 -0.00101 -0.00019 0.00095
Cl5 0.00066 0.00082 -0.00177
Cl6 0.00157 -0.00052 0.00002
Cl7 -0.00132 0.00054 -0.00165
Cl8 0.00070 0.00001 -0.00090
Cl9 -0.00025 0.00052 -0.00175
Cl10 0.00045 -0.00048 -0.00002
Cl11 -0.00182 -0.00141 0.00116
Cl12 0.00130 0.00152 -0.00118
Ca1 -0.00058 0.00053 -0.00131
Ca2 0.00019 -0.00059 0.00065
Ca3 0.00076 0.00279 -0.00153
Ca4 -0.00128 -0.00165 0.00129
Ca5 0.00175 -0.00128 0.00084
Ca6 0.00661 0.00057 -0.00041
Ca7 -0.00100 -0.00075 -0.00058
Ca8 -0.00278 -0.00141 0.00136
Ca9 -0.00011 -0.00009 -0.00076
Ca10 -0.00383 0.00227 -0.00134
Ca11 0.00148 0.00219 -0.00128
Ca12 0.00248 -0.00119 0.00192

O5 moved by -0.01500 0.00000 0.00000; energy -59130.442667
O1 -0.00549 0.00289 0.00030
O2 -0.01784 -0.01873 -0.00662
O3 -0.02261 0.01093 0.00242
O4 0.00231 0.00059 -0.00073
O5 0.34950 -0.01840 -0.03599
O6 -0.00026 0.00092 0.00006
O7 -0.00055 0.00110 0.00230
O8 -0.04070 0.01394 -0.00525
O9 -0.00323 0.00016 0.00045
O10 -0.02239 -0.01975 0.00405
O11 0.00624 0.00722 -0.00343
O12 0.00221 0.01054 -0.00012
Al1 0.00975 -0.00504 0.00125
Al2 -0.00080 0.00085 0.00078
Al3 0.02106 0.00358 0.00374
Al4 0.00488 0.00473 0.00733
Al5 0.00097 -0.00165 -0.00285
Al6 0.00228 -0.01504 0.00007
Al7 -0.00537 0.00415 -0.00029
Al8 -0.10509 -0.01939 0.02776
Al9 -0.04319 -0.02093 0.01932
Al10 -0.11657 0.06549 -0.01747
Al11 -0.00249 -0.00125 -0.00036
Al12 0.00196 -0.00367 0.00221
S1 -0.00092 0.00071 -0.00146
S2 -0.00164 -0.00040 0.00050
S3 0.00007 -0.00101 -0.00220
S4 -0.00121 -0.00097 0.00040
S5 -0.00082 0.00236 0.00193
S6 0.00013 -0.00068 0.00065
S7 -0.00451 -0.00915 0.01245
S8 0.00052 -0.00154 0.00094
S9 -0.01084 0.00620 -0.01615
S10 0.00623 -0.00193 0.00368
S11 0.00002 0.00097 -0.00097
S12 -0.00030 0.00039 0.00079
Cl1 -0.00044 -0.00010 0.00033
Cl2 -0.00095 -0.00042 0.00192
Cl3 -0.00068 0.00058 0.00122
Cl4 -0.00095 -0.00021 0.00108
Cl5 0.00068 0.00058 -0.00170
Cl6 0.00151 -0.00092 -0.00037
Cl7 -0.00073 0.00044 -0.00086
Cl8 0.00056 0.00027 -0.00068
Cl9 -0.00007 0.00072 -0.00139
Cl10 0.00058 -0.00071 0.00153
Cl11 -0.00026 -0.00076 0.00052
Cl12 0.00136 0.00136 -0.00098
Ca1 0.00069 0.00055 -0.00253
Ca2 -0.00168 -0.00153 0.00043
Ca3 0.00102 0.00216 -0.00222
Ca4 -0.00180 -0.00149 0.00071
Ca5 0.00166 -0.00112 0.00075
Ca6 -0.00339 0.00116 0.00222
Ca7 -0.00099 -0.00074 -0.00080
Ca8 0.00009 -0.00104 0.00035
Ca9 -0.00125 0.00130 -0.00031
Ca10 0.00385 -0.00190 0.00109
Ca11 0.00040 0.00101 0.00026
Ca12 -0.00054 0.00264 -0.00005

O5 moved by -0.00317 0.01466 0.00001; energy -59130.442993
O1 -0.00388 0.00502 0.00177
O2 0.01527 0.00566 0.00513
O3 -0.00942 -0.00267 0.00122
O4 0.00332 0.00716 0.00133
O5 0.09159 -0.29316 0.12101
O6 -0.00128 0.00827 0.00209
O7 -0.00046 0.00759 0.00327
O8 -0.02475 -0.00192 -0.00223
O9 -0.00207 0.00371 0.00001
O10 0.01236 0.00411 -0.00276
O11 -0.00256 0.02814 -0.00756
O12 -0.01295 0.03846 -0.00112
Al1 -0.00358 -0.00185 -0.00472
Al2 -0.00233 -0.00561 0.00018
Al3 0.00257 0.01242 0.00409
Al4 0.00024 -0.00726 -0.00386
Al5 0.00185 -0.00781 -0.00420
Al6 0.01240 -0.00972 -0.00510
Al7 -0.00475 -0.01355 -0.01097
Al8 0.00202 0.04283 -0.00713
Al9 0.01373 0.10224 -0.05594
Al10 -0.08965 0.09973 -0.02324
Al11 -0.00387 -0.01179 0.00099
Al12 0.00596 -0.01189 0.00404
S1 -0.00017 0.00313 -0.00132
S2 -0.00019 -0.00012 0.00324
S3 0.00059 -0.00017 0.00181
S4 0.00021 -0.00231 0.00023
S5 -0.00241 0.00192 0.00502
S6 0.00002 0.00156 0.00004
S7 0.00538 -0.00147 -0.00939
S8 -0.00002 0.00006 0.00511
S9 -0.00571 -0.00230 -0.00842
S10 0.00300 -0.00377 -0.00861
S11 -0.00090 0.00268 -0.00198
S12 0.00009 0.00282 -0.00064
Cl1 0.00071 0.00033 -0.00180
Cl2 -0.00081 -0.00070 0.00130
Cl3 -0.00072 0.00084 0.00101
Cl4 -0.00078 -0.00004 0.00043
Cl5 0.00055 0.00103 -0.00165
Cl6 0.00151 -0.00135 -0.00048
Cl7 -0.00072 -0.00010 -0.00108
Cl8 0.00056 -0.00078 -0.00095
Cl9 -0.00015 0.00178 -0.00165
Cl10 0.00001 -0.00054 -0.00066
Cl11 -0.00122 -0.00120 -0.00023
Cl12 0.00127 0.00192 -0.00117
Ca1 -0.00135 0.00156 -0.00008
Ca2 -0.00126 -0.00391 0.00018
Ca3 0.00105 0.00321 0.00001
Ca4 -0.00167 -0.00168 0.00144
Ca5 0.00109 -0.00330 0.00086
Ca6 0.00059 0.00612 0.00072
Ca7 -0.00047 -0.00199 -0.00142
Ca8 -0.00046 -0.00138 -0.00069
Ca9 0.00025 -0.00048 0.00122
Ca10 -0.00063 -0.00281 0.00147
Ca11 0.00177 0.00476 -0.00082
Ca12 0.00124 -0.00141 0.00262

O5 moved by 0.00317 -0.01466 -0.00001; energy -59130.442964
O1 -0.00138 -0.00255 0.00059
O2 -0.01438 -0.00608 -0.00468
O3 0.01367 0.00773 -0.00777
O4 0.00007 -0.00334 -0.00191
O5 -0.08422 0.29553 -0.12728
O6 0.00101 -0.00917 -0.00195
O7 -0.00280 -0.00269 0.00175
O8 0.02438 0.00165 -0.00225
O9 0.00146 -0.00413 0.00061
O10 -0.01561 -0.00472 0.00390
O11 0.00429 -0.03048 0.00761
O12 0.00897 -0.03533 0.00173
Al1 -0.00171 0.00306 0.00553
Al2 -0.00166 0.00493 0.00062
Al3 -0.00224 -0.01331 -0.00524
Al4 0.00305 0.00476 0.00737
Al5 0.00021 0.00482 -0.00353
Al6 -0.00977 0.00814 0.01176
Al7 0.01203 0.01047 0.00839
Al8 -0.00303 -0.03850 0.01121
Al9 -0.01596 -0.10708 0.05979
Al10 0.08631 -0.10019 0.02641
Al11 0.00264 0.01235 -0.00344
Al12 -0.00494 0.01102 -0.00116
S1 -0.00013 -0.00043 -0.00154
S2 -0.00059 -0.00141 -0.00180
S3 -0.00005 0.00017 -0.00341
S4 0.00067 0.00088 0.00167
S5 0.00049 -0.00254 -0.00786
S6 0.00113 -0.00219 0.00167
S7 -0.00650 -0.00169 0.00939
S8 -0.00061 -0.00264 -0.00251
S9 0.00640 -0.00018 0.00429
S10 -0.00253 0.00306 0.01033
S11 0.00052 -0.00264 0.00153
S12 -0.00093 -0.00192 0.00278
Cl1 0.00007 -0.00011 0.00117
Cl2 -0.00118 -0.00015 0.00241
Cl3 -0.00070 0.00028 0.00120
Cl4 -0.00118 -0.00036 0.00160
Cl5 0.00079 0.00037 -0.00182
Cl6 0.00158 -0.00009 0.00014
Cl7 -0.00134 0.00109 -0.00143
Cl8 0.00069 0.00107 -0.00063
Cl9 -0.00017 -0.00054 -0.00150
Cl10 0.00102 -0.00064 0.00218
Cl11 -0.00086 -0.00097 0.00193
Cl12 0.00140 0.00096 -0.00098
Ca1 0.00148 -0.00049 -0.00377
Ca2 -0.00022 0.00180 0.00091
Ca3 0.00074 0.00173 -0.00378
Ca4 -0.00140 -0.00146 0.00055
Ca5 0.00232 0.00091 0.00073
Ca6 0.00264 -0.00445 0.00107
Ca7 -0.00151 0.00051 0.00003
Ca8 -0.00223 -0.00107 0.00240
Ca9 -0.00163 0.00169 -0.00233
Ca10 0.00066 0.00321 -0.00173
Ca11 0.00008 -0.00156 -0.00020
Ca12 0.00069 0.00290 -0.00076

O5 moved by -0.00205 -0.00226 0.01469; energy -59130.443465
O1 -0.00317 0.00099 -0.00224
O2 -0.00129 -0.00012 -0.00833
O3 -0.00798 0.00962 -0.00791
O4 0.00051 -0.00062 -0.00380
O5 0.08141 0.18045 -0.20742
O6 0.00005 -0.00360 -0.00290
O7 -0.00101 0.00132 -0.00043
O8 -0.00423 0.00306 -0.01259
O9 0.00026 0.00004 -0.00295
O10 -0.01371 -0.01036 -0.00501
O11 0.00482 -0.01029 -0.00479
O12 -0.00010 -0.00358 -0.00734
Al1 -0.00029 -0.00324 0.00449
Al2 -0.00163 0.00161 0.00546
Al3 0.00743 -0.00128 0.00484
Al4 0.00263 0.00270 0.01109
Al5 0.00075 0.00032 -0.00008
Al6 -0.00022 -0.00390 0.01263
Al7 0.00364 -0.00224 0.00609
Al8 -0.04938 -0.02302 0.05282
Al9 -0.03237 -0.08743 0.09317
Al10 0.02239 -0.03213 0.04499
Al11 0.00026 0.00490 0.00145
Al12 -0.00013 0.00237 0.00564
S1 -0.00067 -0.00097 -0.00319
S2 -0.00059 -0.00018 -0.00029
S3 0.00067 0.00063 -0.00317
S4 0.00028 -0.00056 0.00034
S5 -0.00238 0.00322 -0.00126
S6 0.00090 -0.00153 -0.00045
S7 -0.01256 -0.01419 0.01810
S8 -0.00020 -0.00024 -0.00027
S9 0.01008 -0.00553 0.00113
S10 -0.00222 -0.00807 0.02719
S11 -0.00006 -0.00152 -0.00188
S12 -0.00071 -0.00148 0.00065
Cl1 -0.00054 -0.00010 0.00314
Cl2 -0.00131 -0.00041 0.00372
Cl3 -0.00099 0.00078 0.00229
Cl4 -0.00137 -0.00095 0.00280
Cl5 0.00058 0.00038 -0.00069
Cl6 0.00142 -0.00064 0.00144
Cl7 -0.00083 0.00111 0.00042
Cl8 0.00053 0.00156 0.00041
Cl9 -0.00004 0.00029 -0.00077
Cl10 0.00209 -0.00103 0.00532
Cl11 -0.00026 -0.00102 0.00297
Cl12 0.00174 0.00131 -0.00007
Ca1 0.00441 -0.00100 -0.00722
Ca2 -0.00136 -0.00082 -0.00037
Ca3 0.00038 0.00160 -0.00711
Ca4 -0.00169 -0.00141 -0.00229
Ca5 0.00182 -0.00082 0.00004
Ca6 -0.00067 -0.00370 -0.00602
Ca7 -0.00084 -0.00098 -0.00164
Ca8 -0.00049 -0.00141 -0.00068
Ca9 -0.00416 0.00493 -0.00222
Ca10 0.00353 0.00475 -0.00217
Ca11 -0.00220 -0.00275 -0.00301
Ca12 -0.00094 0.00516 -0.00210

O5 moved by 0.00205 0.00226 -0.01469; energy -59130.443525
O1 -0.00213 0.00148 0.00461
O2 0.00191 -0.00034 0.00873
O3 0.01226 -0.00446 0.00131
O4 0.00291 0.00447 0.00325
O5 -0.08733 -0.17109 0.19966
O6 -0.00032 0.00269 0.00303
O7 -0.00228 0.00355 0.00545
O8 0.00346 -0.00336 0.00811
O9 -0.00082 -0.00048 0.00358
O10 0.01053 0.00968 0.00599
O11 -0.00317 0.00871 0.00451
O12 -0.00352 0.00551 0.00804
Al1 -0.00503 0.00446 -0.00364
Al2 -0.00236 -0.00228 -0.00473
Al3 -0.00709 0.00039 -0.00589
Al4 0.00063 -0.00522 -0.00762
Al5 0.00135 -0.00329 -0.00762
Al6 0.00305 0.00224 -0.00610
Al7 0.00385 -0.00071 -0.00851
Al8 0.05227 0.02870 -0.04919
Al9 0.03053 0.08021 -0.09046
Al10 -0.01679 0.02601 -0.03878
Al11 -0.00157 -0.00444 -0.00383
Al12 0.00103 -0.00312 -0.00287
S1 0.00038 0.00370 0.00037
S2 -0.00019 -0.00136 0.00170
S3 -0.00013 -0.00063 0.00159
S4 0.00061 -0.00087 0.00152
S5 0.00046 -0.00385 -0.00152
S6 0.00024 0.00089 0.00212
S7 0.01170 0.01140 -0.01849
S8 -0.00043 -0.00234 0.00280
S9 -0.00951 0.00315 -0.00523
S10 0.00264 0.00709 -0.02480
S11 -0.00031 0.00155 0.00151
S12 -0.00012 0.00237 0.00145
Cl1 0.00133 0.00032 -0.00378
Cl2 -0.00068 -0.00043 -0.00002
Cl3 -0.00042 0.00033 -0.00008
Cl4 -0.00058 0.00054 -0.00077
Cl5 0.00076 0.00102 -0.00278
Cl6 0.00167 -0.00081 -0.00178
Cl7 -0.00123 -0.00013 -0.00293
Cl8 0.00072 -0.00125 -0.00199
Cl9 -0.00029 0.00096 -0.00238
Cl10 -0.00104 -0.00016 -0.00376
Cl11 -0.00183 -0.00115 -0.00127
Cl12 0.00092 0.00156 -0.00209
Ca1 -0.00422 0.00204 0.00335
Ca2 -0.00013 -0.00129 0.00145
Ca3 0.00139 0.00335 0.00335
Ca4 -0.00138 -0.00172 0.00428
Ca5 0.00160 -0.00157 0.00156
Ca6 0.00394 0.00543 0.00791
Ca7 -0.00114 -0.00051 0.00028
Ca8 -0.00220 -0.00104 0.00237
Ca9 0.00272 -0.00366 0.00115
Ca10 -0.00355 -0.00438 0.00190
Ca11 0.00402 0.00588 0.00199
Ca12 0.00290 -0.00374 0.00397

O6 moved by 0.01500 0.00000 0.00000; energy -59130.442481
O1 0.01528 0.01843 -0.00442
O2 0.00357 -0.00133 -0.00070
O3 0.00185 0.00384 -0.00386
O4 0.03213 -0.00910 0.00580
O5 -0.00242 -0.00042 -0.00116
O6 -0.37422 -0.01438 -0.01551
O7 0.03754 -0.01077 -0.00029
O8 -0.00149 0.00119 -0.00245
O9 0.02013 0.01972 0.00367
O10 0.00140 -0.00072 0.00029
O11 -0.00319 -0.00981 -0.00040
O12 -0.00736 -0.00523 -0.00203
Al1 -0.00582 -0.00543 0.00603
Al2 -0.02398 -0.00568 0.00172
Al3 -0.00118 -0.00234 0.00017
Al4 -0.01117 0.00515 0.00043
Al5 0.15442 0.03400 0.02141
Al6 0.01048 -0.00651 0.00380
Al7 0.00311 0.01227 -0.00426
Al8 0.00016 0.00238 0.00267
Al9 -0.00154 0.00330 -0.00028
Al10 0.00434 -0.00172 0.00355
Al11 0.09514 -0.05164 -0.03005
Al12 0.04476 0.02647 0.01997
S1 0.00167 0.00159 -0.00135
S2 0.00084 -0.00001 -0.00030
S3 0.00162 -0.00040 -0.00085
S4 0.00029 0.00068 0.00116
S5 -0.00203 -0.00019 -0.00177
S6 0.00702 0.00504 0.01167
S7 -0.00054 -0.00135 -0.00047
S8 0.00009 -0.00414 0.00524
S9 -0.00006 -0.00086 -0.00212
S10 0.00022 -0.00149 0.00043
S11 -0.00561 0.00203 0.00295
S12 0.00276 -0.00473 -0.01271
Cl1 0.00025 0.00021 -0.00014
Cl2 -0.00096 -0.00040 0.00210
Cl3 -0.00019 0.00092 0.00084
Cl4 -0.00095 -0.00015 0.00139
Cl5 0.00070 0.00065 -0.00165
Cl6 0.00153 -0.00072 -0.00005
Cl7 -0.00098 0.00047 -0.00130
Cl8 0.00028 -0.00008 -0.00034
Cl9 -0.00024 0.00030 -0.00132
Cl10 0.00033 -0.00083 0.00077
Cl11 -0.00096 -0.00080 0.00116
Cl12 0.00080 0.00142 -0.00054
Ca1 -0.00037 0.00065 -0.00216
Ca2 -0.00103 -0.00054 -0.00060
Ca3 0.00102 0.00246 -0.00222
Ca4 -0.00186 -0.00138 0.00080
Ca5 -0.00303 -0.00028 -0.00140
Ca6 0.00184 0.00063 0.00091
Ca7 0.00121 -0.00286 -0.00043
Ca8 -0.00137 -0.00117 0.00106
Ca9 0.00415 0.00100 -0.00174
Ca10 -0.00053 -0.00013 -0.00094
Ca11 0.00035 0.00231 -0.00098
Ca12 0.00176 0.00045 0.00081

O6 moved by -0.01500 0.00000 0.00000; energy -59130.442539
O1 -0.02046 -0.01567 0.00670
O2 -0.00280 0.00096 0.00115
O3 0.00249 0.00127 -0.00269
O4 -0.02928 0.01327 -0.00648
O5 -0.00265 0.00186 -0.00122
O6 0.36316 0.00175 0.00830
O7 -0.04000 0.01527 0.00528
O8 0.00086 -0.00155 -0.00202
O9 -0.02081 -0.02057 -0.00313
O10 -0.00451 0.00014 0.00081
O11 0.00489 0.00808 0.00018
O12 0.00363 0.00751 0.00268
Al1 0.00042 0.00666 -0.00526
Al2 0.01997 0.00507 -0.00081
Al3 0.00147 0.00144 -0.00133
Al4 0.01442 -0.00775 0.00310
Al5 -0.13745 -0.03174 -0.02547
Al6 -0.00754 0.00489 0.00279
Al7 0.00449 -0.01513 0.00175
Al8 -0.00033 0.00243 0.00114
Al9 0.00205 -0.00231 -0.00165
Al10 0.00088 -0.00399 0.00198
Al11 -0.10168 0.05825 0.03105
Al12 -0.04314 -0.02707 -0.01701
S1 -0.00195 0.00111 -0.00155
S2 -0.00162 -0.00152 0.00175
S3 -0.00107 0.00041 -0.00078
S4 0.00059 -0.00212 0.00074
S5 0.00009 -0.00043 -0.00101
S6 -0.00587 -0.00560 -0.00987
S7 -0.00058 -0.00168 0.00042
S8 -0.00076 0.00155 -0.00267
S9 0.00073 -0.00150 -0.00202
S10 0.00024 0.00067 0.00141
S11 0.00532 -0.00190 -0.00313
S12 -0.00352 0.00565 0.01486
Cl1 0.00053 0.00002 -0.00049
Cl2 -0.00103 -0.00045 0.00161
Cl3 -0.00121 0.00020 0.00137
Cl4 -0.00100 -0.00025 0.00064
Cl5 0.00065 0.00075 -0.00182
Cl6 0.00155 -0.00072 -0.00030
Cl7 -0.00107 0.00051 -0.00122
Cl8 0.00097 0.00038 -0.00124
Cl9 -0.00009 0.00093 -0.00181
Cl10 0.00070 -0.00036 0.00077
Cl11 -0.00112 -0.00136 0.00055
Cl12 0.00187 0.00146 -0.00162
Ca1 0.00052 0.00040 -0.00171
Ca2 -0.00050 -0.00154 0.00168
Ca3 0.00076 0.00249 -0.00154
Ca4 -0.00122 -0.00176 0.00120
Ca5 0.00643 -0.00212 0.00297
Ca6 0.00140 0.00107 0.00092
Ca7 -0.00319 0.00136 -0.00094
Ca8 -0.00131 -0.00128 0.00065
Ca9 -0.00553 0.00024 0.00066
Ca10 0.00049 0.00048 0.00068
Ca11 0.00149 0.00086 -0.00004
Ca12 0.00024 0.00100 0.00104

O6 moved by -0.00317 0.01466 0.00001; energy -59130.442917
O1 0.01135 0.00638 -0.00340
O2 -0.00052 0.00392 -0.00050
O3 0.00369 0.00761 -0.00482
O4 -0.01296 -0.00315 -0.00521
O5 -0.00389 0.00938 -0.00323
O6 0.07621 -0.30468 -0.13488
O7 -0.02589 0.00031 0.00262
O8 0.00085 0.00502 -0.00311
O9 0.01349 0.00521 0.00304
O10 -0.00361 0.00364 0.00075
O11 -0.01027 0.03654 0.00313
O12 -0.00416 0.02714 0.00528
Al1 -0.00436 -0.00557 0.00646
Al2 0.00076 0.01406 -0.00281
Al3 -0.00025 -0.00584 -0.00067
Al4 0.00053 -0.00448 0.00643
Al5 0.00389 0.03979 0.00473
Al6 -0.00639 -0.01297 0.01357
Al7 0.01434 -0.00998 0.00660
Al8 0.00053 -0.00374 0.00230
Al9 0.00618 -0.01132 -0.00364
Al10 -0.00063 -0.01476 0.00135
Al11 -0.07907 0.09719 0.03803
Al12 0.01750 0.11581 0.05711
S1 0.00014 -0.00056 -0.00074
S2 -0.00069 -0.00138 -0.00187
S3 0.00068 0.00045 -0.00355
S4 0.00053 0.00075 0.00111
S5 -0.00091 0.00059 -0.00535
S6 0.00668 -0.00247 0.00618
S7 -0.00065 0.00022 0.00045
S8 -0.00296 0.00046 -0.00638
S9 0.00049 0.00100 -0.00107
S10 -0.00029 0.00251 0.00294
S11 0.00344 0.00020 0.01171
S12 -0.00500 -0.00231 0.01083
Cl1 0.00018 0.00045 0.00051
Cl2 -0.00113 -0.00007 0.00198
Cl3 -0.00082 -0.00018 0.00195
Cl4 -0.00113 0.00010 0.00164
Cl5 0.00075 0.00011 -0.00136
Cl6 0.00155 -0.00037 -0.00001
Cl7 -0.00117 0.00065 -0.00144
Cl8 0.00102 0.00082 -0.00111
Cl9 -0.00057 -0.00083 -0.00081
Cl10 0.00064 -0.00003 0.00166
Cl11 -0.00092 -0.00019 0.00178
Cl12 0.00151 0.00066 -0.00053
Ca1 0.00043 -0.00079 -0.00286
Ca2 -0.00149 0.00324 0.00098
Ca3 0.00071 0.00153 -0.00328
Ca4 -0.00134 -0.00137 -0.00004
Ca5 0.00386 0.00462 0.00069
Ca6 0.00220 -0.00159 0.00063
Ca7 -0.00282 0.00303 0.00032
Ca8 -0.00155 -0.00003 0.00187
Ca9 -0.00135 -0.00169 -0.00313
Ca10 -0.00146 -0.00154 -0.00151
Ca11 0.00127 -0.00142 -0.00013
Ca12 0.00281 -0.00013 -0.00119

O6 moved by 0.00317 -0.01466 -0.00001; energy -59130.442927
O1 -0.01656 -0.00403 0.00574
O2 0.00134 -0.00422 0.00096
O3 0.00060 -0.00252 -0.00172
O4 0.01629 0.00694 0.00467
O5 -0.00118 -0.00796 0.00084
O6 -0.06419 0.30693 0.13772
O7 0.02287 0.00469 0.00240
O8 -0.00143 -0.00540 -0.00136
O9 -0.01417 -0.00561 -0.00247
O10 0.00042 -0.00427 0.00034
O11 0.01161 -0.03719 -0.00324
O12 0.00054 -0.02565 -0.00482
Al1 -0.00097 0.00675 -0.00568
Al2 -0.00473 -0.01476 0.00357
Al3 0.00055 0.00498 -0.00051
Al4 0.00281 0.00201 -0.00295
Al5 -0.00293 -0.04333 -0.01268
Al6 0.00905 0.01133 -0.00690
Al7 -0.00708 0.00697 -0.00919
Al8 -0.00076 0.00854 0.00151
Al9 -0.00554 0.01226 0.00164
Al10 0.00596 0.00920 0.00422
Al11 0.07022 -0.09176 -0.03665
Al12 -0.01988 -0.12441 -0.06042
S1 -0.00043 0.00328 -0.00210
S2 -0.00009 -0.00014 0.00332
S3 -0.00015 -0.00046 0.00196
S4 0.00035 -0.00221 0.00080
S5 -0.00102 -0.00121 0.00254
S6 -0.00556 0.00178 -0.00453
S7 -0.00046 -0.00325 -0.00052
S8 0.00234 -0.00303 0.00900
S9 0.00016 -0.00337 -0.00309
S10 0.00074 -0.00333 -0.00105
S11 -0.00381 -0.00004 -0.01203
S12 0.00419 0.00311 -0.00876
Cl1 0.00060 -0.00023 -0.00116
Cl2 -0.00086 -0.00078 0.00172
Cl3 -0.00059 0.00130 0.00025
Cl4 -0.00083 -0.00051 0.00038
Cl5 0.00059 0.00129 -0.00212
Cl6 0.00154 -0.00108 -0.00034
Cl7 -0.00088 0.00032 -0.00108
Cl8 0.00023 -0.00052 -0.00046
Cl9 0.00024 0.00207 -0.00233
Cl10 0.00040 -0.00117 -0.00012
Cl11 -0.00117 -0.00198 -0.00008
Cl12 0.00115 0.00222 -0.00164
Ca1 -0.00026 0.00186 -0.00101
Ca2 -0.00001 -0.00534 0.00010
Ca3 0.00107 0.00342 -0.00048
Ca4 -0.00173 -0.00177 0.00205
Ca5 -0.00045 -0.00706 0.00092
Ca6 0.00104 0.00330 0.00121
Ca7 0.00084 -0.00454 -0.00170
Ca8 -0.00114 -0.00242 -0.00016
Ca9 -0.00007 0.00296 0.00205
Ca10 0.00144 0.00188 0.00126
Ca11 0.00057 0.00459 -0.00089
Ca12 -0.00084 0.00156 0.00305

O6 moved by -0.00205 -0.00226 0.01469; energy -59130.444252
O1 -0.01399 -0.00861 -0.00222
O2 0.00014 -0.00050 -0.00276
O3 0.00304 0.00266 -0.00597
O4 0.00402 0.00036 -0.00669
O5 -0.00233 0.00159 -0.00353
O6 0.04124 -0.09044 -0.14763
O7 -0.00763 0.00618 -0.00544
O8 -0.00069 -0.00115 -0.00478
O9 -0.00192 0.00009 -0.00780
O10 -0.00245 -0.00121 -0.00276
O11 0.00347 -0.00224 -0.00800
O12 -0.00259 0.00321 -0.00523
Al1 -0.00229 0.00090 0.00542
Al2 -0.00126 -0.00146 0.00452
Al3 0.00022 -0.00085 0.00405
Al4 0.00523 0.00045 0.00468
Al5 0.00195 0.00096 0.02913
Al6 -0.00026 0.00623 0.00738
Al7 0.00235 -0.00231 0.00722
Al8 -0.00006 0.00265 0.00527
Al9 0.00003 -0.00028 0.00323
Al10 0.00245 -0.00386 0.00614
Al11 -0.04038 0.02966 0.04763
Al12 0.00883 0.04099 0.05890
S1 0.00046 0.00135 -0.00217
S2 -0.00044 -0.00211 -0.00084
S3 0.00016 -0.00053 -0.00079
S4 0.00063 0.00024 -0.00013
S5 -0.00087 -0.00218 -0.00105
S6 0.00723 0.00304 0.00220
S7 -0.00055 -0.00075 -0.00131
S8 0.00240 -0.00508 0.00184
S9 0.00015 -0.00016 -0.00355
S10 0.00016 0.00041 -0.00056
S11 0.00435 0.01085 0.01904
S12 -0.00992 0.00717 0.01578
Cl1 -0.00001 0.00075 0.00131
Cl2 -0.00098 -0.00069 0.00298
Cl3 -0.00123 0.00025 0.00332
Cl4 -0.00119 0.00011 0.00232
Cl5 0.00069 0.00012 -0.00018
Cl6 0.00144 -0.00079 0.00096
Cl7 -0.00067 0.00053 0.00009
Cl8 0.00056 -0.00037 -0.00001
Cl9 -0.00073 -0.00054 -0.00008
Cl10 0.00078 0.00015 0.00219
Cl11 -0.00072 0.00048 0.00280
Cl12 0.00196 0.00155 0.00060
Ca1 0.00032 0.00011 -0.00299
Ca2 -0.00302 0.00246 -0.00217
Ca3 0.00059 0.00185 -0.00523
Ca4 -0.00148 -0.00173 -0.00268
Ca5 0.00342 0.00226 -0.00072
Ca6 0.00135 0.00082 0.00009
Ca7 -0.00135 0.00216 -0.00368
Ca8 -0.00070 -0.00027 -0.00077
Ca9 -0.00214 -0.00324 -0.00263
Ca10 -0.00292 -0.00293 -0.00095
Ca11 0.00049 0.00264 -0.00148
Ca12 0.00466 -0.00099 -0.00230

O6 moved by 0.00205 0.00226 -0.01469; energy -59130.444247
O1 0.00878 0.01114 0.00464
O2 0.00065 0.00020 0.00320
O3 0.00129 0.00246 -0.00058
O4 -0.00055 0.00345 0.00618
O5 -0.00274 -0.00017 0.00116
O6 -0.03884 0.09036 0.14828
O7 0.00426 -0.00127 0.01052
O8 0.00008 0.00076 0.00032
O9 0.00141 -0.00045 0.00845
O10 -0.00067 0.00058 0.00384
O11 -0.00180 0.00050 0.00779
O12 -0.00107 -0.00101 0.00590
Al1 -0.00307 0.00026 -0.00457
Al2 -0.00272 0.00079 -0.00385
Al3 0.00007 -0.00003 -0.00519
Al4 -0.00197 -0.00291 -0.00122
Al5 -0.00105 -0.00427 -0.03716
Al6 0.00311 -0.00785 -0.00088
Al7 0.00514 -0.00077 -0.00966
Al8 -0.00013 0.00214 -0.00151
Al9 0.00050 0.00129 -0.00514
Al10 0.00279 -0.00183 -0.00063
Al11 0.03819 -0.02814 -0.05045
Al12 -0.00844 -0.04332 -0.05597
S1 -0.00076 0.00137 -0.00064
S2 -0.00034 0.00058 0.00226
S3 0.00038 0.00053 -0.00078
S4 0.00025 -0.00169 0.00202
S5 -0.00106 0.00157 -0.00172
S6 -0.00603 -0.00363 -0.00052
S7 -0.00056 -0.00229 0.00129
S8 -0.00301 0.00247 0.00073
S9 0.00052 -0.00222 -0.00057
S10 0.00031 -0.00123 0.00239
S11 -0.00479 -0.01100 -0.01978
S12 0.00889 -0.00613 -0.01340
Cl1 0.00079 -0.00053 -0.00195
Cl2 -0.00101 -0.00016 0.00071
Cl3 -0.00018 0.00086 -0.00111
Cl4 -0.00077 -0.00051 -0.00030
Cl5 0.00065 0.00128 -0.00329
Cl6 0.00165 -0.00066 -0.00130
Cl7 -0.00139 0.00045 -0.00260
Cl8 0.00070 0.00067 -0.00157
Cl9 0.00041 0.00179 -0.00306
Cl10 0.00025 -0.00134 -0.00066
Cl11 -0.00136 -0.00266 -0.00112
Cl12 0.00070 0.00133 -0.00276
Ca1 -0.00016 0.00094 -0.00086
Ca2 0.00155 -0.00460 0.00326
Ca3 0.00119 0.00310 0.00148
Ca4 -0.00159 -0.00141 0.00468
Ca5 0.00002 -0.00465 0.00233
Ca6 0.00189 0.00089 0.00173
Ca7 -0.00063 -0.00363 0.00230
Ca8 -0.00199 -0.00219 0.00246
Ca9 0.00071 0.00447 0.00156
Ca10 0.00294 0.00331 0.00068
Ca11 0.00135 0.00054 0.00047
Ca12 -0.00273 0.00244 0.00417

O7 moved by 0.01500 0.00000 0.00000; energy -59130.442863
O1 -0.00760 -0.00344 0.00340
O2 -0.00368 -0.01062 0.00179
O3 0.00447 0.00220 -0.00292
O4 0.02042 0.02153 -0.00233
O5 -0.00363 0.00166 -0.00055
O6 0.03822 -0.01675 -0.00309
O7 -0.32175 -0.00606 0.15663
O8 -0.00002 -0.00143 -0.00183
O9 0.03262 -0.00950 -0.00372
O10 -0.00224 0.00103 0.00177
O11 0.00340 -0.00182 0.00087
O12 0.01645 0.02048 0.00453
Al1 -0.00661 0.01093 -0.00684
Al2 0.13821 0.01892 -0.07521
Al3 0.00044 0.00020 -0.00198
Al4 0.00844 -0.00783 0.00231
Al5 0.06727 -0.05274 -0.02424
Al6 0.00058 0.00154 0.00176
Al7 0.05295 0.03617 -0.02288
Al8 0.00170 0.00433 0.00277
Al9 -0.00049 -0.00008 -0.00210
Al10 -0.00071 -0.00870 0.00009
Al11 -0.01582 0.00484 -0.00381
Al12 -0.02620 -0.00803 -0.00562
S1 0.00134 0.00182 -0.01234
S2 0.00011 -0.00173 0.00451
S3 -0.00020 0.00123 -0.00143
S4 0.00034 -0.00155 0.00138
S5 -0.00071 -0.00040 -0.00071
S6 -0.00232 -0.00257 -0.00115
S7 -0.00123 -0.00218 0.00033
S8 -0.00116 0.00558 -0.01090
S9 0.00135 -0.00103 -0.00112
S10 0.00034 0.00004 0.00133
S11 0.00297 0.00032 0.00255
S12 0.00129 0.00027 0.00123
Cl1 0.00062 -0.00050 -0.00117
Cl2 -0.00112 -0.00042 0.00154
Cl3 -0.00062 0.00053 0.00062
Cl4 -0.00092 -0.00024 0.00061
Cl5 0.00083 0.00137 -0.00271
Cl6 0.00157 -0.00056 -0.00057
Cl7 -0.00107 0.00051 -0.00151
Cl8 0.00141 0.00109 -0.00203
Cl9 -0.00044 0.00069 -0.00184
Cl10 0.00041 -0.00061 0.00041
Cl11 -0.00120 -0.00122 0.00059
Cl12 0.00131 0.00105 -0.00177
Ca1 -0.00033 0.00037 -0.00180
Ca2 -0.00286 -0.00183 0.00111
Ca3 0.00073 0.00260 -0.00087
Ca4 -0.00152 -0.00175 0.00222
Ca5 0.00437 -0.00135 -0.00067
Ca6 0.00149 0.00069 0.00110
Ca7 -0.00395 -0.00020 0.00059
Ca8 -0.00073 -0.00190 0.00136
Ca9 -0.00139 0.00108 0.00008
Ca10 -0.00168 0.00203 0.00074
Ca11 0.00327 -0.00008 -0.00016
Ca12 0.00327 0.00198 0.00167

O7 moved by -0.01500 0.00000 0.00000; energy -59130.442963
O1 0.00233 0.00582 -0.00100
O2 0.00438 0.01036 -0.00133
O3 -0.00017 0.00287 -0.00361
O4 -0.01682 -0.01730 0.00166
O5 -0.00142 -0.00025 -0.00183
O6 -0.03933 0.01636 0.00331
O7 0.30832 0.00612 -0.14456
O8 -0.00059 0.00105 -0.00262
O9 -0.03251 0.00878 0.00421
O10 -0.00092 -0.00164 -0.00067
O11 -0.00175 0.00026 -0.00104
O12 -0.02023 -0.01875 -0.00393
Al1 0.00133 -0.00957 0.00754
Al2 -0.13163 -0.01734 0.06769
Al3 -0.00012 -0.00107 0.00080
Al4 -0.00509 0.00527 0.00119
Al5 -0.06609 0.05326 0.01758
Al6 0.00221 -0.00316 0.00480
Al7 -0.04506 -0.04030 0.02078
Al8 -0.00192 0.00044 0.00098
Al9 0.00104 0.00105 0.00014
Al10 0.00597 0.00309 0.00544
Al11 0.01451 -0.00447 0.00130
Al12 0.02720 0.00730 0.00857
S1 -0.00176 0.00090 0.00954
S2 -0.00089 0.00018 -0.00304
S3 0.00074 -0.00124 -0.00017
S4 0.00054 0.00009 0.00051
S5 -0.00122 -0.00021 -0.00208
S6 0.00355 0.00185 0.00276
S7 0.00013 -0.00085 -0.00037
S8 0.00065 -0.00816 0.01345
S9 -0.00069 -0.00136 -0.00303
S10 0.00012 -0.00086 0.00053
S11 -0.00334 -0.00029 -0.00301
S12 -0.00212 0.00065 0.00093
Cl1 0.00016 0.00073 0.00053
Cl2 -0.00086 -0.00043 0.00215
Cl3 -0.00079 0.00058 0.00158
Cl4 -0.00104 -0.00017 0.00142
Cl5 0.00051 0.00003 -0.00077
Cl6 0.00152 -0.00089 0.00022
Cl7 -0.00099 0.00047 -0.00101
Cl8 -0.00015 -0.00079 0.00044
Cl9 0.00012 0.00056 -0.00131
Cl10 0.00062 -0.00058 0.00112
Cl11 -0.00088 -0.00096 0.00109
Cl12 0.00136 0.00183 -0.00040
Ca1 0.00048 0.00068 -0.00206
Ca2 0.00140 -0.00028 -0.00002
Ca3 0.00105 0.00235 -0.00288
Ca4 -0.00155 -0.00139 -0.00021
Ca5 -0.00090 -0.00104 0.00230
Ca6 0.00175 0.00102 0.00073
Ca7 0.00194 -0.00127 -0.00195
Ca8 -0.00197 -0.00055 0.00035
Ca9 -0.00005 0.00016 -0.00114
Ca10 0.00170 -0.00167 -0.00098
Ca11 -0.00141 0.00323 -0.00084
Ca12 -0.00134 -0.00053 0.00020

O7 moved by -0.00317 0.01466 0.00001; energy -59130.442571
O1 -0.00779 0.02728 -0.00441
O2 -0.00745 0.03398 -0.00158
O3 0.00100 0.00760 -0.00397
O4 0.01770 0.00861 -0.00341
O5 -0.00099 0.00594 -0.00142
O6 -0.02116 -0.00192 0.00192
O7 0.06651 -0.35835 -0.00036
O8 -0.00163 0.00895 -0.00158
O9 -0.01910 -0.00516 0.00502
O10 -0.00013 0.00474 0.00151
O11 -0.00011 0.00398 0.00057
O12 0.01294 0.00836 0.00290
Al1 0.00961 -0.00317 0.00762
Al2 -0.01366 0.03791 0.00392
Al3 0.00076 -0.00824 0.00021
Al4 -0.00535 -0.01049 0.00690
Al5 -0.06929 0.13702 0.02762
Al6 0.00819 -0.01047 0.00630
Al7 0.02657 0.11547 -0.03138
Al8 -0.00219 -0.01001 -0.00665
Al9 -0.00030 -0.00544 -0.00098
Al10 0.00089 -0.00997 -0.00017
Al11 -0.00049 -0.00193 -0.00741
Al12 0.00401 0.01725 0.00071
S1 0.00035 -0.00498 -0.00191
S2 -0.00190 -0.00130 -0.00371
S3 0.00103 0.00114 -0.00378
S4 0.00026 0.00306 0.00041
S5 -0.00198 0.00130 -0.00341
S6 -0.00415 0.00777 0.01590
S7 -0.00004 -0.00034 0.00330
S8 0.00573 -0.00326 -0.00963
S9 0.00050 -0.00007 -0.00017
S10 0.00015 0.00164 0.00104
S11 -0.00048 -0.00241 0.00013
S12 -0.00082 -0.00101 0.00383
Cl1 0.00028 -0.00008 -0.00018
Cl2 -0.00102 0.00015 0.00149
Cl3 -0.00023 -0.00016 0.00104
Cl4 -0.00099 0.00023 0.00146
Cl5 0.00067 0.00038 -0.00174
Cl6 0.00153 -0.00040 -0.00021
Cl7 -0.00111 0.00074 -0.00142
Cl8 0.00087 0.00110 -0.00175
Cl9 -0.00015 0.00017 -0.00157
Cl10 0.00030 0.00003 0.00132
Cl11 -0.00088 -0.00110 0.00114
Cl12 0.00106 0.00011 -0.00053
Ca1 -0.00016 -0.00113 -0.00209
Ca2 -0.00065 0.00007 0.00154
Ca3 0.00085 0.00170 -0.00224
Ca4 -0.00169 -0.00134 0.00078
Ca5 0.00110 0.00604 -0.00086
Ca6 0.00139 -0.00167 0.00032
Ca7 -0.00215 0.00309 0.00109
Ca8 -0.00129 -0.00097 0.00190
Ca9 0.00221 -0.00215 -0.00325
Ca10 0.00053 0.00147 -0.00160
Ca11 0.00147 -0.00162 0.00122
Ca12 0.00081 0.00187 0.00029

O7 moved by 0.00317 -0.01466 -0.00001; energy -59130.442519
O1 0.00237 -0.02423 0.00666
O2 0.00842 -0.03516 0.00211
O3 0.00336 -0.00248 -0.00258
O4 -0.01409 -0.00483 0.00285
O5 -0.00411 -0.00452 -0.00097
O6 0.02070 0.00097 -0.00178
O7 -0.05525 0.36032 -0.00464
O8 0.00101 -0.00934 -0.00290
O9 0.01863 0.00486 -0.00440
O10 -0.00297 -0.00535 -0.00042
O11 0.00171 -0.00560 -0.00075
O12 -0.01671 -0.00616 -0.00227
Al1 -0.01516 0.00430 -0.00685
Al2 0.00821 -0.03868 -0.00223
Al3 -0.00050 0.00736 -0.00139
Al4 0.00845 0.00797 -0.00337
Al5 0.06316 -0.12823 -0.03088
Al6 -0.00525 0.00882 0.00030
Al7 -0.02373 -0.12720 0.03314
Al8 0.00203 0.01487 0.01055
Al9 0.00086 0.00643 -0.00097
Al10 0.00438 0.00428 0.00572
Al11 -0.00076 0.00242 0.00501
Al12 -0.00308 -0.01803 0.00214
S1 -0.00075 0.00768 -0.00072
S2 0.00113 -0.00022 0.00517
S3 -0.00048 -0.00116 0.00216
S4 0.00062 -0.00451 0.00150
S5 0.00002 -0.00192 0.00059
S6 0.00529 -0.00833 -0.01404
S7 -0.00107 -0.00268 -0.00338
S8 -0.00635 0.00079 0.01213
S9 0.00017 -0.00229 -0.00398
S10 0.00031 -0.00246 0.00082
S11 0.00011 0.00245 -0.00053
S12 -0.00002 0.00191 -0.00172
Cl1 0.00050 0.00032 -0.00045
Cl2 -0.00097 -0.00099 0.00221
Cl3 -0.00118 0.00127 0.00117
Cl4 -0.00097 -0.00063 0.00058
Cl5 0.00067 0.00100 -0.00172
Cl6 0.00156 -0.00105 -0.00013
Cl7 -0.00094 0.00024 -0.00110
Cl8 0.00039 -0.00079 0.00016
Cl9 -0.00017 0.00107 -0.00157
Cl10 0.00074 -0.00121 0.00022
Cl11 -0.00120 -0.00106 0.00055
Cl12 0.00160 0.00276 -0.00162
Ca1 0.00031 0.00217 -0.00178
Ca2 -0.00081 -0.00213 -0.00046
Ca3 0.00093 0.00324 -0.00153
Ca4 -0.00138 -0.00179 0.00121
Ca5 0.00231 -0.00840 0.00248
Ca6 0.00186 0.00338 0.00151
Ca7 0.00015 -0.00456 -0.00246
Ca8 -0.00141 -0.00146 -0.00019
Ca9 -0.00361 0.00339 0.00216
Ca10 -0.00052 -0.00116 0.00134
Ca11 0.00039 0.00477 -0.00226
Ca12 0.00111 -0.00046 0.00156

O7 moved by -0.00205 -0.00226 0.01469; energy -59130.443520
O1 0.00202 -0.01031 -0.00306
O2 0.00246 -0.00474 -0.00816
O3 0.00314 0.00224 -0.00660
O4 -0.00989 -0.00719 -0.00665
O5 -0.00238 0.00056 -0.00405
O6 -0.00612 0.00207 -0.00816
O7 0.18654 0.09460 -0.20003
O8 -0.00067 -0.00237 -0.00521
O9 -0.00698 0.00524 -0.00698
O10 -0.00173 -0.00251 -0.00317
O11 0.00053 -0.00152 -0.00361
O12 -0.00553 0.00028 -0.00811
Al1 -0.00593 -0.00078 0.00904
Al2 -0.08927 -0.02157 0.08353
Al3 -0.00042 0.00021 0.00476
Al4 0.00273 0.00547 0.00490
Al5 -0.02363 0.02039 0.03809
Al6 -0.00167 0.00175 0.00664
Al7 -0.03047 -0.07285 0.05819
Al8 0.00037 0.00371 0.00799
Al9 0.00063 0.00159 0.00355
Al10 0.00338 -0.00192 0.00738
Al11 0.00466 -0.00016 0.00715
Al12 0.00239 -0.00180 0.01008
S1 -0.01142 0.00094 0.02091
S2 0.00130 -0.00174 0.00022
S3 0.00004 -0.00206 -0.00055
S4 0.00080 0.00025 -0.00016
S5 -0.00090 -0.00122 -0.00202
S6 -0.00323 0.00880 0.00419
S7 -0.00017 0.00042 -0.00186
S8 -0.01031 -0.01345 0.02216
S9 -0.00040 -0.00071 -0.00423
S10 -0.00009 -0.00163 -0.00076
S11 -0.00054 0.00098 -0.00128
S12 -0.00077 0.00146 -0.00138
Cl1 -0.00018 0.00164 0.00222
Cl2 -0.00098 -0.00111 0.00355
Cl3 -0.00122 0.00126 0.00310
Cl4 -0.00109 -0.00029 0.00234
Cl5 0.00048 -0.00091 0.00087
Cl6 0.00142 -0.00109 0.00107
Cl7 -0.00077 0.00045 -0.00006
Cl8 -0.00029 -0.00187 0.00221
Cl9 0.00005 0.00014 -0.00040
Cl10 0.00072 -0.00048 0.00206
Cl11 -0.00062 -0.00028 0.00216
Cl12 0.00172 0.00247 0.00090
Ca1 0.00038 0.00198 -0.00307
Ca2 0.00234 0.00282 -0.00118
Ca3 0.00123 0.00230 -0.00555
Ca4 -0.00152 -0.00131 -0.00298
Ca5 -0.00199 -0.00388 -0.00490
Ca6 0.00151 0.00120 0.00001
Ca7 0.00297 -0.00398 -0.00489
Ca8 -0.00195 0.00058 -0.00106
Ca9 0.00118 -0.00034 -0.00242
Ca10 0.00208 -0.00530 -0.00111
Ca11 -0.00174 0.00612 -0.00259
Ca12 -0.00221 -0.00258 -0.00311

O7 moved by 0.00205 0.00226 -0.01469; energy -59130.443432
O1 -0.00735 0.01279 0.00548
O2 -0.00169 0.00452 0.00856
O3 0.00119 0.00288 0.00003
O4 0.01334 0.01100 0.00620
O5 -0.00269 0.00088 0.00167
O6 0.00603 -0.00303 0.00820
O7 -0.19632 -0.08651 0.20852
O8 0.00006 0.00199 0.00075
O9 0.00634 -0.00563 0.00770
O10 -0.00140 0.00188 0.00424
O11 0.00111 -0.00012 0.00341
O12 0.00199 0.00201 0.00873
Al1 0.00059 0.00196 -0.00817
Al2 0.09287 0.02197 -0.08592
Al3 0.00071 -0.00110 -0.00590
Al4 0.00053 -0.00796 -0.00146
Al5 0.02604 -0.02361 -0.04646
Al6 0.00449 -0.00333 -0.00010
Al7 0.03648 0.06577 -0.06034
Al8 -0.00058 0.00107 -0.00426
Al9 -0.00008 -0.00059 -0.00547
Al10 0.00187 -0.00379 -0.00188
Al11 -0.00598 0.00068 -0.00951
Al12 -0.00151 0.00100 -0.00737
S1 0.01132 0.00180 -0.02419
S2 -0.00206 0.00020 0.00121
S3 0.00050 0.00206 -0.00102
S4 0.00009 -0.00170 0.00203
S5 -0.00103 0.00060 -0.00074
S6 0.00438 -0.00934 -0.00252
S7 -0.00094 -0.00347 0.00183
S8 0.00942 0.01060 -0.01916
S9 0.00107 -0.00166 0.00012
S10 0.00055 0.00080 0.00259
S11 0.00018 -0.00096 0.00092
S12 -0.00006 -0.00055 0.00346
Cl1 0.00097 -0.00142 -0.00287
Cl2 -0.00100 0.00026 0.00015
Cl3 -0.00019 -0.00014 -0.00090
Cl4 -0.00086 -0.00012 -0.00032
Cl5 0.00086 0.00232 -0.00435
Cl6 0.00167 -0.00036 -0.00141
Cl7 -0.00128 0.00053 -0.00244
Cl8 0.00154 0.00216 -0.00378
Cl9 -0.00037 0.00111 -0.00274
Cl10 0.00031 -0.00072 -0.00053
Cl11 -0.00146 -0.00190 -0.00047
Cl12 0.00095 0.00042 -0.00306
Ca1 -0.00022 -0.00091 -0.00078
Ca2 -0.00385 -0.00496 0.00225
Ca3 0.00055 0.00266 0.00179
Ca4 -0.00156 -0.00183 0.00498
Ca5 0.00538 0.00144 0.00645
Ca6 0.00173 0.00051 0.00181
Ca7 -0.00493 0.00247 0.00350
Ca8 -0.00074 -0.00304 0.00275
Ca9 -0.00259 0.00158 0.00135
Ca10 -0.00211 0.00571 0.00084
Ca11 0.00356 -0.00292 0.00157
Ca12 0.00420 0.00404 0.00498

O8 moved by 0.01500 0.00000 0.00000; energy -59130.443289
O1 -0.00637 -0.00936 -0.00032
O2 -0.00467 -0.00444 -0.00234
O3 0.01646 0.01758 -0.00019
O4 0.00406 0.00151 -0.00056
O5 0.03787 -0.01534 -0.00191
O6 -0.00130 0.00046 -0.00035
O7 -0.00136 0.00116 0.00197
O8 -0.26536 0.00483 -0.12745
O9 -0.00074 0.00102 -0.00073
O10 0.02883 -0.00811 0.00611
O11 0.01734 0.01756 -0.00749
O12 0.00066 -0.00019 -0.00051
Al1 0.00349 -0.00564 0.00044
Al2 -0.00192 0.00002 0.00175
Al3 0.08542 0.00592 0.05502
Al4 -0.00405 0.00927 0.00842
Al5 0.00306 0.00053 -0.00451
Al6 0.05131 0.03268 0.02378
Al7 0.00310 0.00088 0.00046
Al8 0.06565 -0.04370 0.02438
Al9 -0.02243 -0.00677 0.00760
Al10 -0.01272 0.00153 0.00461
Al11 -0.00334 -0.00507 0.00126
Al12 -0.00035 -0.00106 0.00235
S1 -0.00034 0.00089 -0.00207
S2 -0.00094 0.00030 0.00116
S3 0.00171 -0.00081 -0.00374
S4 -0.00124 0.00023 0.00927
S5 0.00019 0.00751 0.00847
S6 0.00005 -0.00119 0.00108
S7 0.00008 -0.00600 0.00439
S8 -0.00040 -0.00144 0.00071
S9 0.00574 0.00145 -0.00615
S10 0.00198 -0.00033 -0.00119
S11 0.00007 0.00069 -0.00070
S12 -0.00012 0.00114 -0.00004
Cl1 -0.00003 0.00011 0.00026
Cl2 -0.00109 -0.00024 0.00284
Cl3 -0.00070 0.00075 0.00150
Cl4 -0.00092 -0.00067 0.00184
Cl5 0.00065 0.00059 -0.00146
Cl6 0.00138 -0.00099 0.00014
Cl7 -0.00050 0.00020 -0.00009
Cl8 0.00063 0.00035 -0.00061
Cl9 -0.00024 0.00125 -0.00103
Cl10 0.00041 -0.00065 0.00107
Cl11 -0.00057 -0.00090 0.00085
Cl12 0.00136 0.00137 -0.00071
Ca1 -0.00182 0.00045 -0.00303
Ca2 -0.00308 -0.00219 0.00012
Ca3 0.00121 0.00261 -0.00304
Ca4 -0.00192 -0.00143 -0.00014
Ca5 0.00140 -0.00121 0.00039
Ca6 -0.00187 0.00196 0.00016
Ca7 -0.00109 -0.00117 -0.00103
Ca8 0.00146 -0.00120 -0.00044
Ca9 0.00090 0.00170 -0.00059
Ca10 0.00190 -0.00045 0.00030
Ca11 0.00259 0.00048 -0.00050
Ca12 0.00046 0.00153 0.00020

O8 moved by -0.01500 0.00000 0.00000; energy -59130.443321
O1 0.00099 0.01186 0.00266
O2 0.00550 0.00402 0.00275
O3 -0.01201 -0.01220 -0.00622
O4 -0.00066 0.00230 -0.00001
O5 -0.04383 0.01724 -0.00047
O6 0.00104 -0.00137 0.00048
O7 -0.00193 0.00373 0.00304
O8 0.26000 -0.00864 0.11808
O9 0.00017 -0.00142 0.00135
O10 -0.03138 0.00722 -0.00484
O11 -0.01578 -0.01953 0.00737
O12 -0.00431 0.00238 0.00113
Al1 -0.00877 0.00678 0.00036
Al2 -0.00206 -0.00070 -0.00098
Al3 -0.07918 -0.00586 -0.04976
Al4 0.00736 -0.01159 -0.00483
Al5 -0.00098 -0.00354 -0.00317
Al6 -0.04824 -0.03562 -0.01765
Al7 0.00432 -0.00393 -0.00294
Al8 -0.06705 0.05212 -0.02197
Al9 0.02298 0.00782 -0.00968
Al10 0.01799 -0.00728 0.00103
Al11 0.00203 0.00558 -0.00367
Al12 0.00129 0.00025 0.00047
S1 0.00004 0.00182 -0.00077
S2 0.00016 -0.00183 0.00029
S3 -0.00117 0.00080 0.00212
S4 0.00202 -0.00167 -0.00746
S5 -0.00203 -0.00812 -0.01125
S6 0.00109 0.00055 0.00061
S7 -0.00114 0.00295 -0.00442
S8 -0.00024 -0.00114 0.00185
S9 -0.00510 -0.00379 0.00194
S10 -0.00151 -0.00049 0.00309
S11 -0.00044 -0.00065 0.00030
S12 -0.00071 -0.00025 0.00216
Cl1 0.00081 0.00012 -0.00090
Cl2 -0.00089 -0.00061 0.00085
Cl3 -0.00071 0.00036 0.00071
Cl4 -0.00104 0.00026 0.00018
Cl5 0.00070 0.00081 -0.00201
Cl6 0.00171 -0.00045 -0.00048
Cl7 -0.00156 0.00078 -0.00242
Cl8 0.00062 -0.00005 -0.00097
Cl9 -0.00009 0.00000 -0.00211
Cl10 0.00062 -0.00055 0.00047
Cl11 -0.00151 -0.00127 0.00084
Cl12 0.00131 0.00151 -0.00145
Ca1 0.00200 0.00061 -0.00083
Ca2 0.00158 0.00006 0.00095
Ca3 0.00056 0.00234 -0.00073
Ca4 -0.00116 -0.00171 0.00214
Ca5 0.00202 -0.00118 0.00121
Ca6 0.00508 -0.00025 0.00168
Ca7 -0.00089 -0.00032 -0.00035
Ca8 -0.00413 -0.00126 0.00213
Ca9 -0.00233 -0.00047 -0.00050
Ca10 -0.00189 0.00082 -0.00056
Ca11 -0.00077 0.00270 -0.00053
Ca12 0.00149 -0.00008 0.00166

O8 moved by -0.00317 0.01466 0.00001; energy -59130.442751
O1 -0.01000 0.03387 0.00181
O2 -0.00621 0.02927 0.00889
O3 0.01365 0.00650 0.00137
O4 0.00057 0.00680 0.00023
O5 -0.02528 -0.00070 -0.00053
O6 0.00144 0.00485 0.00024
O7 -0.00292 0.01161 0.00165
O8 0.06855 -0.33024 0.00996
O9 0.00112 0.00475 -0.00077
O10 -0.01873 -0.00541 -0.00496
O11 0.01629 0.00655 -0.00496
O12 -0.00298 0.00583 0.00012
Al1 -0.00983 -0.00819 -0.00589
Al2 -0.00104 -0.00760 -0.00001
Al3 -0.01136 0.03992 -0.00545
Al4 0.01566 -0.00505 -0.00334
Al5 -0.00068 -0.01389 0.00439
Al6 0.01978 0.10596 0.02419
Al7 0.01054 -0.01158 -0.00495
Al8 -0.06581 0.12389 -0.02748
Al9 0.00358 0.01819 -0.00165
Al10 0.00381 -0.00537 0.00573
Al11 -0.00175 -0.00673 0.00211
Al12 -0.00001 -0.00633 0.00115
S1 0.00004 0.00410 -0.00058
S2 0.00014 0.00075 0.00373
S3 -0.00125 -0.00051 0.00288
S4 0.00115 -0.00612 0.00108
S5 0.00463 0.00059 0.00793
S6 0.00005 0.00156 -0.00316
S7 -0.00455 0.00371 -0.00988
S8 -0.00118 0.00083 0.00340
S9 0.00277 -0.00102 -0.00603
S10 -0.00011 -0.00290 0.00084
S11 -0.00047 0.00230 -0.00014
S12 -0.00023 0.00187 -0.00085
Cl1 0.00072 0.00042 -0.00127
Cl2 -0.00095 -0.00061 0.00156
Cl3 -0.00087 0.00092 0.00114
Cl4 -0.00089 -0.00062 0.00106
Cl5 0.00063 0.00095 -0.00122
Cl6 0.00147 -0.00158 -0.00001
Cl7 -0.00065 -0.00040 -0.00039
Cl8 0.00062 0.00007 -0.00071
Cl9 -0.00039 0.00189 -0.00140
Cl10 0.00054 -0.00090 0.00052
Cl11 -0.00155 -0.00102 -0.00020
Cl12 0.00144 0.00186 -0.00135
Ca1 0.00017 0.00071 -0.00188
Ca2 -0.00128 -0.00425 -0.00035
Ca3 0.00092 0.00324 -0.00099
Ca4 -0.00164 -0.00132 0.00077
Ca5 0.00200 -0.00387 0.00132
Ca6 0.00162 0.00765 0.00242
Ca7 -0.00092 -0.00237 -0.00126
Ca8 -0.00053 -0.00147 -0.00161
Ca9 -0.00130 0.00207 0.00129
Ca10 -0.00124 -0.00291 0.00126
Ca11 0.00098 0.00257 -0.00207
Ca12 0.00173 -0.00312 0.00229

O8 moved by 0.00317 -0.01466 -0.00001; energy -59130.442778
O1 0.00486 -0.03221 0.00048
O2 0.00685 -0.02890 -0.00825
O3 -0.00921 -0.00148 -0.00788
O4 0.00288 -0.00294 -0.00077
O5 0.02003 0.00204 -0.00183
O6 -0.00174 -0.00576 -0.00009
O7 -0.00038 -0.00671 0.00339
O8 -0.05582 0.32795 -0.00538
O9 -0.00164 -0.00516 0.00140
O10 0.01567 0.00490 0.00608
O11 -0.01476 -0.00808 0.00478
O12 -0.00073 -0.00371 0.00050
Al1 0.00431 0.00938 0.00661
Al2 -0.00299 0.00691 0.00079
Al3 0.01085 -0.04076 0.00353
Al4 -0.01259 0.00251 0.00684
Al5 0.00282 0.01097 -0.01223
Al6 -0.02136 -0.11576 -0.02113
Al7 -0.00296 0.00849 0.00242
Al8 0.05795 -0.10901 0.02671
Al9 -0.00307 -0.01719 -0.00032
Al10 0.00151 -0.00026 -0.00020
Al11 0.00046 0.00716 -0.00453
Al12 0.00094 0.00554 0.00167
S1 -0.00033 -0.00138 -0.00227
S2 -0.00090 -0.00229 -0.00227
S3 0.00182 0.00051 -0.00449
S4 -0.00034 0.00466 0.00059
S5 -0.00656 -0.00113 -0.01070
S6 0.00109 -0.00219 0.00490
S7 0.00339 -0.00672 0.00973
S8 0.00053 -0.00340 -0.00080
S9 -0.00212 -0.00140 0.00192
S10 0.00058 0.00208 0.00101
S11 0.00010 -0.00227 -0.00027
S12 -0.00060 -0.00095 0.00297
Cl1 0.00007 -0.00020 0.00062
Cl2 -0.00104 -0.00024 0.00212
Cl3 -0.00054 0.00019 0.00107
Cl4 -0.00106 0.00023 0.00095
Cl5 0.00072 0.00046 -0.00225
Cl6 0.00162 0.00014 -0.00033
Cl7 -0.00141 0.00138 -0.00213
Cl8 0.00063 0.00021 -0.00087
Cl9 0.00006 -0.00064 -0.00174
Cl10 0.00049 -0.00028 0.00101
Cl11 -0.00053 -0.00115 0.00189
Cl12 0.00122 0.00102 -0.00080
Ca1 0.00002 0.00036 -0.00195
Ca2 -0.00022 0.00212 0.00144
Ca3 0.00085 0.00171 -0.00275
Ca4 -0.00144 -0.00183 0.00123
Ca5 0.00140 0.00148 0.00026
Ca6 0.00163 -0.00593 -0.00059
Ca7 -0.00106 0.00089 -0.00013
Ca8 -0.00215 -0.00098 0.00331
Ca9 -0.00011 -0.00088 -0.00237
Ca10 0.00122 0.00329 -0.00152
Ca11 0.00084 0.00065 0.00104
Ca12 0.00022 0.00457 -0.00041

O8 moved by -0.00205 -0.00226 0.01469; energy -59130.444104
O1 -0.00166 0.00014 -0.00664
O2 -0.00097 0.00280 -0.00537
O3 0.00621 0.00686 -0.00949
O4 0.00044 0.00040 -0.00360
O5 -0.00294 0.00430 -0.01099
O6 -0.00039 -0.00234 -0.00262
O7 -0.00111 0.00200 -0.00008
O8 -0.08695 0.02997 -0.16513
O9 0.00018 0.00030 -0.00262
O10 0.00308 -0.00180 -0.00501
O11 -0.00755 -0.01014 -0.00461
O12 -0.00232 0.00046 -0.00317
Al1 -0.00270 -0.00218 0.00466
Al2 -0.00222 0.00051 0.00487
Al3 0.04075 -0.00077 0.06705
Al4 0.00268 -0.00165 0.01068
Al5 0.00126 0.00032 0.00039
Al6 0.00782 0.00620 0.04344
Al7 0.00469 -0.00132 0.00233
Al8 0.02246 -0.03393 0.04649
Al9 0.00481 -0.00216 0.00388
Al10 0.00203 -0.00310 0.01199
Al11 0.00014 0.00406 0.00077
Al12 0.00039 0.00076 0.00596
S1 -0.00030 0.00063 -0.00308
S2 -0.00025 0.00054 -0.00001
S3 0.00047 0.00092 -0.00243
S4 0.00719 0.00230 0.02167
S5 0.00611 0.01069 0.00838
S6 0.00099 -0.00236 -0.00004
S7 0.00313 -0.00894 0.00498
S8 -0.00056 -0.00111 0.00008
S9 -0.00466 -0.00431 -0.00190
S10 -0.00050 -0.00019 0.00071
S11 0.00001 -0.00027 -0.00186
S12 -0.00064 -0.00036 0.00077
Cl1 -0.00019 0.00028 0.00151
Cl2 -0.00144 -0.00003 0.00458
Cl3 -0.00091 0.00088 0.00236
Cl4 -0.00112 -0.00150 0.00354
Cl5 0.00063 0.00052 -0.00037
Cl6 0.00130 -0.00116 0.00142
Cl7 -0.00052 0.00041 0.00103
Cl8 0.00074 0.00112 -0.00003
Cl9 -0.00028 0.00127 -0.00054
Cl10 0.00090 -0.00072 0.00245
Cl11 -0.00024 -0.00119 0.00270
Cl12 0.00159 0.00130 -0.00003
Ca1 -0.00309 -0.00033 -0.00590
Ca2 -0.00281 -0.00347 -0.00072
Ca3 0.00109 0.00263 -0.00619
Ca4 -0.00193 -0.00114 -0.00256
Ca5 0.00159 -0.00074 -0.00023
Ca6 -0.00039 0.00048 -0.00152
Ca7 -0.00111 -0.00112 -0.00165
Ca8 0.00103 -0.00173 -0.00234
Ca9 0.00127 0.00395 -0.00294
Ca10 0.00072 0.00237 -0.00177
Ca11 0.00344 -0.00218 -0.00220
Ca12 0.00059 0.00287 -0.00107

O8 moved by 0.00205 0.00226 -0.01469; energy -59130.444177
O1 -0.00366 0.00244 0.00897
O2 0.00178 -0.00319 0.00578
O3 -0.00189 -0.00180 0.00289
O4 0.00297 0.00346 0.00305
O5 -0.00196 -0.00295 0.00863
O6 0.00012 0.00145 0.00274
O7 -0.00218 0.00290 0.00509
O8 0.08342 -0.03259 0.15804
O9 -0.00074 -0.00072 0.00326
O10 -0.00627 0.00120 0.00601
O11 0.00915 0.00853 0.00433
O12 -0.00134 0.00166 0.00381
Al1 -0.00266 0.00339 -0.00382
Al2 -0.00177 -0.00120 -0.00413
Al3 -0.03705 0.00048 -0.06642
Al4 0.00062 -0.00087 -0.00722
Al5 0.00084 -0.00332 -0.00805
Al6 -0.00475 -0.00718 -0.03639
Al7 0.00276 -0.00169 -0.00479
Al8 -0.02348 0.03970 -0.04239
Al9 -0.00423 0.00316 -0.00571
Al10 0.00322 -0.00251 -0.00651
Al11 -0.00144 -0.00362 -0.00316
Al12 0.00054 -0.00156 -0.00318
S1 0.00000 0.00209 0.00026
S2 -0.00052 -0.00207 0.00143
S3 0.00007 -0.00092 0.00085
S4 -0.00620 -0.00368 -0.01940
S5 -0.00813 -0.01142 -0.01126
S6 0.00015 0.00171 0.00171
S7 -0.00431 0.00602 -0.00510
S8 -0.00008 -0.00147 0.00247
S9 0.00538 0.00196 -0.00224
S10 0.00095 -0.00063 0.00111
S11 -0.00039 0.00030 0.00147
S12 -0.00019 0.00127 0.00132
Cl1 0.00097 -0.00005 -0.00214
Cl2 -0.00055 -0.00081 -0.00087
Cl3 -0.00050 0.00023 -0.00016
Cl4 -0.00083 0.00109 -0.00150
Cl5 0.00071 0.00088 -0.00310
Cl6 0.00179 -0.00029 -0.00175
Cl7 -0.00154 0.00056 -0.00353
Cl8 0.00051 -0.00081 -0.00155
Cl9 -0.00005 -0.00002 -0.00260
Cl10 0.00014 -0.00047 -0.00091
Cl11 -0.00184 -0.00099 -0.00101
Cl12 0.00108 0.00157 -0.00213
Ca1 0.00322 0.00138 0.00204
Ca2 0.00132 0.00135 0.00179
Ca3 0.00069 0.00232 0.00242
Ca4 -0.00115 -0.00199 0.00456
Ca5 0.00183 -0.00164 0.00183
Ca6 0.00364 0.00124 0.00334
Ca7 -0.00087 -0.00037 0.00028
Ca8 -0.00372 -0.00072 0.00403
Ca9 -0.00265 -0.00269 0.00185
Ca10 -0.00073 -0.00200 0.00151
Ca11 -0.00159 0.00532 0.00118
Ca12 0.00137 -0.00143 0.00294

O9 moved by 0.01500 0.00000 0.00000; energy -59130.442633
O1 0.00015 0.00074 0.00109
O2 0.02092 0.02021 -0.00373
O3 -0.00277 -0.00417 -0.00059
O4 -0.00231 -0.00652 0.00029
O5 0.00042 -0.00048 -0.00040
O6 0.02041 0.01831 0.00412
O7 0.03061 -0.00962 -0.00158
O8 -0.00075 0.00112 -0.00162
O9 -0.35391 0.00306 0.03736
O10 -0.00145 -0.00159 0.00040
O11 -0.00030 0.00055 0.00015
O12 0.03388 -0.01137 0.00156
Al1 0.03808 0.01531 -0.01324
Al2 0.08217 -0.04703 0.02516
Al3 0.00220 0.00097 -0.00122
Al4 0.00016 0.00160 0.00109
Al5 -0.01227 0.00514 -0.00301
Al6 0.00024 -0.00213 0.00304
Al7 -0.01884 -0.00736 -0.00271
Al8 -0.00322 -0.00331 -0.00402
Al9 0.00040 0.00064 -0.00155
Al10 0.00256 0.01019 0.00507
Al11 0.00816 -0.00596 -0.00291
Al12 0.14711 0.02582 -0.03526
S1 0.00178 -0.00250 0.00928
S2 -0.00460 0.00032 -0.00347
S3 0.00008 -0.00137 -0.00032
S4 0.00008 -0.00053 0.00111
S5 -0.00085 0.00021 -0.00137
S6 0.00206 -0.00096 0.00073
S7 0.00085 -0.00105 0.00098
S8 0.00194 -0.00115 0.00139
S9 -0.00025 -0.00311 -0.00409
S10 0.00039 -0.00026 0.00119
S11 0.00517 0.00341 -0.01379
S12 -0.00132 0.00055 0.00194
Cl1 0.00041 0.00032 -0.00034
Cl2 -0.00089 -0.00015 0.00145
Cl3 -0.00065 0.00035 0.00087
Cl4 -0.00097 -0.00018 0.00089
Cl5 0.00041 0.00024 -0.00136
Cl6 0.00155 -0.00089 -0.00031
Cl7 -0.00109 0.00048 -0.00141
Cl8 0.00045 0.00025 -0.00099
Cl9 0.00077 0.00165 -0.00275
Cl10 0.00050 -0.00056 0.00071
Cl11 -0.00099 -0.00151 0.00030
Cl12 0.00127 0.00135 -0.00118
Ca1 0.00030 0.00008 -0.00175
Ca2 0.00295 -0.00235 0.00111
Ca3 0.00111 0.00240 -0.00140
Ca4 -0.00145 -0.00134 0.00122
Ca5 0.00139 -0.00050 0.00206
Ca6 0.00095 0.00127 0.00122
Ca7 -0.00029 0.00012 -0.00068
Ca8 -0.00219 -0.00086 0.00053
Ca9 -0.00101 0.00053 -0.00050
Ca10 0.00410 -0.00065 -0.00045
Ca11 0.00031 0.00136 0.00023
Ca12 -0.00390 0.00084 0.00144

O9 moved by -0.01500 0.00000 0.00000; energy -59130.442696
O1 -0.00542 0.00176 0.00126
O2 -0.02024 -0.02094 0.00428
O3 0.00702 0.00937 -0.00598
O4 0.00579 0.01025 -0.00080
O5 -0.00551 0.00185 -0.00198
O6 -0.02052 -0.01885 -0.00393
O7 -0.03453 0.01488 0.00669
O8 0.00016 -0.00151 -0.00284
O9 0.34243 -0.01313 -0.02811
O10 -0.00168 0.00099 0.00068
O11 0.00192 -0.00215 -0.00034
O12 -0.03681 0.01315 -0.00097
Al1 -0.04292 -0.01393 0.01386
Al2 -0.09005 0.05164 -0.02743
Al3 -0.00195 -0.00190 0.00007
Al4 0.00306 -0.00410 0.00240
Al5 0.01435 -0.00824 -0.00476
Al6 0.00261 0.00049 0.00353
Al7 0.02629 0.00441 0.00007
Al8 0.00299 0.00814 0.00783
Al9 0.00018 0.00035 -0.00040
Al10 0.00281 -0.01568 0.00047
Al11 -0.00934 0.00642 0.00046
Al12 -0.13215 -0.02263 0.03289
S1 -0.00203 0.00523 -0.01214
S2 0.00390 -0.00181 0.00475
S3 0.00046 0.00137 -0.00127
S4 0.00081 -0.00089 0.00078
S5 -0.00109 -0.00083 -0.00141
S6 -0.00091 0.00035 0.00099
S7 -0.00196 -0.00199 -0.00104
S8 -0.00257 -0.00144 0.00124
S9 0.00089 0.00074 -0.00003
S10 0.00007 -0.00056 0.00067
S11 -0.00558 -0.00335 0.01329
S12 0.00047 0.00034 0.00017
Cl1 0.00037 -0.00009 -0.00030
Cl2 -0.00110 -0.00068 0.00224
Cl3 -0.00076 0.00076 0.00133
Cl4 -0.00098 -0.00022 0.00114
Cl5 0.00093 0.00116 -0.00211
Cl6 0.00154 -0.00056 -0.00003
Cl7 -0.00096 0.00049 -0.00110
Cl8 0.00080 0.00004 -0.00059
Cl9 -0.00109 -0.00040 -0.00039
Cl10 0.00053 -0.00063 0.00083
Cl11 -0.00109 -0.00066 0.00139
Cl12 0.00139 0.00152 -0.00097
Ca1 -0.00013 0.00096 -0.00211
Ca2 -0.00443 0.00023 -0.00003
Ca3 0.00067 0.00255 -0.00235
Ca4 -0.00163 -0.00179 0.00078
Ca5 0.00199 -0.00186 -0.00048
Ca6 0.00230 0.00045 0.00061
Ca7 -0.00164 -0.00159 -0.00070
Ca8 -0.00050 -0.00159 0.00117
Ca9 -0.00038 0.00070 -0.00058
Ca10 -0.00410 0.00102 0.00017
Ca11 0.00149 0.00180 -0.00126
Ca12 0.00585 0.00059 0.00043

O9 moved by -0.00317 0.01466 0.00001; energy -59130.443213
O1 -0.00451 0.00522 0.00085
O2 0.01610 0.00558 -0.00306
O3 -0.00011 0.02702 -0.00900
O4 -0.00846 0.03824 -0.00379
O5 -0.00349 0.00481 -0.00056
O6 0.01527 0.00524 0.00374
O7 -0.01752 -0.00194 0.00648
O8 0.00097 0.00474 -0.00089
O9 0.08675 -0.26287 0.11925
O10 -0.00288 0.00801 0.00285
O11 0.00219 0.00429 0.00068
O12 -0.02500 -0.00051 0.00153
Al1 0.00175 0.08023 -0.04013
Al2 -0.07123 0.09587 -0.03748
Al3 -0.00322 -0.01203 0.00055
Al4 0.00725 -0.01330 0.00522
Al5 0.00013 -0.00510 -0.00850
Al6 0.00112 -0.00612 0.00339
Al7 0.00670 0.01385 0.00103
Al8 -0.00165 -0.00373 -0.00408
Al9 0.00104 -0.00574 -0.00123
Al10 0.01160 -0.01168 -0.00436
Al11 -0.00926 -0.01187 -0.01212
Al12 -0.00552 0.03895 -0.00690
S1 -0.00419 0.00065 -0.01055
S2 0.00263 -0.00315 -0.00749
S3 -0.00001 0.00324 -0.00288
S4 0.00121 0.00130 -0.00094
S5 -0.00099 0.00129 -0.00151
S6 0.00059 0.00054 0.00371
S7 -0.00038 -0.00248 0.00311
S8 -0.00008 -0.00383 0.00058
S9 -0.00173 0.00195 0.00489
S10 -0.00006 0.00119 0.00056
S11 0.00429 -0.00543 -0.00406
S12 0.00034 0.00068 0.00534
Cl1 0.00089 -0.00075 -0.00091
Cl2 -0.00090 0.00007 0.00097
Cl3 -0.00054 -0.00020 0.00055
Cl4 -0.00097 0.00020 0.00070
Cl5 0.00082 0.00137 -0.00266
Cl6 0.00157 -0.00024 -0.00031
Cl7 -0.00120 0.00090 -0.00128
Cl8 0.00057 0.00010 -0.00115
Cl9 -0.00038 0.00105 -0.00215
Cl10 0.00042 -0.00030 0.00055
Cl11 -0.00133 -0.00201 0.00082
Cl12 0.00134 0.00099 -0.00114
Ca1 0.00050 -0.00020 -0.00093
Ca2 -0.00195 -0.00298 0.00226
Ca3 0.00061 0.00229 -0.00109
Ca4 -0.00176 -0.00205 0.00173
Ca5 0.00167 0.00233 -0.00053
Ca6 0.00278 -0.00143 -0.00051
Ca7 -0.00017 0.00182 0.00033
Ca8 -0.00093 -0.00261 0.00157
Ca9 -0.00104 -0.00165 -0.00107
Ca10 -0.00098 0.00549 -0.00315
Ca11 -0.00037 0.00051 0.00078
Ca12 0.00171 0.00421 0.00241

O9 moved by 0.00317 -0.01466 -0.00001; energy -59130.443231
O1 -0.00083 -0.00277 0.00152
O2 -0.01545 -0.00587 0.00357
O3 0.00450 -0.02248 0.00266
O4 0.01162 -0.03347 0.00315
O5 -0.00155 -0.00338 -0.00183
O6 -0.01544 -0.00624 -0.00358
O7 0.01413 0.00677 -0.00148
O8 -0.00160 -0.00513 -0.00359
O9 -0.07659 0.26199 -0.12001
O10 -0.00025 -0.00862 -0.00176
O11 -0.00052 -0.00591 -0.00087
O12 0.02161 0.00272 -0.00091
Al1 -0.00913 -0.08399 0.04590
Al2 0.06010 -0.09103 0.03412
Al3 0.00358 0.01123 -0.00173
Al4 -0.00391 0.01074 -0.00165
Al5 0.00204 0.00214 0.00079
Al6 0.00172 0.00452 0.00320
Al7 0.00079 -0.01690 -0.00353
Al8 0.00147 0.00851 0.00788
Al9 -0.00052 0.00673 -0.00072
Al10 -0.00653 0.00608 0.00999
Al11 0.00778 0.01230 0.00960
Al12 0.00520 -0.04009 0.01009
S1 0.00390 0.00201 0.00768
S2 -0.00339 0.00171 0.00884
S3 0.00054 -0.00324 0.00124
S4 -0.00034 -0.00274 0.00287
S5 -0.00094 -0.00191 -0.00129
S6 0.00054 -0.00118 -0.00201
S7 -0.00073 -0.00054 -0.00316
S8 -0.00056 0.00126 0.00199
S9 0.00241 -0.00435 -0.00910
S10 0.00052 -0.00201 0.00131
S11 -0.00474 0.00540 0.00377
S12 -0.00116 0.00021 -0.00320
Cl1 -0.00011 0.00098 0.00028
Cl2 -0.00108 -0.00090 0.00272
Cl3 -0.00087 0.00131 0.00166
Cl4 -0.00099 -0.00061 0.00133
Cl5 0.00052 0.00002 -0.00080
Cl6 0.00152 -0.00120 -0.00004
Cl7 -0.00085 0.00007 -0.00124
Cl8 0.00068 0.00020 -0.00042
Cl9 0.00006 0.00018 -0.00098
Cl10 0.00062 -0.00089 0.00099
Cl11 -0.00075 -0.00015 0.00087
Cl12 0.00132 0.00188 -0.00101
Ca1 -0.00033 0.00124 -0.00295
Ca2 0.00045 0.00091 -0.00117
Ca3 0.00117 0.00265 -0.00267
Ca4 -0.00132 -0.00108 0.00027
Ca5 0.00174 -0.00469 0.00211
Ca6 0.00045 0.00314 0.00234
Ca7 -0.00179 -0.00329 -0.00170
Ca8 -0.00176 0.00018 0.00014
Ca9 -0.00036 0.00290 -0.00002
Ca10 0.00097 -0.00517 0.00287
Ca11 0.00219 0.00264 -0.00181
Ca12 0.00027 -0.00280 -0.00057

O9 moved by -0.00205 -0.00226 0.01469; energy -59130.443512
O1 -0.00168 0.00112 -0.00189
O2 -0.01249 -0.01101 -0.00567
O3 0.00583 -0.00931 -0.00693
O4 0.00369 -0.00530 -0.00780
O5 -0.00303 -0.00005 -0.00476
O6 -0.00273 -0.00108 -0.00831
O7 -0.00856 0.00907 -0.00473
O8 -0.00144 -0.00248 -0.00583
O9 0.07831 0.16861 -0.20457
O10 -0.00115 -0.00368 -0.00284
O11 0.00116 -0.00169 -0.00300
O12 -0.00224 0.00292 -0.00903
Al1 -0.02372 -0.06433 0.07897
Al2 0.02259 -0.04088 0.05409
Al3 0.00129 0.00488 0.00274
Al4 0.00035 0.00218 0.00583
Al5 0.00285 -0.00378 0.00051
Al6 0.00165 0.00089 0.00773
Al7 0.01017 -0.00403 0.00347
Al8 0.00110 0.00644 0.01197
Al9 -0.00008 0.00214 0.00248
Al10 0.00046 -0.00298 0.01314
Al11 -0.00014 -0.00148 0.00735
Al12 -0.05816 -0.02637 0.05811
S1 0.00741 -0.00321 0.00729
S2 -0.00531 -0.00681 0.02260
S3 0.00028 -0.00130 -0.00194
S4 0.00029 -0.00274 0.00087
S5 -0.00124 -0.00173 -0.00300
S6 -0.00002 0.00016 -0.00128
S7 -0.00051 0.00040 -0.00358
S8 -0.00152 -0.00042 0.00041
S9 -0.00140 0.00171 -0.00433
S10 0.00015 -0.00131 -0.00002
S11 -0.01516 -0.00270 0.01501
S12 0.00046 0.00294 -0.00006
Cl1 -0.00052 0.00140 0.00205
Cl2 -0.00136 -0.00221 0.00475
Cl3 -0.00138 0.00199 0.00367
Cl4 -0.00111 -0.00059 0.00232
Cl5 0.00045 -0.00059 0.00049
Cl6 0.00143 -0.00100 0.00101
Cl7 -0.00075 0.00038 -0.00017
Cl8 0.00100 -0.00035 0.00048
Cl9 -0.00037 -0.00141 0.00130
Cl10 0.00078 -0.00057 0.00202
Cl11 -0.00041 0.00042 0.00269
Cl12 0.00187 0.00223 0.00036
Ca1 -0.00067 0.00257 -0.00391
Ca2 -0.00135 0.00449 -0.00193
Ca3 0.00112 0.00261 -0.00601
Ca4 -0.00114 -0.00137 -0.00285
Ca5 0.00418 -0.00623 -0.00090
Ca6 0.00210 0.00079 0.00016
Ca7 -0.00453 -0.00409 -0.00488
Ca8 -0.00139 0.00147 -0.00047
Ca9 -0.00097 0.00075 -0.00151
Ca10 -0.00147 -0.00595 -0.00566
Ca11 0.00444 0.00517 -0.00226
Ca12 0.00264 -0.00467 -0.00379

O9 moved by 0.00205 0.00226 -0.01469; energy -59130.443529
O1 -0.00361 0.00131 0.00427
O2 0.01326 0.01064 0.00599
O3 -0.00148 0.01439 0.00032
O4 -0.00023 0.00896 0.00735
O5 -0.00204 0.00148 0.00238
O6 0.00228 0.00003 0.00843
O7 0.00536 -0.00419 0.00967
O8 0.00083 0.00209 0.00136
O9 -0.07856 -0.16317 0.20038
O10 -0.00198 0.00304 0.00391
O11 0.00047 0.00004 0.00280
O12 -0.00158 -0.00071 0.00963
Al1 0.01650 0.05838 -0.07365
Al2 -0.02780 0.04117 -0.05318
Al3 -0.00101 -0.00576 -0.00387
Al4 0.00288 -0.00463 -0.00237
Al5 -0.00071 0.00086 -0.00819
Al6 0.00119 -0.00247 -0.00118
Al7 -0.00264 0.00097 -0.00585
Al8 -0.00130 -0.00166 -0.00820
Al9 0.00063 -0.00114 -0.00439
Al10 0.00479 -0.00273 -0.00761
Al11 -0.00115 0.00205 -0.00966
Al12 0.06194 0.02613 -0.05519
S1 -0.00784 0.00601 -0.01023
S2 0.00447 0.00516 -0.02073
S3 0.00026 0.00130 0.00037
S4 0.00059 0.00129 0.00101
S5 -0.00069 0.00112 0.00024
S6 0.00115 -0.00080 0.00294
S7 -0.00060 -0.00343 0.00356
S8 0.00088 -0.00215 0.00211
S9 0.00207 -0.00409 0.00021
S10 0.00031 0.00048 0.00185
S11 0.01509 0.00283 -0.01571
S12 -0.00129 -0.00202 0.00214
Cl1 0.00131 -0.00117 -0.00269
Cl2 -0.00063 0.00136 -0.00105
Cl3 -0.00003 -0.00087 -0.00146
Cl4 -0.00084 0.00019 -0.00029
Cl5 0.00089 0.00199 -0.00396
Cl6 0.00165 -0.00045 -0.00134
Cl7 -0.00130 0.00060 -0.00233
Cl8 0.00026 0.00064 -0.00206
Cl9 0.00005 0.00266 -0.00445
Cl10 0.00025 -0.00063 -0.00049
Cl11 -0.00167 -0.00260 -0.00100
Cl12 0.00079 0.00065 -0.00252
Ca1 0.00082 -0.00150 0.00005
Ca2 -0.00012 -0.00663 0.00300
Ca3 0.00066 0.00235 0.00224
Ca4 -0.00193 -0.00177 0.00485
Ca5 -0.00075 0.00380 0.00250
Ca6 0.00115 0.00092 0.00166
Ca7 0.00252 0.00257 0.00350
Ca8 -0.00130 -0.00393 0.00216
Ca9 -0.00044 0.00049 0.00044
Ca10 0.00148 0.00637 0.00544
Ca11 -0.00257 -0.00197 0.00124
Ca12 -0.00070 0.00614 0.00565

O10 moved by 0.01500 0.00000 0.00000; energy -59130.442720
O1 0.01267 0.01715 0.00533
O2 0.00326 -0.00049 0.00044
O3 -0.00174 -0.00574 -0.00390
O4 -0.00312 -0.00602 -0.00333
O5 0.01830 0.01970 -0.00782
O6 0.00281 -0.00189 -0.00065
O7 -0.00230 0.00376 0.00245
O8 0.02953 -0.01112 0.00496
O9 -0.00016 -0.00152 0.00054
O10 -0.34066 0.00510 -0.02685
O11 0.03624 -0.01293 -0.00299
O12 -0.00299 0.00249 0.00022
Al1 -0.00429 0.00346 0.00061
Al2 0.00002 0.00126 0.00103
Al3 0.08843 -0.04613 -0.02127
Al4 0.04302 0.01068 0.01468
Al5 -0.00238 -0.00679 -0.00051
Al6 -0.01960 -0.00641 0.00675
Al7 0.00262 -0.00307 -0.00127
Al8 -0.01294 0.00833 0.00195
Al9 0.13392 0.02490 0.02872
Al10 0.01215 -0.00947 0.00404
Al11 -0.00178 0.01373 -0.00427
Al12 0.00056 -0.00015 0.00196
S1 -0.00044 0.00136 -0.00157
S2 -0.00032 -0.00161 0.00019
S3 -0.00480 0.00025 -0.00061
S4 0.00558 -0.00469 -0.00870
S5 0.00091 -0.00018 -0.00154
S6 0.00334 0.00324 -0.00266
S7 0.00051 -0.00147 -0.00064
S8 0.00001 -0.00039 0.00127
S9 -0.00127 -0.00159 -0.00156
S10 0.00667 0.00585 0.01408
S11 -0.00014 -0.00001 -0.00040
S12 -0.00016 -0.00176 0.00314
Cl1 0.00044 0.00018 -0.00026
Cl2 -0.00092 -0.00068 0.00126
Cl3 -0.00093 0.00047 0.00118
Cl4 -0.00111 -0.00013 0.00070
Cl5 0.00076 0.00073 -0.00165
Cl6 0.00164 -0.00070 -0.00016
Cl7 -0.00118 0.00047 -0.00118
Cl8 0.00052 0.00069 -0.00045
Cl9 -0.00024 0.00057 -0.00153
Cl10 0.00104 -0.00095 0.00194
Cl11 -0.00103 -0.00113 0.00102
Cl12 0.00161 0.00158 -0.00139
Ca1 0.00442 0.00047 -0.00270
Ca2 -0.00068 -0.00126 0.00085
Ca3 0.00031 0.00224 -0.00204
Ca4 -0.00143 -0.00162 0.00098
Ca5 0.00312 -0.00176 0.00135
Ca6 0.00202 0.00089 0.00155
Ca7 -0.00111 -0.00038 -0.00081
Ca8 -0.00136 -0.00115 0.00057
Ca9 -0.00509 0.00161 -0.00070
Ca10 -0.00040 0.00032 -0.00036
Ca11 -0.00296 0.00100 -0.00085
Ca12 0.00110 0.00068 0.00084

O10 moved by -0.01500 0.00000 0.00000; energy -59130.442811
O1 -0.01802 -0.01501 -0.00310
O2 -0.00244 0.00022 0.00002
O3 0.00614 0.01073 -0.00269
O4 0.00645 0.01000 0.00280
O5 -0.02321 -0.01792 0.00536
O6 -0.00310 0.00095 0.00078
O7 -0.00098 0.00114 0.00257
O8 -0.03068 0.01105 -0.00960
O9 -0.00039 0.00112 0.00008
O10 0.32874 -0.01626 0.01970
O11 -0.03389 0.01097 0.00281
O12 -0.00070 -0.00033 0.00040
Al1 -0.00111 -0.00227 0.00020
Al2 -0.00406 -0.00199 -0.00027
Al3 -0.09343 0.05104 0.02325
Al4 -0.03930 -0.01277 -0.01079
Al5 0.00444 0.00384 -0.00725
Al6 0.02243 0.00489 -0.00002
Al7 0.00486 0.00000 -0.00122
Al8 0.01272 -0.00364 0.00190
Al9 -0.12016 -0.01985 -0.02610
Al10 -0.00676 0.00382 0.00152
Al11 0.00059 -0.01309 0.00186
Al12 0.00040 -0.00064 0.00086
S1 0.00015 0.00137 -0.00126
S2 -0.00046 0.00008 0.00124
S3 0.00535 -0.00019 -0.00079
S4 -0.00469 0.00326 0.01066
S5 -0.00285 -0.00046 -0.00131
S6 -0.00216 -0.00388 0.00436
S7 -0.00162 -0.00154 0.00056
S8 -0.00065 -0.00218 0.00129
S9 0.00194 -0.00081 -0.00256
S10 -0.00623 -0.00664 -0.01214
S11 -0.00024 0.00004 0.00000
S12 -0.00068 0.00265 -0.00102
Cl1 0.00034 0.00005 -0.00038
Cl2 -0.00107 -0.00017 0.00245
Cl3 -0.00049 0.00064 0.00103
Cl4 -0.00084 -0.00028 0.00134
Cl5 0.00057 0.00067 -0.00180
Cl6 0.00145 -0.00075 -0.00017
Cl7 -0.00088 0.00051 -0.00133
Cl8 0.00074 -0.00039 -0.00113
Cl9 -0.00008 0.00068 -0.00161
Cl10 0.00000 -0.00024 -0.00040
Cl11 -0.00105 -0.00105 0.00067
Cl12 0.00105 0.00130 -0.00077
Ca1 -0.00426 0.00058 -0.00117
Ca2 -0.00076 -0.00087 0.00023
Ca3 0.00146 0.00271 -0.00173
Ca4 -0.00164 -0.00151 0.00100
Ca5 0.00030 -0.00063 0.00025
Ca6 0.00126 0.00085 0.00028
Ca7 -0.00087 -0.00111 -0.00057
Ca8 -0.00138 -0.00130 0.00112
Ca9 0.00368 -0.00037 -0.00040
Ca10 0.00039 0.00004 0.00010
Ca11 0.00479 0.00218 -0.00017
Ca12 0.00085 0.00076 0.00103

O10 moved by -0.00317 0.01466 0.00001; energy -59130.443246
O1 0.00846 0.00487 0.00401
O2 -0.00159 0.00370 0.00040
O3 -0.00856 0.03894 -0.00029
O4 -0.00195 0.02990 0.00714
O5 0.01190 0.00516 -0.00588
O6 -0.00117 0.00372 -0.00013
O7 -0.00022 0.00749 0.00134
O8 -0.01421 -0.00465 -0.00737
O9 -0.00156 0.00811 -0.00204
O10 0.08482 -0.25875 -0.11598
O11 -0.02163 -0.00238 0.00005
O12 -0.00032 0.00610 -0.00041
Al1 0.00345 -0.01094 -0.00128
Al2 -0.00504 -0.01176 -0.00228
Al3 -0.06924 0.08775 0.03251
Al4 0.00445 0.08068 0.04891
Al5 -0.00007 -0.00760 -0.00014
Al6 0.00422 0.01305 0.00024
Al7 0.00336 -0.00676 -0.00143
Al8 -0.00082 -0.00070 0.00663
Al9 -0.00207 0.04108 0.00792
Al10 -0.00565 -0.01566 0.01348
Al11 0.00924 -0.00869 0.00656
Al12 0.00116 -0.00663 0.00136
S1 0.00032 0.00373 0.00066
S2 -0.00097 0.00212 0.00276
S3 0.00176 -0.00084 0.00921
S4 -0.00431 -0.00056 0.00838
S5 -0.00107 -0.00246 -0.00063
S6 0.00327 0.00137 -0.00424
S7 -0.00058 -0.00054 -0.00232
S8 -0.00060 0.00078 0.00140
S9 -0.00004 0.00144 -0.00897
S10 0.00508 -0.00375 0.00546
S11 -0.00052 0.00187 0.00016
S12 -0.00124 0.00202 -0.00304
Cl1 0.00017 0.00052 -0.00017
Cl2 -0.00108 -0.00024 0.00288
Cl3 -0.00077 0.00098 0.00108
Cl4 -0.00101 -0.00116 0.00171
Cl5 0.00049 0.00087 -0.00071
Cl6 0.00154 -0.00174 0.00061
Cl7 -0.00083 0.00005 -0.00084
Cl8 0.00055 0.00092 -0.00053
Cl9 -0.00011 0.00118 -0.00132
Cl10 0.00075 -0.00124 0.00168
Cl11 -0.00083 -0.00080 0.00054
Cl12 0.00130 0.00160 -0.00150
Ca1 -0.00062 0.00047 -0.00435
Ca2 0.00078 -0.00260 -0.00094
Ca3 0.00095 0.00312 -0.00286
Ca4 -0.00135 -0.00080 0.00025
Ca5 0.00186 -0.00413 0.00187
Ca6 0.00140 0.00478 0.00182
Ca7 -0.00104 -0.00316 -0.00073
Ca8 -0.00288 -0.00124 -0.00094
Ca9 -0.00075 0.00624 0.00074
Ca10 0.00072 -0.00259 0.00045
Ca11 0.00194 -0.00118 -0.00148
Ca12 0.00076 -0.00109 0.00057

O10 moved by 0.00317 -0.01466 -0.00001; energy -59130.443254
O1 -0.01384 -0.00239 -0.00169
O2 0.00233 -0.00403 0.00004
O3 0.01261 -0.03287 -0.00613
O4 0.00547 -0.02672 -0.00792
O5 -0.01689 -0.00385 0.00348
O6 0.00093 -0.00461 0.00028
O7 -0.00310 -0.00261 0.00369
O8 0.01350 0.00421 0.00289
O9 0.00101 -0.00854 0.00266
O10 -0.07781 0.25854 0.11951
O11 0.02350 0.00084 -0.00024
O12 -0.00331 -0.00396 0.00104
Al1 -0.00873 0.01208 0.00203
Al2 0.00111 0.01114 0.00309
Al3 0.06255 -0.08409 -0.03035
Al4 -0.00303 -0.08795 -0.05075
Al5 0.00219 0.00459 -0.00761
Al6 -0.00136 -0.01466 0.00632
Al7 0.00412 0.00373 -0.00108
Al8 0.00069 0.00552 -0.00285
Al9 0.00159 -0.04047 -0.01017
Al10 0.01073 0.00994 -0.00781
Al11 -0.01072 0.00919 -0.00905
Al12 -0.00026 0.00583 0.00146
S1 -0.00063 -0.00102 -0.00352
S2 0.00018 -0.00364 -0.00129
S3 -0.00123 0.00092 -0.01073
S4 0.00518 -0.00092 -0.00646
S5 -0.00086 0.00184 -0.00216
S6 -0.00214 -0.00197 0.00595
S7 -0.00053 -0.00250 0.00228
S8 -0.00004 -0.00336 0.00118
S9 0.00072 -0.00381 0.00478
S10 -0.00468 0.00284 -0.00370
S11 0.00016 -0.00183 -0.00057
S12 0.00043 -0.00111 0.00518
Cl1 0.00061 -0.00030 -0.00047
Cl2 -0.00091 -0.00061 0.00081
Cl3 -0.00065 0.00014 0.00113
Cl4 -0.00094 0.00076 0.00032
Cl5 0.00085 0.00053 -0.00275
Cl6 0.00155 0.00029 -0.00095
Cl7 -0.00122 0.00093 -0.00167
Cl8 0.00070 -0.00064 -0.00105
Cl9 -0.00021 0.00007 -0.00183
Cl10 0.00028 0.00005 -0.00016
Cl11 -0.00125 -0.00137 0.00115
Cl12 0.00136 0.00128 -0.00065
Ca1 0.00076 0.00060 0.00052
Ca2 -0.00225 0.00047 0.00203
Ca3 0.00083 0.00184 -0.00089
Ca4 -0.00172 -0.00234 0.00174
Ca5 0.00157 0.00173 -0.00028
Ca6 0.00184 -0.00305 0.00000
Ca7 -0.00095 0.00167 -0.00066
Ca8 0.00017 -0.00122 0.00263
Ca9 -0.00065 -0.00504 -0.00182
Ca10 -0.00072 0.00296 -0.00070
Ca11 -0.00008 0.00440 0.00047
Ca12 0.00119 0.00254 0.00131

O10 moved by -0.00205 -0.00226 0.01469; energy -59130.444169
O1 0.00107 0.00528 -0.00472
O2 -0.00094 -0.00135 -0.00308
O3 0.00343 0.00560 -0.01067
O4 0.00057 0.00623 -0.00540
O5 -0.01165 -0.00723 -0.00591
O6 -0.00074 -0.00069 -0.00310
O7 -0.00056 0.00268 -0.00065
O8 0.00211 -0.00201 -0.00809
O9 -0.00023 0.00101 -0.00240
O10 0.02109 -0.08380 -0.16110
O11 -0.00249 0.00165 -0.00864
O12 -0.00244 -0.00006 -0.00242
Al1 -0.00237 -0.00090 0.00476
Al2 -0.00271 -0.00209 0.00344
Al3 -0.03076 0.02412 0.04487
Al4 0.00684 0.03607 0.06779
Al5 0.00161 -0.00191 0.00467
Al6 0.00063 -0.00096 0.00758
Al7 0.00389 -0.00100 0.00324
Al8 0.00233 0.00421 0.00427
Al9 0.00726 0.00453 0.03806
Al10 0.00170 0.00379 0.00914
Al11 -0.00109 0.00051 0.00633
Al12 0.00068 0.00005 0.00464
S1 0.00004 0.00243 -0.00224
S2 -0.00005 0.00003 -0.00063
S3 0.00156 0.00670 0.01740
S4 -0.00603 0.00410 0.00713
S5 -0.00133 -0.00034 -0.00211
S6 -0.00266 -0.00508 0.00056
S7 -0.00077 -0.00210 -0.00034
S8 -0.00041 -0.00100 -0.00043
S9 0.00107 -0.00521 -0.00061
S10 0.01047 0.00561 0.00970
S11 -0.00052 0.00010 -0.00121
S12 -0.00047 -0.00096 0.00007
Cl1 0.00018 0.00049 0.00113
Cl2 -0.00106 -0.00030 0.00400
Cl3 -0.00098 0.00085 0.00237
Cl4 -0.00122 -0.00114 0.00290
Cl5 0.00032 0.00109 0.00098
Cl6 0.00145 -0.00188 0.00204
Cl7 -0.00080 0.00036 0.00029
Cl8 0.00038 0.00128 0.00016
Cl9 -0.00014 0.00137 -0.00084
Cl10 0.00094 -0.00097 0.00315
Cl11 -0.00082 -0.00125 0.00223
Cl12 0.00168 0.00125 0.00027
Ca1 0.00049 -0.00022 -0.00645
Ca2 0.00193 -0.00423 -0.00081
Ca3 0.00064 0.00297 -0.00587
Ca4 -0.00139 -0.00091 -0.00284
Ca5 0.00117 -0.00018 -0.00048
Ca6 0.00385 0.00350 -0.00167
Ca7 -0.00086 -0.00095 -0.00167
Ca8 -0.00450 -0.00163 -0.00273
Ca9 -0.00048 0.00429 -0.00251
Ca10 -0.00050 0.00098 -0.00143
Ca11 0.00068 -0.00320 -0.00192
Ca12 0.00092 0.00039 -0.00017

O10 moved by 0.00205 0.00226 -0.01469; energy -59130.444138
O1 -0.00633 -0.00280 0.00714
O2 0.00175 0.00102 0.00351
O3 0.00095 -0.00064 0.00407
O4 0.00284 -0.00232 0.00492
O5 0.00658 0.00867 0.00361
O6 0.00046 -0.00019 0.00323
O7 -0.00273 0.00222 0.00566
O8 -0.00267 0.00160 0.00366
O9 -0.00032 -0.00143 0.00304
O10 -0.02180 0.08558 0.16446
O11 0.00403 -0.00324 0.00850
O12 -0.00122 0.00219 0.00306
Al1 -0.00302 0.00212 -0.00393
Al2 -0.00129 0.00138 -0.00271
Al3 0.03029 -0.02416 -0.04632
Al4 -0.00445 -0.04163 -0.06578
Al5 0.00048 -0.00110 -0.01236
Al6 0.00222 -0.00065 -0.00109
Al7 0.00359 -0.00204 -0.00571
Al8 -0.00251 0.00063 -0.00052
Al9 -0.00746 -0.00371 -0.04046
Al10 0.00357 -0.00942 -0.00369
Al11 -0.00021 -0.00009 -0.00870
Al12 0.00025 -0.00086 -0.00185
S1 -0.00033 0.00029 -0.00058
S2 -0.00072 -0.00156 0.00205
S3 -0.00104 -0.00682 -0.01933
S4 0.00679 -0.00547 -0.00514
S5 -0.00060 -0.00027 -0.00064
S6 0.00377 0.00441 0.00113
S7 -0.00034 -0.00094 0.00031
S8 -0.00023 -0.00158 0.00298
S9 -0.00041 0.00289 -0.00354
S10 -0.00990 -0.00636 -0.00777
S11 0.00015 -0.00007 0.00082
S12 -0.00036 0.00187 0.00203
Cl1 0.00060 -0.00027 -0.00177
Cl2 -0.00092 -0.00055 -0.00030
Cl3 -0.00043 0.00027 -0.00017
Cl4 -0.00074 0.00073 -0.00088
Cl5 0.00102 0.00030 -0.00447
Cl6 0.00164 0.00044 -0.00239
Cl7 -0.00125 0.00062 -0.00280
Cl8 0.00087 -0.00098 -0.00174
Cl9 -0.00019 -0.00013 -0.00231
Cl10 0.00010 -0.00022 -0.00162
Cl11 -0.00126 -0.00092 -0.00054
Cl12 0.00098 0.00162 -0.00243
Ca1 -0.00034 0.00127 0.00259
Ca2 -0.00344 0.00214 0.00189
Ca3 0.00114 0.00197 0.00211
Ca4 -0.00169 -0.00223 0.00485
Ca5 0.00224 -0.00221 0.00209
Ca6 -0.00062 -0.00181 0.00350
Ca7 -0.00112 -0.00053 0.00030
Ca8 0.00183 -0.00082 0.00444
Ca9 -0.00091 -0.00304 0.00144
Ca10 0.00050 -0.00061 0.00117
Ca11 0.00116 0.00637 0.00091
Ca12 0.00103 0.00106 0.00203

O11 moved by 0.01500 0.00000 0.00000; energy -59130.443353
O1 0.02260 -0.00472 -0.00420
O2 -0.00010 0.00130 0.00137
O3 0.00433 0.00108 -0.00243
O4 0.01999 0.02308 0.00798
O5 -0.00798 -0.00402 0.00142
O6 -0.00423 -0.01249 0.00035
O7 0.00092 0.00206 0.00252
O8 0.01632 0.01946 -0.00553
O9 -0.00138 0.00093 0.00069
O10 0.03314 -0.01559 -0.00026
O11 -0.25790 0.00443 0.12117
O12 -0.00169 -0.00020 0.00074
Al1 -0.00358 0.00002 -0.00061
Al2 -0.00510 -0.00628 -0.00241
Al3 -0.01517 0.00375 -0.00323
Al4 -0.02168 -0.00740 -0.00880
Al5 -0.00494 0.00983 -0.00835
Al6 0.08703 0.01143 -0.04873
Al7 0.00392 -0.00106 -0.00238
Al8 0.00669 -0.00415 0.00243
Al9 0.07198 -0.04999 -0.02445
Al10 0.00193 -0.00021 0.00079
Al11 0.04603 0.02866 -0.01727
Al12 0.00260 0.00166 0.00226
S1 0.00048 0.00192 -0.00015
S2 0.00002 -0.00032 0.00108
S3 0.00193 0.00026 0.00158
S4 0.00157 -0.00038 0.00204
S5 -0.00206 0.00048 -0.01019
S6 0.00550 -0.00363 0.00638
S7 -0.00097 -0.00051 -0.00022
S8 -0.00053 -0.00190 0.00201
S9 0.00092 -0.00128 -0.00141
S10 -0.00171 -0.00507 -0.00433
S11 -0.00057 -0.00039 -0.00028
S12 -0.00177 0.00680 -0.00560
Cl1 0.00046 0.00011 -0.00059
Cl2 -0.00102 -0.00032 0.00155
Cl3 -0.00011 0.00057 0.00038
Cl4 -0.00093 -0.00001 0.00080
Cl5 0.00069 0.00068 -0.00197
Cl6 0.00162 -0.00057 -0.00045
Cl7 -0.00152 0.00070 -0.00278
Cl8 0.00064 -0.00012 -0.00119
Cl9 -0.00005 0.00019 -0.00193
Cl10 0.00022 -0.00046 0.00001
Cl11 -0.00120 -0.00104 0.00056
Cl12 0.00073 0.00126 -0.00124
Ca1 -0.00158 0.00043 -0.00087
Ca2 0.00105 0.00012 0.00064
Ca3 0.00115 0.00238 -0.00102
Ca4 -0.00133 -0.00128 0.00207
Ca5 -0.00053 -0.00039 0.00039
Ca6 0.00332 -0.00022 0.00094
Ca7 -0.00008 -0.00204 0.00005
Ca8 -0.00352 -0.00086 0.00217
Ca9 0.00245 0.00028 -0.00251
Ca10 0.00010 -0.00001 0.00007
Ca11 0.00225 0.00243 -0.00032
Ca12 0.00064 0.00063 0.00123

O11 moved by -0.01500 0.00000 0.00000; energy -59130.443352
O1 -0.02743 0.00700 0.00635
O2 0.00088 -0.00160 -0.00092
O3 0.00001 0.00408 -0.00411
O4 -0.01672 -0.01964 -0.00864
O5 0.00296 0.00534 -0.00376
O6 0.00385 0.01163 -0.00020
O7 -0.00423 0.00280 0.00251
O8 -0.01680 -0.01948 0.00091
O9 0.00084 -0.00136 -0.00005
O10 -0.03699 0.01541 0.00137
O11 0.25478 -0.01081 -0.11659
O12 -0.00196 0.00234 -0.00011
Al1 -0.00178 0.00115 0.00138
Al2 0.00109 0.00563 0.00317
Al3 0.01546 -0.00473 0.00198
Al4 0.02497 0.00496 0.01243
Al5 0.00706 -0.01261 0.00053
Al6 -0.07806 -0.01142 0.04912
Al7 0.00358 -0.00197 -0.00012
Al8 -0.00680 0.00890 0.00137
Al9 -0.07290 0.05498 0.02394
Al10 0.00327 -0.00546 0.00474
Al11 -0.04709 -0.02928 0.01520
Al12 -0.00169 -0.00249 0.00051
S1 -0.00078 0.00079 -0.00270
S2 -0.00079 -0.00120 0.00037
S3 -0.00138 -0.00026 -0.00322
S4 -0.00070 -0.00104 -0.00010
S5 0.00001 -0.00110 0.00749
S6 -0.00433 0.00296 -0.00462
S7 -0.00015 -0.00253 0.00017
S8 -0.00011 -0.00067 0.00056
S9 -0.00024 -0.00109 -0.00274
S10 0.00226 0.00420 0.00611
S11 0.00021 0.00043 -0.00011
S12 0.00102 -0.00585 0.00768
Cl1 0.00032 0.00011 -0.00006
Cl2 -0.00096 -0.00053 0.00215
Cl3 -0.00129 0.00055 0.00181
Cl4 -0.00102 -0.00040 0.00123
Cl5 0.00065 0.00072 -0.00151
Cl6 0.00147 -0.00087 0.00011
Cl7 -0.00052 0.00027 0.00028
Cl8 0.00061 0.00041 -0.00039
Cl9 -0.00027 0.00107 -0.00122
Cl10 0.00080 -0.00073 0.00152
Cl11 -0.00088 -0.00114 0.00112
Cl12 0.00193 0.00161 -0.00091
Ca1 0.00171 0.00062 -0.00298
Ca2 -0.00256 -0.00224 0.00044
Ca3 0.00063 0.00257 -0.00274
Ca4 -0.00175 -0.00185 -0.00006
Ca5 0.00391 -0.00200 0.00119
Ca6 -0.00010 0.00194 0.00090
Ca7 -0.00188 0.00054 -0.00142
Ca8 0.00086 -0.00160 -0.00047
Ca9 -0.00381 0.00096 0.00145
Ca10 -0.00010 0.00038 -0.00033
Ca11 -0.00039 0.00075 -0.00070
Ca12 0.00132 0.00082 0.00065

O11 moved by -0.00317 0.01466 0.00001; energy -59130.442634
O1 -0.01597 -0.00469 0.00648
O2 0.00175 0.00518 0.00173
O3 0.00086 0.00722 -0.00262
O4 0.01782 0.00896 0.00507
O5 -0.00923 0.02965 -0.00813
O6 -0.00794 0.03658 0.00278
O7 -0.00318 0.00710 0.00236
O8 0.01438 0.00688 -0.00662
O9 0.00126 0.00494 0.00038
O10 -0.02074 -0.00120 0.00087
O11 0.06952 -0.34510 -0.01615
O12 -0.00293 0.01061 0.00108
Al1 -0.00311 -0.00543 -0.00014
Al2 -0.00311 -0.00696 -0.00380
Al3 0.00033 -0.00250 -0.00663
Al4 0.00536 0.01582 0.00311
Al5 0.01544 -0.00565 -0.00018
Al6 -0.00601 0.04002 0.00401
Al7 0.00463 -0.00907 -0.00146
Al8 -0.00675 -0.00719 0.00800
Al9 -0.07175 0.13089 0.03061
Al10 0.01019 -0.01249 0.00607
Al11 0.01673 0.10263 -0.01935
Al12 -0.00213 -0.01335 -0.00660
S1 0.00023 0.00257 0.00090
S2 -0.00012 0.00168 0.00118
S3 -0.00036 -0.00203 -0.00051
S4 0.00016 -0.00119 0.00301
S5 0.00037 -0.00673 -0.00241
S6 -0.00303 -0.00044 -0.00392
S7 -0.00002 0.00050 -0.00284
S8 -0.00076 0.00156 0.00081
S9 -0.00066 0.00043 -0.00443
S10 -0.00397 0.00566 0.01552
S11 -0.00014 0.00177 0.00279
S12 0.00313 0.00434 -0.00936
Cl1 0.00031 0.00049 -0.00020
Cl2 -0.00120 -0.00010 0.00233
Cl3 -0.00035 0.00095 -0.00022
Cl4 -0.00111 -0.00119 0.00122
Cl5 0.00078 0.00054 -0.00186
Cl6 0.00165 -0.00100 -0.00026
Cl7 -0.00103 0.00027 -0.00137
Cl8 0.00047 0.00196 -0.00035
Cl9 -0.00025 0.00030 -0.00152
Cl10 0.00116 -0.00152 0.00174
Cl11 -0.00100 -0.00067 0.00085
Cl12 0.00110 0.00137 -0.00195
Ca1 0.00247 0.00038 -0.00498
Ca2 -0.00062 0.00020 -0.00073
Ca3 0.00064 0.00262 -0.00230
Ca4 -0.00166 -0.00068 0.00190
Ca5 -0.00002 -0.00414 0.00209
Ca6 0.00141 0.00196 0.00277
Ca7 0.00011 -0.00409 0.00077
Ca8 -0.00153 -0.00091 0.00096
Ca9 -0.00161 0.00768 0.00071
Ca10 -0.00046 -0.00224 -0.00005
Ca11 -0.00101 -0.00225 -0.00149
Ca12 0.00147 -0.00095 0.00031

O11 moved by 0.00317 -0.01466 -0.00001; energy -59130.442686
O1 0.01073 0.00725 -0.00416
O2 -0.00093 -0.00549 -0.00128
O3 0.00343 -0.00212 -0.00393
O4 -0.01451 -0.00502 -0.00564
O5 0.00401 -0.02758 0.00561
O6 0.00785 -0.03846 -0.00268
O7 -0.00006 -0.00219 0.00265
O8 -0.01485 -0.00736 0.00213
O9 -0.00185 -0.00536 0.00024
O10 0.01746 0.00052 0.00019
O11 -0.05415 0.34174 0.00719
O12 -0.00075 -0.00848 -0.00046
Al1 -0.00225 0.00662 0.00092
Al2 -0.00088 0.00623 0.00458
Al3 0.00001 0.00164 0.00550
Al4 -0.00213 -0.01830 0.00042
Al5 -0.01357 0.00264 -0.00755
Al6 0.00802 -0.04181 0.00332
Al7 0.00281 0.00602 -0.00106
Al8 0.00640 0.01199 -0.00415
Al9 0.06400 -0.11937 -0.02800
Al10 -0.00482 0.00679 -0.00049
Al11 -0.02227 -0.11056 0.02018
Al12 0.00311 0.01262 0.00950
S1 -0.00053 0.00016 -0.00374
S2 -0.00065 -0.00320 0.00027
S3 0.00091 0.00202 -0.00108
S4 0.00071 -0.00025 -0.00112
S5 -0.00238 0.00609 -0.00016
S6 0.00419 -0.00016 0.00562
S7 -0.00108 -0.00354 0.00277
S8 0.00013 -0.00413 0.00177
S9 0.00131 -0.00281 0.00026
S10 0.00441 -0.00648 -0.01356
S11 -0.00024 -0.00173 -0.00323
S12 -0.00398 -0.00339 0.01151
Cl1 0.00048 -0.00026 -0.00044
Cl2 -0.00079 -0.00074 0.00137
Cl3 -0.00106 0.00016 0.00243
Cl4 -0.00084 0.00078 0.00081
Cl5 0.00056 0.00086 -0.00161
Cl6 0.00143 -0.00046 -0.00007
Cl7 -0.00101 0.00070 -0.00111
Cl8 0.00079 -0.00166 -0.00123
Cl9 -0.00007 0.00097 -0.00163
Cl10 -0.00012 0.00032 -0.00020
Cl11 -0.00108 -0.00151 0.00084
Cl12 0.00157 0.00151 -0.00021
Ca1 -0.00230 0.00068 0.00111
Ca2 -0.00088 -0.00236 0.00180
Ca3 0.00114 0.00234 -0.00147
Ca4 -0.00142 -0.00246 0.00008
Ca5 0.00342 0.00174 -0.00050
Ca6 0.00180 -0.00020 -0.00093
Ca7 -0.00208 0.00259 -0.00216
Ca8 -0.00113 -0.00156 0.00070
Ca9 0.00021 -0.00644 -0.00177
Ca10 0.00046 0.00261 -0.00020
Ca11 0.00285 0.00543 0.00046
Ca12 0.00047 0.00239 0.00157

O11 moved by -0.00205 -0.00226 0.01469; energy -59130.443661
O1 -0.01289 0.00699 -0.00331
O2 -0.00024 -0.00289 -0.00353
O3 0.00219 0.00204 -0.00701
O4 -0.00007 0.00286 -0.00919
O5 0.00266 -0.00980 -0.00579
O6 0.00146 -0.00098 -0.00785
O7 -0.00090 0.00267 -0.00072
O8 -0.01260 -0.01103 -0.00744
O9 -0.00009 -0.00035 -0.00250
O10 -0.00731 0.00195 -0.00845
O11 0.14785 0.06498 -0.18801
O12 -0.00212 -0.00110 -0.00228
Al1 -0.00235 0.00193 0.00561
Al2 -0.00139 -0.00030 0.00420
Al3 0.00600 -0.00119 0.00894
Al4 0.00344 -0.00185 0.00978
Al5 -0.00011 -0.00420 0.00670
Al6 -0.05559 -0.01931 0.08028
Al7 0.00360 -0.00008 0.00394
Al8 0.00021 0.00983 0.00401
Al9 -0.02728 0.01909 0.04422
Al10 -0.00030 -0.00063 0.00594
Al11 -0.02766 -0.04878 0.04830
Al12 0.00025 0.00069 0.00559
S1 -0.00027 0.00171 -0.00267
S2 -0.00086 -0.00252 -0.00125
S3 0.00091 0.00045 -0.00113
S4 0.00074 -0.00043 -0.00153
S5 -0.00909 -0.00134 0.02154
S6 0.00333 -0.00227 -0.00109
S7 -0.00073 -0.00371 0.00009
S8 0.00002 -0.00172 -0.00089
S9 0.00068 -0.00216 -0.00302
S10 -0.00384 0.01088 0.00965
S11 -0.00019 0.00079 -0.00154
S12 -0.00507 -0.01396 0.01399
Cl1 0.00009 0.00035 0.00097
Cl2 -0.00114 -0.00068 0.00310
Cl3 -0.00174 0.00052 0.00406
Cl4 -0.00121 -0.00057 0.00259
Cl5 0.00027 0.00079 0.00011
Cl6 0.00115 -0.00162 0.00168
Cl7 0.00053 0.00005 0.00288
Cl8 0.00069 0.00064 0.00041
Cl9 -0.00023 0.00216 -0.00036
Cl10 0.00106 -0.00039 0.00290
Cl11 -0.00060 -0.00124 0.00193
Cl12 0.00226 0.00157 0.00062
Ca1 0.00276 0.00065 -0.00502
Ca2 -0.00353 -0.00527 -0.00189
Ca3 0.00053 0.00276 -0.00544
Ca4 -0.00199 -0.00219 -0.00388
Ca5 0.00535 0.00103 -0.00034
Ca6 -0.00138 0.00471 -0.00122
Ca7 -0.00281 0.00258 -0.00304
Ca8 0.00264 -0.00274 -0.00408
Ca9 -0.00507 -0.00079 -0.00686
Ca10 0.00011 0.00070 -0.00103
Ca11 -0.00127 0.00011 -0.00157
Ca12 0.00114 0.00056 -0.00010

O11 moved by 0.00205 0.00226 -0.01469; energy -59130.443633
O1 0.00764 -0.00456 0.00574
O2 0.00104 0.00257 0.00397
O3 0.00215 0.00304 0.00045
O4 0.00365 0.00116 0.00868
O5 -0.00775 0.01121 0.00348
O6 -0.00177 0.00023 0.00800
O7 -0.00238 0.00225 0.00573
O8 0.01207 0.01066 0.00308
O9 -0.00047 -0.00004 0.00313
O10 0.00437 -0.00264 0.00946
O11 -0.15282 -0.06548 0.19321
O12 -0.00154 0.00324 0.00291
Al1 -0.00302 -0.00074 -0.00479
Al2 -0.00262 -0.00045 -0.00348
Al3 -0.00573 0.00037 -0.01006
Al4 -0.00025 -0.00064 -0.00639
Al5 0.00224 0.00122 -0.01441
Al6 0.06555 0.01910 -0.07836
Al7 0.00388 -0.00297 -0.00641
Al8 -0.00039 -0.00503 -0.00026
Al9 0.02795 -0.01808 -0.04674
Al10 0.00553 -0.00500 -0.00043
Al11 0.02537 0.04655 -0.05069
Al12 0.00067 -0.00153 -0.00284
S1 -0.00003 0.00101 -0.00014
S2 0.00008 0.00098 0.00267
S3 -0.00037 -0.00046 -0.00043
S4 0.00014 -0.00102 0.00340
S5 0.00729 0.00076 -0.02480
S6 -0.00218 0.00163 0.00275
S7 -0.00038 0.00068 -0.00012
S8 -0.00065 -0.00086 0.00344
S9 -0.00001 -0.00022 -0.00110
S10 0.00427 -0.01155 -0.00774
S11 -0.00018 -0.00077 0.00116
S12 0.00414 0.01461 -0.01165
Cl1 0.00069 -0.00013 -0.00160
Cl2 -0.00084 -0.00016 0.00060
Cl3 0.00033 0.00059 -0.00185
Cl4 -0.00075 0.00017 -0.00057
Cl5 0.00107 0.00060 -0.00358
Cl6 0.00194 0.00018 -0.00202
Cl7 -0.00259 0.00094 -0.00540
Cl8 0.00057 -0.00035 -0.00199
Cl9 -0.00009 -0.00093 -0.00279
Cl10 -0.00002 -0.00080 -0.00137
Cl11 -0.00148 -0.00093 -0.00023
Cl12 0.00040 0.00130 -0.00278
Ca1 -0.00260 0.00040 0.00117
Ca2 0.00207 0.00319 0.00297
Ca3 0.00125 0.00218 0.00168
Ca4 -0.00108 -0.00095 0.00588
Ca5 -0.00191 -0.00342 0.00195
Ca6 0.00465 -0.00303 0.00304
Ca7 0.00081 -0.00405 0.00167
Ca8 -0.00536 0.00030 0.00578
Ca9 0.00362 0.00201 0.00573
Ca10 -0.00011 -0.00033 0.00076
Ca11 0.00310 0.00307 0.00056
Ca12 0.00080 0.00089 0.00196

O12 moved by 0.01500 0.00000 0.00000; energy -59130.442794
O1 -0.00286 0.00266 -0.00001
O2 0.02908 -0.00664 0.00568
O3 0.02019 0.02220 -0.01075
O4 0.00407 0.00103 -0.00134
O5 -0.00658 -0.01133 -0.00187
O6 -0.00562 -0.00409 -0.00204
O7 0.01678 0.02177 0.00423
O8 0.00217 -0.00082 -0.00249
O9 0.03471 -0.01616 0.00241
O10 -0.00271 0.00097 -0.00005
O11 0.00096 -0.00189 -0.00055
O12 -0.33050 -0.00730 -0.14844
Al1 -0.02627 -0.00520 0.00813
Al2 -0.01694 0.00439 0.00262
Al3 -0.00348 -0.00648 0.00141
Al4 0.00064 -0.00217 0.00341
Al5 0.00720 -0.00843 -0.00390
Al6 0.00136 -0.00052 0.00462
Al7 0.14084 0.02594 0.07486
Al8 -0.00571 0.01311 0.00811
Al9 0.00262 0.00233 -0.00197
Al10 0.05406 0.03898 0.01910
Al11 -0.00083 0.00247 0.00063
Al12 0.07989 -0.06693 0.02996
S1 0.00158 0.00131 -0.00190
S2 0.00185 -0.00077 -0.00092
S3 0.00011 0.00133 -0.00117
S4 0.00159 -0.00012 -0.00037
S5 -0.00110 -0.00102 -0.00200
S6 -0.00006 0.00115 0.00115
S7 0.00207 -0.00397 -0.00678
S8 -0.00014 0.00189 0.01291
S9 0.00250 0.00524 0.00628
S10 -0.00025 -0.00090 0.00095
S11 -0.00120 -0.00467 0.00543
S12 -0.00044 0.00055 0.00024
Cl1 0.00061 0.00039 0.00003
Cl2 -0.00091 -0.00059 0.00222
Cl3 -0.00084 0.00072 0.00166
Cl4 -0.00102 -0.00012 0.00131
Cl5 0.00069 0.00059 -0.00119
Cl6 0.00152 -0.00062 0.00046
Cl7 -0.00107 0.00045 -0.00093
Cl8 0.00018 -0.00065 -0.00002
Cl9 -0.00058 0.00009 -0.00065
Cl10 0.00064 -0.00060 0.00109
Cl11 -0.00128 -0.00096 0.00162
Cl12 0.00142 0.00217 -0.00021
Ca1 0.00057 0.00090 -0.00198
Ca2 -0.00162 -0.00002 -0.00007
Ca3 0.00062 0.00257 -0.00290
Ca4 -0.00157 -0.00174 -0.00019
Ca5 -0.00036 -0.00230 -0.00014
Ca6 0.00515 0.00069 -0.00005
Ca7 0.00153 -0.00150 -0.00188
Ca8 -0.00159 -0.00100 0.00044
Ca9 -0.00057 0.00013 -0.00085
Ca10 -0.00328 0.00080 -0.00229
Ca11 -0.00073 0.00359 -0.00194
Ca12 0.00289 -0.00093 0.00085

O12 moved by -0.01500 0.00000 0.00000; energy -59130.442895
O1 -0.00245 -0.00018 0.00237
O2 -0.02772 0.00611 -0.00504
O3 -0.01596 -0.01747 0.00433
O4 -0.00063 0.00287 0.00078
O5 0.00141 0.01281 -0.00053
O6 0.00537 0.00310 0.00215
O7 -0.01990 -0.01651 0.00089
O8 -0.00280 0.00040 -0.00200
O9 -0.03599 0.01624 -0.00182
O10 -0.00041 -0.00160 0.00112
O11 0.00069 0.00027 0.00034
O12 0.31761 0.00338 0.14251
Al1 0.02093 0.00644 -0.00749
Al2 0.01294 -0.00518 -0.00175
Al3 0.00376 0.00564 -0.00255
Al4 0.00262 -0.00035 0.00010
Al5 -0.00501 0.00539 -0.00384
Al6 0.00150 -0.00109 0.00196
Al7 -0.12308 -0.02592 -0.06924
Al8 0.00556 -0.00812 -0.00420
Al9 -0.00209 -0.00137 0.00007
Al10 -0.04854 -0.04620 -0.01395
Al11 -0.00053 -0.00202 -0.00303
Al12 -0.08020 0.07048 -0.02864
S1 -0.00187 0.00142 -0.00098
S2 -0.00263 -0.00075 0.00241
S3 0.00043 -0.00132 -0.00043
S4 -0.00071 -0.00133 0.00228
S5 -0.00083 0.00040 -0.00078
S6 0.00119 -0.00178 0.00055
S7 -0.00320 0.00091 0.00669
S8 -0.00064 -0.00449 -0.01044
S9 -0.00179 -0.00767 -0.01046
S10 0.00071 0.00007 0.00089
S11 0.00095 0.00464 -0.00574
S12 -0.00038 0.00036 0.00187
Cl1 0.00017 -0.00017 -0.00066
Cl2 -0.00108 -0.00026 0.00149
Cl3 -0.00057 0.00039 0.00055
Cl4 -0.00094 -0.00028 0.00073
Cl5 0.00066 0.00081 -0.00228
Cl6 0.00156 -0.00082 -0.00080
Cl7 -0.00098 0.00053 -0.00158
Cl8 0.00108 0.00095 -0.00156
Cl9 0.00025 0.00115 -0.00249
Cl10 0.00039 -0.00059 0.00044
Cl11 -0.00080 -0.00121 0.00007
Cl12 0.00124 0.00070 -0.00195
Ca1 -0.00042 0.00015 -0.00189
Ca2 0.00012 -0.00207 0.00114
Ca3 0.00115 0.00238 -0.00087
Ca4 -0.00150 -0.00140 0.00219
Ca5 0.00380 -0.00009 0.00171
Ca6 -0.00191 0.00101 0.00187
Ca7 -0.00353 0.00001 0.00050
Ca8 -0.00110 -0.00145 0.00126
Ca9 -0.00083 0.00111 -0.00024
Ca10 0.00326 -0.00043 0.00204
Ca11 0.00259 -0.00043 0.00090
Ca12 -0.00091 0.00238 0.00101

O12 moved by -0.00317 0.01466 0.00001; energy -59130.442378
O1 -0.00145 0.00630 0.00002
O2 -0.01464 -0.00653 -0.00518
O3 0.01809 0.00950 -0.00852
O4 0.00079 0.00703 -0.00098
O5 -0.01090 0.03765 -0.00154
O6 -0.00527 0.02566 0.00564
O7 0.01373 0.00977 0.00574
O8 -0.00206 0.00444 -0.00226
O9 -0.01982 -0.00102 -0.00064
O10 0.00004 0.00474 0.00056
O11 -0.00046 0.00870 -0.00090
O12 0.06974 -0.38257 0.02828
Al1 0.00057 0.01780 0.00026
Al2 -0.00232 -0.00340 0.00642
Al3 -0.00126 -0.00732 0.00298
Al4 0.00108 -0.00736 0.00198
Al5 -0.00598 -0.01156 -0.00841
Al6 0.00254 -0.00850 0.00307
Al7 -0.00032 0.03811 -0.00060
Al8 0.01285 -0.00051 -0.00363
Al9 -0.00214 -0.01211 0.00789
Al10 0.02958 0.11671 0.01984
Al11 0.00575 -0.00928 -0.00592
Al12 -0.08813 0.15740 -0.04094
S1 -0.00117 0.00078 -0.00373
S2 -0.00047 -0.00299 0.00016
S3 0.00017 0.00217 -0.00080
S4 0.00104 0.00033 -0.00141
S5 -0.00119 0.00252 -0.00051
S6 0.00096 0.00155 0.00304
S7 -0.00375 -0.00301 0.00741
S8 0.00265 -0.00747 0.00574
S9 0.00620 -0.00048 0.00606
S10 0.00006 0.00071 -0.00228
S11 -0.00641 0.00460 -0.01631
S12 -0.00081 0.00162 0.00321
Cl1 0.00056 -0.00070 -0.00010
Cl2 -0.00093 -0.00073 0.00178
Cl3 -0.00080 0.00057 0.00134
Cl4 -0.00099 0.00012 0.00094
Cl5 0.00050 0.00125 -0.00207
Cl6 0.00145 -0.00034 0.00029
Cl7 -0.00107 0.00111 -0.00075
Cl8 0.00038 -0.00072 -0.00058
Cl9 0.00060 0.00183 -0.00264
Cl10 0.00035 -0.00039 0.00045
Cl11 -0.00106 -0.00238 0.00109
Cl12 0.00139 0.00155 -0.00087
Ca1 -0.00015 0.00104 -0.00073
Ca2 0.00075 -0.00543 0.00139
Ca3 0.00100 0.00273 -0.00208
Ca4 -0.00156 -0.00243 0.00061
Ca5 0.00163 -0.00101 -0.00038
Ca6 0.00209 -0.00177 -0.00197
Ca7 -0.00070 -0.00037 -0.00153
Ca8 -0.00147 -0.00306 0.00034
Ca9 -0.00035 -0.00175 -0.00090
Ca10 0.00212 0.00774 -0.00063
Ca11 0.00079 0.00389 0.00066
Ca12 -0.00184 0.00523 0.00260

O12 moved by 0.00317 -0.01466 -0.00001; energy -59130.442363
O1 -0.00382 -0.00383 0.00234
O2 0.01550 0.00632 0.00564
O3 -0.01386 -0.00430 0.00199
O4 0.00259 -0.00318 0.00042
O5 0.00604 -0.03721 -0.00086
O6 0.00487 -0.02596 -0.00542
O7 -0.01684 -0.00495 -0.00069
O8 0.00150 -0.00481 -0.00220
O9 0.01909 0.00054 0.00128
O10 -0.00320 -0.00537 0.00053
O11 0.00209 -0.01032 0.00073
O12 -0.05707 0.38255 -0.01822
Al1 -0.00594 -0.01659 0.00051
Al2 -0.00162 0.00273 -0.00566
Al3 0.00156 0.00640 -0.00415
Al4 0.00218 0.00486 0.00153
Al5 0.00791 0.00855 0.00063
Al6 0.00027 0.00689 0.00352
Al7 0.00637 -0.04151 -0.00287
Al8 -0.01325 0.00526 0.00746
Al9 0.00274 0.01317 -0.00993
Al10 -0.02952 -0.13183 -0.01716
Al11 -0.00695 0.00970 0.00344
Al12 0.07961 -0.14585 0.03848
S1 0.00087 0.00194 0.00090
S2 -0.00032 0.00146 0.00129
S3 0.00037 -0.00216 -0.00080
S4 -0.00016 -0.00176 0.00331
S5 -0.00074 -0.00314 -0.00230
S6 0.00020 -0.00220 -0.00132
S7 0.00266 0.00002 -0.00747
S8 -0.00339 0.00479 -0.00342
S9 -0.00555 -0.00185 -0.01021
S10 0.00040 -0.00152 0.00417
S11 0.00604 -0.00461 0.01579
S12 -0.00003 -0.00073 -0.00107
Cl1 0.00022 0.00092 -0.00055
Cl2 -0.00106 -0.00011 0.00191
Cl3 -0.00061 0.00054 0.00086
Cl4 -0.00097 -0.00053 0.00109
Cl5 0.00084 0.00015 -0.00140
Cl6 0.00164 -0.00111 -0.00063
Cl7 -0.00099 -0.00013 -0.00177
Cl8 0.00088 0.00103 -0.00101
Cl9 -0.00093 -0.00058 -0.00050
Cl10 0.00068 -0.00080 0.00109
Cl11 -0.00102 0.00020 0.00060
Cl12 0.00127 0.00131 -0.00130
Ca1 0.00031 0.00000 -0.00314
Ca2 -0.00223 0.00332 -0.00030
Ca3 0.00078 0.00221 -0.00167
Ca4 -0.00151 -0.00070 0.00140
Ca5 0.00183 -0.00133 0.00197
Ca6 0.00116 0.00347 0.00381
Ca7 -0.00132 -0.00109 0.00018
Ca8 -0.00123 0.00060 0.00137
Ca9 -0.00106 0.00299 -0.00019
Ca10 -0.00212 -0.00735 0.00037
Ca11 0.00106 -0.00077 -0.00167
Ca12 0.00379 -0.00378 -0.00073

O12 moved by -0.00205 -0.00226 0.01469; energy -59130.444212
O1 -0.00235 0.00144 -0.00142
O2 0.00330 -0.00119 -0.00573
O3 -0.00964 -0.01001 -0.00636
O4 0.00109 0.00135 -0.00317
O5 -0.00012 -0.00429 -0.00888
O6 -0.00072 0.00072 -0.00562
O7 -0.00299 0.00153 -0.00558
O8 -0.00126 -0.00116 -0.00584
O9 -0.00198 0.00412 -0.00882
O10 -0.00171 -0.00205 -0.00224
O11 0.00141 -0.00123 -0.00230
O12 -0.09980 0.05206 -0.15114
Al1 0.00334 -0.00218 0.00477
Al2 -0.00197 -0.00081 0.00588
Al3 0.00141 0.00410 0.00215
Al4 0.00152 -0.00060 0.00616
Al5 0.00036 -0.00211 0.00139
Al6 0.00112 -0.00024 0.00747
Al7 0.05533 0.00611 0.06040
Al8 -0.00070 0.00148 0.01190
Al9 0.00022 0.00255 0.00146
Al10 0.00591 -0.00129 0.03436
Al11 -0.00002 0.00029 0.00252
Al12 0.02998 -0.05090 0.04786
S1 0.00067 0.00086 -0.00309
S2 -0.00012 -0.00071 0.00047
S3 0.00044 0.00063 -0.00211
S4 0.00039 -0.00162 0.00110
S5 -0.00119 -0.00071 -0.00292
S6 0.00048 0.00072 -0.00100
S7 -0.00374 0.00175 0.00184
S8 0.01029 0.00634 0.02322
S9 0.00409 0.00457 -0.00061
S10 0.00025 -0.00172 0.00050
S11 0.00850 -0.01177 0.01287
S12 -0.00028 0.00138 -0.00027
Cl1 0.00006 0.00044 0.00149
Cl2 -0.00093 -0.00106 0.00343
Cl3 -0.00104 0.00120 0.00281
Cl4 -0.00107 -0.00030 0.00212
Cl5 0.00081 0.00022 -0.00031
Cl6 0.00141 -0.00061 0.00105
Cl7 -0.00081 0.00075 -0.00013
Cl8 -0.00003 -0.00107 0.00073
Cl9 -0.00093 -0.00057 0.00012
Cl10 0.00082 -0.00058 0.00192
Cl11 -0.00065 -0.00039 0.00257
Cl12 0.00160 0.00291 0.00076
Ca1 0.00047 0.00164 -0.00336
Ca2 -0.00269 0.00245 -0.00093
Ca3 0.00079 0.00239 -0.00529
Ca4 -0.00169 -0.00188 -0.00233
Ca5 -0.00104 -0.00504 0.00006
Ca6 0.00211 -0.00109 -0.00066
Ca7 0.00243 -0.00277 -0.00446
Ca8 -0.00106 -0.00067 -0.00011
Ca9 -0.00078 0.00055 -0.00130
Ca10 -0.00176 -0.00007 -0.00198
Ca11 -0.00091 0.00581 -0.00271
Ca12 0.00336 0.00033 -0.00273

O12 moved by 0.00205 0.00226 -0.01469; energy -59130.444202
O1 -0.00294 0.00101 0.00380
O2 -0.00255 0.00089 0.00611
O3 0.01385 0.01505 -0.00025
O4 0.00233 0.00248 0.00262
O5 -0.00496 0.00581 0.00645
O6 0.00046 -0.00167 0.00574
O7 -0.00034 0.00331 0.01059
O8 0.00064 0.00078 0.00138
O9 0.00152 -0.00459 0.00946
O10 -0.00142 0.00143 0.00331
O11 0.00023 -0.00039 0.00210
O12 0.09454 -0.05260 0.15077
Al1 -0.00866 0.00337 -0.00388
Al2 -0.00202 0.00016 -0.00520
Al3 -0.00112 -0.00500 -0.00329
Al4 0.00174 -0.00189 -0.00268
Al5 0.00174 -0.00084 -0.00908
Al6 0.00172 -0.00137 -0.00092
Al7 -0.04589 -0.00854 -0.06289
Al8 0.00054 0.00331 -0.00815
Al9 0.00032 -0.00158 -0.00335
Al10 -0.00022 -0.00327 -0.02851
Al11 -0.00130 0.00019 -0.00489
Al12 -0.02983 0.05090 -0.04435
S1 -0.00097 0.00186 0.00028
S2 -0.00066 -0.00083 0.00095
S3 0.00010 -0.00062 0.00053
S4 0.00049 0.00018 0.00078
S5 -0.00074 0.00010 0.00016
S6 0.00066 -0.00135 0.00267
S7 0.00267 -0.00483 -0.00191
S8 -0.01077 -0.00878 -0.02028
S9 -0.00346 -0.00701 -0.00352
S10 0.00021 0.00089 0.00133
S11 -0.00901 0.01204 -0.01352
S12 -0.00055 -0.00047 0.00236
Cl1 0.00073 -0.00021 -0.00213
Cl2 -0.00106 0.00021 0.00027
Cl3 -0.00037 -0.00009 -0.00060
Cl4 -0.00088 -0.00011 -0.00009
Cl5 0.00053 0.00118 -0.00315
Cl6 0.00167 -0.00083 -0.00139
Cl7 -0.00124 0.00023 -0.00238
Cl8 0.00128 0.00136 -0.00230
Cl9 0.00061 0.00182 -0.00327
Cl10 0.00021 -0.00061 -0.00038
Cl11 -0.00143 -0.00179 -0.00088
Cl12 0.00106 -0.00003 -0.00291
Ca1 -0.00031 -0.00058 -0.00049
Ca2 0.00121 -0.00458 0.00200
Ca3 0.00099 0.00257 0.00153
Ca4 -0.00138 -0.00126 0.00432
Ca5 0.00445 0.00263 0.00155
Ca6 0.00114 0.00280 0.00247
Ca7 -0.00438 0.00128 0.00308
Ca8 -0.00163 -0.00178 0.00180
Ca9 -0.00063 0.00068 0.00023
Ca10 0.00176 0.00046 0.00170
Ca11 0.00274 -0.00261 0.00169
Ca12 -0.00142 0.00112 0.00460

Al1 moved by 0.01500 0.00000 0.00000; energy -59130.442902
O1 -0.00233 0.00179 0.00090
O2 0.11649 0.02317 0.03286
O3 0.08826 -0.06974 -0.02537
O4 0.00346 -0.00003 -0.00025
O5 -0.01497 -0.00294 -0.00107
O6 -0.00322 -0.00287 -0.00033
O7 -0.00564 0.01418 0.00047
O8 0.00580 -0.00609 -0.00230
O9 0.03999 0.01404 -0.01232
O10 -0.00315 0.00553 0.00155
O11 -0.00007 -0.00145 0.00002
O12 -0.02556 -0.00072 0.00297
Al1 -0.31172 0.04752 0.01531
Al2 -0.01548 -0.00595 0.00537
Al3 -0.01845 -0.01600 0.00289
Al4 -0.00015 -0.00252 0.00062
Al5 0.00524 -0.00515 -0.00463
Al6 0.00268 0.00092 0.00377
Al7 0.06377 -0.02475 -0.00143
Al8 0.01133 0.03228 0.02684
Al9 0.00544 0.00039 -0.00162
Al10 0.03371 -0.01826 -0.02170
Al11 -0.00024 0.00254 0.00018
Al12 0.01277 0.01567 -0.01285
S1 0.00171 0.00148 -0.00078
S2 0.01537 -0.00172 -0.00455
S3 0.00027 0.00047 -0.00030
S4 0.00448 -0.00115 -0.00005
S5 -0.00117 -0.00090 -0.00165
S6 0.00035 0.00032 0.00119
S7 -0.00307 -0.00252 -0.00753
S8 -0.00583 0.00116 0.00565
S9 -0.00009 -0.00014 0.00509
S10 -0.00156 -0.00022 0.00036
S11 -0.00075 -0.00074 0.00164
S12 -0.00042 0.00080 -0.00007
Cl1 0.00065 0.00031 -0.00035
Cl2 -0.00115 -0.00050 0.00200
Cl3 -0.00119 0.00066 0.00124
Cl4 -0.00100 -0.00016 0.00116
Cl5 0.00065 0.00067 -0.00148
Cl6 0.00153 -0.00070 0.00012
Cl7 -0.00107 0.00039 -0.00120
Cl8 0.00098 -0.00045 -0.00044
Cl9 -0.00026 0.00053 -0.00131
Cl10 0.00057 -0.00064 0.00061
Cl11 -0.00149 -0.00112 0.00120
Cl12 0.00176 0.00201 -0.00067
Ca1 -0.00024 0.00069 -0.00129
Ca2 -0.00079 -0.00066 0.00014
Ca3 0.00079 0.00264 -0.00207
Ca4 -0.00152 -0.00161 0.00059
Ca5 0.00143 -0.00122 -0.00081
Ca6 0.00417 0.00135 0.00044
Ca7 -0.00050 -0.00157 0.00008
Ca8 -0.00168 -0.00110 0.00062
Ca9 -0.00018 0.00015 -0.00048
Ca10 -0.00241 0.00036 -0.00123
Ca11 0.00183 0.00239 -0.00681
Ca12 0.00189 -0.00084 0.00104

Al1 moved by -0.01500 0.00000 0.00000; energy -59130.442923
O1 -0.00297 0.00065 0.00148
O2 -0.12828 -0.02737 -0.03768
O3 -0.08193 0.06968 0.01754
O4 -0.00007 0.00393 -0.00030
O5 0.00989 0.00436 -0.00131
O6 0.00303 0.00195 0.00048
O7 0.00231 -0.00945 0.00460
O8 -0.00645 0.00573 -0.00216
O9 -0.04101 -0.01461 0.01300
O10 0.00003 -0.00624 -0.00048
O11 0.00172 -0.00017 -0.00021
O12 0.02164 0.00283 -0.00214
Al1 0.31830 -0.03658 -0.00628
Al2 0.01179 0.00517 -0.00459
Al3 0.01882 0.01536 -0.00409
Al4 0.00344 0.00004 0.00288
Al5 -0.00317 0.00226 -0.00308
Al6 0.00016 -0.00253 0.00279
Al7 -0.05694 0.02188 -0.00118
Al8 -0.01162 -0.02757 -0.02317
Al9 -0.00495 0.00061 -0.00035
Al10 -0.02842 0.01211 0.02693
Al11 -0.00110 -0.00210 -0.00261
Al12 -0.01212 -0.01618 0.01542
S1 -0.00203 0.00125 -0.00207
S2 -0.01610 -0.00016 0.00478
S3 0.00027 -0.00047 -0.00129
S4 -0.00363 -0.00030 0.00197
S5 -0.00076 0.00028 -0.00113
S6 0.00079 -0.00099 0.00049
S7 0.00196 -0.00050 0.00752
S8 0.00518 -0.00380 -0.00322
S9 0.00079 -0.00222 -0.00925
S10 0.00202 -0.00058 0.00149
S11 0.00043 0.00077 -0.00205
S12 -0.00040 0.00011 0.00219
Cl1 0.00013 -0.00009 -0.00030
Cl2 -0.00084 -0.00035 0.00170
Cl3 -0.00022 0.00047 0.00097
Cl4 -0.00095 -0.00025 0.00087
Cl5 0.00070 0.00073 -0.00200
Cl6 0.00156 -0.00075 -0.00047
Cl7 -0.00098 0.00059 -0.00131
Cl8 0.00028 0.00077 -0.00116
Cl9 -0.00006 0.00071 -0.00184
Cl10 0.00047 -0.00055 0.00092
Cl11 -0.00059 -0.00106 0.00049
Cl12 0.00090 0.00086 -0.00150
Ca1 0.00038 0.00036 -0.00257
Ca2 -0.00070 -0.00146 0.00095
Ca3 0.00099 0.00231 -0.00168
Ca4 -0.00154 -0.00152 0.00141
Ca5 0.00206 -0.00115 0.00242
Ca6 -0.00094 0.00036 0.00139
Ca7 -0.00156 0.00010 -0.00141
Ca8 -0.00101 -0.00135 0.00108
Ca9 -0.00122 0.00110 -0.00060
Ca10 0.00242 0.00001 0.00100
Ca11 0.00005 0.00072 0.00587
Ca12 0.00006 0.00230 0.00082

Al1 moved by -0.00317 0.01466 0.00001; energy -59130.442646
O1 -0.00252 -0.00436 0.00175
O2 -0.00186 0.03998 0.00917
O3 -0.08080 0.14266 0.02249
O4 0.00341 -0.00937 0.00059
O5 0.00556 0.00018 -0.00449
O6 -0.00537 -0.00736 -0.00148
O7 0.00929 -0.00163 0.00277
O8 -0.00763 -0.00904 -0.00737
O9 0.00641 0.08451 -0.04559
O10 0.00156 -0.01250 -0.00245
O11 0.00046 -0.00682 0.00020
O12 -0.00253 0.01742 -0.00134
Al1 0.09841 -0.33665 -0.01997
Al2 -0.01798 0.02698 -0.02129
Al3 0.00599 0.05295 -0.00449
Al4 0.00064 0.00819 0.00356
Al5 0.00118 0.00699 -0.00069
Al6 0.00273 0.00743 0.00539
Al7 -0.01681 -0.01540 -0.00548
Al8 0.01037 0.00005 0.01068
Al9 -0.00513 0.00891 -0.00205
Al10 -0.02866 -0.01023 0.03204
Al11 0.00134 0.01183 0.00074
Al12 0.02931 -0.00037 -0.00987
S1 0.00175 0.00016 0.00456
S2 -0.00425 0.01947 0.03382
S3 0.00028 -0.00220 -0.00125
S4 -0.00326 -0.00568 0.01326
S5 -0.00121 -0.00229 -0.00280
S6 0.00113 -0.00357 -0.00086
S7 -0.00048 0.00083 -0.00225
S8 0.00086 0.00092 0.00102
S9 0.00080 0.00084 -0.01301
S10 0.00196 -0.00198 0.00425
S11 -0.00377 0.00043 0.00559
S12 -0.00163 -0.00323 -0.00110
Cl1 0.00002 0.00080 -0.00014
Cl2 -0.00077 0.00173 0.00117
Cl3 -0.00027 0.00006 0.00052
Cl4 -0.00094 -0.00105 0.00222
Cl5 0.00067 0.00005 -0.00151
Cl6 0.00154 -0.00109 -0.00048
Cl7 -0.00097 0.00002 -0.00176
Cl8 0.00001 0.00184 -0.00112
Cl9 -0.00021 -0.00016 -0.00102
Cl10 0.00068 -0.00074 0.00165
Cl11 -0.00077 0.00003 0.00031
Cl12 0.00092 0.00057 -0.00160
Ca1 -0.00100 -0.00262 -0.00589
Ca2 -0.00051 0.00183 -0.00011
Ca3 0.00096 0.00153 -0.00212
Ca4 -0.00164 -0.00010 0.00152
Ca5 -0.00061 0.00258 0.00444
Ca6 0.00021 0.00245 0.00270
Ca7 0.00157 0.00179 0.00241
Ca8 -0.00149 0.00043 0.00131
Ca9 0.00105 0.00600 -0.00098
Ca10 0.00080 -0.00575 -0.00167
Ca11 0.00004 -0.00590 -0.00344
Ca12 0.00111 -0.00242 -0.00047

Al1 moved by 0.00317 -0.01466 -0.00001; energy -59130.442556
O1 -0.00278 0.00681 0.00064
O2 0.00377 -0.03995 -0.00840
O3 0.09519 -0.15043 -0.03282
O4 -0.00002 0.01322 -0.00110
O5 -0.01062 0.00117 0.00211
O6 0.00512 0.00648 0.00164
O7 -0.01243 0.00650 0.00230
O8 0.00710 0.00866 0.00297
O9 -0.00505 -0.07983 0.04122
O10 -0.00472 0.01180 0.00355
O11 0.00118 0.00519 -0.00038
O12 -0.00115 -0.01526 0.00196
Al1 -0.11744 0.34637 0.03019
Al2 0.01407 -0.02750 0.02164
Al3 -0.00547 -0.05457 0.00319
Al4 0.00263 -0.01067 -0.00010
Al5 0.00086 -0.00991 -0.00702
Al6 0.00009 -0.00906 0.00113
Al7 0.02422 0.01200 0.00296
Al8 -0.01065 0.00500 -0.00687
Al9 0.00566 -0.00786 0.00006
Al10 0.03404 0.00459 -0.02655
Al11 -0.00262 -0.01134 -0.00317
Al12 -0.02844 -0.00053 0.01261
S1 -0.00206 0.00257 -0.00739
S2 0.00367 -0.02152 -0.03271
S3 0.00026 0.00219 -0.00033
S4 0.00420 0.00436 -0.01153
S5 -0.00072 0.00167 0.00004
S6 0.00002 0.00295 0.00255
S7 -0.00064 -0.00388 0.00215
S8 -0.00150 -0.00346 0.00156
S9 -0.00015 -0.00322 0.00892
S10 -0.00150 0.00115 -0.00239
S11 0.00343 -0.00039 -0.00602
S12 0.00079 0.00415 0.00318
Cl1 0.00077 -0.00057 -0.00051
Cl2 -0.00122 -0.00259 0.00252
Cl3 -0.00115 0.00108 0.00170
Cl4 -0.00101 0.00066 -0.00021
Cl5 0.00067 0.00135 -0.00196
Cl6 0.00154 -0.00035 0.00014
Cl7 -0.00109 0.00096 -0.00075
Cl8 0.00124 -0.00156 -0.00047
Cl9 -0.00011 0.00141 -0.00213
Cl10 0.00035 -0.00046 -0.00013
Cl11 -0.00132 -0.00221 0.00137
Cl12 0.00175 0.00232 -0.00056
Ca1 0.00120 0.00370 0.00208
Ca2 -0.00098 -0.00396 0.00119
Ca3 0.00081 0.00342 -0.00162
Ca4 -0.00143 -0.00305 0.00049
Ca5 0.00402 -0.00502 -0.00279
Ca6 0.00303 -0.00073 -0.00087
Ca7 -0.00357 -0.00330 -0.00379
Ca8 -0.00120 -0.00289 0.00039
Ca9 -0.00249 -0.00480 -0.00008
Ca10 -0.00081 0.00612 0.00144
Ca11 0.00178 0.00916 0.00239
Ca12 0.00084 0.00386 0.00234

Al1 moved by -0.00205 -0.00226 0.01469; energy -59130.442896
O1 -0.00332 0.00200 0.00450
O2 0.01323 0.00616 0.04119
O3 -0.01971 0.01258 0.03214
O4 0.00013 0.01292 0.00306
O5 -0.00252 -0.00394 0.00240
O6 0.00673 0.00831 0.00727
O7 -0.00969 0.00683 0.01131
O8 -0.00019 -0.00413 0.00184
O9 -0.02041 -0.05778 0.07417
O10 -0.00157 -0.00110 0.00495
O11 0.00005 -0.00053 0.00479
O12 0.00988 0.00041 0.00572
Al1 0.04382 0.01743 -0.31669
Al2 0.01871 -0.02769 0.01077
Al3 0.00622 0.00179 -0.01783
Al4 0.00332 -0.00396 -0.00111
Al5 -0.00033 -0.00570 -0.01438
Al6 0.00229 -0.00020 0.00008
Al7 0.00224 -0.00514 -0.02737
Al8 0.00838 0.01246 0.00303
Al9 -0.00079 0.00293 -0.01028
Al10 -0.01459 0.01297 0.00483
Al11 -0.00217 -0.00695 -0.01511
Al12 -0.03058 -0.01639 0.01050
S1 -0.00250 0.00370 -0.00645
S2 -0.00678 0.03148 0.15277
S3 0.00009 -0.00026 -0.00124
S4 -0.00033 0.00529 0.00294
S5 -0.00073 -0.00049 -0.00130
S6 0.00166 -0.00012 0.00695
S7 -0.00177 -0.00262 -0.00137
S8 0.00228 -0.00169 0.00987
S9 0.00371 -0.00523 -0.00613
S10 0.00101 0.00079 0.00567
S11 0.00268 0.00186 -0.00564
S12 -0.00199 -0.00421 0.00717
Cl1 0.00103 -0.00063 -0.00350
Cl2 -0.00058 0.00210 -0.00197
Cl3 0.00064 -0.00229 -0.00321
Cl4 -0.00079 0.00035 -0.00083
Cl5 0.00094 0.00152 -0.00441
Cl6 0.00175 -0.00060 -0.00244
Cl7 -0.00135 -0.00008 -0.00368
Cl8 -0.00059 0.00130 -0.00252
Cl9 -0.00009 0.00146 -0.00369
Cl10 0.00025 -0.00043 -0.00037
Cl11 -0.00171 -0.00157 -0.00209
Cl12 0.00041 -0.00039 -0.00288
Ca1 0.00248 -0.00414 0.00092
Ca2 -0.00090 -0.00336 0.00361
Ca3 0.00048 0.00163 0.00392
Ca4 -0.00228 -0.00068 0.00675
Ca5 -0.00477 0.01031 0.00104
Ca6 0.00029 0.00295 0.00462
Ca7 0.00847 0.00698 0.00664
Ca8 -0.00119 -0.00194 0.00375
Ca9 -0.00146 0.00008 0.00000
Ca10 0.00059 0.00041 0.00764
Ca11 -0.00891 -0.00630 0.00411
Ca12 0.00084 0.00149 0.00551

Al1 moved by 0.00205 0.00226 -0.01469; energy -59130.442898
O1 -0.00198 0.00046 -0.00214
O2 -0.01183 -0.00627 -0.04022
O3 0.02345 -0.00668 -0.03805
O4 0.00327 -0.00904 -0.00361
O5 -0.00255 0.00530 -0.00484
O6 -0.00699 -0.00919 -0.00713
O7 0.00639 -0.00186 -0.00632
O8 -0.00045 0.00365 -0.00634
O9 0.02165 0.06444 -0.07828
O10 -0.00155 0.00039 -0.00388
O11 0.00158 -0.00111 -0.00498
O12 -0.01363 0.00178 -0.00518
Al1 -0.05106 -0.02824 0.31085
Al2 -0.02270 0.02719 -0.00998
Al3 -0.00588 -0.00237 0.01652
Al4 -0.00006 0.00147 0.00464
Al5 0.00244 0.00268 0.00663
Al6 0.00056 -0.00138 0.00650
Al7 0.00552 0.00197 0.02482
Al8 -0.00860 -0.00763 0.00099
Al9 0.00131 -0.00188 0.00829
Al10 0.01998 -0.01878 0.00100
Al11 0.00086 0.00739 0.01266
Al12 0.03163 0.01577 -0.00768
S1 0.00221 -0.00100 0.00360
S2 0.00580 -0.02969 -0.14140
S3 0.00046 0.00027 -0.00037
S4 0.00121 -0.00664 -0.00104
S5 -0.00121 -0.00013 -0.00150
S6 -0.00052 -0.00050 -0.00524
S7 0.00068 -0.00040 0.00129
S8 -0.00290 -0.00088 -0.00725
S9 -0.00314 0.00293 0.00203
S10 -0.00053 -0.00162 -0.00379
S11 -0.00304 -0.00185 0.00521
S12 0.00115 0.00507 -0.00504
Cl1 -0.00025 0.00085 0.00286
Cl2 -0.00141 -0.00294 0.00566
Cl3 -0.00206 0.00344 0.00544
Cl4 -0.00117 -0.00075 0.00286
Cl5 0.00040 -0.00013 0.00094
Cl6 0.00134 -0.00084 0.00210
Cl7 -0.00070 0.00107 0.00118
Cl8 0.00184 -0.00101 0.00094
Cl9 -0.00023 -0.00021 0.00055
Cl10 0.00078 -0.00076 0.00191
Cl11 -0.00037 -0.00061 0.00378
Cl12 0.00225 0.00327 0.00073
Ca1 -0.00229 0.00518 -0.00476
Ca2 -0.00058 0.00125 -0.00253
Ca3 0.00130 0.00332 -0.00768
Ca4 -0.00078 -0.00246 -0.00475
Ca5 0.00818 -0.01269 0.00059
Ca6 0.00298 -0.00126 -0.00281
Ca7 -0.01044 -0.00844 -0.00796
Ca8 -0.00151 -0.00051 -0.00205
Ca9 0.00003 0.00114 -0.00108
Ca10 -0.00060 -0.00002 -0.00795
Ca11 0.01065 0.00945 -0.00508
Ca12 0.00111 -0.00004 -0.00364

Al2 moved by 0.01500 0.00000 0.00000; energy -59130.442631
O1 -0.00401 0.01239 0.00093
O2 0.00948 -0.00658 0.00022
O3 0.00179 0.00824 -0.00502
O4 0.04895 0.03301 0.01762
O5 -0.00373 0.00011 -0.00109
O6 -0.02214 -0.00242 -0.00262
O7 0.12788 0.01942 -0.06476
O8 -0.00024 0.00080 -0.00231
O9 0.08795 -0.05135 0.03225
O10 0.00046 -0.00299 -0.00031
O11 -0.00224 -0.00262 -0.00019
O12 -0.01674 -0.00250 -0.00234
Al1 -0.01629 -0.01870 0.01663
Al2 -0.34949 0.01276 0.00350
Al3 -0.00297 -0.00254 0.00045
Al4 -0.01518 -0.00069 -0.00308
Al5 0.03555 -0.03101 -0.02415
Al6 0.00716 -0.00317 0.00405
Al7 0.02164 0.03135 -0.01732
Al8 0.00010 0.00439 0.00287
Al9 0.00148 0.00206 0.00004
Al10 0.00753 -0.00419 0.00262
Al11 0.01553 0.01525 0.01340
Al12 0.06234 -0.01011 0.00275
S1 0.01932 -0.00051 0.02380
S2 0.00215 -0.00005 -0.00375
S3 0.00193 0.00022 0.00100
S4 0.00087 0.00023 0.00066
S5 -0.00177 -0.00065 -0.00160
S6 -0.00122 0.00394 0.00551
S7 -0.00106 -0.00267 -0.00108
S8 -0.00339 -0.00409 0.00775
S9 -0.00048 0.00028 -0.00035
S10 -0.00003 -0.00091 0.00036
S11 -0.00860 0.00172 0.00918
S12 -0.00168 -0.00023 -0.00244
Cl1 0.00019 -0.00049 -0.00072
Cl2 -0.00088 -0.00027 0.00180
Cl3 -0.00052 0.00051 0.00110
Cl4 -0.00097 -0.00009 0.00120
Cl5 0.00070 0.00150 -0.00216
Cl6 0.00156 -0.00064 0.00014
Cl7 -0.00095 0.00047 -0.00115
Cl8 0.00025 -0.00034 -0.00019
Cl9 -0.00032 -0.00025 -0.00061
Cl10 0.00049 -0.00063 0.00080
Cl11 -0.00076 -0.00053 0.00153
Cl12 0.00109 0.00158 -0.00073
Ca1 0.00017 0.00058 -0.00182
Ca2 -0.00400 -0.00080 -0.00377
Ca3 0.00046 0.00254 -0.00215
Ca4 -0.00184 -0.00179 0.00079
Ca5 -0.00132 -0.00102 -0.00220
Ca6 0.00273 0.00077 0.00066
Ca7 0.00135 -0.00164 -0.00080
Ca8 -0.00106 -0.00145 0.00088
Ca9 0.00115 0.00046 -0.00107
Ca10 -0.00414 0.00076 -0.00539
Ca11 -0.00052 0.00237 -0.00106
Ca12 0.00631 0.00018 0.00172

Al2 moved by -0.01500 0.00000 0.00000; energy -59130.442660
O1 -0.00130 -0.01009 0.00141
O2 -0.00873 0.00627 0.00020
O3 0.00254 -0.00319 -0.00154
O4 -0.04574 -0.02819 -0.01771
O5 -0.00133 0.00132 -0.00131
O6 0.02182 0.00147 0.00264
O7 -0.14196 -0.01673 0.07809
O8 -0.00037 -0.00121 -0.00218
O9 -0.08427 0.04568 -0.02844
O10 -0.00363 0.00242 0.00140
O11 0.00395 0.00101 -0.00002
O12 0.01314 0.00468 0.00290
Al1 0.01097 0.02000 -0.01589
Al2 0.35170 -0.00655 -0.01639
Al3 0.00330 0.00167 -0.00159
Al4 0.01867 -0.00204 0.00662
Al5 -0.03362 0.02818 0.01689
Al6 -0.00438 0.00162 0.00253
Al7 -0.01423 -0.03445 0.01506
Al8 -0.00029 0.00043 0.00094
Al9 -0.00096 -0.00109 -0.00197
Al10 -0.00231 -0.00148 0.00295
Al11 -0.01702 -0.01456 -0.01569
Al12 -0.06068 0.00878 0.00035
S1 -0.01929 0.00316 -0.02599
S2 -0.00293 -0.00148 0.00521
S3 -0.00139 -0.00020 -0.00263
S4 0.00001 -0.00168 0.00123
S5 -0.00015 0.00000 -0.00117
S6 0.00235 -0.00458 -0.00385
S7 -0.00006 -0.00036 0.00103
S8 0.00275 0.00149 -0.00516
S9 0.00116 -0.00264 -0.00380
S10 0.00049 0.00009 0.00149
S11 0.00805 -0.00158 -0.00934
S12 0.00088 0.00113 0.00456
Cl1 0.00059 0.00071 0.00008
Cl2 -0.00110 -0.00058 0.00190
Cl3 -0.00090 0.00061 0.00112
Cl4 -0.00098 -0.00032 0.00083
Cl5 0.00065 -0.00009 -0.00131
Cl6 0.00153 -0.00080 -0.00048
Cl7 -0.00110 0.00050 -0.00135
Cl8 0.00100 0.00063 -0.00138
Cl9 -0.00002 0.00147 -0.00251
Cl10 0.00054 -0.00056 0.00074
Cl11 -0.00131 -0.00163 0.00018
Cl12 0.00157 0.00130 -0.00142
Ca1 -0.00002 0.00048 -0.00205
Ca2 0.00243 -0.00124 0.00481
Ca3 0.00131 0.00241 -0.00162
Ca4 -0.00123 -0.00135 0.00120
Ca5 0.00474 -0.00139 0.00377
Ca6 0.00050 0.00094 0.00117
Ca7 -0.00334 0.00015 -0.00059
Ca8 -0.00160 -0.00100 0.00083
Ca9 -0.00256 0.00077 -0.00001
Ca10 0.00403 -0.00041 0.00514
Ca11 0.00236 0.00081 0.00004
Ca12 -0.00423 0.00126 0.00009

Al2 moved by -0.00317 0.01466 0.00001; energy -59130.442941
O1 0.01063 -0.00764 0.00035
O2 -0.00701 -0.00985 0.00429
O3 0.00404 -0.00728 -0.00175
O4 0.02453 0.11834 0.03000
O5 -0.00345 -0.00468 -0.00029
O6 -0.00076 0.01327 0.00081
O7 -0.01182 0.04086 0.00446
O8 0.00003 -0.00759 -0.00243
O9 -0.06310 0.09018 -0.03888
O10 -0.00043 -0.01084 -0.00251
O11 -0.00430 -0.00825 -0.00204
O12 0.00603 -0.00028 0.00071
Al1 -0.00508 0.03071 -0.02704
Al2 0.07490 -0.30249 0.01196
Al3 -0.00100 0.00836 0.00035
Al4 -0.00828 0.04846 -0.00611
Al5 -0.02173 -0.00863 0.01158
Al6 -0.00136 0.00726 -0.00010
Al7 0.01522 -0.00676 -0.01160
Al8 0.00180 0.01336 0.00511
Al9 0.00148 0.00919 0.00079
Al10 -0.00010 0.00461 0.00424
Al11 0.02671 -0.00287 0.01916
Al12 -0.03601 -0.01599 0.00801
S1 -0.00477 0.01829 -0.01154
S2 -0.00115 -0.00090 0.00876
S3 0.00097 -0.00369 0.00756
S4 0.00039 -0.00276 0.00120
S5 -0.00059 -0.00190 0.00108
S6 0.00225 0.00026 -0.00326
S7 -0.00205 -0.00359 -0.00329
S8 -0.00059 0.00077 0.00258
S9 0.00171 -0.00441 -0.00508
S10 0.00017 -0.00237 0.00002
S11 0.00317 0.00381 -0.00593
S12 -0.00239 0.00276 -0.00493
Cl1 0.00033 0.00090 -0.00002
Cl2 -0.00108 -0.00104 0.00231
Cl3 -0.00081 0.00129 0.00111
Cl4 -0.00099 -0.00052 0.00091
Cl5 0.00086 0.00155 -0.00197
Cl6 0.00153 -0.00136 0.00035
Cl7 -0.00087 0.00020 -0.00095
Cl8 0.00072 -0.00006 -0.00062
Cl9 -0.00025 0.00179 -0.00226
Cl10 0.00054 -0.00099 0.00044
Cl11 -0.00119 -0.00127 0.00024
Cl12 0.00119 0.00210 -0.00154
Ca1 -0.00041 0.00168 -0.00192
Ca2 0.00126 -0.00396 -0.00384
Ca3 0.00130 0.00326 -0.00166
Ca4 -0.00135 -0.00181 0.00100
Ca5 0.00199 -0.00561 0.00175
Ca6 0.00227 0.00498 0.00155
Ca7 -0.00174 -0.00389 -0.00176
Ca8 -0.00219 -0.00303 -0.00106
Ca9 -0.00059 0.00269 0.00083
Ca10 0.00017 0.00089 0.00967
Ca11 0.00223 0.00354 -0.00149
Ca12 -0.00096 0.00092 0.00270

Al2 moved by 0.00317 -0.01466 -0.00001; energy -59130.442943
O1 -0.01570 0.00997 0.00196
O2 0.00791 0.00962 -0.00396
O3 0.00025 0.01234 -0.00481
O4 -0.01695 -0.10556 -0.02687
O5 -0.00160 0.00611 -0.00210
O6 0.00044 -0.01410 -0.00067
O7 0.00993 -0.03576 -0.00025
O8 -0.00064 0.00720 -0.00205
O9 0.06983 -0.09637 0.04385
O10 -0.00275 0.01023 0.00356
O11 0.00603 0.00669 0.00182
O12 -0.00965 0.00230 -0.00011
Al1 0.00002 -0.02961 0.02813
Al2 -0.09240 0.29795 -0.01993
Al3 0.00132 -0.00923 -0.00146
Al4 0.01171 -0.05015 0.00972
Al5 0.02365 0.00530 -0.01909
Al6 0.00407 -0.00880 0.00667
Al7 -0.00787 0.00403 0.00914
Al8 -0.00204 -0.00864 -0.00137
Al9 -0.00092 -0.00823 -0.00270
Al10 0.00536 -0.01019 0.00134
Al11 -0.02804 0.00330 -0.02158
Al12 0.03696 0.01529 -0.00512
S1 0.00477 -0.01573 0.00980
S2 0.00036 -0.00065 -0.00732
S3 -0.00045 0.00366 -0.00909
S4 0.00049 0.00132 0.00067
S5 -0.00133 0.00129 -0.00384
S6 -0.00111 -0.00086 0.00493
S7 0.00098 0.00056 0.00329
S8 -0.00006 -0.00338 0.00003
S9 -0.00106 0.00203 0.00094
S10 0.00029 0.00155 0.00182
S11 -0.00355 -0.00381 0.00551
S12 0.00156 -0.00185 0.00705
Cl1 0.00046 -0.00069 -0.00062
Cl2 -0.00090 0.00019 0.00139
Cl3 -0.00060 -0.00017 0.00111
Cl4 -0.00097 0.00012 0.00112
Cl5 0.00048 -0.00013 -0.00150
Cl6 0.00156 -0.00009 -0.00068
Cl7 -0.00118 0.00078 -0.00155
Cl8 0.00053 0.00035 -0.00095
Cl9 -0.00007 -0.00054 -0.00088
Cl10 0.00049 -0.00021 0.00110
Cl11 -0.00089 -0.00092 0.00146
Cl12 0.00147 0.00078 -0.00062
Ca1 0.00057 -0.00062 -0.00194
Ca2 -0.00275 0.00178 0.00491
Ca3 0.00048 0.00170 -0.00210
Ca4 -0.00172 -0.00134 0.00099
Ca5 0.00143 0.00321 -0.00019
Ca6 0.00098 -0.00326 0.00025
Ca7 -0.00023 0.00239 0.00037
Ca8 -0.00051 0.00056 0.00273
Ca9 -0.00082 -0.00146 -0.00192
Ca10 -0.00014 -0.00049 -0.01004
Ca11 -0.00040 -0.00034 0.00047
Ca12 0.00292 0.00057 -0.00083

Al2 moved by -0.00205 -0.00226 0.01469; energy -59130.442696
O1 -0.00284 -0.00543 0.00970
O2 0.00202 0.01331 0.00456
O3 0.00029 0.00764 -0.00037
O4 0.00813 0.00599 0.03933
O5 -0.00257 0.00134 0.00364
O6 0.00493 -0.00513 0.00432
O7 -0.09642 -0.01915 0.08898
O8 0.00097 0.00067 0.00248
O9 0.02161 -0.03712 0.05409
O10 -0.00146 -0.00075 0.00393
O11 -0.00057 -0.00411 0.00295
O12 0.00166 0.00836 0.00753
Al1 0.00499 -0.02130 0.00973
Al2 0.05912 0.06397 -0.33276
Al3 -0.00019 -0.00194 -0.00419
Al4 0.00040 -0.00275 -0.01569
Al5 -0.02160 0.02527 -0.00062
Al6 0.00060 0.00094 -0.00546
Al7 -0.01557 -0.02757 0.00887
Al8 -0.00198 -0.00215 -0.01218
Al9 0.00017 0.00168 -0.00394
Al10 0.00296 -0.00874 -0.00718
Al11 0.00625 0.01308 -0.00059
Al12 0.00258 0.00598 -0.02820
S1 0.02493 -0.00920 0.13941
S2 -0.00177 0.00129 -0.00430
S3 0.00122 0.00468 0.00327
S4 0.00033 -0.00077 0.00048
S5 -0.00019 0.00087 0.00261
S6 0.00312 -0.00503 -0.00294
S7 -0.00167 -0.00676 0.00643
S8 0.00197 0.00048 -0.00393
S9 0.00148 -0.00160 0.00438
S10 0.00050 -0.00045 0.00107
S11 0.00414 -0.00361 0.00727
S12 -0.00173 -0.00189 -0.00133
Cl1 0.00186 -0.00294 -0.00477
Cl2 -0.00073 0.00047 -0.00088
Cl3 -0.00003 -0.00015 -0.00204
Cl4 -0.00075 -0.00009 -0.00111
Cl5 0.00099 0.00336 -0.00534
Cl6 0.00172 -0.00038 -0.00155
Cl7 -0.00129 0.00071 -0.00232
Cl8 0.00069 0.00100 -0.00289
Cl9 -0.00141 0.00217 -0.00342
Cl10 0.00016 -0.00118 -0.00163
Cl11 -0.00207 -0.00324 -0.00110
Cl12 0.00062 0.00089 -0.00387
Ca1 0.00019 -0.00031 0.00099
Ca2 -0.00880 -0.01062 0.00555
Ca3 0.00015 0.00355 0.00383
Ca4 -0.00191 -0.00245 0.00656
Ca5 0.00152 -0.00019 0.00838
Ca6 0.00177 0.00086 0.00116
Ca7 -0.00084 0.00010 0.00417
Ca8 0.00014 -0.00650 0.00297
Ca9 -0.00133 0.00262 0.00277
Ca10 -0.00677 0.01403 0.00195
Ca11 0.00058 -0.00090 0.00265
Ca12 0.00972 0.00905 0.00859

Al2 moved by 0.00205 0.00226 -0.01469; energy -59130.442645
O1 -0.00252 0.00796 -0.00733
O2 -0.00124 -0.01360 -0.00406
O3 0.00402 -0.00259 -0.00616
O4 -0.00504 -0.00292 -0.04041
O5 -0.00249 0.00008 -0.00603
O6 -0.00518 0.00428 -0.00416
O7 0.08578 0.02295 -0.08068
O8 -0.00158 -0.00104 -0.00695
O9 -0.02111 0.03573 -0.05352
O10 -0.00169 0.00019 -0.00284
O11 0.00225 0.00255 -0.00312
O12 -0.00527 -0.00628 -0.00692
Al1 -0.01018 0.02234 -0.00908
Al2 -0.05333 -0.06170 0.34157
Al3 0.00051 0.00106 0.00302
Al4 0.00290 0.00001 0.01933
Al5 0.02356 -0.02825 -0.00726
Al6 0.00225 -0.00259 0.01207
Al7 0.02281 0.02448 -0.01143
Al8 0.00179 0.00696 0.01599
Al9 0.00037 -0.00072 0.00197
Al10 0.00228 0.00313 0.01275
Al11 -0.00758 -0.01260 -0.00205
Al12 -0.00192 -0.00672 0.03118
S1 -0.02788 0.01201 -0.15266
S2 0.00096 -0.00279 0.00572
S3 -0.00068 -0.00473 -0.00489
S4 0.00055 -0.00067 0.00142
S5 -0.00175 -0.00150 -0.00541
S6 -0.00195 0.00437 0.00464
S7 0.00056 0.00377 -0.00651
S8 -0.00259 -0.00306 0.00653
S9 -0.00082 -0.00078 -0.00856
S10 -0.00004 -0.00037 0.00079
S11 -0.00460 0.00369 -0.00769
S12 0.00087 0.00277 0.00346
Cl1 -0.00108 0.00315 0.00413
Cl2 -0.00125 -0.00131 0.00458
Cl3 -0.00138 0.00127 0.00425
Cl4 -0.00120 -0.00032 0.00313
Cl5 0.00036 -0.00196 0.00187
Cl6 0.00137 -0.00107 0.00121
Cl7 -0.00076 0.00027 -0.00019
Cl8 0.00056 -0.00070 0.00131
Cl9 0.00108 -0.00093 0.00028
Cl10 0.00087 -0.00001 0.00317
Cl11 -0.00001 0.00108 0.00279
Cl12 0.00205 0.00198 0.00171
Ca1 -0.00003 0.00136 -0.00485
Ca2 0.00737 0.00858 -0.00454
Ca3 0.00162 0.00140 -0.00759
Ca4 -0.00117 -0.00069 -0.00456
Ca5 0.00187 -0.00219 -0.00673
Ca6 0.00147 0.00086 0.00066
Ca7 -0.00112 -0.00158 -0.00554
Ca8 -0.00284 0.00406 -0.00128
Ca9 -0.00007 -0.00137 -0.00385
Ca10 0.00678 -0.01374 -0.00222
Ca11 0.00124 0.00406 -0.00367
Ca12 -0.00777 -0.00763 -0.00681

Al3 moved by 0.01500 0.00000 0.00000; energy -59130.442909
O1 0.00560 -0.00400 0.00148
O2 0.00032 0.00982 0.00107
O3 0.05468 0.04071 -0.01467
O4 0.00081 0.00878 0.00144
O5 -0.02347 -0.00138 0.00303
O6 -0.00146 -0.00114 -0.00014
O7 -0.00137 0.00314 0.00209
O8 0.07894 0.00580 0.04689
O9 0.00179 -0.00322 0.00131
O10 0.09217 -0.05084 -0.02691
O11 -0.01445 -0.00394 0.00330
O12 -0.00542 -0.00115 0.00076
Al1 -0.02122 0.00232 0.00424
Al2 -0.00512 -0.00220 -0.00071
Al3 -0.31569 0.01170 0.02839
Al4 -0.01116 -0.02286 -0.01759
Al5 0.00168 0.00022 -0.00374
Al6 0.01799 0.02997 0.01730
Al7 0.00912 -0.00351 -0.00172
Al8 0.02753 -0.02256 0.01924
Al9 0.05943 -0.00416 -0.00096
Al10 0.02119 0.01379 -0.01496
Al11 0.00463 -0.00137 -0.00032
Al12 0.00185 0.00148 0.00022
S1 0.00046 0.00186 -0.00081
S2 0.00163 -0.00067 -0.00156
S3 0.00092 0.00135 0.00506
S4 0.02688 -0.00100 -0.03810
S5 -0.00383 -0.00376 -0.00645
S6 0.00221 -0.00202 0.00091
S7 -0.00243 0.00119 -0.00311
S8 -0.00112 -0.00161 0.00129
S9 0.00175 -0.00225 0.00387
S10 -0.00937 -0.00125 -0.00795
S11 -0.00057 -0.00039 0.00051
S12 -0.00096 0.00137 -0.00008
Cl1 0.00050 0.00024 -0.00013
Cl2 -0.00157 0.00022 0.00321
Cl3 -0.00055 0.00047 0.00087
Cl4 -0.00094 -0.00126 0.00275
Cl5 0.00055 0.00077 -0.00124
Cl6 0.00150 -0.00092 0.00040
Cl7 -0.00115 0.00057 -0.00151
Cl8 0.00095 0.00051 -0.00109
Cl9 -0.00012 0.00046 -0.00159
Cl10 0.00044 -0.00048 -0.00028
Cl11 -0.00136 -0.00119 0.00134
Cl12 0.00109 0.00124 -0.00123
Ca1 -0.00661 -0.00051 -0.00095
Ca2 0.00096 -0.00071 0.00023
Ca3 0.00161 0.00279 -0.00270
Ca4 -0.00135 -0.00081 0.00062
Ca5 0.00109 -0.00081 0.00086
Ca6 0.00439 0.00084 0.00009
Ca7 -0.00076 -0.00098 -0.00001
Ca8 -0.00343 -0.00111 0.00095
Ca9 0.00449 0.00127 -0.00160
Ca10 -0.00129 0.00061 -0.00083
Ca11 0.00636 0.00071 -0.00177
Ca12 0.00124 -0.00015 0.00095

Al3 moved by -0.01500 0.00000 0.00000; energy -59130.442906
O1 -0.01092 0.00645 0.00091
O2 0.00045 -0.01025 -0.00061
O3 -0.05020 -0.03384 0.00766
O4 0.00262 -0.00498 -0.00199
O5 0.01838 0.00276 -0.00531
O6 0.00119 0.00026 0.00029
O7 -0.00192 0.00173 0.00294
O8 -0.08566 -0.00710 -0.05767
O9 -0.00237 0.00285 -0.00069
O10 -0.08969 0.04456 0.02476
O11 0.01617 0.00238 -0.00343
O12 0.00183 0.00330 -0.00013
Al1 0.01606 -0.00135 -0.00347
Al2 0.00115 0.00152 0.00146
Al3 0.31563 -0.00742 -0.01903
Al4 0.01441 0.02044 0.02113
Al5 0.00043 -0.00319 -0.00399
Al6 -0.01518 -0.03164 -0.01097
Al7 -0.00169 0.00052 -0.00077
Al8 -0.02779 0.02743 -0.01582
Al9 -0.05828 0.00475 -0.00121
Al10 -0.01606 -0.01917 0.02037
Al11 -0.00596 0.00182 -0.00212
Al12 -0.00093 -0.00231 0.00258
S1 -0.00076 0.00086 -0.00202
S2 -0.00242 -0.00085 0.00302
S3 -0.00038 -0.00135 -0.00667
S4 -0.02572 -0.00046 0.04035
S5 0.00189 0.00311 0.00365
S6 -0.00109 0.00139 0.00079
S7 0.00131 -0.00422 0.00308
S8 0.00048 -0.00099 0.00128
S9 -0.00106 -0.00014 -0.00802
S10 0.00965 0.00045 0.00958
S11 0.00020 0.00042 -0.00091
S12 0.00013 -0.00045 0.00219
Cl1 0.00028 -0.00002 -0.00052
Cl2 -0.00042 -0.00106 0.00050
Cl3 -0.00086 0.00064 0.00133
Cl4 -0.00100 0.00086 -0.00072
Cl5 0.00079 0.00063 -0.00224
Cl6 0.00159 -0.00052 -0.00075
Cl7 -0.00091 0.00041 -0.00101
Cl8 0.00030 -0.00024 -0.00050
Cl9 -0.00020 0.00078 -0.00156
Cl10 0.00058 -0.00070 0.00178
Cl11 -0.00072 -0.00098 0.00034
Cl12 0.00158 0.00164 -0.00093
Ca1 0.00669 0.00158 -0.00286
Ca2 -0.00245 -0.00140 0.00085
Ca3 0.00018 0.00217 -0.00105
Ca4 -0.00172 -0.00233 0.00139
Ca5 0.00232 -0.00158 0.00074
Ca6 -0.00116 0.00087 0.00174
Ca7 -0.00123 -0.00050 -0.00136
Ca8 0.00074 -0.00134 0.00076
Ca9 -0.00582 -0.00008 0.00055
Ca10 0.00129 -0.00024 0.00058
Ca11 -0.00445 0.00250 0.00079
Ca12 0.00070 0.00160 0.00092

Al3 moved by -0.00317 0.01466 0.00001; energy -59130.443030
O1 -0.00858 -0.00647 -0.00310
O2 0.01337 -0.00868 0.00157
O3 0.03146 0.11906 -0.01611
O4 0.00391 -0.00800 -0.00236
O5 -0.00203 0.01321 -0.00160
O6 -0.00168 -0.00610 -0.00143
O7 -0.00109 -0.00537 0.00218
O8 -0.01154 0.04006 -0.00637
O9 0.00066 -0.01089 0.00388
O10 -0.06474 0.08305 0.03339
O11 0.00823 -0.00138 -0.00117
O12 -0.00693 -0.00656 0.00269
Al1 -0.01395 0.05104 0.00725
Al2 -0.00337 0.00841 0.00008
Al3 0.06942 -0.29119 -0.02740
Al4 -0.00382 0.02814 0.03075
Al5 0.00320 0.00991 -0.00282
Al6 0.01163 -0.00725 0.01448
Al7 0.00124 0.00699 0.00276
Al8 -0.01718 -0.00351 -0.01289
Al9 -0.03236 -0.01740 -0.00743
Al10 0.02911 -0.00625 -0.02012
Al11 -0.00344 0.00731 -0.00283
Al12 0.00182 0.00828 -0.00026
S1 0.00006 -0.00059 -0.00177
S2 0.00162 -0.00566 -0.00663
S3 0.00078 -0.00028 -0.00871
S4 -0.00405 0.01133 0.00568
S5 -0.00100 0.00150 -0.00234
S6 -0.00111 -0.00665 0.00635
S7 0.00004 -0.00079 0.00189
S8 0.00021 -0.00424 -0.00105
S9 -0.00144 0.00107 0.00680
S10 0.00310 0.00508 0.00560
S11 -0.00015 -0.00180 0.00059
S12 -0.00028 -0.00197 0.00342
Cl1 0.00044 -0.00003 0.00004
Cl2 -0.00090 0.00004 0.00234
Cl3 -0.00039 -0.00013 0.00098
Cl4 -0.00129 0.00077 -0.00003
Cl5 0.00081 0.00044 -0.00233
Cl6 0.00162 0.00003 -0.00036
Cl7 -0.00121 0.00089 -0.00137
Cl8 0.00029 0.00040 -0.00090
Cl9 -0.00020 0.00002 -0.00154
Cl10 0.00062 -0.00042 0.00141
Cl11 -0.00109 -0.00131 0.00163
Cl12 0.00120 0.00080 -0.00023
Ca1 0.00199 -0.00004 -0.00167
Ca2 -0.00188 0.00089 0.00115
Ca3 0.00049 0.00209 -0.00228
Ca4 -0.00184 -0.00210 0.00107
Ca5 -0.00039 0.00440 -0.00088
Ca6 0.00223 -0.00306 0.00037
Ca7 0.00019 0.00219 0.00050
Ca8 -0.00025 -0.00116 0.00226
Ca9 -0.00068 -0.00235 -0.00393
Ca10 -0.00083 0.00262 -0.00178
Ca11 -0.00128 -0.00036 0.00206
Ca12 0.00124 0.00194 0.00051

Al3 moved by 0.00317 -0.01466 -0.00001; energy -59130.443055
O1 0.00336 0.00896 0.00558
O2 -0.01238 0.00825 -0.00106
O3 -0.02233 -0.10487 0.00757
O4 -0.00053 0.01180 0.00183
O5 -0.00309 -0.01171 -0.00078
O6 0.00145 0.00522 0.00160
O7 -0.00220 0.01027 0.00287
O8 0.01175 -0.04038 0.00251
O9 -0.00126 0.01049 -0.00323
O10 0.06878 -0.08841 -0.03585
O11 -0.00654 -0.00037 0.00101
O12 0.00337 0.00877 -0.00205
Al1 0.00882 -0.04907 -0.00649
Al2 -0.00059 -0.00909 0.00063
Al3 -0.08287 0.28507 0.03271
Al4 0.00740 -0.03071 -0.02757
Al5 -0.00116 -0.01300 -0.00500
Al6 -0.00889 0.00597 -0.00793
Al7 0.00611 -0.01000 -0.00524
Al8 0.01689 0.00797 0.01650
Al9 0.03289 0.01846 0.00541
Al10 -0.02385 0.00053 0.02568
Al11 0.00213 -0.00676 0.00037
Al12 -0.00088 -0.00912 0.00303
S1 -0.00036 0.00331 -0.00104
S2 -0.00240 0.00413 0.00803
S3 -0.00025 0.00026 0.00712
S4 0.00535 -0.01277 -0.00476
S5 -0.00094 -0.00217 -0.00048
S6 0.00233 0.00621 -0.00478
S7 -0.00115 -0.00220 -0.00193
S8 -0.00084 0.00170 0.00360
S9 0.00210 -0.00342 -0.01092
S10 -0.00264 -0.00593 -0.00374
S11 -0.00022 0.00184 -0.00097
S12 -0.00056 0.00286 -0.00131
Cl1 0.00034 0.00026 -0.00068
Cl2 -0.00109 -0.00087 0.00138
Cl3 -0.00102 0.00124 0.00120
Cl4 -0.00066 -0.00120 0.00206
Cl5 0.00053 0.00096 -0.00115
Cl6 0.00147 -0.00147 0.00001
Cl7 -0.00085 0.00009 -0.00115
Cl8 0.00097 -0.00009 -0.00069
Cl9 -0.00012 0.00123 -0.00160
Cl10 0.00041 -0.00079 0.00012
Cl11 -0.00099 -0.00086 0.00005
Cl12 0.00147 0.00207 -0.00196
Ca1 -0.00186 0.00109 -0.00222
Ca2 0.00040 -0.00299 -0.00007
Ca3 0.00129 0.00287 -0.00148
Ca4 -0.00123 -0.00102 0.00095
Ca5 0.00384 -0.00683 0.00252
Ca6 0.00101 0.00477 0.00148
Ca7 -0.00217 -0.00369 -0.00185
Ca8 -0.00244 -0.00129 -0.00055
Ca9 -0.00077 0.00370 0.00288
Ca10 0.00083 -0.00227 0.00152
Ca11 0.00314 0.00345 -0.00305
Ca12 0.00071 -0.00050 0.00136

Al3 moved by -0.00205 -0.00226 0.01469; energy -59130.442980
O1 -0.00395 -0.00908 0.00676
O2 -0.00341 0.00748 0.00896
O3 -0.02385 -0.03538 0.03460
O4 0.00289 -0.00232 0.00262
O5 -0.00339 0.00292 0.00348
O6 0.00107 0.00061 0.00508
O7 -0.00314 0.00404 0.00786
O8 0.03714 -0.00119 0.06359
O9 -0.00141 0.00298 0.00295
O10 -0.02815 0.02091 0.04639
O11 -0.00025 -0.00686 0.00763
O12 0.00153 0.00664 0.00345
Al1 0.00570 -0.01066 -0.01850
Al2 -0.00024 -0.00025 -0.00267
Al3 0.06839 0.01731 -0.30157
Al4 -0.00352 0.01916 0.00751
Al5 0.00010 -0.00052 -0.01840
Al6 0.01329 0.01993 0.00573
Al7 0.00373 -0.00562 -0.01084
Al8 0.01817 -0.01557 0.00726
Al9 -0.01056 -0.00022 -0.02771
Al10 -0.01590 -0.02022 0.00880
Al11 -0.00252 0.00417 -0.01071
Al12 -0.00012 -0.00431 -0.00164
S1 -0.00052 0.00152 -0.00125
S2 -0.00230 -0.00343 0.00689
S3 0.00102 -0.00197 -0.00419
S4 -0.04682 -0.00213 0.14279
S5 -0.00207 -0.00281 -0.00515
S6 0.00027 0.00542 0.00657
S7 -0.00149 0.00120 -0.00308
S8 0.00016 -0.00129 0.00594
S9 0.00214 0.00353 -0.00955
S10 0.00199 0.00134 0.00937
S11 0.00004 0.00119 -0.00005
S12 0.00038 0.00097 0.00502
Cl1 0.00098 -0.00044 -0.00352
Cl2 -0.00032 -0.00134 -0.00306
Cl3 -0.00065 0.00028 -0.00007
Cl4 -0.00066 0.00244 -0.00384
Cl5 0.00090 0.00098 -0.00417
Cl6 0.00185 0.00007 -0.00318
Cl7 -0.00151 0.00034 -0.00417
Cl8 0.00068 -0.00232 -0.00180
Cl9 -0.00008 0.00029 -0.00301
Cl10 0.00020 -0.00034 -0.00183
Cl11 -0.00162 -0.00085 -0.00277
Cl12 0.00110 0.00218 -0.00219
Ca1 0.00906 0.00328 0.00885
Ca2 -0.00070 0.00046 0.00307
Ca3 0.00046 0.00215 0.00591
Ca4 -0.00127 -0.00313 0.00632
Ca5 0.00252 -0.00248 0.00187
Ca6 0.00011 0.00217 0.00601
Ca7 -0.00112 0.00025 -0.00068
Ca8 -0.00148 -0.00080 0.00503
Ca9 -0.00792 -0.01010 0.00281
Ca10 0.00128 -0.00338 0.00388
Ca11 -0.00715 0.01316 0.00252
Ca12 0.00096 -0.00037 0.00408

Al3 moved by 0.00205 0.00226 -0.01469; energy -59130.443049
O1 -0.00135 0.01149 -0.00442
O2 0.00415 -0.00773 -0.00854
O3 0.02864 0.04166 -0.04069
O4 0.00052 0.00610 -0.00320
O5 -0.00171 -0.00143 -0.00591
O6 -0.00134 -0.00152 -0.00494
O7 -0.00015 0.00086 -0.00283
O8 -0.04104 0.00027 -0.06991
O9 0.00085 -0.00335 -0.00236
O10 0.02565 -0.02226 -0.04504
O11 0.00194 0.00518 -0.00781
O12 -0.00516 -0.00446 -0.00288
Al1 -0.01098 0.01158 0.01928
Al2 -0.00373 -0.00043 0.00346
Al3 -0.06172 -0.01837 0.29046
Al4 0.00684 -0.02171 -0.00381
Al5 0.00200 -0.00244 0.01061
Al6 -0.01047 -0.02147 0.00098
Al7 0.00376 0.00254 0.00833
Al8 -0.01850 0.02029 -0.00332
Al9 0.01088 0.00121 0.02570
Al10 0.02134 0.01476 -0.00299
Al11 0.00120 -0.00364 0.00827
Al12 0.00105 0.00350 0.00450
S1 0.00023 0.00119 -0.00160
S2 0.00152 0.00186 -0.00540
S3 -0.00049 0.00199 0.00258
S4 0.04370 0.00107 -0.13062
S5 0.00013 0.00218 0.00231
S6 0.00088 -0.00598 -0.00484
S7 0.00039 -0.00422 0.00301
S8 -0.00080 -0.00127 -0.00336
S9 -0.00154 -0.00605 0.00554
S10 -0.00149 -0.00216 -0.00746
S11 -0.00041 -0.00118 -0.00036
S12 -0.00121 -0.00007 -0.00289
Cl1 -0.00019 0.00066 0.00288
Cl2 -0.00165 0.00051 0.00679
Cl3 -0.00077 0.00084 0.00229
Cl4 -0.00128 -0.00285 0.00586
Cl5 0.00044 0.00042 0.00070
Cl6 0.00124 -0.00151 0.00285
Cl7 -0.00055 0.00064 0.00166
Cl8 0.00057 0.00261 0.00022
Cl9 -0.00025 0.00095 -0.00014
Cl10 0.00083 -0.00085 0.00337
Cl11 -0.00047 -0.00134 0.00448
Cl12 0.00157 0.00070 0.00003
Ca1 -0.00889 -0.00220 -0.01264
Ca2 -0.00078 -0.00257 -0.00199
Ca3 0.00131 0.00280 -0.00970
Ca4 -0.00180 -0.00001 -0.00432
Ca5 0.00091 0.00008 -0.00027
Ca6 0.00318 -0.00050 -0.00420
Ca7 -0.00086 -0.00174 -0.00070
Ca8 -0.00122 -0.00165 -0.00333
Ca9 0.00647 0.01132 -0.00385
Ca10 -0.00132 0.00381 -0.00416
Ca11 0.00897 -0.00996 -0.00348
Ca12 0.00100 0.00183 -0.00221

Al4 moved by 0.01500 0.00000 0.00000; energy -59130.442997
O1 0.13361 0.03335 -0.01335
O2 0.00056 0.00076 0.00046
O3 0.00395 0.00092 -0.00360
O4 0.06205 -0.03825 0.02312
O5 -0.00576 -0.00146 -0.00096
O6 -0.01293 -0.00439 0.00136
O7 0.00510 -0.00314 0.00372
O8 -0.00601 0.01292 0.00003
O9 -0.00172 0.00515 -0.00035
O10 0.03936 0.01223 0.01388
O11 -0.02264 -0.00203 -0.00176
O12 -0.00281 0.00028 -0.00006
Al1 -0.00446 -0.00080 0.00165
Al2 -0.01889 -0.01411 -0.00537
Al3 -0.01248 -0.00897 -0.00895
Al4 -0.30280 -0.00619 0.00000
Al5 0.01339 0.03192 -0.03167
Al6 0.06050 -0.02284 0.00404
Al7 0.00503 0.00019 -0.00143
Al8 0.00469 -0.00199 0.00359
Al9 0.01084 0.01647 0.01297
Al10 0.00301 -0.00078 0.00242
Al11 0.02739 -0.01207 0.01866
Al12 0.00512 0.00034 0.00195
S1 0.00300 0.00207 -0.00002
S2 0.00005 -0.00066 0.00029
S3 0.01793 0.00515 -0.01701
S4 0.00163 -0.00026 0.00115
S5 -0.00744 0.00176 -0.00620
S6 0.00123 -0.00179 0.01138
S7 -0.00082 -0.00068 -0.00059
S8 -0.00060 -0.00205 0.00163
S9 0.00073 -0.00177 -0.00189
S10 -0.00011 -0.00120 -0.00042
S11 -0.00137 0.00001 0.00009
S12 -0.00213 0.00127 -0.00301
Cl1 0.00037 0.00018 -0.00029
Cl2 -0.00103 -0.00041 0.00196
Cl3 -0.00046 0.00060 0.00123
Cl4 -0.00103 -0.00010 0.00143
Cl5 0.00023 0.00080 -0.00099
Cl6 0.00137 -0.00135 0.00102
Cl7 -0.00078 0.00048 -0.00186
Cl8 0.00058 0.00006 -0.00074
Cl9 0.00011 0.00092 -0.00163
Cl10 0.00044 -0.00051 0.00084
Cl11 -0.00111 -0.00105 0.00082
Cl12 0.00090 0.00113 -0.00026
Ca1 -0.00042 0.00042 -0.00182
Ca2 0.00240 -0.00120 -0.00384
Ca3 0.00098 0.00273 -0.00224
Ca4 -0.00125 -0.00144 0.00037
Ca5 -0.00062 0.00043 0.00015
Ca6 0.00407 0.00057 -0.00012
Ca7 -0.00032 -0.00116 -0.00058
Ca8 -0.00465 -0.00266 0.00192
Ca9 0.00205 -0.00044 -0.00130
Ca10 -0.00005 0.00018 -0.00030
Ca11 0.00115 0.00192 -0.00069
Ca12 0.00089 0.00051 0.00121

Al4 moved by -0.01500 0.00000 0.00000; energy -59130.442867
O1 -0.15436 -0.03600 0.01863
O2 0.00022 -0.00110 -0.00003
O3 0.00034 0.00424 -0.00295
O4 -0.05747 0.03891 -0.02236
O5 0.00078 0.00284 -0.00143
O6 0.01266 0.00349 -0.00120
O7 -0.00843 0.00806 0.00130
O8 0.00540 -0.01351 -0.00455
O9 0.00118 -0.00565 0.00098
O10 -0.04297 -0.01321 -0.01307
O11 0.02402 0.00040 0.00136
O12 -0.00083 0.00185 0.00069
Al1 -0.00087 0.00201 -0.00087
Al2 0.01495 0.01366 0.00618
Al3 0.01310 0.00803 0.00782
Al4 0.32225 0.01291 -0.00168
Al5 -0.01141 -0.03508 0.02407
Al6 -0.05823 0.02128 0.00251
Al7 0.00243 -0.00322 -0.00105
Al8 -0.00492 0.00690 0.00017
Al9 -0.01057 -0.01519 -0.01467
Al10 0.00219 -0.00491 0.00313
Al11 -0.02872 0.01211 -0.02082
Al12 -0.00424 -0.00114 0.00087
S1 -0.00330 0.00063 -0.00284
S2 -0.00083 -0.00086 0.00115
S3 -0.01779 -0.00543 0.01631
S4 -0.00078 -0.00117 0.00075
S5 0.00553 -0.00239 0.00355
S6 -0.00012 0.00118 -0.00977
S7 -0.00029 -0.00238 0.00056
S8 -0.00004 -0.00052 0.00093
S9 -0.00006 -0.00060 -0.00226
S10 0.00062 0.00037 0.00227
S11 0.00101 0.00003 -0.00049
S12 0.00132 -0.00034 0.00512
Cl1 0.00041 0.00004 -0.00035
Cl2 -0.00095 -0.00043 0.00174
Cl3 -0.00095 0.00052 0.00098
Cl4 -0.00092 -0.00030 0.00060
Cl5 0.00111 0.00060 -0.00249
Cl6 0.00172 -0.00009 -0.00137
Cl7 -0.00126 0.00049 -0.00063
Cl8 0.00067 0.00024 -0.00084
Cl9 -0.00043 0.00034 -0.00151
Cl10 0.00060 -0.00069 0.00070
Cl11 -0.00097 -0.00113 0.00087
Cl12 0.00177 0.00174 -0.00190
Ca1 0.00058 0.00063 -0.00204
Ca2 -0.00395 -0.00095 0.00486
Ca3 0.00080 0.00222 -0.00152
Ca4 -0.00183 -0.00170 0.00163
Ca5 0.00404 -0.00283 0.00144
Ca6 -0.00089 0.00117 0.00193
Ca7 -0.00166 -0.00033 -0.00080
Ca8 0.00203 0.00020 -0.00026
Ca9 -0.00346 0.00169 0.00024
Ca10 0.00005 0.00019 0.00004
Ca11 0.00070 0.00125 -0.00032
Ca12 0.00107 0.00094 0.00065

Al4 moved by -0.00317 0.01466 0.00001; energy -59130.442966
O1 -0.00072 0.04267 -0.00504
O2 0.00046 -0.00620 -0.00059
O3 0.00387 -0.00807 -0.00432
O4 -0.04502 0.10070 -0.02896
O5 -0.00766 -0.00610 0.00077
O6 0.00887 -0.00153 0.00207
O7 -0.00944 -0.00698 0.00640
O8 0.01119 -0.00458 -0.00195
O9 0.00281 -0.01280 0.00247
O10 0.00207 0.08624 0.05415
O11 -0.00029 0.01521 0.00122
O12 -0.00251 -0.00507 -0.00007
Al1 -0.00355 0.01006 -0.00133
Al2 0.00233 0.05166 0.00801
Al3 -0.01830 0.02629 0.02270
Al4 0.05354 -0.30051 0.00325
Al5 0.01541 -0.00186 -0.01290
Al6 -0.01622 -0.01544 0.00556
Al7 0.00512 0.00683 -0.00347
Al8 -0.00098 0.01107 -0.00184
Al9 0.02951 0.00185 0.01053
Al10 0.00474 0.00923 0.00130
Al11 -0.03136 -0.00935 -0.02650
Al12 -0.00425 0.00797 0.00350
S1 -0.00127 -0.00493 -0.01291
S2 -0.00040 -0.00290 0.00117
S3 0.00124 0.02003 -0.02945
S4 0.00275 -0.00155 -0.00396
S5 -0.00073 0.00259 -0.00172
S6 -0.00099 0.00322 0.00452
S7 -0.00091 -0.00473 0.00215
S8 -0.00043 -0.00305 0.00263
S9 0.00110 -0.00524 0.00143
S10 -0.00321 -0.00153 -0.00464
S11 0.00105 -0.00201 -0.00303
S12 0.00220 0.00168 0.00811
Cl1 0.00091 -0.00094 -0.00134
Cl2 -0.00092 -0.00075 0.00130
Cl3 -0.00099 0.00047 0.00187
Cl4 -0.00089 0.00029 0.00082
Cl5 0.00052 0.00216 -0.00026
Cl6 0.00136 -0.00086 -0.00015
Cl7 -0.00105 0.00050 -0.00069
Cl8 0.00072 -0.00083 -0.00083
Cl9 -0.00042 0.00187 -0.00194
Cl10 0.00027 -0.00010 0.00025
Cl11 -0.00131 -0.00216 0.00080
Cl12 0.00171 0.00149 -0.00025
Ca1 0.00001 0.00108 0.00010
Ca2 -0.00103 -0.00726 0.00632
Ca3 0.00064 0.00293 -0.00134
Ca4 -0.00152 -0.00201 -0.00024
Ca5 0.00259 0.00015 -0.00128
Ca6 0.00312 0.00284 -0.00178
Ca7 -0.00127 0.00092 -0.00179
Ca8 -0.00341 -0.00258 -0.00088
Ca9 -0.00104 -0.00409 -0.00099
Ca10 -0.00191 0.00583 -0.00032
Ca11 0.00094 0.00464 0.00000
Ca12 0.00294 0.00353 0.00338

Al4 moved by 0.00317 -0.01466 -0.00001; energy -59130.442975
O1 -0.00339 -0.03975 0.00729
O2 0.00033 0.00587 0.00101
O3 0.00044 0.01319 -0.00228
O4 0.05519 -0.10659 0.03293
O5 0.00261 0.00754 -0.00319
O6 -0.00915 0.00055 -0.00194
O7 0.00623 0.01188 -0.00144
O8 -0.01162 0.00416 -0.00257
O9 -0.00338 0.01232 -0.00188
O10 -0.00346 -0.08197 -0.04774
O11 0.00193 -0.01681 -0.00140
O12 -0.00116 0.00720 0.00067
Al1 -0.00181 -0.00886 0.00216
Al2 -0.00613 -0.05310 -0.00707
Al3 0.01864 -0.02700 -0.02339
Al4 -0.06035 0.30359 -0.01081
Al5 -0.01343 -0.00087 0.00517
Al6 0.01902 0.01346 0.00103
Al7 0.00234 -0.00989 0.00103
Al8 0.00072 -0.00620 0.00561
Al9 -0.02902 -0.00097 -0.01239
Al10 0.00055 -0.01485 0.00431
Al11 0.03015 0.00983 0.02416
Al12 0.00518 -0.00872 -0.00063
S1 0.00097 0.00778 0.01023
S2 -0.00038 0.00136 0.00025
S3 -0.00062 -0.02056 0.02832
S4 -0.00188 0.00012 0.00584
S5 -0.00121 -0.00318 -0.00108
S6 0.00215 -0.00388 -0.00278
S7 -0.00019 0.00172 -0.00219
S8 -0.00021 0.00047 -0.00008
S9 -0.00045 0.00283 -0.00553
S10 0.00370 0.00073 0.00652
S11 -0.00144 0.00203 0.00262
S12 -0.00304 -0.00078 -0.00599
Cl1 -0.00013 0.00119 0.00072
Cl2 -0.00107 -0.00010 0.00241
Cl3 -0.00042 0.00064 0.00034
Cl4 -0.00106 -0.00070 0.00121
Cl5 0.00082 -0.00078 -0.00322
Cl6 0.00172 -0.00056 -0.00020
Cl7 -0.00100 0.00048 -0.00183
Cl8 0.00053 0.00112 -0.00075
Cl9 0.00010 -0.00064 -0.00120
Cl10 0.00076 -0.00109 0.00130
Cl11 -0.00076 -0.00001 0.00091
Cl12 0.00095 0.00138 -0.00190
Ca1 0.00016 -0.00003 -0.00397
Ca2 -0.00044 0.00523 -0.00526
Ca3 0.00114 0.00200 -0.00244
Ca4 -0.00156 -0.00112 0.00223
Ca5 0.00082 -0.00251 0.00287
Ca6 0.00012 -0.00122 0.00358
Ca7 -0.00071 -0.00240 0.00041
Ca8 0.00074 0.00015 0.00260
Ca9 -0.00036 0.00532 -0.00011
Ca10 0.00193 -0.00548 0.00005
Ca11 0.00089 -0.00148 -0.00102
Ca12 -0.00103 -0.00210 -0.00156

Al4 moved by -0.00205 -0.00226 0.01469; energy -59130.442985
O1 -0.04573 -0.02192 0.03736
O2 0.00093 0.00073 0.00358
O3 0.00275 -0.00465 0.00081
O4 0.02038 -0.02952 0.04625
O5 -0.00663 -0.00466 0.00600
O6 -0.00064 0.00477 0.00302
O7 -0.00105 0.01010 0.00579
O8 0.00536 -0.00542 0.00662
O9 -0.00115 0.00407 0.00461
O10 0.00391 0.03861 0.06780
O11 -0.00544 -0.00397 0.00650
O12 0.00006 0.00272 0.00517
Al1 -0.00334 0.00097 -0.00235
Al2 -0.00451 -0.01488 -0.01934
Al3 -0.01376 0.02204 0.00409
Al4 0.04525 0.05168 -0.29726
Al5 -0.01600 -0.01927 0.00007
Al6 -0.00653 0.00906 -0.02167
Al7 0.00248 -0.00495 -0.00411
Al8 -0.00005 0.00424 -0.00791
Al9 0.01990 0.01243 -0.00016
Al10 0.00151 0.00087 -0.00975
Al11 0.01703 -0.00683 0.00503
Al12 0.00141 -0.00594 -0.00836
S1 0.00054 -0.00230 0.00461
S2 -0.00053 -0.00044 0.00060
S3 -0.01850 -0.03895 0.13778
S4 0.00161 -0.00301 -0.00186
S5 0.00270 -0.00097 0.00744
S6 0.00519 0.00185 -0.00650
S7 0.00002 -0.00134 0.00380
S8 -0.00009 0.00014 0.00137
S9 0.00029 0.00250 0.00467
S10 -0.00116 -0.00264 -0.00235
S11 0.00045 -0.00051 0.00499
S12 -0.00131 0.00247 -0.00275
Cl1 0.00050 -0.00030 -0.00151
Cl2 -0.00078 -0.00008 -0.00052
Cl3 -0.00004 0.00006 -0.00216
Cl4 -0.00066 0.00052 -0.00190
Cl5 0.00140 -0.00025 -0.00694
Cl6 0.00181 0.00213 -0.00506
Cl7 -0.00126 0.00083 -0.00366
Cl8 0.00070 -0.00003 -0.00224
Cl9 -0.00022 -0.00197 -0.00256
Cl10 0.00009 -0.00084 -0.00217
Cl11 -0.00132 -0.00034 -0.00003
Cl12 0.00061 0.00166 -0.00482
Ca1 -0.00015 0.00083 0.00203
Ca2 -0.01038 0.01053 0.00453
Ca3 0.00109 0.00088 0.00335
Ca4 -0.00203 -0.00192 0.00893
Ca5 0.00275 -0.00490 0.00539
Ca6 -0.00549 -0.01060 0.00397
Ca7 -0.00097 -0.00207 0.00264
Ca8 0.00861 0.00134 0.01134
Ca9 -0.00205 0.00274 0.00448
Ca10 -0.00011 -0.00017 0.00041
Ca11 0.00102 0.00278 0.00189
Ca12 0.00152 0.00207 0.00100

Al4 moved by 0.00205 0.00226 -0.01469; energy -59130.442872
O1 0.03962 0.02422 -0.03562
O2 -0.00014 -0.00103 -0.00312
O3 0.00155 0.00983 -0.00735
O4 -0.01612 0.03236 -0.04697
O5 0.00158 0.00613 -0.00841
O6 0.00041 -0.00572 -0.00281
O7 -0.00226 -0.00524 -0.00072
O8 -0.00603 0.00511 -0.01108
O9 0.00060 -0.00457 -0.00398
O10 -0.00622 -0.03626 -0.06517
O11 0.00710 0.00237 -0.00661
O12 -0.00372 -0.00059 -0.00454
Al1 -0.00200 0.00022 0.00311
Al2 0.00055 0.01445 0.02013
Al3 0.01413 -0.02283 -0.00539
Al4 -0.04472 -0.05932 0.31227
Al5 0.01787 0.01617 -0.00810
Al6 0.00959 -0.01079 0.02831
Al7 0.00500 0.00191 0.00158
Al8 -0.00014 0.00052 0.01173
Al9 -0.01942 -0.01146 -0.00193
Al10 0.00376 -0.00658 0.01535
Al11 -0.01825 0.00726 -0.00769
Al12 -0.00051 0.00519 0.01120
S1 -0.00084 0.00506 -0.00750
S2 -0.00025 -0.00108 0.00086
S3 0.02068 0.04213 -0.15078
S4 -0.00073 0.00154 0.00377
S5 -0.00470 0.00036 -0.01029
S6 -0.00387 -0.00242 0.00805
S7 -0.00113 -0.00169 -0.00385
S8 -0.00056 -0.00269 0.00121
S9 0.00038 -0.00494 -0.00885
S10 0.00164 0.00182 0.00425
S11 -0.00082 0.00055 -0.00542
S12 0.00048 -0.00155 0.00489
Cl1 0.00028 0.00052 0.00087
Cl2 -0.00121 -0.00077 0.00422
Cl3 -0.00137 0.00106 0.00436
Cl4 -0.00130 -0.00093 0.00393
Cl5 -0.00006 0.00163 0.00347
Cl6 0.00126 -0.00356 0.00470
Cl7 -0.00078 0.00014 0.00114
Cl8 0.00055 0.00033 0.00066
Cl9 -0.00010 0.00323 -0.00058
Cl10 0.00094 -0.00035 0.00370
Cl11 -0.00076 -0.00183 0.00171
Cl12 0.00205 0.00123 0.00264
Ca1 0.00032 0.00023 -0.00590
Ca2 0.00895 -0.01268 -0.00349
Ca3 0.00068 0.00407 -0.00710
Ca4 -0.00104 -0.00120 -0.00691
Ca5 0.00071 0.00244 -0.00376
Ca6 0.00876 0.01235 -0.00221
Ca7 -0.00101 0.00056 -0.00401
Ca8 -0.01132 -0.00379 -0.00973
Ca9 0.00060 -0.00144 -0.00553
Ca10 0.00011 0.00055 -0.00067
Ca11 0.00082 0.00039 -0.00291
Ca12 0.00043 -0.00063 0.00087

Al5 moved by 0.01500 0.00000 0.00000; energy -59130.442830
O1 0.03747 0.01758 -0.01761
O2 -0.00105 0.00448 0.00013
O3 0.00121 0.00163 -0.00273
O4 -0.02439 0.00059 0.00017
O5 -0.00245 0.00155 -0.00135
O6 0.13817 0.03208 0.02552
O7 0.06556 -0.05253 -0.02229
O8 0.00170 -0.00152 -0.00194
O9 -0.01359 -0.00407 -0.00033
O10 -0.00493 -0.00223 0.00035
O11 -0.00519 0.01261 -0.00005
O12 0.00425 -0.00471 -0.00043
Al1 0.00150 0.00167 -0.00027
Al2 0.03262 -0.01635 -0.02044
Al3 0.00075 0.00192 -0.00110
Al4 0.01389 0.01638 -0.01128
Al5 -0.32436 -0.00374 -0.02302
Al6 -0.01185 -0.01369 0.01265
Al7 -0.01330 -0.01467 0.00542
Al8 -0.00171 0.00120 0.00068
Al9 0.00521 -0.00404 -0.00280
Al10 0.00414 -0.00085 0.00285
Al11 0.05895 -0.02119 -0.00942
Al12 0.01420 0.03557 0.02362
S1 -0.00237 0.00251 0.00360
S2 -0.00138 -0.00103 0.00017
S3 -0.00013 -0.00079 0.00047
S4 0.00020 -0.00239 0.00039
S5 0.00078 0.00021 -0.00167
S6 0.02563 0.01688 0.03838
S7 -0.00021 -0.00123 0.00038
S8 0.00429 -0.00185 0.00041
S9 0.00011 -0.00183 -0.00222
S10 0.00014 0.00029 0.00205
S11 -0.00155 -0.00304 -0.00841
S12 -0.00448 0.00165 0.00784
Cl1 0.00040 0.00023 -0.00033
Cl2 -0.00093 -0.00050 0.00171
Cl3 -0.00113 0.00036 0.00135
Cl4 -0.00118 -0.00026 0.00075
Cl5 0.00055 0.00062 -0.00166
Cl6 0.00155 -0.00084 -0.00019
Cl7 -0.00116 0.00051 -0.00137
Cl8 0.00060 0.00012 -0.00086
Cl9 0.00021 0.00109 -0.00195
Cl10 0.00085 -0.00080 0.00039
Cl11 -0.00104 -0.00159 0.00038
Cl12 0.00179 0.00220 -0.00221
Ca1 0.00069 0.00048 -0.00183
Ca2 0.00154 -0.00217 0.00125
Ca3 0.00104 0.00266 -0.00150
Ca4 -0.00107 -0.00163 0.00121
Ca5 0.00562 -0.00219 0.00719
Ca6 0.00181 0.00124 0.00098
Ca7 -0.00162 0.00062 -0.00227
Ca8 -0.00210 -0.00124 0.00060
Ca9 -0.00491 0.00078 -0.00047
Ca10 0.00205 0.00032 0.00022
Ca11 0.00029 0.00208 -0.00040
Ca12 -0.00170 0.00084 0.00126

Al5 moved by -0.01500 0.00000 0.00000; energy -59130.442717
O1 -0.04327 -0.01540 0.02025
O2 0.00186 -0.00488 0.00033
O3 0.00313 0.00347 -0.00382
O4 0.02744 0.00322 -0.00055
O5 -0.00263 -0.00016 -0.00102
O6 -0.15371 -0.03820 -0.02922
O7 -0.06781 0.05386 0.02617
O8 -0.00235 0.00119 -0.00252
O9 0.01302 0.00365 0.00096
O10 0.00189 0.00158 0.00074
O11 0.00682 -0.01447 -0.00013
O12 -0.00796 0.00686 0.00106
Al1 -0.00691 -0.00048 0.00105
Al2 -0.03654 0.01509 0.02084
Al3 -0.00050 -0.00281 -0.00006
Al4 -0.01090 -0.01851 0.01449
Al5 0.34285 0.01044 0.02084
Al6 0.01506 0.01201 -0.00612
Al7 0.02083 0.01188 -0.00798
Al8 0.00154 0.00362 0.00312
Al9 -0.00471 0.00515 0.00090
Al10 0.00111 -0.00480 0.00268
Al11 -0.06087 0.02173 0.00716
Al12 -0.01338 -0.03651 -0.02092
S1 0.00211 0.00023 -0.00642
S2 0.00062 -0.00048 0.00128
S3 0.00071 0.00077 -0.00206
S4 0.00068 0.00095 0.00150
S5 -0.00275 -0.00083 -0.00112
S6 -0.02520 -0.01777 -0.03707
S7 -0.00091 -0.00181 -0.00043
S8 -0.00495 -0.00075 0.00219
S9 0.00056 -0.00055 -0.00191
S10 0.00032 -0.00114 -0.00022
S11 0.00119 0.00310 0.00805
S12 0.00368 -0.00075 -0.00585
Cl1 0.00038 -0.00001 -0.00031
Cl2 -0.00106 -0.00034 0.00199
Cl3 -0.00027 0.00076 0.00085
Cl4 -0.00078 -0.00014 0.00128
Cl5 0.00079 0.00078 -0.00181
Cl6 0.00153 -0.00061 -0.00015
Cl7 -0.00089 0.00047 -0.00115
Cl8 0.00065 0.00018 -0.00072
Cl9 -0.00053 0.00016 -0.00120
Cl10 0.00018 -0.00040 0.00114
Cl11 -0.00104 -0.00058 0.00131
Cl12 0.00086 0.00067 0.00006
Ca1 -0.00055 0.00058 -0.00203
Ca2 -0.00303 0.00007 -0.00019
Ca3 0.00074 0.00229 -0.00226
Ca4 -0.00201 -0.00151 0.00080
Ca5 -0.00228 -0.00023 -0.00554
Ca6 0.00143 0.00047 0.00085
Ca7 -0.00034 -0.00215 0.00091
Ca8 -0.00059 -0.00121 0.00110
Ca9 0.00357 0.00048 -0.00060
Ca10 -0.00206 0.00004 -0.00048
Ca11 0.00154 0.00110 -0.00063
Ca12 0.00366 0.00060 0.00061

Al5 moved by -0.00317 0.01466 0.00001; energy -59130.442486
O1 0.00198 0.09108 -0.06189
O2 0.00386 -0.01254 -0.00107
O3 0.00172 -0.00337 -0.00293
O4 0.00088 0.01856 -0.00083
O5 -0.00239 -0.00577 -0.00029
O6 0.00168 0.04086 0.00895
O7 -0.06360 0.12902 0.03877
O8 0.00125 -0.01191 -0.00203
O9 0.00907 -0.00164 -0.00128
O10 -0.00602 -0.00712 -0.00165
O11 0.01317 -0.00549 -0.00154
O12 -0.00984 -0.00922 -0.00285
Al1 -0.00720 0.00805 -0.00301
Al2 -0.03820 -0.01024 0.02535
Al3 0.00169 0.01089 0.00254
Al4 0.03171 0.00160 -0.00766
Al5 0.05875 -0.36445 -0.04297
Al6 -0.01830 0.03526 -0.01915
Al7 0.00889 0.05082 -0.01164
Al8 -0.00097 0.01262 0.00340
Al9 -0.00043 0.00949 0.00234
Al10 0.00423 0.00619 0.00452
Al11 -0.01753 -0.01528 -0.00423
Al12 0.01567 0.00066 0.00979
S1 0.00204 0.00360 -0.00899
S2 0.00082 -0.00092 0.00429
S3 -0.00310 -0.00063 0.00459
S4 0.00037 -0.00270 -0.00078
S5 0.00194 -0.00235 0.00442
S6 0.01359 0.04768 0.06549
S7 -0.00088 -0.00426 -0.00098
S8 -0.00174 -0.00618 0.01463
S9 0.00045 -0.00343 -0.00292
S10 0.00031 -0.00352 -0.00110
S11 -0.00112 0.00098 -0.00354
S12 -0.00034 0.00453 0.00087
Cl1 0.00068 -0.00045 -0.00106
Cl2 -0.00077 -0.00121 0.00215
Cl3 -0.00146 0.00140 0.00110
Cl4 -0.00088 -0.00078 0.00031
Cl5 0.00060 0.00169 -0.00192
Cl6 0.00155 -0.00124 0.00007
Cl7 -0.00083 0.00028 -0.00046
Cl8 -0.00008 -0.00144 0.00077
Cl9 -0.00017 0.00195 -0.00180
Cl10 0.00070 -0.00128 0.00003
Cl11 -0.00117 -0.00182 0.00037
Cl12 0.00213 0.00355 -0.00243
Ca1 0.00046 0.00291 -0.00111
Ca2 -0.00152 -0.00622 0.00032
Ca3 0.00073 0.00388 -0.00119
Ca4 -0.00145 -0.00216 0.00132
Ca5 0.00100 -0.01179 -0.00445
Ca6 0.00128 0.00448 0.00086
Ca7 0.00156 -0.00539 -0.00415
Ca8 -0.00096 -0.00263 -0.00148
Ca9 -0.00391 0.00445 0.00387
Ca10 -0.00046 0.00239 0.00090
Ca11 -0.00100 0.00687 -0.00183
Ca12 0.00159 0.00162 0.00314

Al5 moved by 0.00317 -0.01466 -0.00001; energy -59130.442487
O1 -0.00536 -0.08367 0.05896
O2 -0.00309 0.01216 0.00155
O3 0.00261 0.00847 -0.00361
O4 0.00254 -0.01468 0.00027
O5 -0.00267 0.00716 -0.00207
O6 -0.00072 -0.04130 -0.00863
O7 0.06848 -0.13631 -0.03842
O8 -0.00188 0.01150 -0.00241
O9 -0.00964 0.00114 0.00193
O10 0.00293 0.00651 0.00275
O11 -0.01131 0.00379 0.00136
O12 0.00625 0.01137 0.00353
Al1 0.00182 -0.00682 0.00374
Al2 0.03430 0.00957 -0.02465
Al3 -0.00138 -0.01175 -0.00369
Al4 -0.02849 -0.00420 0.01108
Al5 -0.06892 0.36884 0.04476
Al6 0.02112 -0.03646 0.02513
Al7 -0.00122 -0.05459 0.00902
Al8 0.00077 -0.00780 0.00035
Al9 0.00092 -0.00841 -0.00424
Al10 0.00101 -0.01186 0.00098
Al11 0.01622 0.01536 0.00177
Al12 -0.01485 -0.00120 -0.00698
S1 -0.00236 -0.00088 0.00615
S2 -0.00161 -0.00061 -0.00284
S3 0.00367 0.00063 -0.00621
S4 0.00050 0.00126 0.00267
S5 -0.00389 0.00174 -0.00719
S6 -0.01183 -0.04852 -0.06261
S7 -0.00023 0.00121 0.00095
S8 0.00111 0.00372 -0.01224
S9 0.00023 0.00105 -0.00120
S10 0.00015 0.00271 0.00293
S11 0.00076 -0.00099 0.00309
S12 -0.00050 -0.00361 0.00128
Cl1 0.00010 0.00067 0.00041
Cl2 -0.00122 0.00037 0.00153
Cl3 0.00005 -0.00029 0.00110
Cl4 -0.00107 0.00038 0.00172
Cl5 0.00074 -0.00029 -0.00156
Cl6 0.00154 -0.00020 -0.00041
Cl7 -0.00122 0.00069 -0.00206
Cl8 0.00135 0.00175 -0.00238
Cl9 -0.00015 -0.00070 -0.00135
Cl10 0.00033 0.00009 0.00150
Cl11 -0.00091 -0.00035 0.00131
Cl12 0.00054 -0.00069 0.00026
Ca1 -0.00031 -0.00188 -0.00274
Ca2 0.00004 0.00410 0.00077
Ca3 0.00105 0.00106 -0.00256
Ca4 -0.00162 -0.00098 0.00069
Ca5 0.00243 0.00949 0.00604
Ca6 0.00196 -0.00278 0.00096
Ca7 -0.00358 0.00395 0.00280
Ca8 -0.00173 0.00018 0.00319
Ca9 0.00252 -0.00324 -0.00493
Ca10 0.00047 -0.00201 -0.00115
Ca11 0.00288 -0.00374 0.00083
Ca12 0.00035 -0.00016 -0.00126

Al5 moved by -0.00205 -0.00226 0.01469; energy -59130.442983
O1 -0.02392 -0.06704 0.09822
O2 0.00043 -0.00113 0.00557
O3 0.00100 0.00290 0.00163
O4 0.01454 0.00100 0.00814
O5 -0.00358 0.00101 0.00224
O6 -0.00150 0.00118 0.03269
O7 -0.02337 0.01598 0.04417
O8 -0.00155 0.01004 0.00307
O9 0.00140 -0.00385 0.00444
O10 0.00300 0.00552 0.01059
O11 -0.00442 0.00040 0.01049
O12 -0.00167 -0.00095 0.00547
Al1 -0.00347 0.00230 -0.00915
Al2 -0.02232 0.01478 0.00236
Al3 -0.00008 -0.00147 -0.01530
Al4 -0.03234 -0.01953 0.00336
Al5 0.02336 0.00073 -0.30465
Al6 0.02708 -0.03190 0.00379
Al7 0.01118 -0.00139 -0.02105
Al8 0.00134 -0.00051 -0.00139
Al9 -0.00025 -0.00121 -0.01011
Al10 0.00283 -0.00299 -0.00179
Al11 -0.01082 0.00149 -0.02419
Al12 0.00713 0.00587 -0.00447
S1 0.00150 -0.00168 -0.00495
S2 -0.00118 0.00038 0.00416
S3 0.00335 0.00222 -0.00597
S4 0.00017 -0.00635 0.00258
S5 -0.00435 0.00303 -0.00610
S6 0.03709 0.06820 0.13410
S7 -0.00072 -0.00142 0.00063
S8 -0.00244 0.00710 0.00268
S9 0.00055 -0.00098 -0.00052
S10 0.00104 -0.00030 0.00452
S11 -0.00141 -0.00173 -0.00063
S12 0.00054 0.00137 0.00460
Cl1 0.00093 -0.00081 -0.00269
Cl2 -0.00099 -0.00012 0.00010
Cl3 -0.00090 0.00033 -0.00188
Cl4 -0.00084 -0.00056 -0.00137
Cl5 0.00084 0.00133 -0.00462
Cl6 0.00179 -0.00001 -0.00255
Cl7 -0.00171 0.00052 -0.00415
Cl8 0.00099 0.00092 -0.00223
Cl9 -0.00014 0.00043 -0.00321
Cl10 0.00071 -0.00155 -0.00152
Cl11 -0.00158 -0.00162 -0.00099
Cl12 0.00114 0.00159 -0.00488
Ca1 0.00065 0.00099 -0.00016
Ca2 -0.00086 -0.00055 0.00400
Ca3 0.00076 0.00283 0.00293
Ca4 -0.00093 -0.00143 0.00726
Ca5 0.00927 -0.00957 0.01060
Ca6 0.00215 -0.00178 0.00313
Ca7 -0.00332 -0.00266 0.00269
Ca8 -0.00163 -0.00186 0.00610
Ca9 -0.00750 0.00737 0.00690
Ca10 -0.00014 0.00251 0.00160
Ca11 0.00175 0.00002 0.00117
Ca12 0.00143 0.00257 0.00451

Al5 moved by 0.00205 0.00226 -0.01469; energy -59130.443082
O1 0.02072 0.07778 -0.10170
O2 0.00036 0.00075 -0.00510
O3 0.00332 0.00219 -0.00817
O4 -0.01121 0.00291 -0.00879
O5 -0.00150 0.00041 -0.00462
O6 0.00250 -0.00160 -0.03224
O7 0.01987 -0.01076 -0.03863
O8 0.00093 -0.01039 -0.00754
O9 -0.00194 0.00336 -0.00384
O10 -0.00613 -0.00613 -0.00949
O11 0.00601 -0.00193 -0.01068
O12 -0.00202 0.00299 -0.00483
Al1 -0.00192 -0.00106 0.00988
Al2 0.01842 -0.01564 -0.00133
Al3 0.00036 0.00057 0.01412
Al4 0.03572 0.01721 0.00017
Al5 -0.02723 -0.01788 0.29629
Al6 -0.02425 0.03044 0.00290
Al7 -0.00364 -0.00139 0.01827
Al8 -0.00153 0.00531 0.00521
Al9 0.00083 0.00216 0.00813
Al10 0.00244 -0.00264 0.00734
Al11 0.00973 -0.00110 0.02157
Al12 -0.00614 -0.00655 0.00751
S1 -0.00183 0.00445 0.00211
S2 0.00040 -0.00191 -0.00269
S3 -0.00279 -0.00223 0.00435
S4 0.00069 0.00491 -0.00070
S5 0.00243 -0.00368 0.00331
S6 -0.03359 -0.06444 -0.12683
S7 -0.00039 -0.00161 -0.00069
S8 0.00176 -0.00947 -0.00014
S9 0.00012 -0.00140 -0.00363
S10 -0.00058 -0.00050 -0.00265
S11 0.00107 0.00178 0.00019
S12 -0.00135 -0.00048 -0.00245
Cl1 -0.00015 0.00104 0.00206
Cl2 -0.00100 -0.00072 0.00360
Cl3 -0.00050 0.00078 0.00408
Cl4 -0.00112 0.00016 0.00341
Cl5 0.00050 0.00007 0.00114
Cl6 0.00130 -0.00144 0.00221
Cl7 -0.00034 0.00045 0.00164
Cl8 0.00027 -0.00061 0.00064
Cl9 -0.00019 0.00082 0.00007
Cl10 0.00033 0.00036 0.00305
Cl11 -0.00050 -0.00055 0.00268
Cl12 0.00152 0.00127 0.00271
Ca1 -0.00050 0.00005 -0.00371
Ca2 -0.00062 -0.00155 -0.00292
Ca3 0.00103 0.00211 -0.00669
Ca4 -0.00214 -0.00169 -0.00526
Ca5 -0.00577 0.00721 -0.00893
Ca6 0.00109 0.00349 -0.00130
Ca7 0.00130 0.00118 -0.00403
Ca8 -0.00105 -0.00058 -0.00441
Ca9 0.00614 -0.00612 -0.00797
Ca10 0.00015 -0.00217 -0.00185
Ca11 0.00013 0.00311 -0.00217
Ca12 0.00051 -0.00114 -0.00265

Al6 moved by 0.01500 0.00000 0.00000; energy -59130.442809
O1 0.11402 -0.07528 0.01585
O2 0.00240 -0.00335 -0.00070
O3 -0.00072 0.00092 -0.00365
O4 -0.01311 -0.00150 -0.00403
O5 -0.00334 0.01180 -0.00127
O6 0.00886 -0.00640 -0.00131
O7 -0.00245 0.00912 0.00029
O8 0.04945 0.03219 0.01633
O9 -0.00146 -0.00077 0.00029
O10 -0.02261 -0.00203 -0.00353
O11 0.08021 0.00913 -0.04571
O12 -0.00191 0.00220 0.00017
Al1 -0.00143 0.00221 0.00171
Al2 0.00375 -0.00187 0.00012
Al3 0.01665 0.01376 0.01611
Al4 0.06128 -0.00666 0.00107
Al5 -0.01243 -0.02452 0.01687
Al6 -0.33048 0.04267 -0.02467
Al7 0.00063 -0.00359 -0.00009
Al8 -0.01845 0.00346 -0.00340
Al9 0.03146 -0.02458 -0.02022
Al10 0.00883 -0.00518 0.00429
Al11 0.01384 0.03103 -0.01276
Al12 0.00080 0.00123 0.00211
S1 -0.00121 0.00251 0.00016
S2 -0.00078 -0.00139 -0.00004
S3 -0.00732 -0.00037 0.00634
S4 0.00021 -0.00146 -0.00291
S5 0.02522 -0.00212 0.04216
S6 0.00216 0.00050 -0.00740
S7 0.00092 -0.00081 0.00111
S8 0.00034 -0.00078 0.00053
S9 -0.00143 -0.00171 -0.00182
S10 -0.00171 0.00310 0.00586
S11 -0.00023 -0.00093 -0.00035
S12 -0.00201 -0.00369 0.00570
Cl1 0.00041 0.00028 0.00001
Cl2 -0.00099 -0.00048 0.00158
Cl3 -0.00101 0.00033 0.00107
Cl4 -0.00111 -0.00012 0.00060
Cl5 0.00103 0.00054 -0.00144
Cl6 0.00191 -0.00042 -0.00012
Cl7 -0.00260 0.00076 -0.00280
Cl8 0.00066 0.00039 -0.00070
Cl9 -0.00010 -0.00074 -0.00205
Cl10 0.00081 -0.00061 0.00101
Cl11 -0.00104 -0.00105 0.00116
Cl12 0.00164 0.00164 -0.00175
Ca1 0.00193 0.00059 -0.00217
Ca2 0.00420 -0.00007 0.00209
Ca3 0.00068 0.00219 -0.00193
Ca4 -0.00077 -0.00141 0.00154
Ca5 0.00402 -0.00192 0.00187
Ca6 0.00585 -0.00022 0.00195
Ca7 -0.00172 0.00019 -0.00070
Ca8 -0.00702 -0.00015 0.00057
Ca9 -0.00444 0.00120 -0.00216
Ca10 0.00006 0.00009 -0.00070
Ca11 -0.00060 0.00118 -0.00027
Ca12 0.00023 0.00093 0.00011

Al6 moved by -0.01500 0.00000 0.00000; energy -59130.442773
O1 -0.11251 0.07010 -0.01175
O2 -0.00164 0.00308 0.00114
O3 0.00512 0.00419 -0.00291
O4 0.01661 0.00540 0.00345
O5 -0.00175 -0.01054 -0.00114
O6 -0.00916 0.00550 0.00143
O7 -0.00083 -0.00428 0.00474
O8 -0.05010 -0.03136 -0.02023
O9 0.00091 0.00036 0.00032
O10 0.01943 0.00136 0.00451
O11 -0.08487 -0.01235 0.05164
O12 -0.00176 -0.00009 0.00045
Al1 -0.00395 -0.00104 -0.00090
Al2 -0.00779 0.00118 0.00066
Al3 -0.01653 -0.01441 -0.01714
Al4 -0.05745 0.00369 0.00252
Al5 0.01447 0.02164 -0.02468
Al6 0.33199 -0.03580 0.02213
Al7 0.00687 0.00056 -0.00239
Al8 0.01847 0.00112 0.00721
Al9 -0.03102 0.02565 0.01873
Al10 -0.00363 -0.00041 0.00125
Al11 -0.01518 -0.03062 0.01055
Al12 0.00014 -0.00202 0.00070
S1 0.00092 0.00022 -0.00300
S2 0.00000 -0.00014 0.00147
S3 0.00776 0.00041 -0.00778
S4 0.00069 0.00002 0.00483
S5 -0.02663 0.00145 -0.04492
S6 -0.00102 -0.00112 0.00907
S7 -0.00204 -0.00222 -0.00117
S8 -0.00099 -0.00180 0.00203
S9 0.00211 -0.00069 -0.00232
S10 0.00216 -0.00392 -0.00404
S11 -0.00015 0.00096 -0.00005
S12 0.00117 0.00457 -0.00357
Cl1 0.00037 -0.00005 -0.00064
Cl2 -0.00100 -0.00037 0.00212
Cl3 -0.00040 0.00079 0.00114
Cl4 -0.00084 -0.00028 0.00143
Cl5 0.00030 0.00086 -0.00201
Cl6 0.00117 -0.00104 -0.00021
Cl7 0.00055 0.00022 0.00027
Cl8 0.00059 -0.00010 -0.00088
Cl9 -0.00022 0.00199 -0.00109
Cl10 0.00023 -0.00058 0.00053
Cl11 -0.00104 -0.00113 0.00053
Cl12 0.00102 0.00123 -0.00040
Ca1 -0.00178 0.00046 -0.00169
Ca2 -0.00562 -0.00207 -0.00104
Ca3 0.00110 0.00276 -0.00184
Ca4 -0.00229 -0.00173 0.00044
Ca5 -0.00059 -0.00047 -0.00028
Ca6 -0.00256 0.00196 -0.00016
Ca7 -0.00027 -0.00167 -0.00068
Ca8 0.00426 -0.00231 0.00109
Ca9 0.00304 0.00004 0.00106
Ca10 -0.00006 0.00028 0.00043
Ca11 0.00244 0.00199 -0.00075
Ca12 0.00171 0.00051 0.00175

Al6 moved by -0.00317 0.01466 0.00001; energy -59130.442662
O1 -0.09218 0.11539 -0.01898
O2 0.00119 -0.01104 -0.00310
O3 -0.00151 -0.00347 -0.00534
O4 0.00898 0.00033 0.00090
O5 0.01175 -0.00762 -0.00322
O6 -0.00755 -0.01247 0.00449
O7 0.00080 -0.00813 0.00443
O8 0.02475 0.11542 0.02522
O9 -0.00129 -0.00569 0.00095
O10 -0.00266 0.01274 0.00241
O11 -0.00511 0.04037 -0.00101
O12 -0.00153 -0.00681 -0.00023
Al1 -0.00126 0.00884 0.00228
Al2 -0.00556 0.00754 0.00303
Al3 0.02673 -0.00353 0.02075
Al4 -0.03249 -0.01925 0.00586
Al5 -0.00844 0.03637 -0.03583
Al6 0.10172 -0.33308 0.00764
Al7 0.00259 0.00801 -0.00059
Al8 -0.01000 0.05435 -0.00520
Al9 -0.01841 -0.00952 0.01439
Al10 -0.00122 0.00473 0.00032
Al11 0.00970 -0.00358 -0.01273
Al12 0.00242 0.01140 0.00547
S1 0.00050 -0.00136 -0.00451
S2 -0.00035 -0.00275 -0.00035
S3 0.00432 0.00376 -0.00662
S4 -0.00075 0.00024 -0.00640
S5 -0.00769 0.01655 -0.01102
S6 0.00149 -0.00038 0.01211
S7 0.00070 -0.00628 0.00599
S8 0.00003 -0.00375 0.00146
S9 -0.00041 -0.00302 0.00127
S10 0.00077 0.00125 -0.00110
S11 -0.00048 -0.00277 -0.00297
S12 -0.00037 0.00131 0.00287
Cl1 0.00033 -0.00035 -0.00011
Cl2 -0.00085 -0.00065 0.00138
Cl3 -0.00056 0.00034 0.00154
Cl4 -0.00097 0.00063 0.00083
Cl5 0.00066 0.00072 -0.00188
Cl6 0.00135 -0.00031 -0.00020
Cl7 -0.00109 0.00045 -0.00192
Cl8 0.00055 -0.00054 -0.00075
Cl9 -0.00034 0.00143 -0.00127
Cl10 0.00027 -0.00010 0.00069
Cl11 -0.00088 -0.00146 0.00120
Cl12 0.00119 0.00115 -0.00008
Ca1 0.00083 0.00068 -0.00058
Ca2 -0.00274 -0.00190 0.00284
Ca3 0.00083 0.00203 -0.00199
Ca4 -0.00168 -0.00208 0.00046
Ca5 0.00055 0.00187 -0.00085
Ca6 0.00116 -0.00280 -0.00230
Ca7 -0.00068 0.00074 -0.00113
Ca8 0.00104 -0.00150 0.00208
Ca9 0.00050 -0.00385 -0.00175
Ca10 0.00083 0.00407 -0.00076
Ca11 0.00005 0.00356 0.00043
Ca12 0.00045 0.00375 0.00146

Al6 moved by 0.00317 -0.01466 -0.00001; energy -59130.442684
O1 0.09699 -0.12042 0.02347
O2 -0.00045 0.01074 0.00352
O3 0.00592 0.00863 -0.00122
O4 -0.00549 0.00340 -0.00145
O5 -0.01660 0.00891 0.00077
O6 0.00740 0.01172 -0.00448
O7 -0.00414 0.01300 0.00058
O8 -0.02103 -0.10731 -0.02618
O9 0.00077 0.00528 -0.00033
O10 -0.00052 -0.01329 -0.00133
O11 0.00757 -0.04176 0.00022
O12 -0.00213 0.00894 0.00085
Al1 -0.00410 -0.00769 -0.00146
Al2 0.00156 -0.00814 -0.00225
Al3 -0.02647 0.00261 -0.02194
Al4 0.03575 0.01679 -0.00232
Al5 0.01099 -0.03969 0.02852
Al6 -0.11521 0.32996 -0.00778
Al7 0.00492 -0.01104 -0.00186
Al8 0.00999 -0.04869 0.00908
Al9 0.01887 0.01013 -0.01616
Al10 0.00633 -0.01033 0.00519
Al11 -0.01114 0.00437 0.01037
Al12 -0.00154 -0.01230 -0.00273
S1 -0.00081 0.00406 0.00168
S2 -0.00042 0.00121 0.00177
S3 -0.00379 -0.00378 0.00502
S4 0.00162 -0.00168 0.00829
S5 0.00625 -0.01739 0.00947
S6 -0.00037 -0.00027 -0.01046
S7 -0.00181 0.00322 -0.00599
S8 -0.00067 0.00118 0.00108
S9 0.00109 0.00065 -0.00539
S10 -0.00031 -0.00202 0.00296
S11 0.00014 0.00282 0.00261
S12 -0.00047 -0.00045 -0.00073
Cl1 0.00045 0.00058 -0.00052
Cl2 -0.00114 -0.00019 0.00232
Cl3 -0.00085 0.00077 0.00066
Cl4 -0.00098 -0.00104 0.00120
Cl5 0.00069 0.00068 -0.00160
Cl6 0.00174 -0.00113 -0.00015
Cl7 -0.00097 0.00054 -0.00061
Cl8 0.00070 0.00084 -0.00083
Cl9 0.00002 -0.00020 -0.00186
Cl10 0.00077 -0.00109 0.00085
Cl11 -0.00120 -0.00071 0.00050
Cl12 0.00147 0.00173 -0.00208
Ca1 -0.00067 0.00037 -0.00328
Ca2 0.00125 -0.00015 -0.00176
Ca3 0.00094 0.00291 -0.00179
Ca4 -0.00138 -0.00105 0.00154
Ca5 0.00287 -0.00425 0.00245
Ca6 0.00206 0.00446 0.00410
Ca7 -0.00131 -0.00221 -0.00024
Ca8 -0.00374 -0.00093 -0.00037
Ca9 -0.00192 0.00509 0.00064
Ca10 -0.00083 -0.00370 0.00049
Ca11 0.00179 -0.00040 -0.00145
Ca12 0.00150 -0.00229 0.00038

Al6 moved by -0.00205 -0.00226 0.01469; energy -59130.442940
O1 0.00483 -0.02247 0.03561
O2 0.00086 -0.00053 0.00347
O3 0.00117 0.00012 0.00026
O4 0.00823 0.00847 0.00838
O5 -0.00148 -0.00765 0.00774
O6 -0.00003 0.01279 0.00544
O7 -0.00338 0.00560 0.00619
O8 0.00782 0.00391 0.03736
O9 -0.00015 0.00077 0.00464
O10 0.00550 -0.00434 0.00539
O11 -0.06365 -0.01971 0.08176
O12 -0.00057 0.00215 0.00480
Al1 -0.00264 0.00127 -0.00293
Al2 -0.00169 -0.00449 -0.00913
Al3 0.00706 0.01188 -0.00030
Al4 -0.00255 0.00485 -0.02319
Al5 0.01409 -0.02369 -0.00395
Al6 0.02428 0.04743 -0.30985
Al7 0.00364 -0.00314 -0.00491
Al8 -0.00107 -0.00077 -0.01629
Al9 -0.02447 0.02829 0.00597
Al10 0.00065 -0.00123 -0.00597
Al11 -0.01802 -0.02866 0.00667
Al12 -0.00081 -0.00564 -0.01005
S1 -0.00031 0.00087 0.00302
S2 -0.00052 -0.00040 0.00120
S3 -0.00138 -0.00252 0.00557
S4 -0.00018 -0.00277 -0.00094
S5 0.03831 -0.00547 0.14403
S6 -0.00350 0.00419 -0.00308
S7 0.00015 0.00226 0.00344
S8 -0.00029 -0.00031 0.00166
S9 -0.00017 -0.00014 0.00301
S10 0.00217 -0.00457 -0.00446
S11 -0.00021 -0.00231 0.00442
S12 0.00076 0.00439 -0.00402
Cl1 0.00075 -0.00014 -0.00148
Cl2 -0.00076 -0.00018 -0.00039
Cl3 -0.00012 0.00008 -0.00224
Cl4 -0.00079 0.00059 -0.00165
Cl5 0.00097 0.00053 -0.00451
Cl6 0.00226 0.00104 -0.00285
Cl7 -0.00271 0.00115 -0.00636
Cl8 0.00069 -0.00030 -0.00225
Cl9 0.00027 -0.00304 -0.00367
Cl10 0.00006 -0.00072 -0.00208
Cl11 -0.00167 -0.00054 -0.00016
Cl12 0.00063 0.00145 -0.00401
Ca1 -0.00067 0.00071 0.00233
Ca2 0.00672 0.00966 0.00411
Ca3 0.00113 0.00154 0.00291
Ca4 -0.00039 -0.00127 0.00809
Ca5 0.00169 -0.00410 0.00418
Ca6 0.00921 -0.01006 0.00379
Ca7 -0.00074 -0.00199 0.00243
Ca8 -0.00997 0.00103 0.01241
Ca9 -0.00065 0.00130 0.00720
Ca10 -0.00020 -0.00013 0.00018
Ca11 0.00146 0.00321 0.00190
Ca12 0.00034 0.00176 0.00117

Al6 moved by 0.00205 0.00226 -0.01469; energy -59130.442825
O1 -0.01089 0.02564 -0.03386
O2 -0.00008 0.00029 -0.00300
O3 0.00319 0.00504 -0.00678
O4 -0.00475 -0.00467 -0.00893
O5 -0.00367 0.00913 -0.01011
O6 -0.00026 -0.01367 -0.00523
O7 0.00009 -0.00075 -0.00113
O8 -0.00881 -0.00506 -0.04236
O9 -0.00039 -0.00119 -0.00402
O10 -0.00858 0.00376 -0.00427
O11 0.05820 0.01670 -0.07709
O12 -0.00310 0.00001 -0.00418
Al1 -0.00273 -0.00011 0.00369
Al2 -0.00233 0.00386 0.00991
Al3 -0.00679 -0.01273 -0.00109
Al4 0.00555 -0.00734 0.02685
Al5 -0.01185 0.02058 -0.00408
Al6 -0.00876 -0.04727 0.32278
Al7 0.00386 0.00009 0.00239
Al8 0.00092 0.00531 0.02023
Al9 0.02482 -0.02728 -0.00801
Al10 0.00462 -0.00446 0.01155
Al11 0.01651 0.02908 -0.00911
Al12 0.00174 0.00485 0.01286
S1 0.00002 0.00185 -0.00588
S2 -0.00025 -0.00112 0.00026
S3 0.00193 0.00255 -0.00719
S4 0.00104 0.00130 0.00285
S5 -0.04415 0.00467 -0.15652
S6 0.00455 -0.00471 0.00472
S7 -0.00126 -0.00531 -0.00351
S8 -0.00035 -0.00225 0.00092
S9 0.00084 -0.00224 -0.00718
S10 -0.00169 0.00374 0.00632
S11 -0.00016 0.00236 -0.00484
S12 -0.00159 -0.00350 0.00616
Cl1 0.00004 0.00037 0.00084
Cl2 -0.00123 -0.00067 0.00409
Cl3 -0.00130 0.00104 0.00444
Cl4 -0.00116 -0.00100 0.00368
Cl5 0.00037 0.00087 0.00105
Cl6 0.00082 -0.00249 0.00251
Cl7 0.00066 -0.00014 0.00379
Cl8 0.00056 0.00060 0.00067
Cl9 -0.00059 0.00430 0.00053
Cl10 0.00098 -0.00047 0.00361
Cl11 -0.00041 -0.00163 0.00184
Cl12 0.00203 0.00143 0.00185
Ca1 0.00083 0.00035 -0.00618
Ca2 -0.00823 -0.01181 -0.00306
Ca3 0.00065 0.00341 -0.00666
Ca4 -0.00267 -0.00186 -0.00609
Ca5 0.00174 0.00167 -0.00257
Ca6 -0.00599 0.01180 -0.00200
Ca7 -0.00124 0.00050 -0.00381
Ca8 0.00728 -0.00350 -0.01080
Ca9 -0.00078 -0.00004 -0.00823
Ca10 0.00020 0.00051 -0.00044
Ca11 0.00038 -0.00003 -0.00292
Ca12 0.00161 -0.00032 0.00070

Al7 moved by 0.01500 0.00000 0.00000; energy -59130.442478
O1 -0.00099 -0.00148 0.00165
O2 0.11110 -0.07258 -0.02390
O3 -0.01314 -0.00115 -0.00013
O4 -0.00135 -0.00017 -0.00025
O5 0.00661 -0.00589 -0.00103
O6 -0.00084 0.01028 0.00022
O7 0.04723 0.03928 -0.01951
O8 -0.00092 0.00654 -0.00029
O9 -0.02288 -0.00210 0.00347
O10 -0.00268 -0.00094 0.00044
O11 0.00099 0.00014 -0.00006
O12 0.12490 0.02473 0.07037
Al1 0.05801 -0.00759 0.00591
Al2 0.01585 0.01549 -0.01437
Al3 0.00553 -0.00177 -0.00006
Al4 0.00292 0.00045 0.00090
Al5 -0.01591 -0.00012 0.00153
Al6 -0.00168 -0.00266 0.00244
Al7 -0.37598 0.02539 0.00448
Al8 -0.01430 -0.01938 -0.01711
Al9 0.00064 0.00228 -0.00184
Al10 0.02130 0.03155 0.01479
Al11 0.00485 -0.00200 -0.00242
Al12 0.03809 -0.02900 0.02348
S1 -0.00174 0.00083 0.00228
S2 -0.00659 -0.00234 -0.00964
S3 0.00012 -0.00072 -0.00029
S4 -0.00017 0.00044 -0.00073
S5 -0.00053 0.00016 -0.00095
S6 0.00226 -0.00058 -0.00126
S7 0.00321 -0.00091 0.00444
S8 0.02535 -0.00836 -0.03937
S9 -0.00302 -0.00385 -0.00542
S10 0.00059 -0.00138 0.00126
S11 -0.00320 0.00326 -0.00582
S12 -0.00125 0.00016 0.00140
Cl1 0.00026 0.00013 -0.00022
Cl2 -0.00061 -0.00015 0.00142
Cl3 -0.00022 0.00010 0.00075
Cl4 -0.00094 0.00001 0.00075
Cl5 0.00060 0.00058 -0.00159
Cl6 0.00158 -0.00076 -0.00025
Cl7 -0.00100 0.00057 -0.00119
Cl8 -0.00079 -0.00061 -0.00046
Cl9 0.00021 0.00095 -0.00190
Cl10 0.00058 -0.00062 0.00079
Cl11 -0.00078 -0.00128 0.00062
Cl12 0.00098 0.00233 -0.00054
Ca1 0.00136 0.00033 -0.00124
Ca2 0.00062 -0.00190 0.00070
Ca3 0.00089 0.00233 -0.00167
Ca4 -0.00191 -0.00169 0.00087
Ca5 -0.00245 -0.00129 0.00449
Ca6 0.00025 0.00088 0.00141
Ca7 0.00492 0.00025 -0.00199
Ca8 -0.00145 -0.00119 0.00060
Ca9 -0.00158 0.00023 -0.00010
Ca10 0.00245 -0.00037 -0.00017
Ca11 -0.00425 0.00384 0.00300
Ca12 -0.00111 0.00131 0.00129

Al7 moved by -0.01500 0.00000 0.00000; energy -59130.442346
O1 -0.00433 0.00399 0.00072
O2 -0.10431 0.06518 0.02186
O3 0.01755 0.00632 -0.00637
O4 0.00484 0.00402 -0.00028
O5 -0.01172 0.00732 -0.00134
O6 0.00054 -0.01133 -0.00007
O7 -0.05078 -0.03334 0.02400
O8 0.00031 -0.00699 -0.00418
O9 0.02226 0.00163 -0.00273
O10 -0.00045 0.00033 0.00065
O11 0.00064 -0.00179 -0.00012
O12 -0.13902 -0.02556 -0.07783
Al1 -0.06270 0.00827 -0.00518
Al2 -0.02002 -0.01592 0.01498
Al3 -0.00528 0.00087 -0.00113
Al4 0.00032 -0.00296 0.00258
Al5 0.01823 -0.00309 -0.00929
Al6 0.00456 0.00107 0.00412
Al7 0.38756 -0.01900 0.00518
Al8 0.01409 0.02430 0.02098
Al9 -0.00008 -0.00128 -0.00011
Al10 -0.01613 -0.03731 -0.00949
Al11 -0.00620 0.00253 0.00002
Al12 -0.03738 0.02834 -0.02119
S1 0.00147 0.00188 -0.00513
S2 0.00567 0.00083 0.01087
S3 0.00042 0.00071 -0.00130
S4 0.00105 -0.00185 0.00263
S5 -0.00141 -0.00079 -0.00183
S6 -0.00113 -0.00003 0.00298
S7 -0.00433 -0.00212 -0.00449
S8 -0.02549 0.00574 0.04177
S9 0.00368 0.00146 0.00127
S10 -0.00014 0.00055 0.00060
S11 0.00283 -0.00323 0.00545
S12 0.00041 0.00072 0.00070
Cl1 0.00053 0.00009 -0.00043
Cl2 -0.00137 -0.00068 0.00226
Cl3 -0.00118 0.00100 0.00144
Cl4 -0.00101 -0.00041 0.00128
Cl5 0.00074 0.00082 -0.00189
Cl6 0.00151 -0.00068 -0.00009
Cl7 -0.00105 0.00041 -0.00133
Cl8 0.00203 0.00090 -0.00111
Cl9 -0.00053 0.00029 -0.00125
Cl10 0.00045 -0.00057 0.00075
Cl11 -0.00130 -0.00089 0.00106
Cl12 0.00168 0.00055 -0.00161
Ca1 -0.00119 0.00070 -0.00261
Ca2 -0.00211 -0.00021 0.00039
Ca3 0.00089 0.00262 -0.00208
Ca4 -0.00117 -0.00145 0.00114
Ca5 0.00579 -0.00105 -0.00290
Ca6 0.00298 0.00084 0.00042
Ca7 -0.00681 -0.00170 0.00065
Ca8 -0.00124 -0.00126 0.00110
Ca9 0.00018 0.00101 -0.00098
Ca10 -0.00246 0.00073 -0.00009
Ca11 0.00601 -0.00068 -0.00405
Ca12 0.00307 0.00013 0.00059

Al7 moved by -0.00317 0.01466 0.00001; energy -59130.442589
O1 -0.00188 -0.00908 0.00380
O2 -0.08466 0.11040 0.03147
O3 0.00887 0.00059 -0.00293
O4 -0.00299 -0.00517 0.00127
O5 -0.00995 -0.01103 -0.00474
O6 0.01351 -0.00837 0.00031
O7 0.02764 0.12870 -0.03908
O8 0.00215 -0.01117 -0.00359
O9 -0.00128 0.01435 -0.00146
O10 -0.00281 -0.00574 0.00002
O11 0.00123 -0.00847 0.00026
O12 -0.00374 0.04126 0.00291
Al1 -0.03823 -0.01632 -0.01043
Al2 0.02633 -0.00211 -0.01774
Al3 -0.00297 0.00795 -0.00381
Al4 0.00303 0.00710 0.00006
Al5 -0.00822 0.04847 0.00077
Al6 0.00006 0.00868 0.00294
Al7 0.09816 -0.34261 -0.01735
Al8 -0.00583 0.03801 0.03278
Al9 0.00233 0.01186 -0.00507
Al10 0.01552 -0.00501 0.01279
Al11 -0.00349 0.00758 0.00341
Al12 -0.02289 -0.01077 -0.01362
S1 -0.00230 0.00280 0.00559
S2 0.00181 0.00451 0.00688
S3 -0.00011 -0.00176 0.00021
S4 0.00102 -0.00368 0.00428
S5 -0.00068 -0.00270 -0.00166
S6 0.00204 -0.00587 -0.00524
S7 -0.00189 -0.00085 -0.00960
S8 -0.01311 0.01698 0.03016
S9 0.00022 -0.00024 -0.00435
S10 -0.00036 -0.00282 0.00430
S11 0.00046 0.00236 0.00188
S12 -0.00027 -0.00028 -0.00146
Cl1 0.00044 0.00090 -0.00061
Cl2 -0.00116 -0.00026 0.00204
Cl3 -0.00092 0.00089 0.00083
Cl4 -0.00098 -0.00068 0.00106
Cl5 0.00065 0.00024 -0.00144
Cl6 0.00158 -0.00108 -0.00036
Cl7 -0.00105 -0.00002 -0.00167
Cl8 0.00177 0.00206 -0.00251
Cl9 -0.00019 0.00048 -0.00146
Cl10 0.00075 -0.00087 0.00098
Cl11 -0.00135 -0.00049 0.00041
Cl12 0.00147 0.00179 -0.00125
Ca1 -0.00010 -0.00031 -0.00370
Ca2 0.00017 0.00071 -0.00014
Ca3 0.00094 0.00248 -0.00152
Ca4 -0.00133 -0.00087 0.00150
Ca5 0.00412 -0.00177 0.00684
Ca6 0.00272 0.00350 0.00262
Ca7 -0.00342 -0.00037 0.00066
Ca8 -0.00182 -0.00019 0.00079
Ca9 -0.00212 0.00413 0.00062
Ca10 -0.00102 -0.00417 0.00097
Ca11 0.00310 -0.00067 -0.00902
Ca12 0.00100 -0.00299 0.00039

Al7 moved by 0.00317 -0.01466 -0.00001; energy -59130.442651
O1 -0.00346 0.01156 -0.00141
O2 0.09502 -0.11797 -0.03421
O3 -0.00449 0.00440 -0.00359
O4 0.00650 0.00907 -0.00180
O5 0.00501 0.01260 0.00247
O6 -0.01357 0.00735 -0.00013
O7 -0.02642 -0.11480 0.03985
O8 -0.00281 0.01075 -0.00087
O9 0.00067 -0.01470 0.00209
O10 -0.00029 0.00513 0.00107
O11 0.00041 0.00684 -0.00045
O12 0.00142 -0.03869 -0.00146
Al1 0.03288 0.01758 0.01114
Al2 -0.03037 0.00139 0.01852
Al3 0.00326 -0.00875 0.00263
Al4 0.00024 -0.00962 0.00340
Al5 0.01051 -0.05067 -0.00864
Al6 0.00281 -0.01028 0.00358
Al7 -0.10690 0.33736 0.02272
Al8 0.00602 -0.03344 -0.02938
Al9 -0.00183 -0.01096 0.00319
Al10 -0.01043 -0.00033 -0.00731
Al11 0.00206 -0.00707 -0.00577
Al12 0.02367 0.00958 0.01625
S1 0.00200 -0.00008 -0.00844
S2 -0.00259 -0.00607 -0.00542
S3 0.00066 0.00176 -0.00179
S4 -0.00015 0.00222 -0.00240
S5 -0.00126 0.00209 -0.00110
S6 -0.00091 0.00522 0.00689
S7 0.00077 -0.00221 0.00958
S8 0.01282 -0.01999 -0.02835
S9 0.00045 -0.00217 0.00019
S10 0.00084 0.00202 -0.00250
S11 -0.00084 -0.00228 -0.00229
S12 -0.00055 0.00121 0.00354
Cl1 0.00034 -0.00068 -0.00003
Cl2 -0.00082 -0.00059 0.00166
Cl3 -0.00049 0.00023 0.00138
Cl4 -0.00097 0.00028 0.00096
Cl5 0.00069 0.00117 -0.00203
Cl6 0.00151 -0.00037 0.00002
Cl7 -0.00100 0.00100 -0.00084
Cl8 -0.00052 -0.00179 0.00093
Cl9 -0.00013 0.00077 -0.00168
Cl10 0.00028 -0.00032 0.00054
Cl11 -0.00073 -0.00169 0.00127
Cl12 0.00119 0.00110 -0.00090
Ca1 0.00025 0.00139 -0.00014
Ca2 -0.00166 -0.00284 0.00122
Ca3 0.00084 0.00248 -0.00223
Ca4 -0.00175 -0.00228 0.00050
Ca5 -0.00071 -0.00068 -0.00522
Ca6 0.00050 -0.00177 -0.00080
Ca7 0.00145 -0.00115 -0.00204
Ca8 -0.00087 -0.00226 0.00090
Ca9 0.00072 -0.00290 -0.00167
Ca10 0.00102 0.00454 -0.00121
Ca11 -0.00124 0.00389 0.00809
Ca12 0.00095 0.00444 0.00149

Al7 moved by -0.00205 -0.00226 0.01469; energy -59130.442758
O1 -0.00377 0.00603 0.00384
O2 -0.02330 0.01892 0.04179
O3 0.00025 -0.00162 0.00418
O4 0.00634 0.00834 0.00283
O5 -0.00389 -0.00630 0.00496
O6 -0.00507 0.00623 0.00915
O7 -0.03477 -0.05747 0.06261
O8 0.00108 -0.00302 0.00091
O9 0.00232 -0.00011 0.00481
O10 -0.00121 0.00045 0.00509
O11 -0.00038 -0.00024 0.00480
O12 0.04577 0.00678 0.06146
Al1 -0.00769 0.00032 -0.02571
Al2 -0.02517 -0.01645 0.01155
Al3 -0.00077 0.00244 -0.00924
Al4 0.00101 -0.00513 -0.00107
Al5 0.01197 -0.01840 -0.02563
Al6 0.00329 -0.00106 0.00013
Al7 0.05463 0.02412 -0.33186
Al8 -0.00496 0.02111 0.00252
Al9 0.00056 0.00152 -0.01142
Al10 0.01096 0.01340 -0.00053
Al11 -0.00102 -0.00246 -0.01302
Al12 0.02118 -0.01423 0.00320
S1 0.00131 0.00317 -0.00636
S2 -0.00331 0.00100 0.00624
S3 0.00020 0.00054 -0.00115
S4 -0.00069 0.00042 0.00498
S5 -0.00098 -0.00069 -0.00144
S6 -0.00061 -0.00197 0.00954
S7 -0.00004 -0.00509 -0.00493
S8 -0.04951 0.01706 0.16576
S9 -0.00028 -0.00301 -0.00285
S10 0.00086 0.00360 0.00449
S11 -0.00187 0.00150 -0.00397
S12 -0.00024 -0.00246 0.00629
Cl1 0.00109 -0.00047 -0.00350
Cl2 -0.00148 0.00102 -0.00069
Cl3 0.00038 -0.00091 -0.00193
Cl4 -0.00085 -0.00029 -0.00022
Cl5 0.00078 0.00157 -0.00444
Cl6 0.00174 -0.00071 -0.00221
Cl7 -0.00150 -0.00008 -0.00351
Cl8 0.00195 0.00339 -0.00448
Cl9 -0.00005 0.00135 -0.00342
Cl10 0.00005 -0.00038 -0.00047
Cl11 -0.00184 -0.00169 -0.00161
Cl12 0.00054 -0.00220 -0.00454
Ca1 -0.00140 -0.00284 -0.00118
Ca2 -0.00103 -0.00357 0.00340
Ca3 0.00080 0.00218 0.00328
Ca4 -0.00110 -0.00051 0.00682
Ca5 0.01045 0.00979 0.00255
Ca6 0.00266 0.00294 0.00386
Ca7 -0.01129 0.00517 0.00934
Ca8 -0.00150 -0.00184 0.00369
Ca9 0.00023 0.00142 -0.00069
Ca10 -0.00106 0.00109 0.00332
Ca11 0.00872 -0.01221 0.00786
Ca12 0.00153 0.00053 0.00679

Al7 moved by 0.00205 0.00226 -0.01469; energy -59130.442861
O1 -0.00153 -0.00352 -0.00149
O2 0.02372 -0.01902 -0.04068
O3 0.00411 0.00666 -0.01071
O4 -0.00288 -0.00445 -0.00340
O5 -0.00120 0.00763 -0.00739
O6 0.00476 -0.00706 -0.00902
O7 0.03292 0.06623 -0.05811
O8 -0.00169 0.00257 -0.00541
O9 -0.00291 -0.00024 -0.00423
O10 -0.00192 -0.00108 -0.00400
O11 0.00202 -0.00138 -0.00499
O12 -0.05120 -0.00511 -0.06081
Al1 0.00206 0.00089 0.02638
Al2 0.02134 0.01598 -0.01064
Al3 0.00104 -0.00326 0.00805
Al4 0.00225 0.00262 0.00459
Al5 -0.00983 0.01521 0.01789
Al6 -0.00043 -0.00054 0.00646
Al7 -0.04277 -0.03312 0.31722
Al8 0.00478 -0.01634 0.00157
Al9 0.00000 -0.00049 0.00941
Al10 -0.00565 -0.01893 0.00622
Al11 -0.00027 0.00290 0.01056
Al12 -0.02033 0.01333 -0.00016
S1 -0.00163 -0.00049 0.00353
S2 0.00249 -0.00253 -0.00474
S3 0.00035 -0.00055 -0.00046
S4 0.00156 -0.00187 -0.00306
S5 -0.00095 0.00008 -0.00136
S6 0.00175 0.00132 -0.00781
S7 -0.00109 0.00215 0.00494
S8 0.04531 -0.01739 -0.15199
S9 0.00094 0.00062 -0.00135
S10 -0.00039 -0.00438 -0.00263
S11 0.00152 -0.00146 0.00355
S12 -0.00059 0.00335 -0.00417
Cl1 -0.00031 0.00069 0.00287
Cl2 -0.00051 -0.00186 0.00438
Cl3 -0.00179 0.00203 0.00414
Cl4 -0.00110 -0.00012 0.00225
Cl5 0.00056 -0.00018 0.00097
Cl6 0.00135 -0.00073 0.00187
Cl7 -0.00056 0.00106 0.00100
Cl8 -0.00070 -0.00312 0.00290
Cl9 -0.00027 -0.00010 0.00028
Cl10 0.00099 -0.00081 0.00200
Cl11 -0.00023 -0.00048 0.00330
Cl12 0.00212 0.00509 0.00239
Ca1 0.00155 0.00390 -0.00267
Ca2 -0.00045 0.00147 -0.00232
Ca3 0.00097 0.00276 -0.00705
Ca4 -0.00197 -0.00262 -0.00483
Ca5 -0.00700 -0.01214 -0.00095
Ca6 0.00054 -0.00125 -0.00203
Ca7 0.00931 -0.00664 -0.01063
Ca8 -0.00118 -0.00061 -0.00199
Ca9 -0.00162 -0.00019 -0.00039
Ca10 0.00109 -0.00073 -0.00358
Ca11 -0.00682 0.01529 -0.00878
Ca12 0.00040 0.00093 -0.00496

Al8 moved by 0.01500 0.00000 0.00000; energy -59130.443255
O1 -0.00404 0.00637 0.00130
O2 0.04102 0.01520 0.01734
O3 -0.01643 0.00205 -0.00469
O4 0.00106 0.00137 -0.00032
O5 0.10229 0.02524 -0.03126
O6 0.00010 0.00024 0.00024
O7 0.00015 0.00071 0.00297
O8 0.06669 -0.05094 0.02377
O9 -0.00334 -0.00249 0.00074
O10 -0.01439 -0.00386 0.00067
O11 0.00754 -0.00607 0.00034
O12 -0.00748 0.01309 0.00073
Al1 0.00865 0.01393 0.01281
Al2 -0.00183 0.00165 -0.00120
Al3 0.02777 -0.01209 0.02037
Al4 0.00641 -0.00108 0.00251
Al5 -0.00056 -0.00272 -0.00282
Al6 -0.01700 -0.01487 -0.00246
Al7 -0.01028 -0.01070 -0.00959
Al8 -0.26733 0.02443 -0.03217
Al9 0.01083 0.03082 -0.02343
Al10 0.06022 -0.02152 0.00879
Al11 0.00051 0.00184 -0.00154
Al12 0.00518 -0.00389 0.00272
S1 0.00017 0.00215 -0.00060
S2 -0.00078 -0.00168 -0.00086
S3 -0.00064 0.00033 -0.00074
S4 -0.00036 -0.00034 -0.00436
S5 0.00262 -0.00084 -0.00075
S6 0.00068 -0.00009 0.00034
S7 0.01425 -0.00458 0.01134
S8 0.00151 -0.00141 0.00095
S9 -0.01352 0.00016 -0.00208
S10 -0.00031 -0.00199 0.00869
S11 -0.00068 0.00026 -0.00063
S12 -0.00061 -0.00029 0.00130
Cl1 0.00096 0.00064 -0.00150
Cl2 -0.00091 -0.00040 0.00148
Cl3 -0.00067 0.00041 0.00091
Cl4 -0.00104 -0.00013 0.00073
Cl5 0.00072 0.00076 -0.00174
Cl6 0.00170 -0.00072 -0.00012
Cl7 -0.00127 0.00039 -0.00114
Cl8 0.00050 0.00048 -0.00079
Cl9 -0.00017 0.00062 -0.00167
Cl10 0.00090 -0.00078 0.00150
Cl11 -0.00055 -0.00147 0.00168
Cl12 0.00135 0.00137 -0.00122
Ca1 0.00248 0.00021 -0.00227
Ca2 -0.00051 -0.00143 0.00056
Ca3 0.00003 0.00252 -0.00172
Ca4 -0.00153 -0.00158 0.00119
Ca5 0.00169 -0.00087 0.00107
Ca6 0.00499 0.00041 0.00596
Ca7 -0.00065 -0.00049 -0.00036
Ca8 -0.00161 -0.00148 0.00071
Ca9 -0.00265 0.00115 -0.00030
Ca10 -0.00315 0.00094 -0.00284
Ca11 -0.00136 0.00080 -0.00016
Ca12 0.00265 0.00022 0.00162

Al8 moved by -0.01500 0.00000 0.00000; energy -59130.443198
O1 -0.00123 -0.00399 0.00105
O2 -0.04070 -0.01560 -0.01691
O3 0.02066 0.00307 -0.00201
O4 0.00237 0.00247 -0.00024
O5 -0.11915 -0.02800 0.03357
O6 -0.00039 -0.00117 -0.00012
O7 -0.00347 0.00424 0.00203
O8 -0.06601 0.04678 -0.02669
O9 0.00287 0.00205 -0.00015
O10 0.01126 0.00323 0.00040
O11 -0.00595 0.00447 -0.00054
O12 0.00379 -0.01117 -0.00015
Al1 -0.01430 -0.01254 -0.01182
Al2 -0.00222 -0.00236 0.00199
Al3 -0.02755 0.01082 -0.02130
Al4 -0.00320 -0.00142 0.00103
Al5 0.00269 -0.00024 -0.00491
Al6 0.01991 0.01355 0.00910
Al7 0.01812 0.00756 0.00712
Al8 0.27908 -0.01105 0.02829
Al9 -0.01037 -0.02994 0.02160
Al10 -0.05554 0.01593 -0.00300
Al11 -0.00181 -0.00137 -0.00085
Al12 -0.00428 0.00321 0.00007
S1 -0.00045 0.00057 -0.00224
S2 0.00004 0.00015 0.00232
S3 0.00119 -0.00030 -0.00085
S4 0.00126 -0.00109 0.00628
S5 -0.00459 0.00020 -0.00207
S6 0.00046 -0.00055 0.00135
S7 -0.01530 0.00119 -0.01060
S8 -0.00219 -0.00115 0.00162
S9 0.01392 -0.00258 -0.00183
S10 0.00077 0.00118 -0.00688
S11 0.00030 -0.00026 0.00025
S12 -0.00023 0.00119 0.00081
Cl1 -0.00017 -0.00041 0.00087
Cl2 -0.00108 -0.00045 0.00223
Cl3 -0.00074 0.00071 0.00130
Cl4 -0.00091 -0.00028 0.00131
Cl5 0.00062 0.00064 -0.00173
Cl6 0.00139 -0.00072 -0.00021
Cl7 -0.00079 0.00059 -0.00137
Cl8 0.00075 -0.00019 -0.00078
Cl9 -0.00015 0.00063 -0.00147
Cl10 0.00013 -0.00041 0.00004
Cl11 -0.00155 -0.00072 0.00003
Cl12 0.00132 0.00151 -0.00093
Ca1 -0.00233 0.00085 -0.00159
Ca2 -0.00096 -0.00067 0.00052
Ca3 0.00174 0.00243 -0.00206
Ca4 -0.00154 -0.00156 0.00080
Ca5 0.00172 -0.00153 0.00051
Ca6 -0.00164 0.00125 -0.00424
Ca7 -0.00133 -0.00100 -0.00102
Ca8 -0.00110 -0.00098 0.00099
Ca9 0.00125 0.00008 -0.00079
Ca10 0.00307 -0.00046 0.00252
Ca11 0.00321 0.00238 -0.00090
Ca12 -0.00067 0.00121 0.00025

Al8 moved by -0.00317 0.01466 0.00001; energy -59130.442816
O1 0.00086 -0.01084 0.00275
O2 0.00717 0.08260 0.04885
O3 0.00037 0.01698 -0.00226
O4 0.00121 -0.00417 -0.00068
O5 -0.00215 0.04101 -0.00996
O6 -0.00021 -0.00675 -0.00067
O7 -0.00013 -0.00922 0.00212
O8 -0.05747 0.11123 -0.03219
O9 -0.00520 -0.00706 0.00234
O10 0.00700 -0.00144 0.00283
O11 -0.00695 -0.01067 0.00462
O12 0.00983 -0.00216 0.00065
Al1 0.02412 0.00162 0.01254
Al2 -0.00009 0.01067 -0.00181
Al3 -0.03009 -0.00905 -0.02796
Al4 -0.00373 0.00643 0.00405
Al5 0.00021 0.00873 -0.00561
Al6 0.00656 0.05356 0.00969
Al7 -0.01461 0.03168 0.02129
Al8 0.06978 -0.32147 0.03190
Al9 0.01192 0.00061 -0.01014
Al10 -0.01275 -0.01822 0.00655
Al11 0.00057 0.00889 -0.00332
Al12 -0.00016 0.00757 -0.00171
S1 -0.00073 -0.00184 0.00014
S2 -0.00331 -0.00212 -0.00513
S3 0.00088 -0.00062 -0.00339
S4 0.00128 0.00187 0.00852
S5 -0.00408 -0.00733 -0.01376
S6 0.00129 -0.00314 0.00228
S7 -0.00714 0.03182 -0.04355
S8 0.00189 -0.00428 -0.00433
S9 0.00159 0.00356 -0.00403
S10 -0.00012 0.00135 0.00397
S11 0.00012 -0.00249 0.00144
S12 -0.00084 -0.00191 0.00237
Cl1 -0.00030 -0.00054 0.00127
Cl2 -0.00123 0.00024 0.00241
Cl3 -0.00039 -0.00002 0.00057
Cl4 -0.00110 -0.00043 0.00167
Cl5 0.00078 0.00025 -0.00234
Cl6 0.00169 0.00018 -0.00044
Cl7 -0.00148 0.00180 -0.00225
Cl8 0.00072 0.00124 -0.00103
Cl9 0.00008 -0.00127 -0.00204
Cl10 0.00073 -0.00046 0.00160
Cl11 -0.00010 -0.00087 0.00158
Cl12 0.00114 0.00059 -0.00140
Ca1 -0.00058 -0.00092 -0.00372
Ca2 0.00163 0.00387 0.00161
Ca3 0.00119 0.00137 -0.00345
Ca4 -0.00145 -0.00123 0.00153
Ca5 0.00195 0.00198 0.00122
Ca6 -0.00036 -0.00769 0.00304
Ca7 -0.00135 0.00107 0.00098
Ca8 -0.00369 -0.00063 0.00468
Ca9 -0.00016 0.00221 -0.00224
Ca10 0.00465 0.00197 -0.00185
Ca11 0.00118 -0.00305 0.00185
Ca12 -0.00042 0.00493 -0.00168

Al8 moved by 0.00317 -0.01466 -0.00001; energy -59130.442703
O1 -0.00618 0.01326 -0.00043
O2 -0.00451 -0.07838 -0.04359
O3 0.00394 -0.01184 -0.00429
O4 0.00221 0.00801 0.00011
O5 -0.00198 -0.03919 0.00733
O6 -0.00006 0.00583 0.00079
O7 -0.00317 0.01410 0.00285
O8 0.06443 -0.12208 0.03248
O9 0.00468 0.00665 -0.00174
O10 -0.01013 0.00074 -0.00176
O11 0.00866 0.00904 -0.00488
O12 -0.01331 0.00426 -0.00005
Al1 -0.02954 -0.00050 -0.01168
Al2 -0.00388 -0.01133 0.00257
Al3 0.03047 0.00815 0.02687
Al4 0.00699 -0.00888 -0.00050
Al5 0.00190 -0.01170 -0.00208
Al6 -0.00352 -0.05597 -0.00292
Al7 0.02210 -0.03439 -0.02324
Al8 -0.08079 0.33246 -0.03737
Al9 -0.01145 0.00062 0.00818
Al10 0.01803 0.01221 -0.00098
Al11 -0.00188 -0.00844 0.00095
Al12 0.00103 -0.00829 0.00448
S1 0.00043 0.00458 -0.00296
S2 0.00256 0.00060 0.00661
S3 -0.00033 0.00061 0.00179
S4 -0.00041 -0.00331 -0.00664
S5 0.00219 0.00687 0.01114
S6 -0.00015 0.00250 -0.00061
S7 0.00612 -0.03498 0.04259
S8 -0.00255 0.00172 0.00687
S9 -0.00094 -0.00593 -0.00014
S10 0.00058 -0.00220 -0.00208
S11 -0.00049 0.00254 -0.00182
S12 0.00001 0.00281 -0.00028
Cl1 0.00109 0.00078 -0.00192
Cl2 -0.00075 -0.00109 0.00129
Cl3 -0.00102 0.00114 0.00165
Cl4 -0.00085 0.00002 0.00036
Cl5 0.00056 0.00115 -0.00111
Cl6 0.00139 -0.00164 0.00011
Cl7 -0.00056 -0.00083 -0.00024
Cl8 0.00053 -0.00094 -0.00055
Cl9 -0.00041 0.00254 -0.00109
Cl10 0.00031 -0.00074 -0.00005
Cl11 -0.00199 -0.00130 0.00010
Cl12 0.00153 0.00229 -0.00076
Ca1 0.00074 0.00198 -0.00016
Ca2 -0.00317 -0.00602 -0.00055
Ca3 0.00058 0.00360 -0.00031
Ca4 -0.00163 -0.00190 0.00045
Ca5 0.00147 -0.00439 0.00038
Ca6 0.00357 0.00949 -0.00117
Ca7 -0.00063 -0.00257 -0.00237
Ca8 0.00105 -0.00182 -0.00303
Ca9 -0.00125 -0.00096 0.00116
Ca10 -0.00467 -0.00163 0.00158
Ca11 0.00066 0.00622 -0.00289
Ca12 0.00239 -0.00354 0.00353

Al8 moved by -0.00205 -0.00226 0.01469; energy -59130.443074
O1 -0.00339 0.00490 0.00572
O2 0.00915 0.03411 0.06483
O3 -0.00275 0.00006 0.00211
O4 0.00296 0.00362 0.00479
O5 -0.05021 -0.02557 0.05059
O6 0.00058 0.00096 0.00373
O7 -0.00131 -0.00386 0.00744
O8 0.02083 -0.03245 0.04254
O9 -0.00478 -0.00600 0.00807
O10 -0.00068 0.00518 0.00331
O11 0.00139 0.00779 0.00227
O12 0.00334 -0.00473 0.01040
Al1 0.01570 0.01228 0.00301
Al2 -0.00138 0.00106 -0.01241
Al3 0.01734 -0.00821 0.00601
Al4 0.00330 -0.00580 -0.00881
Al5 0.00027 -0.00158 -0.00705
Al6 -0.00140 -0.01497 -0.01695
Al7 -0.00964 0.02205 -0.00129
Al8 0.00642 0.07551 -0.28742
Al9 -0.01467 -0.01868 0.00913
Al10 -0.01025 0.00914 -0.02613
Al11 -0.00217 -0.00349 -0.00380
Al12 0.00049 0.00097 -0.00957
S1 0.00193 0.00659 0.00257
S2 -0.00188 -0.00285 -0.00261
S3 -0.00059 -0.00045 0.00369
S4 -0.00104 0.00085 -0.00459
S5 -0.00010 -0.00466 0.00362
S6 0.00045 0.00031 0.00139
S7 0.01169 -0.04691 0.12087
S8 0.00135 -0.00408 -0.00130
S9 0.00604 -0.00384 0.00789
S10 0.00203 0.00105 -0.00467
S11 -0.00128 0.00209 0.00470
S12 -0.00029 0.00105 0.00104
Cl1 0.00194 0.00052 -0.00452
Cl2 -0.00065 0.00013 -0.00135
Cl3 -0.00012 -0.00024 -0.00129
Cl4 -0.00064 0.00052 -0.00175
Cl5 0.00070 0.00115 -0.00298
Cl6 0.00172 -0.00130 -0.00210
Cl7 -0.00137 -0.00121 -0.00366
Cl8 0.00068 -0.00012 -0.00261
Cl9 -0.00067 0.00179 -0.00246
Cl10 -0.00034 -0.00067 -0.00245
Cl11 -0.00360 -0.00111 -0.00250
Cl12 0.00073 0.00089 -0.00309
Ca1 -0.00015 0.00080 0.00339
Ca2 -0.00008 -0.00191 0.00143
Ca3 0.00073 0.00338 0.00520
Ca4 -0.00113 -0.00107 0.00603
Ca5 0.00196 0.00002 0.00290
Ca6 0.01097 0.01193 0.00535
Ca7 -0.00111 0.00040 0.00248
Ca8 -0.00268 -0.00046 0.00195
Ca9 -0.00061 -0.00173 0.00262
Ca10 -0.00917 -0.00612 0.00279
Ca11 0.00093 0.00298 0.00595
Ca12 0.00453 -0.01004 0.00753

Al8 moved by 0.00205 0.00226 -0.01469; energy -59130.442987
O1 -0.00190 -0.00251 -0.00336
O2 -0.00753 -0.03180 -0.06300
O3 0.00709 0.00507 -0.00862
O4 0.00046 0.00022 -0.00535
O5 0.04237 0.02615 -0.05268
O6 -0.00086 -0.00185 -0.00359
O7 -0.00199 0.00880 -0.00242
O8 -0.02079 0.03128 -0.04725
O9 0.00424 0.00562 -0.00747
O10 -0.00244 -0.00586 -0.00219
O11 0.00023 -0.00944 -0.00244
O12 -0.00705 0.00691 -0.00978
Al1 -0.02110 -0.01109 -0.00231
Al2 -0.00262 -0.00178 0.01322
Al3 -0.01694 0.00727 -0.00738
Al4 -0.00007 0.00335 0.01235
Al5 0.00184 -0.00140 -0.00070
Al6 0.00428 0.01363 0.02355
Al7 0.01720 -0.02505 -0.00133
Al8 -0.00365 -0.07604 0.29933
Al9 0.01498 0.01955 -0.01119
Al10 0.01568 -0.01485 0.03175
Al11 0.00087 0.00396 0.00138
Al12 0.00045 -0.00179 0.01242
S1 -0.00223 -0.00391 -0.00540
S2 0.00112 0.00131 0.00409
S3 0.00114 0.00045 -0.00530
S4 0.00188 -0.00227 0.00647
S5 -0.00183 0.00409 -0.00645
S6 0.00068 -0.00094 0.00032
S7 -0.01446 0.04807 -0.12996
S8 -0.00200 0.00149 0.00388
S9 -0.00546 0.00146 -0.01208
S10 -0.00153 -0.00185 0.00649
S11 0.00092 -0.00207 -0.00511
S12 -0.00054 -0.00014 0.00108
Cl1 -0.00113 -0.00029 0.00386
Cl2 -0.00134 -0.00099 0.00505
Cl3 -0.00129 0.00136 0.00350
Cl4 -0.00131 -0.00092 0.00377
Cl5 0.00064 0.00025 -0.00049
Cl6 0.00137 -0.00014 0.00176
Cl7 -0.00068 0.00220 0.00115
Cl8 0.00057 0.00040 0.00103
Cl9 0.00035 -0.00053 -0.00068
Cl10 0.00137 -0.00052 0.00398
Cl11 0.00151 -0.00107 0.00418
Cl12 0.00193 0.00199 0.00093
Ca1 0.00030 0.00027 -0.00723
Ca2 -0.00141 -0.00020 -0.00036
Ca3 0.00104 0.00158 -0.00895
Ca4 -0.00194 -0.00208 -0.00404
Ca5 0.00146 -0.00242 -0.00131
Ca6 -0.00777 -0.01026 -0.00355
Ca7 -0.00088 -0.00189 -0.00387
Ca8 -0.00001 -0.00201 -0.00026
Ca9 -0.00079 0.00294 -0.00370
Ca10 0.00920 0.00654 -0.00310
Ca11 0.00091 0.00023 -0.00694
Ca12 -0.00257 0.01147 -0.00572

Al9 moved by 0.01500 0.00000 0.00000; energy -59130.443030
O1 -0.01431 -0.00212 0.00064
O2 -0.00293 -0.00242 -0.00040
O3 -0.00371 0.01618 -0.00385
O4 0.00886 -0.00347 -0.00060
O5 0.04092 0.02532 -0.02338
O6 -0.00192 0.00511 0.00044
O7 -0.00241 0.00169 0.00265
O8 -0.02314 -0.00173 -0.00093
O9 -0.00017 0.00060 0.00010
O10 0.11868 0.02336 0.02749
O11 0.07406 -0.05650 -0.02720
O12 0.00051 -0.00089 0.00029
Al1 0.00249 -0.00375 -0.00061
Al2 -0.00078 0.00116 0.00068
Al3 0.05870 -0.02103 -0.00647
Al4 0.01229 0.03095 0.02823
Al5 0.00598 -0.00111 -0.00368
Al6 0.03267 -0.01333 -0.01957
Al7 0.00408 0.00067 -0.00058
Al8 0.01036 0.01678 -0.00967
Al9 -0.29742 0.01884 0.00905
Al10 -0.01249 -0.01632 0.01306
Al11 -0.01757 -0.01482 0.00390
Al12 -0.00139 -0.00190 0.00028
S1 -0.00037 0.00075 -0.00167
S2 -0.00073 0.00009 0.00150
S3 0.00047 -0.00175 -0.00820
S4 -0.00428 0.00040 0.00390
S5 -0.00226 0.00060 0.00419
S6 -0.00274 -0.00104 0.00114
S7 -0.00099 -0.00283 0.00166
S8 -0.00047 -0.00163 0.00078
S9 0.00153 -0.00001 -0.00366
S10 0.01577 0.00114 0.00835
S11 0.00017 0.00028 0.00021
S12 0.00169 0.00199 -0.00089
Cl1 0.00027 0.00003 -0.00032
Cl2 -0.00049 -0.00053 0.00205
Cl3 -0.00059 0.00067 0.00097
Cl4 -0.00072 0.00004 0.00091
Cl5 0.00073 0.00053 -0.00228
Cl6 0.00147 -0.00053 -0.00052
Cl7 -0.00072 0.00043 -0.00080
Cl8 0.00036 -0.00038 -0.00113
Cl9 -0.00021 0.00070 -0.00146
Cl10 -0.00020 -0.00085 0.00098
Cl11 -0.00088 -0.00097 0.00070
Cl12 0.00131 0.00135 -0.00094
Ca1 -0.00164 0.00043 -0.00192
Ca2 -0.00283 -0.00077 0.00030
Ca3 0.00095 0.00240 -0.00179
Ca4 -0.00186 -0.00174 0.00121
Ca5 0.00107 -0.00110 0.00049
Ca6 -0.00076 0.00041 0.00058
Ca7 -0.00103 -0.00084 -0.00076
Ca8 0.00111 -0.00131 0.00096
Ca9 0.00149 0.00054 0.00407
Ca10 0.00064 0.00012 0.00007
Ca11 0.00238 0.00096 0.00071
Ca12 0.00099 0.00114 0.00075

Al9 moved by -0.01500 0.00000 0.00000; energy -59130.442953
O1 0.00901 0.00457 0.00172
O2 0.00381 0.00208 0.00086
O3 0.00804 -0.01128 -0.00267
O4 -0.00549 0.00734 0.00005
O5 -0.04663 -0.02399 0.02100
O6 0.00167 -0.00610 -0.00030
O7 -0.00087 0.00321 0.00238
O8 0.02228 0.00131 -0.00335
O9 -0.00039 -0.00104 0.00054
O10 -0.13540 -0.02796 -0.03107
O11 -0.07083 0.05077 0.02547
O12 -0.00421 0.00308 0.00035
Al1 -0.00790 0.00504 0.00143
Al2 -0.00322 -0.00184 0.00007
Al3 -0.05902 0.02024 0.00532
Al4 -0.00912 -0.03356 -0.02486
Al5 -0.00394 -0.00187 -0.00409
Al6 -0.02980 0.01127 0.02581
Al7 0.00335 -0.00374 -0.00193
Al8 -0.01084 -0.01173 0.01327
Al9 0.31173 -0.00904 -0.00319
Al10 0.01812 0.01059 -0.00755
Al11 0.01631 0.01554 -0.00635
Al12 0.00235 0.00112 0.00253
S1 0.00008 0.00197 -0.00116
S2 -0.00004 -0.00165 -0.00007
S3 0.00007 0.00176 0.00663
S4 0.00516 -0.00186 -0.00213
S5 0.00035 -0.00120 -0.00698
S6 0.00389 0.00044 0.00055
S7 -0.00008 -0.00019 -0.00173
S8 -0.00016 -0.00094 0.00179
S9 -0.00091 -0.00237 -0.00046
S10 -0.01556 -0.00233 -0.00770
S11 -0.00054 -0.00025 -0.00061
S12 -0.00252 -0.00112 0.00304
Cl1 0.00052 0.00020 -0.00033
Cl2 -0.00150 -0.00032 0.00164
Cl3 -0.00083 0.00044 0.00123
Cl4 -0.00124 -0.00044 0.00111
Cl5 0.00061 0.00087 -0.00119
Cl6 0.00162 -0.00091 0.00017
Cl7 -0.00133 0.00055 -0.00172
Cl8 0.00089 0.00069 -0.00045
Cl9 -0.00011 0.00055 -0.00168
Cl10 0.00124 -0.00034 0.00058
Cl11 -0.00120 -0.00120 0.00099
Cl12 0.00135 0.00152 -0.00122
Ca1 0.00187 0.00064 -0.00191
Ca2 0.00135 -0.00135 0.00079
Ca3 0.00081 0.00255 -0.00197
Ca4 -0.00122 -0.00140 0.00080
Ca5 0.00236 -0.00129 0.00112
Ca6 0.00401 0.00130 0.00127
Ca7 -0.00095 -0.00064 -0.00061
Ca8 -0.00381 -0.00114 0.00074
Ca9 -0.00296 0.00066 -0.00510
Ca10 -0.00065 0.00026 -0.00034
Ca11 -0.00061 0.00224 -0.00171
Ca12 0.00097 0.00030 0.00112

Al9 moved by -0.00317 0.01466 0.00001; energy -59130.442600
O1 0.00534 0.00098 -0.00139
O2 -0.00412 -0.00737 -0.00212
O3 0.01490 -0.00306 -0.00386
O4 -0.00659 -0.00820 -0.00524
O5 0.01058 0.10770 -0.06325
O6 0.00297 -0.01287 -0.00212
O7 -0.00203 -0.00345 0.00257
O8 -0.00263 0.01629 -0.00366
O9 -0.00016 -0.00660 0.00108
O10 -0.00603 0.03993 0.00867
O11 -0.06180 0.11910 0.03213
O12 -0.00053 -0.01077 0.00078
Al1 -0.00393 0.00994 0.00430
Al2 -0.00073 0.00837 0.00310
Al3 -0.01668 -0.01513 -0.00358
Al4 0.01479 -0.00319 0.01096
Al5 -0.00451 0.00644 -0.00501
Al6 -0.02970 -0.01334 0.03004
Al7 0.00541 0.00981 0.00166
Al8 0.02732 0.00578 -0.00966
Al9 0.07225 -0.34846 -0.00534
Al10 -0.01899 0.03304 -0.02246
Al11 0.00240 0.05403 -0.00749
Al12 -0.00036 0.00958 0.00316
S1 -0.00056 -0.00096 -0.00315
S2 -0.00066 -0.00386 -0.00169
S3 -0.00026 0.00147 -0.00379
S4 0.00080 0.00163 0.00087
S5 0.00022 0.00273 -0.00860
S6 0.00246 -0.00169 0.00429
S7 -0.00274 -0.00435 0.00613
S8 -0.00004 -0.00476 -0.00065
S9 0.00427 -0.00270 0.00388
S10 -0.00143 0.02347 0.03830
S11 0.00012 -0.00245 -0.00091
S12 -0.00074 -0.00663 0.01103
Cl1 0.00039 -0.00036 0.00012
Cl2 -0.00093 -0.00064 0.00162
Cl3 -0.00103 0.00008 0.00209
Cl4 -0.00096 0.00070 0.00089
Cl5 0.00076 0.00057 -0.00200
Cl6 0.00152 0.00020 -0.00037
Cl7 -0.00144 0.00124 -0.00191
Cl8 0.00074 -0.00063 -0.00060
Cl9 -0.00009 -0.00017 -0.00169
Cl10 -0.00045 0.00053 -0.00192
Cl11 -0.00108 -0.00132 0.00131
Cl12 0.00164 0.00139 -0.00035
Ca1 -0.00204 0.00188 0.00072
Ca2 -0.00042 0.00064 0.00207
Ca3 0.00149 0.00212 -0.00169
Ca4 -0.00131 -0.00248 0.00063
Ca5 0.00391 0.00257 -0.00035
Ca6 0.00234 -0.00379 -0.00233
Ca7 -0.00243 0.00341 -0.00150
Ca8 -0.00201 -0.00107 0.00243
Ca9 -0.00039 -0.00677 -0.00783
Ca10 0.00054 0.00334 -0.00100
Ca11 0.00222 0.00475 0.00210
Ca12 0.00043 0.00332 0.00055

Al9 moved by 0.00317 -0.01466 -0.00001; energy -59130.442546
O1 -0.01062 0.00141 0.00375
O2 0.00496 0.00707 0.00259
O3 -0.01032 0.00807 -0.00266
O4 0.01008 0.01206 0.00475
O5 -0.01303 -0.10031 0.05510
O6 -0.00328 0.01190 0.00228
O7 -0.00125 0.00834 0.00246
O8 0.00201 -0.01664 -0.00082
O9 -0.00040 0.00616 -0.00042
O10 0.00404 -0.04023 -0.00734
O11 0.07169 -0.13165 -0.03701
O12 -0.00316 0.01288 -0.00010
Al1 -0.00151 -0.00865 -0.00347
Al2 -0.00329 -0.00908 -0.00238
Al3 0.01694 0.01388 0.00240
Al4 -0.01163 0.00095 -0.00745
Al5 0.00659 -0.00936 -0.00276
Al6 0.03262 0.01175 -0.02351
Al7 0.00209 -0.01282 -0.00416
Al8 -0.02756 -0.00104 0.01336
Al9 -0.08419 0.35502 0.01476
Al10 0.02420 -0.03828 0.02735
Al11 -0.00347 -0.05432 0.00492
Al12 0.00130 -0.01036 -0.00039
S1 0.00027 0.00367 0.00033
S2 -0.00009 0.00235 0.00311
S3 0.00080 -0.00149 0.00215
S4 0.00007 -0.00305 0.00104
S5 -0.00217 -0.00336 0.00582
S6 -0.00133 0.00104 -0.00258
S7 0.00166 0.00135 -0.00622
S8 -0.00061 0.00218 0.00320
S9 -0.00361 0.00034 -0.00798
S10 0.00205 -0.02480 -0.03676
S11 -0.00049 0.00248 0.00053
S12 -0.00011 0.00765 -0.00903
Cl1 0.00039 0.00059 -0.00076
Cl2 -0.00105 -0.00020 0.00208
Cl3 -0.00037 0.00103 0.00009
Cl4 -0.00099 -0.00112 0.00114
Cl5 0.00059 0.00083 -0.00148
Cl6 0.00157 -0.00164 0.00003
Cl7 -0.00061 -0.00026 -0.00061
Cl8 0.00051 0.00095 -0.00098
Cl9 -0.00023 0.00142 -0.00145
Cl10 0.00149 -0.00174 0.00346
Cl11 -0.00100 -0.00085 0.00038
Cl12 0.00102 0.00148 -0.00182
Ca1 0.00221 -0.00084 -0.00459
Ca2 -0.00107 -0.00274 -0.00099
Ca3 0.00029 0.00283 -0.00207
Ca4 -0.00177 -0.00064 0.00140
Ca5 -0.00054 -0.00497 0.00195
Ca6 0.00091 0.00549 0.00418
Ca7 0.00047 -0.00494 0.00016
Ca8 -0.00067 -0.00138 -0.00072
Ca9 -0.00097 0.00807 0.00678
Ca10 -0.00055 -0.00298 0.00073
Ca11 -0.00040 -0.00164 -0.00310
Ca12 0.00153 -0.00188 0.00132

Al9 moved by -0.00205 -0.00226 0.01469; energy -59130.442714
O1 -0.00141 -0.00255 0.00471
O2 0.00692 0.00763 0.00821
O3 -0.00327 0.00332 0.00703
O4 0.00091 -0.00159 0.00328
O5 -0.03058 -0.07780 0.08870
O6 0.00037 -0.00203 0.00424
O7 -0.00255 0.00323 0.00680
O8 0.01232 -0.00128 0.00389
O9 -0.00088 0.00025 0.00353
O10 0.00491 0.00416 0.03989
O11 -0.02491 0.01317 0.04519
O12 -0.00344 0.01195 0.00386
Al1 -0.00399 -0.00130 -0.00960
Al2 -0.00141 0.00003 -0.00260
Al3 -0.00701 -0.00114 -0.02687
Al4 0.01129 0.00802 0.00094
Al5 -0.00077 0.00016 -0.01267
Al6 -0.01806 0.01429 0.00915
Al7 0.00257 -0.00797 -0.01302
Al8 -0.02813 -0.01441 0.01055
Al9 0.04367 0.03750 -0.33638
Al10 0.02792 -0.03300 0.00600
Al11 0.00606 0.00250 -0.01941
Al12 0.00205 -0.00325 -0.00105
S1 -0.00026 0.00155 -0.00111
S2 -0.00050 -0.00100 0.00485
S3 -0.00155 -0.00139 -0.00331
S4 -0.00132 -0.00073 0.00774
S5 0.00084 -0.00348 -0.00617
S6 0.00044 0.00068 0.00661
S7 0.00108 0.00242 -0.00546
S8 -0.00078 -0.00354 0.00598
S9 -0.00399 0.00218 -0.00609
S10 0.00582 0.03717 0.14966
S11 -0.00024 0.00060 -0.00026
S12 -0.00100 0.00544 0.00371
Cl1 0.00101 -0.00039 -0.00353
Cl2 -0.00072 -0.00044 -0.00074
Cl3 -0.00023 0.00028 -0.00023
Cl4 -0.00025 0.00146 -0.00155
Cl5 0.00094 0.00090 -0.00403
Cl6 0.00173 0.00016 -0.00288
Cl7 -0.00158 0.00043 -0.00413
Cl8 0.00103 -0.00343 -0.00308
Cl9 -0.00010 0.00006 -0.00306
Cl10 -0.00122 0.00005 -0.00438
Cl11 -0.00177 -0.00110 -0.00187
Cl12 0.00058 0.00183 -0.00211
Ca1 -0.00899 0.00213 0.00920
Ca2 -0.00018 0.00078 0.00328
Ca3 0.00201 0.00267 0.00495
Ca4 -0.00132 -0.00235 0.00589
Ca5 0.00076 -0.00150 0.00105
Ca6 0.00220 0.00076 0.00830
Ca7 -0.00127 -0.00014 -0.00012
Ca8 -0.00207 -0.00090 0.00526
Ca9 0.00827 -0.00992 0.00358
Ca10 -0.00033 -0.00218 0.00289
Ca11 0.00914 0.01142 0.00263
Ca12 0.00126 -0.00039 0.00412

Al9 moved by 0.00205 0.00226 -0.01469; energy -59130.442762
O1 -0.00388 0.00497 -0.00239
O2 -0.00612 -0.00793 -0.00775
O3 0.00755 0.00187 -0.01357
O4 0.00247 0.00534 -0.00386
O5 0.02786 0.08732 -0.09594
O6 -0.00063 0.00105 -0.00410
O7 -0.00074 0.00165 -0.00177
O8 -0.01302 0.00095 -0.00845
O9 0.00032 -0.00067 -0.00290
O10 -0.00715 -0.00449 -0.03831
O11 0.02647 -0.01468 -0.04487
O12 -0.00024 -0.00978 -0.00323
Al1 -0.00136 0.00245 0.01037
Al2 -0.00257 -0.00069 0.00338
Al3 0.00751 0.00018 0.02556
Al4 -0.00806 -0.01050 0.00279
Al5 0.00283 -0.00309 0.00490
Al6 0.02107 -0.01609 -0.00237
Al7 0.00490 0.00490 0.01050
Al8 0.02801 0.01938 -0.00674
Al9 -0.04762 -0.04902 0.32867
Al10 -0.02267 0.02751 -0.00033
Al11 -0.00733 -0.00176 0.01682
Al12 -0.00110 0.00246 0.00388
S1 -0.00004 0.00117 -0.00174
S2 -0.00027 -0.00052 -0.00340
S3 0.00213 0.00141 0.00171
S4 0.00216 -0.00071 -0.00581
S5 -0.00281 0.00291 0.00341
S6 0.00071 -0.00132 -0.00487
S7 -0.00217 -0.00546 0.00538
S8 0.00013 0.00095 -0.00340
S9 0.00468 -0.00458 0.00194
S10 -0.00435 -0.03445 -0.13850
S11 -0.00013 -0.00057 -0.00015
S12 0.00015 -0.00446 -0.00159
Cl1 -0.00023 0.00062 0.00289
Cl2 -0.00127 -0.00040 0.00444
Cl3 -0.00118 0.00084 0.00244
Cl4 -0.00170 -0.00186 0.00357
Cl5 0.00040 0.00050 0.00056
Cl6 0.00136 -0.00161 0.00254
Cl7 -0.00047 0.00055 0.00163
Cl8 0.00021 0.00374 0.00151
Cl9 -0.00022 0.00120 -0.00009
Cl10 0.00225 -0.00127 0.00592
Cl11 -0.00031 -0.00108 0.00356
Cl12 0.00208 0.00105 -0.00005
Ca1 0.00916 -0.00104 -0.01299
Ca2 -0.00131 -0.00292 -0.00219
Ca3 -0.00023 0.00228 -0.00871
Ca4 -0.00175 -0.00078 -0.00389
Ca5 0.00263 -0.00089 0.00054
Ca6 0.00103 0.00098 -0.00651
Ca7 -0.00070 -0.00137 -0.00125
Ca8 -0.00061 -0.00155 -0.00358
Ca9 -0.00959 0.01112 -0.00463
Ca10 0.00032 0.00255 -0.00315
Ca11 -0.00729 -0.00822 -0.00360
Ca12 0.00070 0.00183 -0.00225

Al10 moved by 0.01500 0.00000 0.00000; energy -59130.442537
O1 -0.00417 0.00062 0.00165
O2 -0.02020 -0.00260 -0.00388
O3 0.08417 0.00713 -0.06422
O4 0.00217 0.00243 0.00014
O5 0.11687 -0.06797 0.02636
O6 0.00158 -0.00342 -0.00033
O7 -0.00495 -0.00005 0.00242
O8 -0.01562 -0.00232 -0.00533
O9 -0.00042 0.00898 -0.00050
O10 0.00787 -0.00665 -0.00007
O11 0.00015 0.00670 -0.00201
O12 0.04944 0.04311 0.01724
Al1 0.02833 -0.02469 -0.01660
Al2 0.00290 -0.00205 0.00115
Al3 0.01875 0.03064 -0.01209
Al4 0.00205 0.00100 0.00101
Al5 0.00255 0.00047 -0.00314
Al6 0.00763 -0.00332 0.00176
Al7 0.02237 0.01593 0.01258
Al8 0.05809 -0.00101 -0.00371
Al9 -0.01506 -0.02485 0.01877
Al10 -0.36802 0.01154 -0.05388
Al11 -0.00395 -0.00194 -0.00020
Al12 -0.01737 0.00101 -0.00368
S1 -0.00129 0.00080 -0.00128
S2 -0.00314 0.00238 0.00480
S3 0.00086 -0.00288 -0.00064
S4 -0.00293 -0.00344 0.00556
S5 -0.00170 0.00124 0.00108
S6 0.00016 -0.00091 0.00022
S7 -0.00958 -0.00495 0.01194
S8 -0.00158 -0.00265 -0.00310
S9 0.05865 0.01840 0.07489
S10 0.00227 0.00054 -0.00546
S11 0.00241 0.00024 0.00206
S12 0.00001 0.00118 0.00039
Cl1 -0.00069 -0.00018 0.00014
Cl2 -0.00109 -0.00041 0.00190
Cl3 -0.00066 0.00076 0.00114
Cl4 -0.00084 -0.00035 0.00103
Cl5 0.00071 0.00050 -0.00177
Cl6 0.00136 -0.00120 -0.00099
Cl7 -0.00051 0.00023 -0.00138
Cl8 0.00090 0.00021 -0.00108
Cl9 -0.00015 0.00052 -0.00134
Cl10 0.00007 -0.00050 0.00001
Cl11 0.00022 0.00024 -0.00098
Cl12 0.00127 0.00120 -0.00142
Ca1 -0.00205 0.00093 -0.00197
Ca2 -0.00185 -0.00067 0.00036
Ca3 0.00183 0.00230 -0.00125
Ca4 -0.00172 -0.00120 0.00136
Ca5 0.00290 -0.00172 0.00123
Ca6 -0.00775 0.00168 -0.00172
Ca7 -0.00276 -0.00114 -0.00045
Ca8 0.00004 -0.00065 0.00060
Ca9 0.00078 0.00099 -0.00004
Ca10 0.00746 -0.00407 0.00358
Ca11 0.00372 0.00129 0.00060
Ca12 -0.00051 0.00257 -0.00147

Al10 moved by -0.01500 0.00000 0.00000; energy -59130.442465
O1 -0.00112 0.00184 0.00070
O2 0.02097 0.00223 0.00423
O3 -0.08563 -0.00297 0.06405
O4 0.00124 0.00139 -0.00071
O5 -0.11430 0.06201 -0.02606
O6 -0.00189 0.00257 0.00046
O7 0.00174 0.00496 0.00259
O8 0.01509 0.00198 0.00084
O9 -0.00017 -0.00951 0.00112
O10 -0.01104 0.00602 0.00114
O11 0.00149 -0.00837 0.00181
O12 -0.05317 -0.03947 -0.01609
Al1 -0.03380 0.02600 0.01782
Al2 -0.00694 0.00141 -0.00038
Al3 -0.01850 -0.03163 0.01116
Al4 0.00122 -0.00347 0.00251
Al5 -0.00047 -0.00347 -0.00457
Al6 -0.00483 0.00171 0.00484
Al7 -0.01506 -0.01871 -0.01496
Al8 -0.05767 0.00542 0.00757
Al9 0.01555 0.02597 -0.02079
Al10 0.37173 -0.00944 0.05148
Al11 0.00268 0.00242 -0.00220
Al12 0.01852 -0.00206 0.00655
S1 0.00098 0.00189 -0.00155
S2 0.00236 -0.00391 -0.00337
S3 -0.00032 0.00289 -0.00096
S4 0.00379 0.00198 -0.00364
S5 -0.00024 -0.00183 -0.00387
S6 0.00098 0.00027 0.00147
S7 0.00831 0.00188 -0.01176
S8 0.00096 0.00007 0.00569
S9 -0.05844 -0.02139 -0.08159
S10 -0.00180 -0.00136 0.00731
S11 -0.00280 -0.00020 -0.00250
S12 -0.00085 -0.00027 0.00171
Cl1 0.00146 0.00040 -0.00076
Cl2 -0.00090 -0.00044 0.00181
Cl3 -0.00075 0.00036 0.00108
Cl4 -0.00112 -0.00006 0.00101
Cl5 0.00063 0.00090 -0.00170
Cl6 0.00173 -0.00024 0.00065
Cl7 -0.00154 0.00075 -0.00112
Cl8 0.00035 0.00008 -0.00049
Cl9 -0.00017 0.00072 -0.00180
Cl10 0.00096 -0.00069 0.00153
Cl11 -0.00229 -0.00242 0.00269
Cl12 0.00140 0.00168 -0.00073
Ca1 0.00221 0.00013 -0.00190
Ca2 0.00037 -0.00145 0.00072
Ca3 -0.00005 0.00264 -0.00253
Ca4 -0.00136 -0.00194 0.00062
Ca5 0.00051 -0.00067 0.00036
Ca6 0.01093 -0.00001 0.00357
Ca7 0.00079 -0.00035 -0.00093
Ca8 -0.00273 -0.00180 0.00110
Ca9 -0.00218 0.00026 -0.00105
Ca10 -0.00740 0.00447 -0.00386
Ca11 -0.00189 0.00188 -0.00162
Ca12 0.00243 -0.00106 0.00331

Al10 moved by -0.00317 0.01466 0.00001; energy -59130.442648
O1 -0.00355 -0.00396 0.00165
O2 -0.00004 0.01238 0.00162
O3 -0.00757 0.04235 0.00089
O4 0.00215 -0.00570 -0.00061
O5 -0.08577 0.09802 -0.03004
O6 0.00058 -0.01154 -0.00252
O7 -0.00665 -0.00536 0.00136
O8 0.00729 -0.00142 -0.00152
O9 0.01248 -0.00836 0.00118
O10 -0.00997 -0.01306 0.00411
O11 0.00350 -0.01150 0.00145
O12 0.03154 0.13050 0.02562
Al1 -0.02417 -0.00482 0.01628
Al2 -0.00442 0.00717 -0.00482
Al3 0.01221 -0.00676 -0.01327
Al4 0.00353 0.01068 0.00776
Al5 0.00266 0.00752 -0.00246
Al6 -0.00223 0.00679 0.00598
Al7 0.03341 -0.00025 0.01743
Al8 -0.03065 -0.01607 0.00957
Al9 -0.00939 0.03853 -0.03192
Al10 0.08314 -0.33736 -0.01591
Al11 -0.00206 0.00977 -0.00049
Al12 -0.01066 0.05092 -0.00789
S1 0.00057 0.00130 0.00116
S2 0.00012 0.00042 -0.00117
S3 -0.00065 -0.00004 -0.00373
S4 0.00077 0.00074 0.00167
S5 -0.00014 -0.00302 -0.00446
S6 0.00060 -0.00291 0.00068
S7 0.00011 0.00556 -0.00404
S8 -0.00271 -0.00215 -0.00685
S9 0.00384 0.01611 0.01402
S10 0.00058 -0.00075 0.00992
S11 0.00191 -0.00370 0.00806
S12 -0.00058 -0.00189 0.00099
Cl1 0.00016 0.00063 -0.00052
Cl2 -0.00112 0.00013 0.00179
Cl3 -0.00056 0.00020 0.00064
Cl4 -0.00109 -0.00054 0.00117
Cl5 0.00086 0.00023 -0.00180
Cl6 0.00161 -0.00066 -0.00026
Cl7 -0.00116 0.00029 -0.00180
Cl8 0.00083 0.00155 -0.00112
Cl9 -0.00060 -0.00050 -0.00088
Cl10 0.00094 -0.00082 0.00184
Cl11 -0.00073 -0.00013 0.00052
Cl12 0.00129 0.00064 -0.00155
Ca1 0.00146 -0.00085 -0.00365
Ca2 -0.00156 0.00287 0.00010
Ca3 0.00057 0.00215 -0.00202
Ca4 -0.00140 -0.00083 0.00154
Ca5 0.00261 0.00106 0.00157
Ca6 0.00268 0.00149 0.00770
Ca7 -0.00209 0.00032 0.00121
Ca8 -0.00152 -0.00019 0.00203
Ca9 -0.00190 0.00303 -0.00110
Ca10 -0.00254 -0.00328 -0.00297
Ca11 0.00029 -0.00300 -0.00078
Ca12 0.00318 -0.00191 -0.00136

Al10 moved by 0.00317 -0.01466 -0.00001; energy -59130.442757
O1 -0.00171 0.00643 0.00072
O2 0.00079 -0.01263 -0.00118
O3 0.01278 -0.03715 -0.00821
O4 0.00127 0.00956 0.00006
O5 0.08942 -0.10207 0.03020
O6 -0.00090 0.01066 0.00264
O7 0.00346 0.01032 0.00364
O8 -0.00782 0.00092 -0.00296
O9 -0.01286 0.00785 -0.00057
O10 0.00701 0.01266 -0.00316
O11 -0.00192 0.00986 -0.00165
O12 -0.03010 -0.11858 -0.02204
Al1 0.01867 0.00568 -0.01528
Al2 0.00031 -0.00781 0.00554
Al3 -0.01210 0.00623 0.01219
Al4 -0.00033 -0.01332 -0.00438
Al5 -0.00056 -0.01054 -0.00525
Al6 0.00507 -0.00832 0.00060
Al7 -0.02597 -0.00281 -0.01994
Al8 0.03043 0.02092 -0.00572
Al9 0.01043 -0.03785 0.03045
Al10 -0.09385 0.32626 0.01509
Al11 0.00079 -0.00931 -0.00188
Al12 0.01182 -0.05093 0.01075
S1 -0.00085 0.00144 -0.00398
S2 -0.00090 -0.00191 0.00262
S3 0.00120 0.00005 0.00219
S4 0.00010 -0.00222 0.00026
S5 -0.00181 0.00238 0.00169
S6 0.00054 0.00228 0.00098
S7 -0.00121 -0.00858 0.00396
S8 0.00206 -0.00042 0.00942
S9 -0.00250 -0.01803 -0.01705
S10 -0.00014 -0.00009 -0.00811
S11 -0.00228 0.00371 -0.00840
S12 -0.00025 0.00280 0.00110
Cl1 0.00062 -0.00040 -0.00012
Cl2 -0.00087 -0.00098 0.00191
Cl3 -0.00085 0.00091 0.00157
Cl4 -0.00086 0.00013 0.00086
Cl5 0.00048 0.00117 -0.00166
Cl6 0.00147 -0.00080 -0.00008
Cl7 -0.00089 0.00068 -0.00071
Cl8 0.00043 -0.00125 -0.00046
Cl9 0.00028 0.00175 -0.00225
Cl10 0.00010 -0.00037 -0.00030
Cl11 -0.00135 -0.00203 0.00116
Cl12 0.00138 0.00224 -0.00060
Ca1 -0.00131 0.00191 -0.00022
Ca2 0.00007 -0.00497 0.00096
Ca3 0.00121 0.00280 -0.00174
Ca4 -0.00167 -0.00229 0.00045
Ca5 0.00080 -0.00347 0.00003
Ca6 0.00055 0.00029 -0.00592
Ca7 0.00011 -0.00182 -0.00259
Ca8 -0.00118 -0.00225 -0.00035
Ca9 0.00051 -0.00178 0.00002
Ca10 0.00254 0.00356 0.00270
Ca11 0.00155 0.00618 -0.00025
Ca12 -0.00121 0.00331 0.00321

Al10 moved by -0.00205 -0.00226 0.01469; energy -59130.443084
O1 -0.00253 0.00158 0.00567
O2 0.00811 -0.00407 0.00757
O3 -0.07063 -0.01102 0.09950
O4 0.00269 0.00322 0.00465
O5 0.00969 -0.02436 0.04000
O6 0.00022 0.00053 0.00384
O7 -0.00290 0.00060 0.00642
O8 0.00293 0.00368 0.00818
O9 0.00001 -0.00720 0.00997
O10 -0.00064 0.01369 0.00840
O11 -0.00142 0.00239 0.00336
O12 0.00061 -0.00372 0.03074
Al1 -0.02853 0.02991 0.00314
Al2 -0.00263 0.00020 -0.00869
Al3 -0.02230 -0.03144 0.00272
Al4 0.00092 -0.00505 -0.01191
Al5 0.00062 -0.00144 -0.00849
Al6 0.00240 -0.00364 -0.00574
Al7 0.00782 0.00796 -0.00633
Al8 0.00045 0.01081 -0.02556
Al9 0.01459 -0.02392 0.00143
Al10 0.00739 0.02202 -0.29723
Al11 -0.00078 -0.00168 -0.00502
Al12 0.00079 -0.00591 -0.01444
S1 -0.00038 0.00323 0.00182
S2 0.00183 -0.00468 -0.00388
S3 0.00037 -0.00415 0.00248
S4 0.00307 0.00201 -0.00442
S5 -0.00033 -0.00114 0.00240
S6 0.00072 0.00024 0.00232
S7 0.00317 -0.00103 0.00039
S8 -0.00029 -0.00372 0.00143
S9 0.06879 0.02954 0.12358
S10 -0.00252 0.00270 -0.00322
S11 0.00013 0.00441 0.00303
S12 -0.00045 0.00077 0.00175
Cl1 0.00023 0.00011 -0.00372
Cl2 -0.00079 0.00019 -0.00107
Cl3 -0.00016 -0.00034 -0.00119
Cl4 -0.00070 0.00052 -0.00151
Cl5 0.00075 0.00094 -0.00318
Cl6 0.00169 -0.00131 -0.00266
Cl7 -0.00087 -0.00071 -0.00348
Cl8 0.00062 -0.00017 -0.00240
Cl9 -0.00015 0.00120 -0.00252
Cl10 -0.00022 -0.00057 -0.00230
Cl11 -0.00135 -0.00060 -0.00302
Cl12 0.00080 0.00094 -0.00287
Ca1 -0.00032 0.00010 0.00350
Ca2 -0.00073 -0.00179 0.00186
Ca3 0.00136 0.00274 0.00466
Ca4 -0.00166 -0.00104 0.00574
Ca5 0.00152 0.00070 0.00235
Ca6 -0.00435 0.01041 0.01097
Ca7 -0.00046 0.00085 0.00247
Ca8 -0.00085 -0.00014 0.00241
Ca9 -0.00020 -0.00223 0.00182
Ca10 0.00360 -0.01060 0.00714
Ca11 0.00094 0.00274 0.00311
Ca12 0.00032 -0.00330 0.00401

Al10 moved by 0.00205 0.00226 -0.01469; energy -59130.443014
O1 -0.00275 0.00088 -0.00331
O2 -0.00725 0.00379 -0.00712
O3 0.06681 0.01523 -0.09985
O4 0.00072 0.00064 -0.00521
O5 -0.01520 0.02614 -0.04295
O6 -0.00051 -0.00136 -0.00369
O7 -0.00035 0.00436 -0.00140
O8 -0.00345 -0.00409 -0.01266
O9 -0.00063 0.00685 -0.00935
O10 -0.00251 -0.01428 -0.00723
O11 0.00305 -0.00407 -0.00352
O12 -0.00486 0.00467 -0.03043
Al1 0.02301 -0.02869 -0.00245
Al2 -0.00136 -0.00092 0.00951
Al3 0.02235 0.03048 -0.00390
Al4 0.00235 0.00256 0.01540
Al5 0.00146 -0.00157 0.00074
Al6 0.00041 0.00207 0.01233
Al7 -0.00046 -0.01105 0.00363
Al8 -0.00089 -0.00604 0.02961
Al9 -0.01384 0.02476 -0.00363
Al10 0.01235 -0.02353 0.30283
Al11 -0.00049 0.00214 0.00259
Al12 0.00021 0.00486 0.01744
S1 0.00008 -0.00053 -0.00468
S2 -0.00258 0.00315 0.00533
S3 0.00017 0.00418 -0.00407
S4 -0.00219 -0.00347 0.00636
S5 -0.00160 0.00052 -0.00521
S6 0.00042 -0.00088 -0.00062
S7 -0.00450 -0.00200 -0.00041
S8 -0.00035 0.00112 0.00118
S9 -0.07275 -0.03392 -0.13303
S10 0.00292 -0.00345 0.00504
S11 -0.00049 -0.00442 -0.00347
S12 -0.00038 0.00014 0.00037
Cl1 0.00055 0.00012 0.00308
Cl2 -0.00120 -0.00104 0.00477
Cl3 -0.00125 0.00145 0.00340
Cl4 -0.00126 -0.00093 0.00354
Cl5 0.00059 0.00046 -0.00029
Cl6 0.00140 -0.00013 0.00231
Cl7 -0.00119 0.00169 0.00097
Cl8 0.00063 0.00046 0.00082
Cl9 -0.00017 0.00004 -0.00062
Cl10 0.00125 -0.00062 0.00383
Cl11 -0.00072 -0.00157 0.00473
Cl12 0.00186 0.00194 0.00072
Ca1 0.00046 0.00095 -0.00734
Ca2 -0.00076 -0.00031 -0.00078
Ca3 0.00043 0.00220 -0.00842
Ca4 -0.00141 -0.00209 -0.00374
Ca5 0.00189 -0.00309 -0.00076
Ca6 0.00756 -0.00880 -0.00922
Ca7 -0.00152 -0.00233 -0.00385
Ca8 -0.00184 -0.00230 -0.00070
Ca9 -0.00118 0.00345 -0.00290
Ca10 -0.00357 0.01096 -0.00742
Ca11 0.00092 0.00045 -0.00413
Ca12 0.00163 0.00479 -0.00217

Al11 moved by 0.01500 0.00000 0.00000; energy -59130.442939
O1 -0.02150 -0.00083 0.00434
O2 -0.00086 -0.00068 0.00024
O3 0.00235 0.00350 -0.00303
O4 0.09355 0.00947 0.05137
O5 -0.00073 -0.00220 -0.00045
O6 0.10108 -0.05849 -0.03655
O7 -0.01677 -0.00067 0.00537
O8 -0.00295 -0.00190 -0.00206
O9 0.00845 -0.00704 0.00101
O10 -0.00277 0.00958 0.00148
O11 0.04732 0.02971 -0.01630
O12 -0.00198 0.00751 0.00195
Al1 -0.00225 0.00272 -0.00078
Al2 0.01426 0.03116 0.01446
Al3 0.00542 -0.00210 -0.00201
Al4 0.02965 -0.02663 0.01959
Al5 0.06128 -0.00601 -0.00682
Al6 0.01584 0.01309 -0.01024
Al7 0.00924 -0.00317 -0.00113
Al8 0.00105 0.00390 0.00073
Al9 -0.01655 -0.00028 0.00337
Al10 -0.00067 -0.00500 0.00182
Al11 -0.31069 0.02452 0.01199
Al12 -0.01464 -0.02295 -0.01441
S1 -0.00224 -0.00246 -0.00709
S2 -0.00098 -0.00156 0.00124
S3 -0.00122 0.00303 -0.00596
S4 0.00009 -0.00123 0.00069
S5 -0.00135 -0.00094 0.00230
S6 -0.01116 0.00028 -0.00453
S7 -0.00082 -0.00221 0.00076
S8 -0.00142 0.00004 -0.00068
S9 0.00082 -0.00066 -0.00161
S10 0.00186 -0.00065 -0.00079
S11 0.00216 0.00157 0.00547
S12 0.01735 0.00435 -0.01780
Cl1 0.00049 -0.00020 -0.00057
Cl2 -0.00096 -0.00044 0.00167
Cl3 -0.00108 0.00066 0.00077
Cl4 -0.00082 -0.00009 0.00071
Cl5 0.00076 0.00078 -0.00208
Cl6 0.00151 -0.00041 -0.00058
Cl7 -0.00081 0.00050 -0.00087
Cl8 0.00093 -0.00015 -0.00105
Cl9 -0.00049 0.00044 -0.00138
Cl10 0.00046 -0.00031 0.00069
Cl11 -0.00108 -0.00090 0.00102
Cl12 0.00271 0.00124 -0.00078
Ca1 0.00006 0.00053 -0.00144
Ca2 -0.00384 -0.00057 0.00208
Ca3 0.00061 0.00232 -0.00168
Ca4 -0.00188 -0.00191 0.00113
Ca5 0.00458 -0.00221 -0.00056
Ca6 0.00026 0.00030 0.00074
Ca7 -0.00214 0.00192 -0.00020
Ca8 0.00059 -0.00121 0.00108
Ca9 -0.00323 -0.00042 0.00460
Ca10 -0.00144 0.00081 -0.00007
Ca11 0.00150 0.00128 0.00001
Ca12 0.00309 0.00125 0.00081

Al11 moved by -0.01500 0.00000 0.00000; energy -59130.442952
O1 0.01617 0.00325 -0.00187
O2 0.00165 0.00038 0.00022
O3 0.00198 0.00158 -0.00351
O4 -0.09753 -0.00684 -0.05882
O5 -0.00438 0.00367 -0.00193
O6 -0.09575 0.05156 0.03316
O7 0.01356 0.00562 -0.00029
O8 0.00242 0.00153 -0.00239
O9 -0.00905 0.00662 -0.00037
O10 -0.00040 -0.01032 -0.00036
O11 -0.04579 -0.03028 0.01562
O12 -0.00168 -0.00541 -0.00131
Al1 -0.00311 -0.00151 0.00156
Al2 -0.01828 -0.03190 -0.01393
Al3 -0.00518 0.00130 0.00083
Al4 -0.02646 0.02418 -0.01648
Al5 -0.05854 0.00259 -0.00126
Al6 -0.01319 -0.01452 0.01673
Al7 -0.00180 0.00011 -0.00139
Al8 -0.00127 0.00088 0.00305
Al9 0.01734 0.00104 -0.00536
Al10 0.00596 -0.00065 0.00370
Al11 0.31060 -0.01746 -0.00172
Al12 0.01556 0.02228 0.01727
S1 0.00194 0.00516 0.00423
S2 0.00018 0.00002 0.00020
S3 0.00176 -0.00303 0.00439
S4 0.00080 -0.00026 0.00119
S5 -0.00056 0.00031 -0.00511
S6 0.01219 -0.00089 0.00601
S7 -0.00029 -0.00082 -0.00080
S8 0.00078 -0.00259 0.00325
S9 -0.00015 -0.00172 -0.00252
S10 -0.00141 -0.00015 0.00267
S11 -0.00253 -0.00154 -0.00588
S12 -0.01783 -0.00342 0.01908
Cl1 0.00029 0.00042 -0.00008
Cl2 -0.00102 -0.00041 0.00202
Cl3 -0.00035 0.00045 0.00144
Cl4 -0.00114 -0.00032 0.00130
Cl5 0.00058 0.00063 -0.00139
Cl6 0.00158 -0.00103 0.00023
Cl7 -0.00125 0.00048 -0.00165
Cl8 0.00033 0.00045 -0.00053
Cl9 0.00017 0.00081 -0.00177
Cl10 0.00058 -0.00089 0.00083
Cl11 -0.00100 -0.00128 0.00066
Cl12 -0.00004 0.00164 -0.00140
Ca1 0.00012 0.00053 -0.00241
Ca2 0.00236 -0.00155 -0.00098
Ca3 0.00117 0.00264 -0.00206
Ca4 -0.00119 -0.00123 0.00089
Ca5 -0.00108 -0.00029 0.00225
Ca6 0.00299 0.00141 0.00109
Ca7 0.00012 -0.00340 -0.00118
Ca8 -0.00329 -0.00124 0.00063
Ca9 0.00171 0.00170 -0.00562
Ca10 0.00144 -0.00043 -0.00019
Ca11 0.00033 0.00189 -0.00102
Ca12 -0.00114 0.00020 0.00107

Al11 moved by -0.00317 0.01466 0.00001; energy -59130.442927
O1 -0.00318 0.01334 0.00032
O2 -0.00080 -0.00567 -0.00048
O3 0.00270 -0.00470 -0.00310
O4 -0.01011 0.04249 -0.00438
O5 -0.00152 -0.01042 0.00172
O6 -0.07091 0.09143 0.03964
O7 0.00615 0.00186 0.00196
O8 -0.00490 -0.00787 -0.00040
O9 -0.00811 -0.01209 -0.00443
O10 0.01188 -0.00857 0.00157
O11 0.02138 0.10993 -0.02467
O12 0.00037 -0.00933 -0.00105
Al1 -0.00053 0.01217 -0.00430
Al2 0.00906 -0.00678 0.01222
Al3 -0.00260 0.00663 0.00444
Al4 -0.01616 -0.00819 -0.01271
Al5 -0.03262 -0.02040 -0.00802
Al6 0.02847 -0.00118 -0.01807
Al7 0.00036 0.00571 -0.00323
Al8 0.00123 0.01107 0.00001
Al9 -0.01089 0.05200 0.00593
Al10 0.00121 0.00672 0.00214
Al11 0.07891 -0.30388 -0.00198
Al12 -0.00520 0.03502 0.02913
S1 -0.00043 0.00291 -0.00252
S2 -0.00066 -0.00223 0.00349
S3 0.00115 0.00109 0.00147
S4 0.00062 -0.00134 -0.00121
S5 -0.00274 0.00069 0.00590
S6 0.00259 0.00534 0.00259
S7 -0.00077 -0.00375 0.00078
S8 0.00088 -0.00358 0.00441
S9 0.00095 -0.00367 -0.00167
S10 0.00100 -0.00546 -0.00728
S11 -0.00052 -0.00197 -0.00862
S12 0.00054 0.02021 -0.01007
Cl1 0.00052 -0.00018 -0.00067
Cl2 -0.00086 -0.00086 0.00167
Cl3 -0.00051 0.00057 0.00120
Cl4 -0.00093 0.00020 0.00093
Cl5 0.00049 0.00116 -0.00152
Cl6 0.00141 -0.00105 0.00020
Cl7 -0.00062 0.00038 -0.00024
Cl8 0.00049 -0.00091 -0.00088
Cl9 0.00008 0.00195 -0.00192
Cl10 0.00031 0.00003 0.00023
Cl11 -0.00108 -0.00191 0.00039
Cl12 0.00134 0.00173 -0.00072
Ca1 -0.00127 0.00100 0.00030
Ca2 -0.00042 -0.00533 0.00056
Ca3 0.00105 0.00293 -0.00153
Ca4 -0.00168 -0.00199 0.00016
Ca5 0.00187 -0.00118 -0.00107
Ca6 0.00088 0.00283 -0.00008
Ca7 -0.00021 -0.00128 -0.00350
Ca8 -0.00065 -0.00256 -0.00081
Ca9 0.00009 -0.00308 0.00454
Ca10 0.00127 0.00244 0.00098
Ca11 0.00220 0.00561 -0.00028
Ca12 -0.00060 0.00195 0.00249

Al11 moved by 0.00317 -0.01466 -0.00001; energy -59130.442924
O1 -0.00216 -0.01081 0.00205
O2 0.00163 0.00536 0.00093
O3 0.00164 0.00980 -0.00345
O4 0.01448 -0.03855 0.00445
O5 -0.00360 0.01186 -0.00408
O6 0.07823 -0.09755 -0.04342
O7 -0.00937 0.00292 0.00308
O8 0.00437 0.00754 -0.00406
O9 0.00770 0.01182 0.00520
O10 -0.01483 0.00785 -0.00043
O11 -0.01562 -0.10283 0.02118
O12 -0.00408 0.01144 0.00170
Al1 -0.00489 -0.01109 0.00518
Al2 -0.01319 0.00643 -0.01150
Al3 0.00277 -0.00747 -0.00557
Al4 0.01933 0.00537 0.01603
Al5 0.03469 0.01749 0.00022
Al6 -0.02564 -0.00045 0.02464
Al7 0.00712 -0.00868 0.00071
Al8 -0.00142 -0.00630 0.00375
Al9 0.01162 -0.05019 -0.00798
Al10 0.00407 -0.01236 0.00336
Al11 -0.09360 0.29984 0.00774
Al12 0.00651 -0.03602 -0.02673
S1 0.00013 -0.00024 -0.00035
S2 -0.00010 0.00069 -0.00210
S3 -0.00061 -0.00106 -0.00308
S4 0.00027 -0.00009 0.00309
S5 0.00080 -0.00130 -0.00868
S6 -0.00144 -0.00596 -0.00087
S7 -0.00034 0.00071 -0.00081
S8 -0.00154 0.00098 -0.00185
S9 -0.00028 0.00130 -0.00244
S10 -0.00057 0.00459 0.00906
S11 0.00013 0.00198 0.00823
S12 -0.00119 -0.01907 0.01110
Cl1 0.00026 0.00040 0.00003
Cl2 -0.00113 0.00002 0.00201
Cl3 -0.00091 0.00053 0.00102
Cl4 -0.00102 -0.00060 0.00109
Cl5 0.00085 0.00024 -0.00195
Cl6 0.00168 -0.00039 -0.00054
Cl7 -0.00144 0.00060 -0.00228
Cl8 0.00076 0.00119 -0.00071
Cl9 -0.00040 -0.00071 -0.00123
Cl10 0.00072 -0.00121 0.00130
Cl11 -0.00101 -0.00026 0.00129
Cl12 0.00133 0.00114 -0.00143
Ca1 0.00141 0.00005 -0.00413
Ca2 -0.00107 0.00322 0.00055
Ca3 0.00073 0.00202 -0.00222
Ca4 -0.00139 -0.00115 0.00184
Ca5 0.00156 -0.00115 0.00266
Ca6 0.00237 -0.00113 0.00190
Ca7 -0.00177 -0.00017 0.00216
Ca8 -0.00204 0.00011 0.00251
Ca9 -0.00148 0.00424 -0.00562
Ca10 -0.00128 -0.00205 -0.00126
Ca11 -0.00036 -0.00243 -0.00072
Ca12 0.00255 -0.00049 -0.00062

Al11 moved by -0.00205 -0.00226 0.01469; energy -59130.442714
O1 -0.00141 0.00355 0.00496
O2 0.00097 0.00108 0.00556
O3 0.00051 0.00358 0.00159
O4 0.03937 0.00125 0.06322
O5 -0.00384 0.00499 0.00107
O6 -0.03487 0.02477 0.04937
O7 -0.00275 -0.00373 0.00906
O8 0.00329 0.00515 0.00034
O9 -0.00220 -0.00849 0.00747
O10 -0.00645 0.00646 0.00843
O11 -0.02534 -0.04428 0.04975
O12 -0.00035 -0.00276 0.00354
Al1 -0.00172 0.00072 -0.01205
Al2 0.00776 0.01883 0.00255
Al3 0.00055 -0.00266 -0.01071
Al4 0.01888 -0.01711 0.00677
Al5 -0.01213 -0.00260 -0.02750
Al6 -0.01654 -0.01703 0.01306
Al7 0.00212 0.00202 -0.01228
Al8 -0.00084 -0.00141 -0.00059
Al9 0.00992 -0.01250 -0.02100
Al10 0.00440 -0.00302 -0.00050
Al11 0.04690 0.04005 -0.33693
Al12 -0.00144 0.02056 0.00473
S1 -0.00143 -0.00082 -0.00479
S2 0.00143 0.00506 0.00489
S3 -0.00106 0.00182 -0.00554
S4 -0.00054 -0.00095 0.00486
S5 0.00023 0.00222 -0.00677
S6 0.00102 -0.00009 0.01194
S7 -0.00049 -0.00111 0.00013
S8 -0.00105 0.00064 0.00760
S9 0.00021 -0.00102 -0.00142
S10 -0.00069 -0.00254 0.00757
S11 0.00082 -0.00288 -0.00373
S12 -0.02536 -0.01628 0.16100
Cl1 0.00101 -0.00076 -0.00275
Cl2 -0.00098 0.00003 0.00071
Cl3 0.00092 0.00113 -0.00336
Cl4 -0.00075 -0.00100 -0.00080
Cl5 0.00098 0.00134 -0.00486
Cl6 0.00185 -0.00014 -0.00275
Cl7 -0.00190 0.00036 -0.00450
Cl8 -0.00005 0.00164 -0.00140
Cl9 -0.00004 0.00062 -0.00346
Cl10 0.00019 -0.00253 -0.00155
Cl11 -0.00165 -0.00180 -0.00122
Cl12 -0.00136 0.00137 -0.00435
Ca1 -0.00054 0.00143 -0.00150
Ca2 -0.00017 -0.00067 0.00704
Ca3 0.00129 0.00316 0.00308
Ca4 -0.00180 -0.00052 0.00818
Ca5 -0.01014 -0.00804 0.00304
Ca6 0.00210 -0.00109 0.00377
Ca7 0.00373 -0.01252 0.00553
Ca8 -0.00183 -0.00115 0.00577
Ca9 0.00971 0.01342 0.00347
Ca10 0.00045 0.00184 0.00197
Ca11 0.00053 0.00041 -0.00011
Ca12 0.00054 0.00197 0.00436

Al11 moved by 0.00205 0.00226 -0.01469; energy -59130.442806
O1 -0.00393 -0.00104 -0.00263
O2 -0.00017 -0.00140 -0.00511
O3 0.00381 0.00153 -0.00813
O4 -0.03864 0.00214 -0.06500
O5 -0.00125 -0.00352 -0.00346
O6 0.03529 -0.02649 -0.04887
O7 -0.00049 0.00858 -0.00403
O8 -0.00387 -0.00550 -0.00483
O9 0.00163 0.00799 -0.00688
O10 0.00327 -0.00702 -0.00735
O11 0.02793 0.04512 -0.05011
O12 -0.00331 0.00484 -0.00292
Al1 -0.00363 0.00050 0.01278
Al2 -0.01177 -0.01949 -0.00166
Al3 -0.00025 0.00176 0.00952
Al4 -0.01574 0.01458 -0.00315
Al5 0.01404 -0.00040 0.01978
Al6 0.01955 0.01562 -0.00636
Al7 0.00534 -0.00501 0.00974
Al8 0.00063 0.00620 0.00440
Al9 -0.00933 0.01327 0.01903
Al10 0.00087 -0.00263 0.00605
Al11 -0.04536 -0.03940 0.32297
Al12 0.00239 -0.02138 -0.00172
S1 0.00114 0.00353 0.00191
S2 -0.00219 -0.00653 -0.00343
S3 0.00163 -0.00182 0.00394
S4 0.00141 -0.00049 -0.00295
S5 -0.00220 -0.00289 0.00402
S6 0.00016 -0.00055 -0.01017
S7 -0.00062 -0.00193 -0.00019
S8 0.00040 -0.00321 -0.00500
S9 0.00046 -0.00135 -0.00273
S10 0.00114 0.00169 -0.00569
S11 -0.00120 0.00294 0.00333
S12 0.02287 0.01584 -0.14692
Cl1 -0.00022 0.00099 0.00210
Cl2 -0.00101 -0.00088 0.00299
Cl3 -0.00235 -0.00003 0.00560
Cl4 -0.00121 0.00059 0.00283
Cl5 0.00036 0.00006 0.00139
Cl6 0.00124 -0.00130 0.00241
Cl7 -0.00015 0.00062 0.00200
Cl8 0.00130 -0.00134 -0.00018
Cl9 -0.00028 0.00063 0.00032
Cl10 0.00085 0.00133 0.00308
Cl11 -0.00043 -0.00037 0.00291
Cl12 0.00402 0.00151 0.00218
Ca1 0.00070 -0.00037 -0.00236
Ca2 -0.00134 -0.00146 -0.00601
Ca3 0.00049 0.00179 -0.00684
Ca4 -0.00126 -0.00262 -0.00619
Ca5 0.01350 0.00562 -0.00140
Ca6 0.00112 0.00283 -0.00194
Ca7 -0.00571 0.01100 -0.00684
Ca8 -0.00085 -0.00132 -0.00408
Ca9 -0.01106 -0.01212 -0.00453
Ca10 -0.00046 -0.00147 -0.00222
Ca11 0.00130 0.00276 -0.00091
Ca12 0.00142 -0.00052 -0.00249

Al12 moved by 0.01500 0.00000 0.00000; energy -59130.442809
O1 -0.00593 -0.00136 0.00176
O2 -0.01290 -0.00384 0.00048
O3 0.00874 -0.00216 -0.00297
O4 -0.00306 0.01441 0.00062
O5 -0.00403 0.00592 -0.00119
O6 0.04347 0.02812 0.01943
O7 -0.02853 0.00026 0.00033
O8 -0.00112 -0.00086 -0.00253
O9 0.13214 0.02266 -0.03515
O10 -0.00149 0.00042 0.00088
O11 0.00294 -0.00300 -0.00035
O12 0.07891 -0.06953 0.03235
Al1 0.00972 0.03279 -0.02461
Al2 0.05918 -0.02426 0.00754
Al3 0.00153 0.00125 -0.00072
Al4 0.00629 -0.00501 0.00278
Al5 0.01470 0.01729 0.00782
Al6 0.00173 0.00128 0.00236
Al7 0.04154 -0.01748 0.02304
Al8 0.00461 0.00281 0.00265
Al9 -0.00158 -0.00075 0.00018
Al10 -0.01528 -0.01807 -0.00179
Al11 -0.01558 -0.00906 -0.00669
Al12 -0.32682 0.02940 -0.01534
S1 -0.00358 0.00267 -0.00708
S2 -0.00234 -0.00216 0.00800
S3 0.00022 0.00038 -0.00145
S4 0.00019 -0.00143 0.00102
S5 -0.00087 -0.00041 -0.00072
S6 -0.00014 -0.00148 -0.00050
S7 -0.00227 -0.00131 0.00147
S8 -0.00250 -0.00101 -0.00518
S9 0.00413 -0.00228 -0.00235
S10 0.00040 -0.00020 0.00040
S11 0.01429 -0.00005 -0.00841
S12 0.00167 0.00130 0.00070
Cl1 0.00075 -0.00025 -0.00060
Cl2 -0.00113 -0.00078 0.00210
Cl3 -0.00079 0.00085 0.00112
Cl4 -0.00095 -0.00029 0.00091
Cl5 0.00091 0.00090 -0.00195
Cl6 0.00152 -0.00067 -0.00028
Cl7 -0.00098 0.00055 -0.00118
Cl8 0.00107 0.00046 -0.00117
Cl9 -0.00071 0.00112 -0.00249
Cl10 0.00046 -0.00062 0.00059
Cl11 -0.00123 -0.00105 0.00080
Cl12 0.00142 0.00126 -0.00141
Ca1 -0.00041 0.00087 -0.00191
Ca2 -0.00197 -0.00017 0.00151
Ca3 0.00090 0.00265 -0.00178
Ca4 -0.00142 -0.00170 0.00123
Ca5 0.00395 -0.00199 0.00104
Ca6 0.00058 0.00058 0.00086
Ca7 -0.00362 -0.00111 -0.00053
Ca8 -0.00086 -0.00187 0.00091
Ca9 -0.00104 0.00082 -0.00012
Ca10 -0.00009 0.00129 0.00635
Ca11 0.00305 0.00128 -0.00014
Ca12 0.00219 0.00262 -0.00064

Al12 moved by -0.01500 0.00000 0.00000; energy -59130.442721
O1 0.00071 0.00378 0.00059
O2 0.01369 0.00352 -0.00005
O3 -0.00445 0.00727 -0.00358
O4 0.00644 -0.01077 -0.00119
O5 -0.00101 -0.00458 -0.00120
O6 -0.04443 -0.02908 -0.01930
O7 0.02487 0.00457 0.00449
O8 0.00052 0.00047 -0.00194
O9 -0.14712 -0.02695 0.04105
O10 -0.00165 -0.00107 0.00019
O11 -0.00134 0.00144 0.00015
O12 -0.08118 0.06720 -0.03010
Al1 -0.01517 -0.03171 0.02553
Al2 -0.06384 0.02378 -0.00686
Al3 -0.00125 -0.00212 -0.00043
Al4 -0.00307 0.00261 0.00069
Al5 -0.01288 -0.01991 -0.01531
Al6 0.00107 -0.00291 0.00423
Al7 -0.03393 0.01385 -0.02508
Al8 -0.00485 0.00198 0.00116
Al9 0.00216 0.00175 -0.00213
Al10 0.02061 0.01269 0.00737
Al11 0.01462 0.00943 0.00428
Al12 0.34267 -0.02129 0.00938
S1 0.00330 0.00004 0.00437
S2 0.00157 0.00064 -0.00659
S3 0.00032 -0.00041 -0.00013
S4 0.00069 -0.00001 0.00087
S5 -0.00106 -0.00020 -0.00207
S6 0.00133 0.00082 0.00218
S7 0.00117 -0.00170 -0.00152
S8 0.00190 -0.00154 0.00773
S9 -0.00350 -0.00011 -0.00181
S10 0.00006 -0.00062 0.00145
S11 -0.01495 -0.00018 0.00941
S12 -0.00253 -0.00040 0.00144
Cl1 0.00003 0.00049 -0.00004
Cl2 -0.00086 -0.00006 0.00159
Cl3 -0.00062 0.00026 0.00109
Cl4 -0.00100 -0.00012 0.00112
Cl5 0.00042 0.00049 -0.00151
Cl6 0.00157 -0.00077 -0.00006
Cl7 -0.00107 0.00043 -0.00133
Cl8 0.00019 -0.00016 -0.00041
Cl9 0.00040 0.00014 -0.00066
Cl10 0.00058 -0.00057 0.00094
Cl11 -0.00084 -0.00113 0.00088
Cl12 0.00124 0.00162 -0.00074
Ca1 0.00057 0.00018 -0.00196
Ca2 0.00055 -0.00194 -0.00043
Ca3 0.00088 0.00230 -0.00198
Ca4 -0.00165 -0.00143 0.00076
Ca5 -0.00054 -0.00039 0.00058
Ca6 0.00265 0.00114 0.00097
Ca7 0.00164 -0.00037 -0.00086
Ca8 -0.00185 -0.00057 0.00078
Ca9 -0.00037 0.00042 -0.00096
Ca10 0.00015 -0.00097 -0.00665
Ca11 -0.00122 0.00189 -0.00088
Ca12 -0.00031 -0.00120 0.00248

Al12 moved by -0.00317 0.01466 0.00001; energy -59130.442332
O1 -0.00788 -0.00637 0.00367
O2 0.00935 -0.00002 0.00270
O3 -0.00613 -0.00703 0.00109
O4 0.01412 -0.00363 0.00099
O5 0.00097 -0.01120 0.00032
O6 0.01837 0.12326 0.06425
O7 -0.00349 0.01895 0.00297
O8 -0.00076 -0.00613 -0.00205
O9 -0.00554 0.03935 -0.00781
O10 -0.00134 -0.00665 -0.00001
O11 0.00238 -0.01290 -0.00060
O12 -0.08130 0.14626 -0.04275
Al1 0.01021 -0.00265 -0.00765
Al2 -0.02429 -0.01309 0.00120
Al3 0.00169 0.00830 -0.00277
Al4 0.00133 0.00810 -0.00264
Al5 0.03335 0.00309 0.00618
Al6 0.00294 0.01096 0.00035
Al7 -0.03223 -0.01441 -0.02649
Al8 -0.00458 0.00952 0.00376
Al9 -0.00080 0.01042 -0.00277
Al10 0.00802 0.05130 0.00655
Al11 -0.01954 0.03308 0.02278
Al12 0.08899 -0.38035 0.00961
S1 0.00070 0.00360 -0.00011
S2 -0.00059 0.00100 0.00299
S3 0.00033 -0.00318 0.00147
S4 -0.00002 -0.00270 0.00241
S5 -0.00080 -0.00338 0.00055
S6 -0.00278 -0.00148 -0.00412
S7 0.00102 -0.00183 -0.00478
S8 0.00119 0.00362 0.00918
S9 -0.00237 -0.00664 -0.01080
S10 0.00054 -0.00279 0.00158
S11 -0.00301 0.01733 -0.02424
S12 0.00159 -0.00031 -0.00640
Cl1 -0.00001 0.00077 -0.00045
Cl2 -0.00096 -0.00063 0.00216
Cl3 -0.00067 0.00111 0.00081
Cl4 -0.00090 -0.00053 0.00086
Cl5 0.00067 0.00055 -0.00161
Cl6 0.00163 -0.00109 -0.00058
Cl7 -0.00082 -0.00003 -0.00144
Cl8 0.00037 -0.00010 -0.00038
Cl9 0.00006 0.00039 -0.00193
Cl10 0.00060 -0.00107 0.00058
Cl11 -0.00095 0.00072 0.00110
Cl12 0.00117 0.00219 -0.00134
Ca1 0.00007 0.00137 -0.00235
Ca2 -0.00148 0.00093 -0.00317
Ca3 0.00081 0.00265 -0.00168
Ca4 -0.00163 -0.00125 0.00143
Ca5 0.00007 -0.00591 0.00173
Ca6 -0.00023 0.00439 0.00366
Ca7 0.00051 -0.00400 -0.00113
Ca8 -0.00097 -0.00040 0.00036
Ca9 -0.00048 0.00367 0.00108
Ca10 -0.00058 -0.00593 0.00417
Ca11 0.00052 0.00315 -0.00169
Ca12 0.00359 -0.00234 0.00118

Al12 moved by 0.00317 -0.01466 -0.00001; energy -59130.442305
O1 0.00262 0.00884 -0.00132
O2 -0.00855 -0.00038 -0.00227
O3 0.01053 0.01213 -0.00769
O4 -0.01051 0.00742 -0.00158
O5 -0.00607 0.01255 -0.00274
O6 -0.01542 -0.11618 -0.05791
O7 0.00020 -0.01400 0.00205
O8 0.00017 0.00573 -0.00244
O9 0.00629 -0.03945 0.00813
O10 -0.00179 0.00602 0.00106
O11 -0.00077 0.01127 0.00037
O12 0.08710 -0.15686 0.04884
Al1 -0.01564 0.00410 0.00843
Al2 0.02020 0.01201 -0.00040
Al3 -0.00142 -0.00920 0.00166
Al4 0.00187 -0.01052 0.00611
Al5 -0.03128 -0.00615 -0.01381
Al6 -0.00009 -0.01255 0.00624
Al7 0.03976 0.01143 0.02403
Al8 0.00436 -0.00466 0.00009
Al9 0.00137 -0.00941 0.00086
Al10 -0.00255 -0.05769 -0.00081
Al11 0.01830 -0.03230 -0.02470
Al12 -0.10249 0.38495 -0.02002
S1 -0.00100 -0.00084 -0.00275
S2 -0.00019 -0.00255 -0.00150
S3 0.00022 0.00322 -0.00304
S4 0.00091 0.00126 -0.00054
S5 -0.00114 0.00276 -0.00332
S6 0.00395 0.00086 0.00583
S7 -0.00215 -0.00121 0.00474
S8 -0.00185 -0.00621 -0.00663
S9 0.00307 0.00434 0.00676
S10 -0.00008 0.00196 0.00025
S11 0.00274 -0.01783 0.02493
S12 -0.00243 0.00122 0.00849
Cl1 0.00080 -0.00055 -0.00019
Cl2 -0.00103 -0.00023 0.00155
Cl3 -0.00075 0.00001 0.00141
Cl4 -0.00106 0.00013 0.00118
Cl5 0.00067 0.00085 -0.00186
Cl6 0.00146 -0.00036 0.00025
Cl7 -0.00123 0.00102 -0.00105
Cl8 0.00088 0.00039 -0.00120
Cl9 -0.00037 0.00088 -0.00123
Cl10 0.00044 -0.00013 0.00096
Cl11 -0.00113 -0.00291 0.00061
Cl12 0.00150 0.00069 -0.00081
Ca1 0.00009 -0.00031 -0.00151
Ca2 0.00001 -0.00310 0.00420
Ca3 0.00097 0.00231 -0.00209
Ca4 -0.00144 -0.00189 0.00055
Ca5 0.00335 0.00351 -0.00014
Ca6 0.00351 -0.00269 -0.00187
Ca7 -0.00249 0.00250 -0.00026
Ca8 -0.00173 -0.00208 0.00131
Ca9 -0.00092 -0.00244 -0.00216
Ca10 0.00058 0.00641 -0.00442
Ca11 0.00133 0.00005 0.00067
Ca12 -0.00165 0.00384 0.00070

Al12 moved by -0.00205 -0.00226 0.01469; energy -59130.442677
O1 -0.00583 -0.00259 0.00756
O2 0.00129 0.00554 0.00327
O3 0.00336 0.01159 -0.00075
O4 0.00601 -0.00320 0.00871
O5 -0.00361 0.00404 0.00309
O6 0.00812 0.03962 0.05692
O7 -0.00376 -0.00193 0.01023
O8 0.00083 0.00077 0.00247
O9 -0.05764 -0.02652 0.05757
O10 -0.00108 0.00061 0.00390
O11 0.00105 -0.00642 0.00315
O12 0.02655 -0.04453 0.04669
Al1 -0.02076 -0.01869 0.01077
Al2 -0.00771 0.01246 -0.02937
Al3 -0.00148 -0.00397 -0.00374
Al4 0.00141 0.00013 -0.00711
Al5 0.01547 0.00773 -0.00835
Al6 0.00182 0.00127 -0.00679
Al7 0.02479 -0.00711 0.00157
Al8 0.00107 -0.00156 -0.00974
Al9 -0.00033 0.00072 -0.00329
Al10 -0.00012 -0.01891 -0.01528
Al11 -0.01064 0.02140 0.00081
Al12 0.03087 0.06538 -0.33824
S1 -0.00265 0.00105 0.00643
S2 0.00117 0.00040 -0.00379
S3 -0.00077 0.00090 0.00293
S4 0.00050 -0.00006 0.00035
S5 -0.00036 0.00303 0.00234
S6 -0.00037 -0.00215 0.00016
S7 -0.00056 -0.00448 0.00664
S8 -0.00305 -0.00020 -0.00419
S9 0.00144 -0.00439 0.00514
S10 0.00039 -0.00015 0.00071
S11 -0.01295 -0.03201 0.17663
S12 -0.00013 -0.00218 -0.00200
Cl1 0.00144 -0.00140 -0.00334
Cl2 -0.00094 0.00050 -0.00094
Cl3 -0.00007 -0.00015 -0.00195
Cl4 -0.00077 -0.00015 -0.00099
Cl5 0.00008 0.00201 -0.00416
Cl6 0.00162 -0.00080 -0.00137
Cl7 -0.00141 0.00075 -0.00237
Cl8 0.00091 0.00102 -0.00280
Cl9 0.00133 0.00397 -0.00536
Cl10 0.00004 -0.00102 -0.00143
Cl11 -0.00174 -0.00484 -0.00268
Cl12 0.00063 0.00061 -0.00352
Ca1 -0.00012 -0.00035 0.00097
Ca2 0.00704 -0.01410 0.00579
Ca3 0.00136 0.00344 0.00388
Ca4 -0.00158 -0.00187 0.00604
Ca5 0.00167 0.00091 0.00392
Ca6 0.00174 0.00174 0.00066
Ca7 -0.00130 0.00010 0.00532
Ca8 -0.00273 -0.00461 0.00134
Ca9 -0.00023 0.00201 0.00214
Ca10 0.01028 0.01116 0.00233
Ca11 0.00101 -0.00167 0.00261
Ca12 -0.01059 0.00712 0.01050

Al12 moved by 0.00205 0.00226 -0.01469; energy -59130.442561
O1 0.00057 0.00510 -0.00522
O2 -0.00047 -0.00591 -0.00277
O3 0.00095 -0.00650 -0.00576
O4 -0.00265 0.00712 -0.00927
O5 -0.00144 -0.00270 -0.00547
O6 -0.00797 -0.03917 -0.05693
O7 0.00052 0.00687 -0.00516
O8 -0.00143 -0.00115 -0.00694
O9 0.05441 0.02549 -0.05692
O10 -0.00206 -0.00122 -0.00281
O11 0.00056 0.00487 -0.00333
O12 -0.02959 0.04599 -0.04674
Al1 0.01512 0.01973 -0.01012
Al2 0.00395 -0.01325 0.03027
Al3 0.00178 0.00309 0.00257
Al4 0.00186 -0.00266 0.01063
Al5 -0.01349 -0.01079 0.00050
Al6 0.00101 -0.00292 0.01340
Al7 -0.01725 0.00405 -0.00438
Al8 -0.00130 0.00640 0.01358
Al9 0.00090 0.00027 0.00131
Al10 0.00544 0.01351 0.02078
Al11 0.00943 -0.02089 -0.00342
Al12 -0.02879 -0.06866 0.35629
S1 0.00239 0.00167 -0.00931
S2 -0.00190 -0.00191 0.00522
S3 0.00132 -0.00091 -0.00454
S4 0.00038 -0.00137 0.00156
S5 -0.00157 -0.00367 -0.00514
S6 0.00153 0.00152 0.00158
S7 -0.00055 0.00146 -0.00672
S8 0.00233 -0.00234 0.00673
S9 -0.00077 0.00202 -0.00935
S10 0.00006 -0.00066 0.00116
S11 0.01305 0.03438 -0.19071
S12 -0.00070 0.00305 0.00413
Cl1 -0.00067 0.00163 0.00270
Cl2 -0.00105 -0.00134 0.00464
Cl3 -0.00133 0.00125 0.00415
Cl4 -0.00118 -0.00026 0.00302
Cl5 0.00127 -0.00061 0.00069
Cl6 0.00147 -0.00064 0.00103
Cl7 -0.00064 0.00023 -0.00014
Cl8 0.00034 -0.00072 0.00122
Cl9 -0.00162 -0.00269 0.00218
Cl10 0.00099 -0.00017 0.00297
Cl11 -0.00034 0.00268 0.00438
Cl12 0.00204 0.00225 0.00137
Ca1 0.00028 0.00140 -0.00484
Ca2 -0.00855 0.01203 -0.00477
Ca3 0.00042 0.00150 -0.00764
Ca4 -0.00150 -0.00126 -0.00404
Ca5 0.00174 -0.00326 -0.00233
Ca6 0.00149 -0.00003 0.00117
Ca7 -0.00069 -0.00157 -0.00665
Ca8 0.00004 0.00216 0.00036
Ca9 -0.00117 -0.00077 -0.00323
Ca10 -0.01032 -0.01084 -0.00259
Ca11 0.00083 0.00480 -0.00363
Ca12 0.01256 -0.00568 -0.00872

S1 moved by 0.01500 0.00000 0.00000; energy -59130.444584
O1 -0.00216 -0.00083 -0.00003
O2 -0.00048 -0.00006 -0.00024
O3 0.00199 0.00192 -0.00286
O4 0.00028 0.00695 0.00649
O5 -0.00176 0.00086 -0.00159
O6 0.00167 0.00023 0.00105
O7 -0.00004 0.00335 -0.00877
O8 -0.00049 -0.00004 -0.00239
O9 0.00158 -0.00394 0.00780
O10 -0.00186 0.00011 0.00075
O11 0.00144 -0.00029 -0.00005
O12 -0.00011 0.00039 0.00130
Al1 -0.00081 0.00294 -0.00136
Al2 0.01710 -0.00100 0.02967
Al3 0.00075 -0.00010 -0.00082
Al4 0.00477 -0.00168 0.00281
Al5 -0.00121 0.00030 -0.00220
Al6 0.00036 -0.00036 0.00302
Al7 0.00212 -0.00409 -0.00035
Al8 0.00021 0.00186 0.00398
Al9 0.00005 0.00002 -0.00118
Al10 0.00150 -0.00234 0.00245
Al11 -0.00273 -0.00050 -0.00291
Al12 -0.00295 -0.00027 -0.00167
S1 -0.09197 -0.01152 -0.04176
S2 -0.00072 -0.00089 0.00139
S3 -0.00224 0.00033 -0.00127
S4 0.00037 -0.00081 0.00110
S5 -0.00007 0.00091 -0.00077
S6 0.00067 -0.00059 0.00054
S7 -0.00012 0.00351 -0.00121
S8 0.00004 -0.00097 0.00082
S9 0.00136 -0.00225 -0.00139
S10 0.00026 -0.00030 0.00110
S11 0.02874 -0.00334 -0.00064
S12 -0.00021 0.00045 0.00175
Cl1 -0.00114 0.00105 0.00018
Cl2 -0.00103 -0.00049 0.00207
Cl3 -0.00074 0.00057 0.00128
Cl4 -0.00101 -0.00017 0.00113
Cl5 -0.00035 0.00036 -0.00189
Cl6 0.00157 -0.00053 -0.00025
Cl7 -0.00095 0.00059 -0.00134
Cl8 0.00066 0.00016 -0.00073
Cl9 0.00240 -0.00062 -0.00132
Cl10 0.00057 -0.00051 0.00097
Cl11 0.00132 0.00018 0.00104
Cl12 0.00140 0.00145 -0.00100
Ca1 0.00008 0.00052 -0.00219
Ca2 0.01252 0.00622 -0.00205
Ca3 0.00100 0.00219 -0.00235
Ca4 -0.00155 -0.00158 0.00092
Ca5 0.00202 -0.00119 0.00087
Ca6 0.00059 0.00021 0.00108
Ca7 -0.00125 -0.00058 -0.00092
Ca8 -0.00156 0.00123 0.00007
Ca9 -0.00088 0.00051 -0.00072
Ca10 0.01252 -0.01346 -0.00340
Ca11 0.00108 0.00157 -0.00066
Ca12 0.01740 0.01434 0.01661

S1 moved by -0.01500 0.00000 0.00000; energy -59130.444588
O1 -0.00312 0.00328 0.00242
O2 0.00128 -0.00023 0.00067
O3 0.00233 0.00319 -0.00370
O4 0.00303 -0.00314 -0.00708
O5 -0.00331 0.00056 -0.00078
O6 -0.00195 -0.00113 -0.00091
O7 -0.00314 0.00154 0.01374
O8 -0.00012 -0.00034 -0.00207
O9 -0.00223 0.00352 -0.00715
O10 -0.00127 -0.00074 0.00032
O11 0.00018 -0.00134 -0.00014
O12 -0.00355 0.00175 -0.00065
Al1 -0.00455 -0.00178 0.00220
Al2 -0.02151 0.00042 -0.02938
Al3 -0.00047 -0.00078 -0.00033
Al4 -0.00153 -0.00075 0.00067
Al5 0.00327 -0.00324 -0.00551
Al6 0.00248 -0.00124 0.00352
Al7 0.00533 0.00100 -0.00212
Al8 -0.00041 0.00292 -0.00020
Al9 0.00050 0.00097 -0.00075
Al10 0.00377 -0.00331 0.00308
Al11 0.00146 0.00098 0.00053
Al12 0.00393 -0.00052 0.00439
S1 0.09169 0.01488 0.04085
S2 -0.00006 -0.00063 0.00003
S3 0.00277 -0.00042 -0.00028
S4 0.00051 -0.00063 0.00078
S5 -0.00186 -0.00152 -0.00199
S6 0.00048 -0.00006 0.00113
S7 -0.00094 -0.00651 0.00119
S8 -0.00067 -0.00160 0.00172
S9 -0.00069 -0.00013 -0.00274
S10 0.00020 -0.00052 0.00074
S11 -0.02875 0.00329 0.00028
S12 -0.00063 0.00045 0.00034
Cl1 0.00195 -0.00084 -0.00083
Cl2 -0.00096 -0.00035 0.00162
Cl3 -0.00066 0.00054 0.00092
Cl4 -0.00094 -0.00024 0.00089
Cl5 0.00170 0.00105 -0.00158
Cl6 0.00152 -0.00092 -0.00009
Cl7 -0.00111 0.00039 -0.00117
Cl8 0.00059 0.00014 -0.00086
Cl9 -0.00275 0.00189 -0.00184
Cl10 0.00046 -0.00068 0.00056
Cl11 -0.00343 -0.00238 0.00065
Cl12 0.00126 0.00142 -0.00117
Ca1 0.00008 0.00054 -0.00166
Ca2 -0.01335 -0.00771 0.00273
Ca3 0.00077 0.00277 -0.00139
Ca4 -0.00152 -0.00156 0.00109
Ca5 0.00139 -0.00120 0.00075
Ca6 0.00266 0.00151 0.00072
Ca7 -0.00073 -0.00091 -0.00044
Ca8 -0.00113 -0.00373 0.00162
Ca9 -0.00052 0.00073 -0.00035
Ca10 -0.01236 0.01329 0.00290
Ca11 0.00076 0.00160 -0.00035
Ca12 -0.01616 -0.01353 -0.01558

S1 moved by -0.00317 0.01466 0.00001; energy -59130.444740
O1 -0.00567 0.00380 0.00419
O2 0.00060 -0.00024 -0.00143
O3 0.00230 0.00353 -0.00417
O4 0.00856 0.00458 0.01133
O5 -0.00206 0.00260 -0.00304
O6 -0.00028 -0.00247 -0.00041
O7 -0.00150 -0.00396 0.00352
O8 -0.00072 0.00242 -0.00258
O9 -0.00444 -0.00089 -0.00661
O10 -0.00151 0.00197 0.00193
O11 0.00123 0.00040 0.00053
O12 -0.00225 0.00063 -0.00049
Al1 -0.00296 -0.00110 0.00296
Al2 -0.00797 0.01655 -0.01457
Al3 0.00050 -0.00235 -0.00058
Al4 0.00166 -0.00735 -0.00302
Al5 0.00263 0.00064 -0.00673
Al6 0.00277 -0.00336 0.00262
Al7 0.00356 0.00032 0.00053
Al8 0.00061 -0.00054 0.00631
Al9 -0.00027 -0.00184 -0.00120
Al10 0.00233 -0.00313 0.00459
Al11 -0.00392 0.00116 -0.00340
Al12 0.00248 0.00206 0.00231
S1 0.00587 -0.07288 -0.00261
S2 -0.00027 -0.00094 -0.00019
S3 0.00453 0.01652 -0.00254
S4 0.00043 -0.00038 0.00096
S5 -0.00090 0.00182 -0.00081
S6 0.00046 -0.00049 0.00166
S7 0.00384 0.00852 -0.00139
S8 -0.00034 -0.00175 0.00105
S9 -0.00157 0.00235 -0.00370
S10 0.00027 0.00001 0.00103
S11 -0.00779 -0.00372 -0.00118
S12 -0.00009 0.00015 0.00196
Cl1 0.00050 0.00083 0.00251
Cl2 -0.00104 -0.00047 0.00212
Cl3 -0.00062 0.00043 0.00093
Cl4 -0.00104 0.00017 0.00109
Cl5 0.00105 0.00188 -0.00436
Cl6 0.00161 0.00043 -0.00060
Cl7 -0.00107 0.00116 -0.00134
Cl8 0.00064 0.00000 -0.00069
Cl9 -0.00049 -0.00093 -0.00231
Cl10 0.00057 -0.00033 0.00112
Cl11 -0.00156 -0.00025 0.00196
Cl12 0.00130 0.00141 -0.00117
Ca1 0.00010 0.00036 -0.00218
Ca2 0.00201 0.00645 -0.00078
Ca3 0.00117 0.00129 -0.00320
Ca4 -0.00176 -0.00243 0.00161
Ca5 0.00169 -0.00056 0.00076
Ca6 -0.00060 -0.00395 0.00063
Ca7 -0.00097 -0.00011 -0.00047
Ca8 0.00073 -0.00391 0.00395
Ca9 -0.00063 0.00006 -0.00090
Ca10 -0.01316 0.02450 0.00764
Ca11 0.00075 0.00144 -0.00053
Ca12 0.01068 0.00989 0.00737

S1 moved by 0.00317 -0.01466 -0.00001; energy -59130.444695
O1 0.00035 -0.00132 -0.00177
O2 0.00020 -0.00005 0.00188
O3 0.00202 0.00159 -0.00237
O4 -0.00510 -0.00078 -0.01184
O5 -0.00301 -0.00117 0.00068
O6 0.00001 0.00156 0.00054
O7 -0.00174 0.00888 0.00138
O8 0.00011 -0.00281 -0.00187
O9 0.00390 0.00053 0.00727
O10 -0.00162 -0.00260 -0.00085
O11 0.00040 -0.00203 -0.00072
O12 -0.00141 0.00153 0.00112
Al1 -0.00240 0.00225 -0.00215
Al2 0.00377 -0.01701 0.01435
Al3 -0.00022 0.00148 -0.00058
Al4 0.00157 0.00487 0.00649
Al5 -0.00055 -0.00357 -0.00098
Al6 0.00007 0.00176 0.00393
Al7 0.00391 -0.00342 -0.00300
Al8 -0.00081 0.00533 -0.00256
Al9 0.00083 0.00284 -0.00075
Al10 0.00292 -0.00255 0.00091
Al11 0.00265 -0.00068 0.00102
Al12 -0.00154 -0.00288 0.00052
S1 -0.00721 0.07641 0.00159
S2 -0.00051 -0.00059 0.00162
S3 -0.00390 -0.01617 0.00094
S4 0.00045 -0.00106 0.00093
S5 -0.00103 -0.00245 -0.00197
S6 0.00068 -0.00015 0.00002
S7 -0.00502 -0.01171 0.00136
S8 -0.00029 -0.00082 0.00150
S9 0.00225 -0.00472 -0.00041
S10 0.00019 -0.00083 0.00081
S11 0.00737 0.00382 0.00081
S12 -0.00074 0.00075 0.00014
Cl1 0.00027 -0.00060 -0.00316
Cl2 -0.00095 -0.00037 0.00157
Cl3 -0.00079 0.00068 0.00128
Cl4 -0.00091 -0.00058 0.00093
Cl5 0.00030 -0.00047 0.00087
Cl6 0.00148 -0.00188 0.00026
Cl7 -0.00099 -0.00018 -0.00117
Cl8 0.00061 0.00030 -0.00090
Cl9 0.00016 0.00217 -0.00084
Cl10 0.00047 -0.00086 0.00041
Cl11 -0.00050 -0.00192 -0.00028
Cl12 0.00137 0.00147 -0.00099
Ca1 0.00006 0.00069 -0.00167
Ca2 -0.00330 -0.00847 0.00174
Ca3 0.00061 0.00366 -0.00054
Ca4 -0.00132 -0.00070 0.00040
Ca5 0.00172 -0.00183 0.00085
Ca6 0.00383 0.00567 0.00121
Ca7 -0.00101 -0.00138 -0.00089
Ca8 -0.00343 0.00147 -0.00224
Ca9 -0.00078 0.00119 -0.00017
Ca10 0.01427 -0.02571 -0.00856
Ca11 0.00109 0.00173 -0.00049
Ca12 -0.00881 -0.00833 -0.00560

S1 moved by -0.00205 -0.00226 0.01469; energy -59130.443728
O1 -0.00515 0.00664 0.00039
O2 -0.00011 -0.00378 -0.00022
O3 0.00267 0.00059 -0.00409
O4 0.00933 0.01388 0.01100
O5 -0.00269 0.00052 -0.00261
O6 -0.00032 0.00045 -0.00068
O7 -0.01275 0.00034 0.02511
O8 -0.00085 0.00009 -0.00382
O9 0.01062 -0.00638 0.00937
O10 -0.00168 0.00134 -0.00025
O11 0.00190 0.00152 -0.00090
O12 -0.00251 -0.00118 -0.00186
Al1 -0.00232 0.00661 -0.00370
Al2 0.02133 -0.00831 0.15129
Al3 0.00058 -0.00045 -0.00030
Al4 0.00248 -0.01157 0.00684
Al5 0.00612 -0.00868 -0.00755
Al6 0.00295 -0.00326 0.00769
Al7 0.00769 0.00649 -0.00491
Al8 0.00055 0.00468 0.00527
Al9 0.00015 -0.00087 -0.00089
Al10 0.00300 -0.00025 0.00624
Al11 -0.00536 -0.00208 -0.00506
Al12 -0.00490 -0.00070 0.00895
S1 -0.02739 0.00425 -0.21399
S2 -0.00039 -0.00127 0.00296
S3 -0.00004 -0.00212 -0.00689
S4 0.00043 -0.00057 0.00176
S5 -0.00169 -0.00147 -0.00478
S6 -0.00007 0.00105 0.00303
S7 -0.00201 -0.00381 -0.00487
S8 -0.00122 -0.00229 0.00407
S9 -0.00058 -0.00081 -0.00566
S10 0.00014 -0.00020 0.00162
S11 -0.00045 -0.00008 -0.01132
S12 0.00016 0.00066 0.00323
Cl1 -0.00081 0.00513 0.00468
Cl2 -0.00118 -0.00079 0.00336
Cl3 -0.00115 0.00085 0.00282
Cl4 -0.00112 -0.00030 0.00216
Cl5 -0.00037 -0.00446 0.00389
Cl6 0.00144 -0.00089 -0.00011
Cl7 -0.00104 0.00003 -0.00142
Cl8 0.00057 -0.00020 0.00043
Cl9 0.00143 -0.00027 -0.00087
Cl10 0.00073 -0.00018 0.00226
Cl11 -0.00007 0.00064 0.00142
Cl12 0.00176 0.00161 0.00053
Ca1 0.00008 0.00070 -0.00378
Ca2 -0.00613 -0.00420 0.01055
Ca3 0.00204 0.00125 -0.00502
Ca4 -0.00095 -0.00013 -0.00194
Ca5 0.00157 -0.00132 -0.00192
Ca6 0.00211 0.00097 0.00224
Ca7 -0.00096 -0.00086 -0.00325
Ca8 -0.00268 0.00355 0.00168
Ca9 -0.00047 -0.00024 -0.00252
Ca10 -0.00126 0.00214 0.01066
Ca11 0.00092 0.00247 -0.00234
Ca12 0.00790 0.00551 0.01200

S1 moved by 0.00205 0.00226 -0.01469; energy -59130.443825
O1 -0.00018 -0.00413 0.00196
O2 0.00090 0.00341 0.00063
O3 0.00166 0.00450 -0.00248
O4 -0.00580 -0.00985 -0.01137
O5 -0.00237 0.00091 0.00019
O6 0.00004 -0.00134 0.00079
O7 0.00924 0.00452 -0.01959
O8 0.00023 -0.00047 -0.00068
O9 -0.01099 0.00586 -0.00859
O10 -0.00146 -0.00194 0.00132
O11 -0.00025 -0.00311 0.00069
O12 -0.00116 0.00329 0.00245
Al1 -0.00304 -0.00536 0.00448
Al2 -0.02275 0.00758 -0.14038
Al3 -0.00029 -0.00044 -0.00082
Al4 0.00080 0.00898 -0.00329
Al5 -0.00396 0.00561 -0.00018
Al6 -0.00010 0.00163 -0.00108
Al7 -0.00016 -0.00943 0.00241
Al8 -0.00073 0.00013 -0.00138
Al9 0.00040 0.00184 -0.00103
Al10 0.00226 -0.00538 -0.00064
Al11 0.00401 0.00253 0.00263
Al12 0.00576 -0.00010 -0.00601
S1 0.02443 -0.00171 0.20048
S2 -0.00039 -0.00027 -0.00151
S3 0.00056 0.00203 0.00530
S4 0.00045 -0.00087 0.00013
S5 -0.00024 0.00086 0.00199
S6 0.00120 -0.00167 -0.00133
S7 0.00093 0.00088 0.00477
S8 0.00057 -0.00030 -0.00149
S9 0.00124 -0.00156 0.00149
S10 0.00031 -0.00062 0.00022
S11 -0.00001 0.00013 0.01086
S12 -0.00098 0.00025 -0.00111
Cl1 0.00159 -0.00499 -0.00538
Cl2 -0.00080 -0.00006 0.00034
Cl3 -0.00027 0.00026 -0.00060
Cl4 -0.00083 -0.00010 -0.00013
Cl5 0.00174 0.00595 -0.00749
Cl6 0.00165 -0.00055 -0.00022
Cl7 -0.00101 0.00095 -0.00108
Cl8 0.00068 0.00049 -0.00201
Cl9 -0.00177 0.00151 -0.00227
Cl10 0.00030 -0.00101 -0.00072
Cl11 -0.00201 -0.00280 0.00029
Cl12 0.00090 0.00127 -0.00268
Ca1 0.00008 0.00036 -0.00008
Ca2 0.00498 0.00236 -0.00956
Ca3 -0.00027 0.00370 0.00124
Ca4 -0.00213 -0.00302 0.00392
Ca5 0.00184 -0.00107 0.00350
Ca6 0.00113 0.00073 -0.00044
Ca7 -0.00102 -0.00063 0.00186
Ca8 0.00000 -0.00601 -0.00001
Ca9 -0.00093 0.00146 0.00144
Ca10 0.00124 -0.00176 -0.01087
Ca11 0.00091 0.00071 0.00132
Ca12 -0.00616 -0.00421 -0.01019

S2 moved by 0.01500 0.00000 0.00000; energy -59130.444622
O1 -0.00270 0.00099 0.00161
O2 0.00418 0.00574 0.01234
O3 0.00172 -0.00488 -0.01001
O4 0.00117 0.00201 -0.00054
O5 -0.00128 0.00119 -0.00115
O6 0.00109 -0.00049 0.00018
O7 -0.00113 0.00100 0.00406
O8 -0.00085 0.00023 -0.00210
O9 -0.00457 0.00193 -0.00487
O10 -0.00150 -0.00088 0.00080
O11 0.00123 -0.00045 -0.00047
O12 0.00040 0.00147 0.00096
Al1 0.01301 0.00005 -0.00339
Al2 0.00052 -0.00054 -0.00071
Al3 0.00217 0.00203 -0.00186
Al4 0.00206 -0.00116 0.00167
Al5 0.00005 -0.00047 -0.00465
Al6 0.00103 -0.00086 0.00308
Al7 -0.00241 -0.00058 -0.00489
Al8 -0.00051 -0.00070 -0.00019
Al9 -0.00006 0.00012 -0.00118
Al10 -0.00010 -0.00289 0.00461
Al11 -0.00122 -0.00017 0.00051
Al12 -0.00145 -0.00102 0.00261
S1 -0.00048 0.00140 -0.00145
S2 -0.08658 -0.01734 -0.00477
S3 0.00025 -0.00002 -0.00072
S4 -0.00205 -0.00003 0.00080
S5 -0.00092 -0.00024 -0.00129
S6 0.00159 -0.00137 0.00158
S7 -0.00030 -0.00138 0.00104
S8 0.02766 -0.00443 0.00071
S9 0.00047 -0.00117 -0.00283
S10 0.00127 0.00087 0.00174
S11 0.00002 0.00004 -0.00031
S12 -0.00005 0.00515 0.00036
Cl1 0.00039 0.00007 -0.00023
Cl2 -0.00197 -0.00008 0.00098
Cl3 -0.00211 0.00086 0.00101
Cl4 -0.00096 0.00005 0.00095
Cl5 0.00067 0.00068 -0.00162
Cl6 0.00152 -0.00066 -0.00013
Cl7 -0.00098 0.00055 -0.00115
Cl8 0.00369 -0.00127 -0.00024
Cl9 -0.00017 0.00062 -0.00154
Cl10 0.00064 -0.00051 0.00072
Cl11 -0.00099 -0.00106 0.00080
Cl12 0.00383 0.00282 -0.00083
Ca1 0.00012 0.00331 -0.00294
Ca2 -0.00076 -0.00110 0.00046
Ca3 0.00074 0.00229 -0.00176
Ca4 -0.00165 -0.00178 0.00069
Ca5 0.01289 -0.01332 -0.00228
Ca6 0.00134 0.00075 0.00085
Ca7 0.02035 0.01469 0.01750
Ca8 -0.00130 -0.00128 0.00072
Ca9 -0.00169 -0.00008 -0.00034
Ca10 0.00024 0.00022 -0.00004
Ca11 0.01352 0.01005 -0.00370
Ca12 0.00090 0.00098 0.00080

S2 moved by -0.01500 0.00000 0.00000; energy -59130.444630
O1 -0.00259 0.00147 0.00076
O2 -0.00333 -0.00609 -0.01198
O3 0.00252 0.01002 0.00348
O4 0.00225 0.00182 -0.00001
O5 -0.00379 0.00024 -0.00123
O6 -0.00137 -0.00042 -0.00006
O7 -0.00213 0.00389 0.00094
O8 0.00024 -0.00061 -0.00236
O9 0.00393 -0.00240 0.00565
O10 -0.00164 0.00027 0.00028
O11 0.00041 -0.00117 0.00026
O12 -0.00407 0.00066 -0.00035
Al1 -0.01846 0.00133 0.00523
Al2 -0.00455 -0.00010 0.00143
Al3 -0.00188 -0.00296 0.00071
Al4 0.00119 -0.00133 0.00181
Al5 0.00204 -0.00251 -0.00306
Al6 0.00181 -0.00076 0.00348
Al7 0.00985 -0.00243 0.00247
Al8 0.00031 0.00548 0.00394
Al9 0.00062 0.00086 -0.00073
Al10 0.00539 -0.00275 0.00090
Al11 -0.00006 0.00065 -0.00290
Al12 0.00245 0.00023 0.00021
S1 0.00019 0.00131 -0.00137
S2 0.08647 0.01492 0.00359
S3 0.00029 0.00001 -0.00086
S4 0.00295 -0.00131 0.00107
S5 -0.00102 -0.00038 -0.00149
S6 -0.00045 0.00074 0.00010
S7 -0.00081 -0.00166 -0.00107
S8 -0.02866 0.00194 0.00182
S9 0.00020 -0.00120 -0.00129
S10 -0.00082 -0.00170 0.00008
S11 -0.00039 -0.00001 -0.00006
S12 -0.00083 -0.00428 0.00172
Cl1 0.00039 0.00016 -0.00040
Cl2 -0.00002 -0.00077 0.00271
Cl3 0.00067 0.00028 0.00122
Cl4 -0.00100 -0.00045 0.00107
Cl5 0.00067 0.00071 -0.00184
Cl6 0.00156 -0.00078 -0.00020
Cl7 -0.00108 0.00043 -0.00136
Cl8 -0.00241 0.00155 -0.00132
Cl9 -0.00015 0.00063 -0.00160
Cl10 0.00040 -0.00069 0.00082
Cl11 -0.00109 -0.00111 0.00090
Cl12 -0.00114 0.00008 -0.00133
Ca1 0.00006 -0.00222 -0.00091
Ca2 -0.00073 -0.00101 0.00061
Ca3 0.00103 0.00266 -0.00201
Ca4 -0.00142 -0.00137 0.00128
Ca5 -0.00963 0.01144 0.00410
Ca6 0.00190 0.00096 0.00097
Ca7 -0.02154 -0.01546 -0.01795
Ca8 -0.00139 -0.00117 0.00097
Ca9 0.00028 0.00130 -0.00072
Ca10 -0.00024 0.00015 -0.00024
Ca11 -0.01244 -0.00758 0.00310
Ca12 0.00105 0.00046 0.00105

S2 moved by -0.00317 0.01466 0.00001; energy -59130.444625
O1 -0.00249 0.00239 0.00021
O2 0.00553 -0.00264 0.00527
O3 -0.00322 0.01056 0.00946
O4 0.00121 0.00269 -0.00173
O5 -0.00314 0.00119 -0.00057
O6 0.00034 -0.00092 -0.00128
O7 -0.00268 0.00199 0.00095
O8 0.00085 0.00148 -0.00054
O9 0.00166 -0.00291 -0.00468
O10 -0.00240 0.00252 0.00157
O11 0.00116 0.00165 -0.00133
O12 -0.00232 -0.00124 -0.00010
Al1 -0.00685 0.02131 0.03496
Al2 -0.00186 -0.00024 0.00273
Al3 -0.00020 -0.00587 -0.00368
Al4 0.00163 -0.00338 0.00177
Al5 0.00100 -0.00190 -0.00260
Al6 0.00089 -0.00291 0.00328
Al7 0.00346 0.00326 0.00184
Al8 -0.00091 0.00148 -0.00013
Al9 0.00120 -0.00236 -0.00148
Al10 0.00629 -0.00099 -0.00084
Al11 -0.00130 -0.00130 0.00389
Al12 -0.00046 0.00123 0.00233
S1 -0.00020 0.00114 -0.00195
S2 0.00284 -0.08767 -0.06125
S3 0.00030 0.00039 -0.00071
S4 0.00394 0.01445 0.00003
S5 -0.00092 0.00012 -0.00120
S6 -0.00108 0.00325 -0.00078
S7 -0.00042 -0.00169 0.00087
S8 -0.00785 -0.00500 -0.00011
S9 0.00025 -0.00144 -0.00025
S10 0.00014 0.00167 0.00136
S11 0.00001 -0.00031 -0.00068
S12 0.00441 0.01106 -0.00019
Cl1 0.00047 0.00001 -0.00039
Cl2 -0.00039 0.00034 -0.00068
Cl3 -0.00085 0.00196 0.00446
Cl4 -0.00090 0.00100 0.00051
Cl5 0.00060 0.00061 -0.00133
Cl6 0.00147 -0.00034 0.00002
Cl7 -0.00096 0.00080 -0.00077
Cl8 0.00007 -0.00159 -0.00181
Cl9 -0.00013 0.00050 -0.00143
Cl10 0.00044 0.00006 0.00068
Cl11 -0.00109 -0.00115 0.00089
Cl12 0.00106 0.00252 0.00018
Ca1 0.00230 -0.00259 0.00172
Ca2 -0.00080 -0.00121 0.00037
Ca3 0.00072 0.00171 -0.00150
Ca4 -0.00116 -0.00290 -0.00064
Ca5 -0.01196 0.02321 0.00901
Ca6 0.00184 0.00021 0.00037
Ca7 0.00914 0.00806 0.00664
Ca8 -0.00135 -0.00143 0.00044
Ca9 -0.00311 -0.00429 -0.00060
Ca10 -0.00004 0.00101 -0.00018
Ca11 0.00492 0.01101 -0.00140
Ca12 0.00088 0.00140 0.00099

S2 moved by 0.00317 -0.01466 -0.00001; energy -59130.444655
O1 -0.00280 0.00007 0.00215
O2 -0.00469 0.00241 -0.00476
O3 0.00760 -0.00547 -0.01616
O4 0.00220 0.00114 0.00117
O5 -0.00192 0.00025 -0.00181
O6 -0.00062 -0.00001 0.00140
O7 -0.00061 0.00287 0.00404
O8 -0.00147 -0.00184 -0.00393
O9 -0.00222 0.00242 0.00541
O10 -0.00073 -0.00313 -0.00050
O11 0.00048 -0.00326 0.00111
O12 -0.00135 0.00338 0.00074
Al1 0.00134 -0.01962 -0.03401
Al2 -0.00217 -0.00039 -0.00199
Al3 0.00049 0.00495 0.00254
Al4 0.00162 0.00088 0.00173
Al5 0.00111 -0.00105 -0.00508
Al6 0.00195 0.00129 0.00329
Al7 0.00397 -0.00626 -0.00434
Al8 0.00071 0.00328 0.00388
Al9 -0.00064 0.00333 -0.00044
Al10 -0.00102 -0.00468 0.00635
Al11 0.00000 0.00179 -0.00624
Al12 0.00144 -0.00200 0.00045
S1 -0.00009 0.00157 -0.00087
S2 -0.00231 0.08448 0.06182
S3 0.00024 -0.00039 -0.00088
S4 -0.00313 -0.01619 0.00184
S5 -0.00101 -0.00074 -0.00158
S6 0.00221 -0.00388 0.00243
S7 -0.00069 -0.00134 -0.00090
S8 0.00722 0.00236 0.00263
S9 0.00042 -0.00093 -0.00388
S10 0.00032 -0.00247 0.00048
S11 -0.00038 0.00034 0.00030
S12 -0.00516 -0.00998 0.00228
Cl1 0.00031 0.00022 -0.00024
Cl2 -0.00160 -0.00118 0.00438
Cl3 -0.00055 -0.00082 -0.00221
Cl4 -0.00105 -0.00140 0.00152
Cl5 0.00074 0.00078 -0.00214
Cl6 0.00161 -0.00110 -0.00036
Cl7 -0.00109 0.00018 -0.00173
Cl8 0.00118 0.00189 0.00023
Cl9 -0.00019 0.00074 -0.00171
Cl10 0.00060 -0.00125 0.00086
Cl11 -0.00099 -0.00102 0.00081
Cl12 0.00157 0.00035 -0.00232
Ca1 -0.00214 0.00363 -0.00559
Ca2 -0.00069 -0.00089 0.00071
Ca3 0.00106 0.00323 -0.00227
Ca4 -0.00191 -0.00024 0.00262
Ca5 0.01433 -0.02414 -0.00680
Ca6 0.00140 0.00150 0.00145
Ca7 -0.01106 -0.00966 -0.00792
Ca8 -0.00134 -0.00102 0.00125
Ca9 0.00171 0.00551 -0.00049
Ca10 0.00004 -0.00065 -0.00009
Ca11 -0.00330 -0.00788 0.00048
Ca12 0.00107 0.00005 0.00086

S2 moved by -0.00205 -0.00226 0.01469; energy -59130.443845
O1 -0.00239 0.00077 0.00024
O2 0.01143 0.00753 0.01144
O3 -0.00238 0.01650 0.00465
O4 0.00184 -0.00102 -0.00087
O5 -0.00242 0.00312 -0.00185
O6 -0.00142 -0.00317 -0.00185
O7 0.00210 -0.00087 0.00195
O8 0.00003 0.00256 -0.00270
O9 -0.00384 -0.00915 0.02145
O10 -0.00196 0.00126 -0.00077
O11 0.00104 -0.00073 -0.00166
O12 -0.00375 0.00044 -0.00033
Al1 -0.00924 0.02825 0.14240
Al2 -0.00680 0.00674 -0.00432
Al3 -0.00238 -0.00783 0.00472
Al4 0.00114 -0.00056 0.00161
Al5 0.00069 0.00184 -0.00007
Al6 0.00084 -0.00169 0.00348
Al7 -0.00517 0.00155 0.00355
Al8 -0.00146 -0.00313 -0.00196
Al9 0.00096 -0.00123 0.00302
Al10 0.00652 -0.00412 -0.00119
Al11 0.00005 0.00344 0.00235
Al12 0.00803 0.00323 -0.00186
S1 0.00058 0.00063 0.00087
S2 0.00976 -0.04543 -0.19973
S3 0.00034 -0.00001 0.00002
S4 0.00087 -0.00197 -0.00506
S5 -0.00098 -0.00006 -0.00069
S6 -0.00023 -0.00014 -0.00250
S7 -0.00006 -0.00118 0.00228
S8 -0.00130 -0.00185 -0.00937
S9 -0.00001 -0.00068 0.00049
S10 -0.00042 -0.00158 -0.00256
S11 -0.00129 -0.00063 0.00233
S12 -0.00123 -0.00143 -0.00395
Cl1 -0.00006 0.00041 0.00140
Cl2 -0.00237 -0.00601 0.00798
Cl3 -0.00200 0.00579 0.00655
Cl4 -0.00106 -0.00035 0.00104
Cl5 0.00047 0.00036 -0.00025
Cl6 0.00142 -0.00082 0.00099
Cl7 -0.00081 0.00090 0.00020
Cl8 0.00234 -0.00082 -0.00010
Cl9 -0.00018 0.00030 -0.00037
Cl10 0.00049 -0.00103 0.00055
Cl11 -0.00062 -0.00095 0.00247
Cl12 0.00234 0.00317 -0.00046
Ca1 -0.00124 0.00530 -0.00067
Ca2 -0.00072 -0.00022 -0.00126
Ca3 0.00148 0.00399 -0.00482
Ca4 -0.00041 -0.00282 -0.00211
Ca5 0.00099 0.00015 0.01024
Ca6 0.00182 -0.00001 -0.00105
Ca7 0.00745 0.00525 0.01093
Ca8 -0.00135 -0.00108 -0.00097
Ca9 -0.00044 0.00045 0.00073
Ca10 -0.00011 0.00012 -0.00283
Ca11 -0.00587 -0.00212 0.00978
Ca12 0.00094 0.00062 -0.00158

S2 moved by 0.00205 0.00226 -0.01469; energy -59130.443772
O1 -0.00290 0.00169 0.00215
O2 -0.01081 -0.00798 -0.01118
O3 0.00677 -0.01159 -0.01130
O4 0.00158 0.00490 0.00035
O5 -0.00265 -0.00172 -0.00052
O6 0.00116 0.00231 0.00203
O7 -0.00544 0.00581 0.00308
O8 -0.00065 -0.00298 -0.00176
O9 0.00336 0.00889 -0.02130
O10 -0.00117 -0.00190 0.00187
O11 0.00059 -0.00091 0.00150
O12 0.00012 0.00170 0.00098
Al1 0.00399 -0.03028 -0.15127
Al2 0.00288 -0.00752 0.00510
Al3 0.00268 0.00702 -0.00593
Al4 0.00213 -0.00193 0.00186
Al5 0.00142 -0.00485 -0.00772
Al6 0.00201 0.00009 0.00306
Al7 0.01275 -0.00463 -0.00615
Al8 0.00127 0.00798 0.00577
Al9 -0.00041 0.00225 -0.00500
Al10 -0.00129 -0.00151 0.00674
Al11 -0.00136 -0.00300 -0.00486
Al12 -0.00720 -0.00408 0.00467
S1 -0.00088 0.00210 -0.00373
S2 -0.01065 0.04752 0.21127
S3 0.00020 0.00001 -0.00160
S4 0.00002 0.00059 0.00697
S5 -0.00096 -0.00056 -0.00208
S6 0.00138 -0.00050 0.00421
S7 -0.00106 -0.00186 -0.00234
S8 0.00079 -0.00075 0.01199
S9 0.00068 -0.00170 -0.00464
S10 0.00088 0.00075 0.00441
S11 0.00094 0.00067 -0.00275
S12 0.00035 0.00223 0.00612
Cl1 0.00084 -0.00019 -0.00205
Cl2 0.00035 0.00507 -0.00414
Cl3 0.00059 -0.00459 -0.00426
Cl4 -0.00090 -0.00006 0.00098
Cl5 0.00087 0.00105 -0.00322
Cl6 0.00167 -0.00062 -0.00134
Cl7 -0.00125 0.00007 -0.00272
Cl8 -0.00107 0.00113 -0.00148
Cl9 -0.00014 0.00095 -0.00278
Cl10 0.00054 -0.00016 0.00097
Cl11 -0.00146 -0.00123 -0.00079
Cl12 0.00031 -0.00031 -0.00172
Ca1 0.00140 -0.00425 -0.00316
Ca2 -0.00077 -0.00190 0.00234
Ca3 0.00030 0.00097 0.00108
Ca4 -0.00266 -0.00032 0.00414
Ca5 0.00244 -0.00256 -0.00866
Ca6 0.00142 0.00173 0.00289
Ca7 -0.00921 -0.00658 -0.01229
Ca8 -0.00134 -0.00138 0.00267
Ca9 -0.00096 0.00081 -0.00179
Ca10 0.00011 0.00025 0.00259
Ca11 0.00738 0.00503 -0.01075
Ca12 0.00101 0.00083 0.00346

S3 moved by 0.01500 0.00000 0.00000; energy -59130.444647
O1 0.00749 0.00743 -0.01106
O2 0.00051 -0.00005 0.00053
O3 0.00203 0.00252 -0.00314
O4 -0.00116 -0.00208 0.00356
O5 -0.00234 0.00108 -0.00069
O6 0.00120 0.00027 0.00025
O7 -0.00211 0.00312 0.00231
O8 0.00114 -0.00144 -0.00200
O9 -0.00047 -0.00053 0.00025
O10 -0.00664 0.00009 0.00116
O11 0.00246 -0.00110 0.00075
O12 -0.00199 0.00093 0.00045
Al1 -0.00269 0.00060 0.00022
Al2 -0.00034 0.00071 0.00175
Al3 0.00077 0.00024 0.00040
Al4 0.01962 0.00369 -0.01536
Al5 0.00063 -0.00504 -0.00132
Al6 -0.00610 0.00172 0.00088
Al7 0.00359 -0.00195 -0.00140
Al8 -0.00101 0.00281 0.00093
Al9 0.00051 0.00001 -0.00289
Al10 0.00323 -0.00365 0.00283
Al11 -0.00211 0.00082 -0.00268
Al12 0.00043 -0.00035 0.00033
S1 -0.00263 0.00518 -0.00148
S2 -0.00041 -0.00074 0.00078
S3 -0.08416 -0.00324 0.01976
S4 0.00036 -0.00078 0.00096
S5 0.02718 0.00037 -0.00028
S6 0.00037 -0.00013 -0.00040
S7 0.00028 -0.00065 0.00058
S8 -0.00030 -0.00117 0.00129
S9 -0.00243 -0.00286 -0.00273
S10 0.00015 -0.00044 0.00102
S11 0.00031 -0.00145 0.00090
S12 -0.00031 0.00042 0.00134
Cl1 0.00042 0.00012 -0.00034
Cl2 -0.00100 -0.00044 0.00181
Cl3 -0.00074 0.00055 0.00107
Cl4 -0.00103 -0.00026 0.00104
Cl5 -0.00111 0.00103 -0.00225
Cl6 0.00066 -0.00170 0.00088
Cl7 0.00033 -0.00014 -0.00180
Cl8 0.00063 0.00015 -0.00082
Cl9 0.00244 0.00202 -0.00208
Cl10 0.00055 -0.00062 0.00074
Cl11 -0.00141 -0.00085 0.00053
Cl12 0.00136 0.00150 -0.00116
Ca1 0.00013 0.00058 -0.00191
Ca2 0.01684 -0.01884 -0.00865
Ca3 0.00091 0.00284 -0.00181
Ca4 -0.00123 -0.00177 0.00125
Ca5 0.00192 -0.00142 0.00087
Ca6 0.00956 0.00902 -0.00181
Ca7 -0.00105 -0.00076 -0.00069
Ca8 0.01613 0.00201 0.01744
Ca9 -0.00098 0.00076 -0.00046
Ca10 0.00031 0.00006 -0.00019
Ca11 0.00091 0.00158 -0.00049
Ca12 0.00039 0.00021 0.00101

S3 moved by -0.01500 0.00000 0.00000; energy -59130.444642
O1 -0.01280 -0.00507 0.01362
O2 0.00029 -0.00026 -0.00009
O3 0.00230 0.00258 -0.00342
O4 0.00451 0.00600 -0.00421
O5 -0.00275 0.00034 -0.00168
O6 -0.00149 -0.00116 -0.00011
O7 -0.00117 0.00178 0.00270
O8 -0.00175 0.00108 -0.00243
O9 -0.00009 0.00012 0.00038
O10 0.00351 -0.00078 -0.00022
O11 -0.00085 -0.00053 -0.00093
O12 -0.00167 0.00120 0.00018
Al1 -0.00268 0.00058 0.00060
Al2 -0.00367 -0.00145 -0.00099
Al3 -0.00054 -0.00109 -0.00154
Al4 -0.01610 -0.00597 0.01814
Al5 0.00146 0.00206 -0.00639
Al6 0.00898 -0.00331 0.00559
Al7 0.00389 -0.00110 -0.00107
Al8 0.00082 0.00197 0.00284
Al9 0.00011 0.00100 0.00097
Al10 0.00205 -0.00200 0.00271
Al11 0.00087 -0.00034 0.00031
Al12 0.00052 -0.00044 0.00246
S1 0.00237 -0.00236 -0.00132
S2 -0.00037 -0.00079 0.00064
S3 0.08405 0.00365 -0.01882
S4 0.00053 -0.00066 0.00092
S5 -0.02883 -0.00097 -0.00250
S6 0.00078 -0.00051 0.00208
S7 -0.00137 -0.00237 -0.00061
S8 -0.00034 -0.00141 0.00126
S9 0.00313 0.00036 -0.00142
S10 0.00030 -0.00039 0.00081
S11 -0.00069 0.00147 -0.00127
S12 -0.00053 0.00048 0.00074
Cl1 0.00036 0.00011 -0.00029
Cl2 -0.00098 -0.00040 0.00188
Cl3 -0.00067 0.00056 0.00113
Cl4 -0.00092 -0.00014 0.00098
Cl5 0.00245 0.00036 -0.00121
Cl6 0.00243 0.00028 -0.00125
Cl7 -0.00239 0.00112 -0.00071
Cl8 0.00062 0.00014 -0.00077
Cl9 -0.00276 -0.00079 -0.00105
Cl10 0.00048 -0.00057 0.00078
Cl11 -0.00067 -0.00131 0.00116
Cl12 0.00130 0.00137 -0.00101
Ca1 0.00003 0.00047 -0.00193
Ca2 -0.01775 0.01588 0.00916
Ca3 0.00087 0.00209 -0.00194
Ca4 -0.00185 -0.00136 0.00078
Ca5 0.00149 -0.00097 0.00074
Ca6 -0.00612 -0.00688 0.00339
Ca7 -0.00093 -0.00073 -0.00067
Ca8 -0.01951 -0.00461 -0.01671
Ca9 -0.00042 0.00048 -0.00061
Ca10 -0.00030 0.00030 -0.00010
Ca11 0.00093 0.00160 -0.00052
Ca12 0.00153 0.00124 0.00083

S3 moved by -0.00317 0.01466 0.00001; energy -59130.444606
O1 0.00145 -0.00255 -0.00162
O2 0.00036 0.00098 0.00075
O3 0.00156 0.00305 -0.00149
O4 -0.00074 0.00673 -0.01064
O5 -0.00160 0.00066 -0.00052
O6 -0.00081 -0.00022 -0.00049
O7 -0.00034 0.00373 0.00088
O8 -0.00140 -0.00062 -0.00157
O9 -0.00158 0.00281 -0.00069
O10 -0.00027 -0.00126 0.00702
O11 0.00072 -0.00272 -0.00009
O12 -0.00049 0.00355 0.00148
Al1 -0.00221 -0.00150 -0.00009
Al2 -0.00214 -0.00422 0.00424
Al3 0.00132 -0.00055 -0.00256
Al4 0.00300 0.01942 -0.03122
Al5 0.00037 -0.00156 -0.00239
Al6 0.00261 0.00236 0.00177
Al7 0.00307 -0.00334 -0.00106
Al8 0.00040 0.00177 0.00159
Al9 -0.00147 0.00172 -0.00202
Al10 -0.00032 -0.00328 -0.00191
Al11 0.00262 0.00182 0.00161
Al12 0.00086 -0.00354 0.00209
S1 0.00073 0.01682 -0.00090
S2 -0.00040 -0.00038 0.00075
S3 0.01387 -0.08817 0.02748
S4 0.00022 -0.00080 0.00142
S5 -0.00633 -0.00491 -0.00159
S6 0.00064 -0.00062 0.00008
S7 0.00056 0.00102 0.00005
S8 -0.00025 -0.00093 0.00124
S9 -0.00089 0.01892 0.00298
S10 0.00052 -0.00046 0.00140
S11 -0.00086 0.00290 -0.00130
S12 -0.00077 0.00028 0.00006
Cl1 -0.00010 0.00083 0.00003
Cl2 -0.00099 -0.00024 0.00180
Cl3 -0.00065 0.00046 0.00100
Cl4 -0.00087 -0.00021 0.00073
Cl5 0.00111 -0.00041 0.00078
Cl6 0.00113 0.00027 -0.00378
Cl7 -0.00061 -0.00040 -0.00201
Cl8 0.00062 0.00034 -0.00075
Cl9 -0.00192 -0.00004 -0.00066
Cl10 0.00046 -0.00059 0.00063
Cl11 -0.00099 0.00008 0.00065
Cl12 0.00128 0.00130 -0.00123
Ca1 0.00005 0.00030 -0.00202
Ca2 -0.01931 0.02367 0.01068
Ca3 0.00119 0.00149 -0.00143
Ca4 -0.00156 -0.00008 0.00153
Ca5 0.00160 -0.00146 0.00112
Ca6 0.00671 0.01032 -0.00226
Ca7 -0.00094 -0.00099 -0.00061
Ca8 -0.00020 0.00205 0.00157
Ca9 -0.00068 0.00132 -0.00023
Ca10 0.00248 -0.00440 0.00087
Ca11 0.00096 0.00123 -0.00058
Ca12 -0.00076 -0.00180 -0.00061

S3 moved by 0.00317 -0.01466 -0.00001; energy -59130.444607
O1 -0.00667 0.00511 0.00389
O2 0.00044 -0.00130 -0.00030
O3 0.00277 0.00203 -0.00506
O4 0.00416 -0.00288 0.01020
O5 -0.00348 0.00073 -0.00185
O6 0.00055 -0.00065 0.00064
O7 -0.00295 0.00119 0.00414
O8 0.00079 0.00021 -0.00289
O9 0.00102 -0.00322 0.00134
O10 -0.00286 0.00059 -0.00601
O11 0.00091 0.00110 -0.00011
O12 -0.00315 -0.00141 -0.00082
Al1 -0.00314 0.00270 0.00088
Al2 -0.00185 0.00349 -0.00352
Al3 -0.00105 -0.00029 0.00143
Al4 0.00024 -0.02137 0.03438
Al5 0.00172 -0.00148 -0.00530
Al6 0.00018 -0.00394 0.00481
Al7 0.00440 0.00030 -0.00143
Al8 -0.00060 0.00306 0.00217
Al9 0.00206 -0.00070 0.00011
Al10 0.00556 -0.00232 0.00741
Al11 -0.00392 -0.00137 -0.00400
Al12 0.00007 0.00271 0.00067
S1 -0.00106 -0.01443 -0.00193
S2 -0.00038 -0.00115 0.00069
S3 -0.01504 0.08797 -0.02792
S4 0.00066 -0.00064 0.00046
S5 0.00434 0.00427 -0.00117
S6 0.00050 -0.00001 0.00159
S7 -0.00167 -0.00408 -0.00007
S8 -0.00039 -0.00165 0.00132
S9 0.00154 -0.02080 -0.00698
S10 -0.00006 -0.00036 0.00043
S11 0.00049 -0.00286 0.00092
S12 -0.00006 0.00063 0.00205
Cl1 0.00089 -0.00060 -0.00067
Cl2 -0.00100 -0.00061 0.00190
Cl3 -0.00076 0.00065 0.00120
Cl4 -0.00108 -0.00020 0.00129
Cl5 0.00022 0.00181 -0.00425
Cl6 0.00194 -0.00170 0.00339
Cl7 -0.00142 0.00138 -0.00051
Cl8 0.00063 -0.00004 -0.00084
Cl9 0.00164 0.00130 -0.00250
Cl10 0.00057 -0.00061 0.00090
Cl11 -0.00109 -0.00226 0.00104
Cl12 0.00139 0.00157 -0.00093
Ca1 0.00011 0.00075 -0.00183
Ca2 0.01902 -0.02676 -0.01038
Ca3 0.00059 0.00346 -0.00232
Ca4 -0.00151 -0.00306 0.00048
Ca5 0.00182 -0.00094 0.00048
Ca6 -0.00307 -0.00828 0.00383
Ca7 -0.00104 -0.00050 -0.00076
Ca8 -0.00230 -0.00445 0.00022
Ca9 -0.00072 -0.00008 -0.00084
Ca10 -0.00248 0.00478 -0.00111
Ca11 0.00088 0.00195 -0.00043
Ca12 0.00271 0.00325 0.00248

S3 moved by -0.00205 -0.00226 0.01469; energy -59130.443540
O1 -0.02041 -0.00659 0.01484
O2 0.00019 -0.00011 -0.00067
O3 0.00192 0.00521 -0.00432
O4 0.00660 -0.01249 0.01149
O5 -0.00134 0.00359 -0.00314
O6 -0.00030 -0.00339 -0.00032
O7 -0.00238 -0.00099 0.00246
O8 -0.00327 0.00318 -0.00395
O9 0.00043 -0.00259 -0.00093
O10 -0.00082 0.00984 0.01953
O11 0.00292 0.00033 -0.00014
O12 -0.00238 0.00063 -0.00129
Al1 -0.00227 0.00056 0.00010
Al2 -0.00047 0.00885 0.00528
Al3 0.00563 -0.00726 -0.00405
Al4 -0.01870 -0.03931 0.15220
Al5 0.00247 0.00483 -0.00864
Al6 0.00947 -0.00608 0.01068
Al7 0.00436 -0.00005 -0.00134
Al8 0.00003 -0.00017 0.00623
Al9 -0.00679 -0.00419 -0.00471
Al10 0.00316 -0.00556 0.00637
Al11 -0.00600 0.00108 -0.00667
Al12 -0.00023 0.00221 0.00548
S1 -0.00034 -0.00347 -0.00797
S2 -0.00032 -0.00073 0.00153
S3 0.03221 0.04778 -0.22563
S4 -0.00017 0.00007 0.00305
S5 -0.00480 0.00010 -0.01325
S6 0.00047 -0.00093 0.00435
S7 -0.00199 -0.00245 -0.00293
S8 -0.00052 -0.00159 0.00206
S9 0.00039 0.00002 -0.00753
S10 0.00104 0.00076 0.00353
S11 -0.00028 0.00092 -0.00379
S12 0.00013 -0.00016 0.00388
Cl1 0.00057 -0.00014 -0.00099
Cl2 -0.00115 -0.00071 0.00323
Cl3 -0.00132 0.00101 0.00321
Cl4 -0.00127 -0.00103 0.00291
Cl5 -0.00024 0.00473 0.00619
Cl6 0.00261 -0.00572 0.00766
Cl7 -0.00124 -0.00009 -0.00035
Cl8 0.00057 0.00036 0.00011
Cl9 0.00010 0.00354 -0.00175
Cl10 0.00089 -0.00073 0.00247
Cl11 -0.00102 -0.00222 0.00036
Cl12 0.00187 0.00150 0.00110
Ca1 0.00032 0.00062 -0.00442
Ca2 -0.00773 0.00434 0.01395
Ca3 0.00063 0.00493 -0.00448
Ca4 -0.00046 -0.00100 -0.00469
Ca5 0.00168 -0.00018 -0.00171
Ca6 -0.00178 -0.00287 0.01053
Ca7 -0.00111 -0.00058 -0.00301
Ca8 0.00848 -0.00041 0.01873
Ca9 -0.00063 0.00039 -0.00333
Ca10 -0.00059 0.00120 0.00121
Ca11 0.00084 0.00093 -0.00215
Ca12 0.00232 0.00026 0.00344

S3 moved by 0.00205 0.00226 -0.01469; energy -59130.443622
O1 0.01479 0.00891 -0.01223
O2 0.00060 -0.00020 0.00109
O3 0.00241 -0.00006 -0.00226
O4 -0.00309 0.01607 -0.01183
O5 -0.00372 -0.00213 0.00072
O6 0.00002 0.00245 0.00044
O7 -0.00091 0.00585 0.00254
O8 0.00261 -0.00352 -0.00055
O9 -0.00098 0.00215 0.00152
O10 -0.00231 -0.01030 -0.01806
O11 -0.00125 -0.00194 -0.00006
O12 -0.00130 0.00150 0.00188
Al1 -0.00309 0.00063 0.00073
Al2 -0.00350 -0.00941 -0.00440
Al3 -0.00527 0.00629 0.00289
Al4 0.02045 0.03376 -0.13759
Al5 -0.00036 -0.00775 0.00090
Al6 -0.00654 0.00441 -0.00395
Al7 0.00312 -0.00298 -0.00112
Al8 -0.00023 0.00495 -0.00238
Al9 0.00725 0.00511 0.00275
Al10 0.00213 -0.00013 -0.00074
Al11 0.00464 -0.00060 0.00423
Al12 0.00117 -0.00297 -0.00261
S1 0.00005 0.00630 0.00505
S2 -0.00046 -0.00080 -0.00010
S3 -0.02967 -0.04451 0.21299
S4 0.00104 -0.00150 -0.00114
S5 0.00276 -0.00073 0.01042
S6 0.00067 0.00029 -0.00264
S7 0.00089 -0.00057 0.00288
S8 -0.00012 -0.00099 0.00050
S9 0.00029 -0.00255 0.00331
S10 -0.00057 -0.00156 -0.00166
S11 -0.00010 -0.00088 0.00337
S12 -0.00096 0.00106 -0.00175
Cl1 0.00021 0.00037 0.00037
Cl2 -0.00084 -0.00014 0.00048
Cl3 -0.00009 0.00011 -0.00099
Cl4 -0.00069 0.00062 -0.00087
Cl5 0.00158 -0.00344 -0.00979
Cl6 0.00042 0.00435 -0.00816
Cl7 -0.00078 0.00107 -0.00216
Cl8 0.00068 -0.00006 -0.00169
Cl9 -0.00044 -0.00229 -0.00137
Cl10 0.00014 -0.00046 -0.00093
Cl11 -0.00106 0.00005 0.00135
Cl12 0.00079 0.00137 -0.00325
Ca1 -0.00016 0.00043 0.00054
Ca2 0.00641 -0.00665 -0.01286
Ca3 0.00114 0.00001 0.00070
Ca4 -0.00262 -0.00213 0.00667
Ca5 0.00173 -0.00220 0.00329
Ca6 0.00531 0.00497 -0.00885
Ca7 -0.00087 -0.00090 0.00162
Ca8 -0.01182 -0.00217 -0.01751
Ca9 -0.00077 0.00085 0.00224
Ca10 0.00059 -0.00084 -0.00150
Ca11 0.00100 0.00224 0.00113
Ca12 -0.00037 0.00117 -0.00159

S4 moved by 0.01500 0.00000 0.00000; energy -59130.444563
O1 -0.00325 0.00111 0.00137
O2 -0.00024 -0.00145 0.00179
O3 0.00558 0.01121 -0.01378
O4 0.00192 0.00130 -0.00002
O5 -0.00088 0.00084 -0.00112
O6 -0.00028 -0.00038 0.00025
O7 -0.00174 0.00225 0.00283
O8 -0.00189 0.00022 0.00451
O9 -0.00064 0.00050 0.00023
O10 0.00355 -0.00407 -0.00592
O11 0.00196 -0.00085 0.00035
O12 -0.00068 0.00193 0.00056
Al1 0.00139 -0.00230 -0.00029
Al2 -0.00156 -0.00030 0.00033
Al3 0.02631 0.00044 -0.04320
Al4 0.00285 0.00138 0.00351
Al5 0.00080 -0.00161 -0.00419
Al6 0.00116 -0.00210 0.00242
Al7 0.00312 -0.00105 -0.00239
Al8 -0.00093 0.00311 0.00038
Al9 -0.00446 -0.00014 -0.00346
Al10 -0.00072 -0.00322 0.00492
Al11 -0.00101 0.00034 -0.00223
Al12 0.00022 -0.00093 0.00134
S1 -0.00022 0.00133 -0.00144
S2 -0.00290 0.00226 0.00126
S3 0.00019 -0.00025 -0.00146
S4 -0.09529 -0.00089 0.04705
S5 -0.00081 -0.00014 -0.00112
S6 -0.00235 -0.00107 0.00064
S7 -0.00044 -0.00158 0.00019
S8 0.00027 -0.00275 0.00235
S9 0.00038 -0.00123 -0.00330
S10 0.02779 -0.00045 0.00189
S11 -0.00014 0.00011 -0.00027
S12 0.00048 0.00132 0.00200
Cl1 0.00041 0.00008 -0.00047
Cl2 -0.00258 -0.00061 0.00005
Cl3 -0.00069 0.00052 0.00105
Cl4 -0.00215 -0.00086 0.00195
Cl5 0.00068 0.00067 -0.00189
Cl6 0.00150 -0.00072 -0.00025
Cl7 -0.00101 0.00046 -0.00135
Cl8 0.00311 0.00162 -0.00129
Cl9 -0.00017 0.00061 -0.00165
Cl10 0.00203 -0.00129 0.00022
Cl11 -0.00104 -0.00101 0.00065
Cl12 0.00101 0.00167 -0.00135
Ca1 0.02023 0.00313 0.01573
Ca2 -0.00090 -0.00100 0.00067
Ca3 0.00103 0.00199 -0.00124
Ca4 -0.00156 -0.00129 0.00123
Ca5 0.00192 -0.00114 0.00073
Ca6 0.00125 0.00090 0.00116
Ca7 -0.00138 -0.00113 -0.00060
Ca8 -0.00114 -0.00117 0.00101
Ca9 0.00643 0.00769 -0.00351
Ca10 0.00019 -0.00004 0.00012
Ca11 0.01434 -0.01273 -0.00798
Ca12 0.00094 0.00075 0.00106

S4 moved by -0.01500 0.00000 0.00000; energy -59130.444546
O1 -0.00205 0.00136 0.00101
O2 0.00106 0.00111 -0.00135
O3 -0.00137 -0.00606 0.00717
O4 0.00149 0.00255 -0.00053
O5 -0.00417 0.00059 -0.00128
O6 0.00001 -0.00051 -0.00012
O7 -0.00155 0.00266 0.00220
O8 0.00137 -0.00060 -0.00884
O9 0.00009 -0.00092 0.00041
O10 -0.00671 0.00341 0.00689
O11 -0.00031 -0.00078 -0.00056
O12 -0.00298 0.00020 0.00007
Al1 -0.00673 0.00357 0.00106
Al2 -0.00243 -0.00039 0.00042
Al3 -0.02629 -0.00137 0.04152
Al4 0.00043 -0.00388 -0.00003
Al5 0.00128 -0.00138 -0.00356
Al6 0.00164 0.00043 0.00412
Al7 0.00434 -0.00198 -0.00007
Al8 0.00069 0.00173 0.00338
Al9 0.00499 0.00115 0.00161
Al10 0.00600 -0.00244 0.00060
Al11 -0.00029 0.00014 -0.00017
Al12 0.00072 0.00013 0.00145
S1 -0.00008 0.00139 -0.00138
S2 0.00210 -0.00390 0.00014
S3 0.00035 0.00024 -0.00013
S4 0.09685 -0.00111 -0.04631
S5 -0.00112 -0.00047 -0.00164
S6 0.00348 0.00058 0.00107
S7 -0.00067 -0.00146 -0.00021
S8 -0.00090 0.00020 0.00018
S9 0.00029 -0.00115 -0.00082
S10 -0.02756 -0.00039 -0.00004
S11 -0.00023 -0.00007 -0.00012
S12 -0.00133 -0.00044 0.00010
Cl1 0.00037 0.00015 -0.00016
Cl2 0.00060 -0.00021 0.00366
Cl3 -0.00072 0.00059 0.00115
Cl4 0.00019 0.00043 0.00009
Cl5 0.00066 0.00072 -0.00158
Cl6 0.00159 -0.00073 -0.00008
Cl7 -0.00104 0.00052 -0.00115
Cl8 -0.00186 -0.00130 -0.00029
Cl9 -0.00015 0.00064 -0.00149
Cl10 -0.00099 0.00010 0.00132
Cl11 -0.00103 -0.00116 0.00105
Cl12 0.00166 0.00120 -0.00082
Ca1 -0.01937 -0.00191 -0.01860
Ca2 -0.00059 -0.00111 0.00040
Ca3 0.00074 0.00296 -0.00255
Ca4 -0.00152 -0.00184 0.00076
Ca5 0.00149 -0.00125 0.00090
Ca6 0.00198 0.00082 0.00066
Ca7 -0.00058 -0.00037 -0.00074
Ca8 -0.00155 -0.00128 0.00067
Ca9 -0.00810 -0.00688 0.00270
Ca10 -0.00019 0.00041 -0.00039
Ca11 -0.01300 0.01664 0.00746
Ca12 0.00101 0.00070 0.00079

S4 moved by -0.00317 0.01466 0.00001; energy -59130.444677
O1 -0.00243 0.00089 0.00301
O2 -0.00159 0.00171 -0.00319
O3 0.00975 0.00430 -0.01269
O4 0.00137 0.00305 0.00046
O5 -0.00264 -0.00086 -0.00125
O6 0.00125 0.00132 0.00145
O7 -0.00242 0.00610 0.00384
O8 0.00099 -0.00546 -0.00127
O9 -0.00002 0.00169 -0.00134
O10 -0.00654 -0.00016 0.00603
O11 0.00090 -0.00119 0.00008
O12 -0.00150 0.00204 -0.00038
Al1 -0.00398 -0.00386 0.00568
Al2 -0.00116 -0.00220 0.00020
Al3 -0.00589 0.01142 0.00907
Al4 0.00182 -0.00256 -0.00097
Al5 -0.00053 -0.00383 -0.00998
Al6 0.00074 0.00024 0.00144
Al7 0.00499 -0.00432 -0.00010
Al8 0.00043 0.00495 0.00422
Al9 0.00239 0.00320 0.00011
Al10 0.00071 -0.00183 0.00479
Al11 -0.00105 -0.00053 -0.00138
Al12 -0.00017 -0.00241 0.00165
S1 -0.00022 0.00168 -0.00123
S2 0.00079 0.01420 0.00179
S3 0.00023 -0.00004 0.00012
S4 0.02190 -0.07626 -0.01815
S5 -0.00089 -0.00051 -0.00103
S6 0.00035 0.02056 0.00574
S7 -0.00064 -0.00178 -0.00043
S8 -0.00114 0.00212 0.00017
S9 0.00043 -0.00155 -0.00303
S10 -0.00545 -0.00510 -0.00031
S11 -0.00014 0.00037 -0.00018
S12 0.00069 0.00293 0.00098
Cl1 0.00037 0.00007 -0.00021
Cl2 -0.00069 -0.00079 0.00527
Cl3 -0.00120 0.00129 0.00132
Cl4 -0.00116 0.00023 -0.00272
Cl5 0.00066 0.00087 -0.00168
Cl6 0.00166 -0.00081 -0.00034
Cl7 -0.00107 0.00050 -0.00130
Cl8 -0.00097 -0.00023 0.00004
Cl9 -0.00015 0.00081 -0.00146
Cl10 0.00080 -0.00162 0.00019
Cl11 -0.00101 -0.00121 0.00088
Cl12 0.00145 0.00247 -0.00144
Ca1 -0.00042 0.00417 -0.00139
Ca2 -0.00061 -0.00139 0.00032
Ca3 0.00087 0.00416 -0.00206
Ca4 -0.00121 -0.00239 0.00132
Ca5 0.00449 -0.00599 0.00232
Ca6 0.00157 0.00147 0.00102
Ca7 -0.00274 -0.00339 -0.00196
Ca8 -0.00146 -0.00142 0.00062
Ca9 0.00356 0.01123 -0.00242
Ca10 0.00002 -0.00008 -0.00004
Ca11 -0.01506 0.02317 0.00905
Ca12 0.00097 0.00053 0.00077

S4 moved by 0.00317 -0.01466 -0.00001; energy -59130.444705
O1 -0.00286 0.00160 -0.00063
O2 0.00239 -0.00202 0.00358
O3 -0.00539 0.00072 0.00615
O4 0.00205 0.00081 -0.00101
O5 -0.00243 0.00227 -0.00112
O6 -0.00154 -0.00221 -0.00133
O7 -0.00086 -0.00121 0.00114
O8 -0.00156 0.00509 -0.00309
O9 -0.00053 -0.00212 0.00196
O10 0.00341 -0.00042 -0.00496
O11 0.00074 -0.00041 -0.00028
O12 -0.00218 0.00007 0.00100
Al1 -0.00143 0.00511 -0.00483
Al2 -0.00284 0.00150 0.00057
Al3 0.00581 -0.01218 -0.00938
Al4 0.00144 0.00004 0.00444
Al5 0.00263 0.00079 0.00230
Al6 0.00209 -0.00189 0.00510
Al7 0.00249 0.00130 -0.00235
Al8 -0.00065 -0.00010 -0.00045
Al9 -0.00182 -0.00223 -0.00205
Al10 0.00459 -0.00380 0.00071
Al11 -0.00025 0.00097 -0.00100
Al12 0.00111 0.00162 0.00116
S1 -0.00008 0.00104 -0.00161
S2 -0.00152 -0.01540 -0.00035
S3 0.00031 0.00004 -0.00170
S4 -0.01906 0.07422 0.01847
S5 -0.00104 -0.00010 -0.00174
S6 0.00078 -0.02166 -0.00419
S7 -0.00047 -0.00127 0.00040
S8 0.00049 -0.00470 0.00237
S9 0.00024 -0.00083 -0.00109
S10 0.00590 0.00428 0.00211
S11 -0.00023 -0.00033 -0.00022
S12 -0.00152 -0.00199 0.00111
Cl1 0.00041 0.00016 -0.00042
Cl2 -0.00128 -0.00004 -0.00152
Cl3 -0.00021 -0.00017 0.00090
Cl4 -0.00079 -0.00063 0.00477
Cl5 0.00068 0.00053 -0.00179
Cl6 0.00143 -0.00064 0.00001
Cl7 -0.00098 0.00048 -0.00121
Cl8 0.00219 0.00051 -0.00161
Cl9 -0.00017 0.00043 -0.00168
Cl10 0.00022 0.00043 0.00135
Cl11 -0.00107 -0.00097 0.00082
Cl12 0.00122 0.00041 -0.00072
Ca1 0.00037 -0.00311 -0.00257
Ca2 -0.00088 -0.00073 0.00075
Ca3 0.00091 0.00081 -0.00171
Ca4 -0.00186 -0.00076 0.00067
Ca5 -0.00107 0.00358 -0.00074
Ca6 0.00167 0.00024 0.00080
Ca7 0.00075 0.00189 0.00057
Ca8 -0.00123 -0.00103 0.00107
Ca9 -0.00535 -0.01024 0.00156
Ca10 -0.00002 0.00045 -0.00022
Ca11 0.01586 -0.01912 -0.00938
Ca12 0.00098 0.00091 0.00109

S4 moved by -0.00205 -0.00226 0.01469; energy -59130.443716
O1 -0.00260 0.00418 0.00047
O2 0.00353 -0.00606 0.00081
O3 -0.01125 -0.01245 0.01267
O4 0.00134 0.00340 -0.00088
O5 -0.00223 0.00033 -0.00179
O6 -0.00012 -0.00053 -0.00118
O7 -0.00109 0.00147 0.00116
O8 0.00789 0.00254 0.01827
O9 -0.00009 -0.00249 0.00026
O10 -0.01107 0.00564 0.00637
O11 0.00165 0.00154 -0.00215
O12 -0.00336 -0.00186 -0.00004
Al1 -0.00415 0.01390 0.00338
Al2 -0.00247 0.00014 -0.00007
Al3 -0.03998 -0.00570 0.13105
Al4 0.00159 -0.00633 -0.00167
Al5 0.00079 -0.00295 -0.00163
Al6 -0.00220 -0.00888 0.00003
Al7 0.00201 0.00180 0.00299
Al8 -0.00522 0.00832 -0.00346
Al9 0.00368 0.00073 0.00650
Al10 0.00798 -0.00124 -0.00240
Al11 -0.00077 -0.00187 0.00251
Al12 0.00068 0.00148 0.00100
S1 0.00003 0.00136 -0.00060
S2 -0.00028 -0.00457 -0.00569
S3 0.00031 0.00053 0.00135
S4 0.05713 0.00260 -0.20322
S5 -0.00026 0.00102 0.00123
S6 0.00098 0.00338 -0.00456
S7 -0.00003 -0.00276 0.00245
S8 -0.00031 -0.00023 -0.00227
S9 0.00006 -0.00165 0.00145
S10 -0.00478 -0.00074 -0.01043
S11 -0.00029 -0.00025 0.00067
S12 -0.00173 -0.00062 -0.00193
Cl1 -0.00021 0.00059 0.00174
Cl2 -0.00201 0.00354 0.00978
Cl3 -0.00055 0.00034 0.00043
Cl4 0.00016 -0.00540 0.00948
Cl5 0.00050 0.00043 -0.00039
Cl6 0.00125 -0.00156 0.00175
Cl7 -0.00063 0.00032 0.00042
Cl8 0.00093 0.00301 -0.00101
Cl9 -0.00021 0.00085 -0.00069
Cl10 0.00050 -0.00113 0.00153
Cl11 -0.00053 -0.00101 0.00297
Cl12 0.00129 0.00040 -0.00173
Ca1 0.01091 0.00169 0.01773
Ca2 -0.00085 -0.00163 -0.00112
Ca3 0.00208 0.00297 -0.00744
Ca4 -0.00174 0.00101 -0.00151
Ca5 0.00164 -0.00064 0.00241
Ca6 0.00170 0.00073 -0.00181
Ca7 0.00005 -0.00141 0.00165
Ca8 -0.00110 -0.00113 -0.00157
Ca9 -0.00483 -0.00290 0.00951
Ca10 -0.00010 0.00115 -0.00252
Ca11 -0.00445 0.00571 0.01107
Ca12 0.00086 0.00084 -0.00138

S4 moved by 0.00205 0.00226 -0.01469; energy -59130.443635
O1 -0.00269 -0.00176 0.00193
O2 -0.00278 0.00584 -0.00036
O3 0.01587 0.01786 -0.01956
O4 0.00209 0.00042 0.00035
O5 -0.00284 0.00109 -0.00057
O6 -0.00015 -0.00037 0.00134
O7 -0.00221 0.00344 0.00390
O8 -0.00865 -0.00297 -0.02317
O9 -0.00047 0.00209 0.00039
O10 0.00809 -0.00635 -0.00538
O11 -0.00003 -0.00319 0.00199
O12 -0.00028 0.00403 0.00068
Al1 -0.00119 -0.01288 -0.00269
Al2 -0.00151 -0.00083 0.00080
Al3 0.04404 0.00452 -0.14218
Al4 0.00167 0.00390 0.00517
Al5 0.00131 -0.00001 -0.00618
Al6 0.00509 0.00737 0.00655
Al7 0.00547 -0.00488 -0.00555
Al8 0.00509 -0.00360 0.00727
Al9 -0.00318 0.00025 -0.00858
Al10 -0.00277 -0.00443 0.00796
Al11 -0.00053 0.00235 -0.00497
Al12 0.00026 -0.00231 0.00178
S1 -0.00033 0.00135 -0.00223
S2 -0.00051 0.00290 0.00718
S3 0.00023 -0.00054 -0.00295
S4 -0.06066 -0.00384 0.21502
S5 -0.00168 -0.00166 -0.00403
S6 0.00016 -0.00390 0.00633
S7 -0.00109 -0.00026 -0.00251
S8 -0.00032 -0.00235 0.00485
S9 0.00062 -0.00072 -0.00561
S10 0.00535 -0.00007 0.01231
S11 -0.00008 0.00028 -0.00106
S12 0.00089 0.00151 0.00404
Cl1 0.00100 -0.00037 -0.00238
Cl2 0.00003 -0.00428 -0.00595
Cl3 -0.00085 0.00076 0.00176
Cl4 -0.00206 0.00491 -0.00730
Cl5 0.00084 0.00097 -0.00309
Cl6 0.00184 0.00011 -0.00210
Cl7 -0.00143 0.00065 -0.00293
Cl8 0.00034 -0.00271 -0.00059
Cl9 -0.00011 0.00040 -0.00246
Cl10 0.00052 -0.00007 0.00000
Cl11 -0.00155 -0.00116 -0.00129
Cl12 0.00137 0.00247 -0.00043
Ca1 -0.01009 -0.00048 -0.02110
Ca2 -0.00064 -0.00047 0.00220
Ca3 -0.00030 0.00197 0.00369
Ca4 -0.00133 -0.00413 0.00354
Ca5 0.00177 -0.00173 -0.00079
Ca6 0.00154 0.00099 0.00365
Ca7 -0.00201 -0.00006 -0.00300
Ca8 -0.00159 -0.00131 0.00328
Ca9 0.00312 0.00379 -0.01047
Ca10 0.00010 -0.00079 0.00226
Ca11 0.00613 -0.00239 -0.01205
Ca12 0.00109 0.00060 0.00325

S5 moved by 0.01500 0.00000 0.00000; energy -59130.444529
O1 0.00644 -0.00574 0.01297
O2 0.00006 0.00029 0.00006
O3 0.00290 0.00304 -0.00366
O4 0.00343 0.00196 -0.00066
O5 -0.00268 -0.00081 -0.00289
O6 -0.00120 -0.00061 -0.00001
O7 -0.00139 0.00148 0.00247
O8 0.00076 0.00576 0.00611
O9 -0.00016 -0.00021 0.00005
O10 0.00031 -0.00001 0.00047
O11 -0.00017 0.00038 -0.00848
O12 -0.00197 0.00081 0.00003
Al1 -0.00288 0.00030 0.00057
Al2 -0.00281 -0.00014 0.00108
Al3 -0.00270 -0.00108 -0.00218
Al4 -0.00486 -0.00240 0.00440
Al5 0.00283 0.00186 -0.00655
Al6 0.02709 -0.00232 0.04883
Al7 0.00418 -0.00113 -0.00113
Al8 0.00351 0.00001 0.00291
Al9 -0.00105 0.00146 0.00087
Al10 0.00189 -0.00213 0.00341
Al11 -0.00106 -0.00170 -0.00029
Al12 0.00056 -0.00021 0.00206
S1 0.00075 0.00161 -0.00198
S2 -0.00034 -0.00071 0.00072
S3 0.02811 0.00058 -0.00066
S4 0.00060 -0.00061 0.00170
S5 -0.09838 0.00715 -0.05269
S6 0.00036 -0.00043 0.00221
S7 -0.00215 -0.00089 -0.00053
S8 -0.00039 -0.00140 0.00128
S9 0.00133 -0.00187 -0.00289
S10 0.00034 -0.00060 0.00050
S11 -0.00090 0.00035 -0.00052
S12 -0.00031 0.00076 0.00071
Cl1 0.00039 0.00013 -0.00021
Cl2 -0.00100 -0.00043 0.00197
Cl3 -0.00068 0.00062 0.00117
Cl4 -0.00091 -0.00021 0.00112
Cl5 0.00271 -0.00016 -0.00118
Cl6 0.00246 0.00020 -0.00043
Cl7 -0.00219 -0.00009 0.00209
Cl8 0.00063 0.00012 -0.00077
Cl9 -0.00145 -0.00030 -0.00192
Cl10 0.00047 -0.00059 0.00085
Cl11 -0.00075 -0.00162 0.00130
Cl12 0.00132 0.00139 -0.00094
Ca1 -0.00016 0.00050 -0.00205
Ca2 0.00969 0.01014 0.00524
Ca3 0.00086 0.00222 -0.00206
Ca4 -0.00209 -0.00168 0.00071
Ca5 0.00144 -0.00098 0.00063
Ca6 0.01088 -0.00781 0.00531
Ca7 -0.00092 -0.00078 -0.00071
Ca8 0.01749 -0.00698 -0.01780
Ca9 -0.00024 0.00051 -0.00058
Ca10 -0.00014 0.00014 -0.00026
Ca11 0.00110 0.00155 -0.00059
Ca12 0.00101 0.00125 0.00080

S5 moved by -0.01500 0.00000 0.00000; energy -59130.444553
O1 -0.01177 0.00811 -0.01043
O2 0.00073 -0.00062 0.00038
O3 0.00142 0.00206 -0.00289
O4 0.00000 0.00190 0.00012
O5 -0.00236 0.00222 0.00052
O6 0.00092 -0.00026 0.00014
O7 -0.00190 0.00342 0.00256
O8 -0.00147 -0.00616 -0.01058
O9 -0.00039 -0.00021 0.00058
O10 -0.00344 -0.00061 0.00061
O11 0.00190 -0.00200 0.00817
O12 -0.00169 0.00133 0.00061
Al1 -0.00248 0.00089 0.00023
Al2 -0.00119 -0.00055 -0.00035
Al3 0.00302 0.00021 0.00106
Al4 0.00811 -0.00008 -0.00098
Al5 -0.00070 -0.00486 -0.00115
Al6 -0.02476 0.00076 -0.04208
Al7 0.00330 -0.00191 -0.00135
Al8 -0.00370 0.00487 0.00089
Al9 0.00156 -0.00042 -0.00278
Al10 0.00335 -0.00352 0.00210
Al11 -0.00027 0.00211 -0.00208
Al12 0.00037 -0.00061 0.00073
S1 -0.00104 0.00109 -0.00083
S2 -0.00044 -0.00082 0.00071
S3 -0.02790 -0.00062 -0.00095
S4 0.00028 -0.00083 0.00018
S5 0.09735 -0.00747 0.05130
S6 0.00078 -0.00020 -0.00053
S7 0.00104 -0.00221 0.00052
S8 -0.00025 -0.00118 0.00128
S9 -0.00066 -0.00050 -0.00123
S10 0.00012 -0.00023 0.00133
S11 0.00054 -0.00030 0.00014
S12 -0.00052 0.00015 0.00138
Cl1 0.00039 0.00010 -0.00042
Cl2 -0.00099 -0.00042 0.00172
Cl3 -0.00073 0.00049 0.00102
Cl4 -0.00104 -0.00019 0.00090
Cl5 -0.00137 0.00156 -0.00229
Cl6 0.00063 -0.00163 0.00008
Cl7 0.00013 0.00109 -0.00464
Cl8 0.00062 0.00017 -0.00082
Cl9 0.00112 0.00153 -0.00122
Cl10 0.00057 -0.00060 0.00067
Cl11 -0.00133 -0.00054 0.00039
Cl12 0.00134 0.00148 -0.00123
Ca1 0.00032 0.00055 -0.00179
Ca2 -0.01144 -0.01277 -0.00450
Ca3 0.00091 0.00272 -0.00169
Ca4 -0.00097 -0.00145 0.00131
Ca5 0.00197 -0.00141 0.00098
Ca6 -0.00796 0.01003 -0.00382
Ca7 -0.00106 -0.00071 -0.00065
Ca8 -0.01961 0.00428 0.01854
Ca9 -0.00116 0.00072 -0.00048
Ca10 0.00014 0.00023 -0.00002
Ca11 0.00074 0.00163 -0.00042
Ca12 0.00094 0.00021 0.00104

S5 moved by -0.00317 0.01466 0.00001; energy -59130.444822
O1 -0.01288 0.00202 -0.00957
O2 0.00078 0.00185 0.00201
O3 0.00228 0.00340 -0.00232
O4 0.00130 0.00193 -0.00092
O5 -0.00512 0.00270 0.00262
O6 0.00021 0.00052 -0.00162
O7 -0.00179 0.00425 0.00185
O8 0.00713 0.00102 0.00852
O9 0.00021 0.00151 -0.00071
O10 -0.00182 -0.00250 0.00021
O11 0.00184 -0.00730 -0.00029
O12 -0.00250 0.00380 0.00029
Al1 -0.00322 -0.00145 -0.00022
Al2 -0.00214 -0.00206 0.00110
Al3 -0.00260 0.00081 -0.00301
Al4 0.00505 0.00232 0.00131
Al5 0.00118 -0.00417 -0.00016
Al6 -0.00601 0.01628 -0.00952
Al7 0.00411 -0.00390 -0.00194
Al8 -0.00139 -0.00430 -0.00390
Al9 0.00142 0.00356 -0.00392
Al10 0.00429 -0.00535 0.00164
Al11 -0.00118 0.00147 0.00121
Al12 0.00034 -0.00354 0.00410
S1 0.00085 0.00371 -0.00191
S2 -0.00033 -0.00033 0.00105
S3 -0.00499 -0.00457 -0.00099
S4 0.00056 -0.00091 0.00212
S5 0.02765 -0.05597 0.00716
S6 0.00065 -0.00046 -0.00068
S7 -0.00006 0.01016 -0.00142
S8 -0.00042 -0.00080 0.00143
S9 -0.00069 0.00038 -0.00146
S10 0.00022 -0.00080 0.00152
S11 0.00041 0.00559 -0.00038
S12 -0.00045 0.00025 0.00073
Cl1 0.00037 0.00066 -0.00059
Cl2 -0.00100 -0.00027 0.00195
Cl3 -0.00070 0.00047 0.00122
Cl4 -0.00100 -0.00038 0.00102
Cl5 0.00073 0.00008 -0.00040
Cl6 0.00091 -0.00203 -0.00023
Cl7 -0.00144 -0.00112 -0.00571
Cl8 0.00061 0.00037 -0.00066
Cl9 -0.00077 0.00321 0.00117
Cl10 0.00057 -0.00065 0.00076
Cl11 -0.00149 0.00025 0.00027
Cl12 0.00134 0.00138 -0.00108
Ca1 0.00001 0.00035 -0.00225
Ca2 0.00489 0.01173 0.00499
Ca3 0.00091 0.00247 -0.00157
Ca4 -0.00091 -0.00027 0.00093
Ca5 0.00182 -0.00163 0.00085
Ca6 -0.00793 0.01617 -0.00378
Ca7 -0.00101 -0.00102 -0.00095
Ca8 -0.00966 0.00539 0.00945
Ca9 -0.00088 0.00142 -0.00041
Ca10 -0.00218 -0.00313 0.00031
Ca11 0.00105 0.00121 -0.00087
Ca12 0.00287 -0.00380 0.00168

S5 moved by 0.00317 -0.01466 -0.00001; energy -59130.444832
O1 0.00759 0.00054 0.01196
O2 0.00002 -0.00217 -0.00155
O3 0.00204 0.00170 -0.00423
O4 0.00211 0.00194 0.00037
O5 0.00004 -0.00127 -0.00494
O6 -0.00048 -0.00140 0.00177
O7 -0.00150 0.00067 0.00318
O8 -0.00769 -0.00148 -0.01294
O9 -0.00076 -0.00192 0.00135
O10 -0.00131 0.00186 0.00086
O11 -0.00014 0.00568 -0.00003
O12 -0.00116 -0.00166 0.00035
Al1 -0.00214 0.00264 0.00102
Al2 -0.00185 0.00135 -0.00037
Al3 0.00291 -0.00167 0.00189
Al4 -0.00175 -0.00482 0.00218
Al5 0.00091 0.00113 -0.00754
Al6 0.00842 -0.01756 0.01509
Al7 0.00337 0.00085 -0.00056
Al8 0.00115 0.00910 0.00762
Al9 -0.00089 -0.00251 0.00199
Al10 0.00098 -0.00030 0.00387
Al11 -0.00013 -0.00106 -0.00360
Al12 0.00059 0.00273 -0.00133
S1 -0.00115 -0.00097 -0.00091
S2 -0.00045 -0.00120 0.00039
S3 0.00555 0.00458 -0.00056
S4 0.00031 -0.00053 -0.00024
S5 -0.02804 0.05425 -0.00797
S6 0.00049 -0.00017 0.00235
S7 -0.00105 -0.01299 0.00138
S8 -0.00022 -0.00178 0.00113
S9 0.00135 -0.00275 -0.00266
S10 0.00024 -0.00004 0.00031
S11 -0.00080 -0.00561 0.00000
S12 -0.00038 0.00066 0.00137
Cl1 0.00041 -0.00043 -0.00005
Cl2 -0.00099 -0.00058 0.00174
Cl3 -0.00071 0.00064 0.00098
Cl4 -0.00096 -0.00002 0.00100
Cl5 0.00059 0.00133 -0.00307
Cl6 0.00217 0.00058 -0.00011
Cl7 -0.00060 0.00210 0.00317
Cl8 0.00064 -0.00008 -0.00092
Cl9 0.00045 -0.00196 -0.00434
Cl10 0.00047 -0.00054 0.00077
Cl11 -0.00059 -0.00241 0.00141
Cl12 0.00132 0.00149 -0.00109
Ca1 0.00015 0.00071 -0.00160
Ca2 -0.00680 -0.01412 -0.00419
Ca3 0.00087 0.00248 -0.00217
Ca4 -0.00216 -0.00286 0.00108
Ca5 0.00159 -0.00077 0.00075
Ca6 0.01038 -0.01374 0.00509
Ca7 -0.00097 -0.00047 -0.00042
Ca8 0.00700 -0.00771 -0.00790
Ca9 -0.00053 -0.00018 -0.00065
Ca10 0.00218 0.00349 -0.00056
Ca11 0.00079 0.00196 -0.00014
Ca12 -0.00092 0.00523 0.00020

S5 moved by -0.00205 -0.00226 0.01469; energy -59130.443561
O1 0.01214 -0.00561 0.00955
O2 0.00029 0.00147 -0.00034
O3 0.00278 0.00443 -0.00403
O4 0.00061 -0.00051 -0.00227
O5 -0.00538 0.00645 -0.00093
O6 -0.00038 -0.00463 0.00000
O7 -0.00099 0.00047 0.00177
O8 0.00808 0.01009 0.00768
O9 -0.00035 -0.00058 -0.00113
O10 -0.00196 0.00072 -0.00005
O11 -0.00790 -0.00305 0.02311
O12 -0.00231 0.00146 -0.00115
Al1 -0.00282 -0.00052 0.00032
Al2 -0.00205 0.00231 0.00452
Al3 -0.00390 -0.00253 -0.00466
Al4 -0.00258 -0.00297 0.00941
Al5 0.00045 0.00413 -0.00783
Al6 0.04271 -0.00416 0.15830
Al7 0.00404 -0.00140 -0.00115
Al8 0.00014 -0.00854 0.00588
Al9 0.00582 -0.00621 -0.00579
Al10 0.00493 -0.00512 0.00661
Al11 0.00315 0.00850 -0.00537
Al12 0.00113 0.00214 0.00506
S1 0.00015 0.00167 -0.00444
S2 -0.00031 -0.00064 0.00141
S3 -0.00252 0.00065 -0.01248
S4 0.00065 -0.00030 0.00337
S5 -0.04217 0.00363 -0.23898
S6 0.00100 -0.00099 0.00359
S7 -0.00081 -0.00165 -0.00473
S8 -0.00044 -0.00139 0.00200
S9 0.00080 -0.00153 -0.00530
S10 -0.00027 0.00097 0.00385
S11 -0.00045 -0.00062 -0.00368
S12 -0.00087 -0.00118 0.00372
Cl1 0.00036 0.00008 -0.00061
Cl2 -0.00110 -0.00060 0.00310
Cl3 -0.00118 0.00112 0.00332
Cl4 -0.00090 -0.00103 0.00273
Cl5 -0.00094 0.00178 -0.00080
Cl6 0.00075 -0.00257 0.00109
Cl7 0.00397 -0.00389 0.01606
Cl8 0.00055 0.00037 0.00008
Cl9 -0.00041 0.00574 0.00024
Cl10 0.00069 -0.00078 0.00239
Cl11 -0.00083 -0.00186 0.00050
Cl12 0.00187 0.00159 0.00079
Ca1 0.00035 0.00065 -0.00444
Ca2 -0.00034 -0.00041 0.00878
Ca3 0.00076 0.00381 -0.00398
Ca4 -0.00347 -0.00235 -0.00380
Ca5 0.00171 -0.00037 -0.00135
Ca6 0.00385 -0.00089 0.01051
Ca7 -0.00101 -0.00061 -0.00291
Ca8 -0.01673 0.00430 0.02400
Ca9 -0.00085 0.00059 -0.00374
Ca10 0.00007 0.00027 0.00116
Ca11 0.00076 0.00092 -0.00219
Ca12 0.00163 -0.00084 0.00323

S5 moved by 0.00205 0.00226 -0.01469; energy -59130.443636
O1 -0.01719 0.00797 -0.00707
O2 0.00050 -0.00177 0.00076
O3 0.00156 0.00070 -0.00254
O4 0.00279 0.00433 0.00168
O5 0.00027 -0.00495 -0.00146
O6 0.00010 0.00368 0.00012
O7 -0.00229 0.00441 0.00322
O8 -0.00856 -0.01033 -0.01204
O9 -0.00020 0.00016 0.00173
O10 -0.00118 -0.00133 0.00110
O11 0.00938 0.00137 -0.02275
O12 -0.00136 0.00068 0.00175
Al1 -0.00254 0.00170 0.00051
Al2 -0.00195 -0.00298 -0.00371
Al3 0.00416 0.00163 0.00349
Al4 0.00581 0.00045 -0.00578
Al5 0.00163 -0.00706 0.00010
Al6 -0.03608 0.00273 -0.14223
Al7 0.00344 -0.00163 -0.00131
Al8 -0.00033 0.01324 -0.00201
Al9 -0.00520 0.00711 0.00383
Al10 0.00035 -0.00055 -0.00102
Al11 -0.00440 -0.00793 0.00295
Al12 -0.00019 -0.00292 -0.00218
S1 -0.00044 0.00105 0.00159
S2 -0.00047 -0.00090 0.00003
S3 0.00318 -0.00062 0.01086
S4 0.00023 -0.00114 -0.00147
S5 0.03512 -0.00419 0.22737
S6 0.00014 0.00035 -0.00189
S7 -0.00031 -0.00145 0.00468
S8 -0.00020 -0.00119 0.00055
S9 -0.00013 -0.00085 0.00114
S10 0.00072 -0.00178 -0.00198
S11 0.00009 0.00069 0.00326
S12 0.00003 0.00206 -0.00159
Cl1 0.00042 0.00015 -0.00002
Cl2 -0.00089 -0.00024 0.00060
Cl3 -0.00023 -0.00001 -0.00110
Cl4 -0.00106 0.00062 -0.00070
Cl5 0.00232 -0.00041 -0.00265
Cl6 0.00234 0.00113 -0.00142
Cl7 -0.00610 0.00501 -0.01902
Cl8 0.00070 -0.00007 -0.00166
Cl9 0.00008 -0.00453 -0.00339
Cl10 0.00035 -0.00041 -0.00085
Cl11 -0.00125 -0.00031 0.00121
Cl12 0.00080 0.00129 -0.00294
Ca1 -0.00018 0.00040 0.00056
Ca2 -0.00114 -0.00172 -0.00772
Ca3 0.00102 0.00114 0.00020
Ca4 0.00040 -0.00078 0.00578
Ca5 0.00171 -0.00201 0.00294
Ca6 -0.00076 0.00276 -0.00872
Ca7 -0.00098 -0.00087 0.00153
Ca8 0.01521 -0.00717 -0.02331
Ca9 -0.00056 0.00065 0.00263
Ca10 -0.00007 0.00010 -0.00144
Ca11 0.00108 0.00225 0.00116
Ca12 0.00032 0.00229 -0.00139

S6 moved by 0.01500 0.00000 0.00000; energy -59130.444743
O1 -0.01192 0.00259 0.00213
O2 0.00033 -0.00101 -0.00003
O3 0.00224 0.00220 -0.00336
O4 0.00632 0.00140 -0.00355
O5 -0.00209 0.00024 -0.00087
O6 0.00631 0.00715 0.00886
O7 -0.00461 -0.00297 -0.00260
O8 -0.00082 -0.00085 -0.00198
O9 0.00120 0.00014 -0.00002
O10 0.00118 0.00307 -0.00187
O11 0.00571 -0.00342 0.00296
O12 -0.00245 0.00133 0.00018
Al1 -0.00290 0.00111 0.00157
Al2 -0.00375 0.00099 0.00292
Al3 0.00180 -0.00183 -0.00086
Al4 0.00235 -0.00270 0.00624
Al5 0.02682 0.01711 0.03875
Al6 0.00297 0.00051 -0.00040
Al7 0.00542 0.00033 -0.00193
Al8 0.00001 0.00316 0.00191
Al9 -0.00304 0.00171 -0.00137
Al10 0.00222 -0.00289 0.00285
Al11 -0.01230 -0.00022 -0.00243
Al12 -0.00027 -0.00400 -0.00023
S1 -0.00006 0.00127 -0.00206
S2 0.00063 -0.00223 -0.00019
S3 0.00006 0.00003 -0.00092
S4 -0.00247 -0.00160 0.00080
S5 -0.00117 -0.00028 -0.00097
S6 -0.07150 0.01566 -0.03763
S7 -0.00059 -0.00166 -0.00006
S8 -0.00201 0.00011 0.00077
S9 0.00035 -0.00114 -0.00216
S10 0.00115 -0.00133 0.00134
S11 -0.00005 0.00035 0.00056
S12 0.01970 0.00227 0.00057
Cl1 0.00040 0.00001 -0.00045
Cl2 -0.00104 -0.00065 0.00186
Cl3 0.00038 0.00090 0.00268
Cl4 -0.00125 0.00024 0.00118
Cl5 0.00062 0.00073 -0.00171
Cl6 0.00148 -0.00064 -0.00019
Cl7 -0.00098 0.00059 -0.00112
Cl8 0.00070 -0.00028 -0.00074
Cl9 -0.00018 0.00059 -0.00146
Cl10 0.00137 -0.00154 -0.00101
Cl11 -0.00107 -0.00107 0.00083
Cl12 0.00037 0.00258 -0.00313
Ca1 -0.00037 0.00072 -0.00175
Ca2 -0.00101 -0.00110 0.00049
Ca3 0.00141 0.00265 -0.00155
Ca4 -0.00102 -0.00196 0.00047
Ca5 0.01161 -0.02453 0.01566
Ca6 0.00155 0.00090 0.00090
Ca7 -0.00193 -0.00115 -0.00038
Ca8 -0.00123 -0.00132 0.00074
Ca9 0.02298 -0.01408 -0.01869
Ca10 -0.00016 0.00022 -0.00005
Ca11 0.00139 0.00273 -0.00047
Ca12 0.00120 0.00082 0.00097

S6 moved by -0.01500 0.00000 0.00000; energy -59130.444727
O1 0.00666 -0.00019 0.00048
O2 0.00046 0.00071 0.00047
O3 0.00209 0.00292 -0.00320
O4 -0.00289 0.00242 0.00292
O5 -0.00297 0.00119 -0.00152
O6 -0.00659 -0.00816 -0.00885
O7 0.00126 0.00794 0.00768
O8 0.00022 0.00045 -0.00249
O9 -0.00177 -0.00056 0.00065
O10 -0.00432 -0.00366 0.00290
O11 -0.00412 0.00184 -0.00323
O12 -0.00120 0.00081 0.00045
Al1 -0.00245 0.00007 -0.00075
Al2 -0.00018 -0.00166 -0.00217
Al3 -0.00150 0.00097 -0.00027
Al4 0.00099 0.00023 -0.00275
Al5 -0.02401 -0.01988 -0.04622
Al6 -0.00021 -0.00208 0.00698
Al7 0.00204 -0.00342 -0.00057
Al8 -0.00021 0.00164 0.00188
Al9 0.00360 -0.00074 -0.00055
Al10 0.00304 -0.00277 0.00269
Al11 0.01104 0.00071 0.00010
Al12 0.00119 0.00320 0.00303
S1 -0.00024 0.00145 -0.00076
S2 -0.00141 0.00069 0.00162
S3 0.00047 -0.00004 -0.00066
S4 0.00335 0.00010 0.00104
S5 -0.00075 -0.00035 -0.00180
S6 0.07253 -0.01670 0.03763
S7 -0.00051 -0.00138 0.00002
S8 0.00137 -0.00263 0.00176
S9 0.00032 -0.00124 -0.00198
S10 -0.00070 0.00052 0.00049
S11 -0.00031 -0.00032 -0.00096
S12 -0.02051 -0.00145 0.00163
Cl1 0.00038 0.00021 -0.00018
Cl2 -0.00095 -0.00019 0.00183
Cl3 -0.00179 0.00021 -0.00048
Cl4 -0.00070 -0.00064 0.00087
Cl5 0.00072 0.00067 -0.00176
Cl6 0.00161 -0.00081 -0.00014
Cl7 -0.00107 0.00039 -0.00138
Cl8 0.00055 0.00058 -0.00085
Cl9 -0.00014 0.00066 -0.00168
Cl10 -0.00035 0.00036 0.00256
Cl11 -0.00101 -0.00111 0.00086
Cl12 0.00231 0.00029 0.00096
Ca1 0.00053 0.00032 -0.00211
Ca2 -0.00047 -0.00101 0.00059
Ca3 0.00036 0.00229 -0.00222
Ca4 -0.00205 -0.00116 0.00152
Ca5 -0.00820 0.02166 -0.01366
Ca6 0.00169 0.00082 0.00093
Ca7 -0.00007 -0.00032 -0.00099
Ca8 -0.00146 -0.00112 0.00095
Ca9 -0.02504 0.01602 0.01855
Ca10 0.00017 0.00014 -0.00021
Ca11 0.00046 0.00042 -0.00054
Ca12 0.00075 0.00062 0.00089

S6 moved by -0.00317 0.01466 0.00001; energy -59130.444270
O1 0.00118 -0.00562 -0.00732
O2 -0.00073 0.00309 0.00117
O3 0.00263 0.00554 -0.00400
O4 -0.00020 -0.00093 0.00124
O5 -0.00227 0.00276 -0.00212
O6 0.00372 -0.00302 0.00212
O7 -0.00318 0.01113 0.01340
O8 -0.00104 0.00164 -0.00418
O9 -0.00122 0.00045 0.00088
O10 0.00135 0.00139 -0.00285
O11 -0.00345 -0.00111 -0.00330
O12 -0.00028 0.00320 0.00191
Al1 -0.00200 -0.00263 -0.00003
Al2 0.00253 0.00081 -0.00404
Al3 -0.00188 -0.00695 0.00390
Al4 0.00008 0.00232 0.00319
Al5 0.01232 0.04643 0.06293
Al6 0.00185 -0.00092 0.00864
Al7 0.00312 -0.00751 -0.00362
Al8 0.00011 -0.00053 0.00212
Al9 0.00027 -0.00128 -0.00021
Al10 0.00215 -0.00553 0.00281
Al11 0.00237 0.00612 0.00025
Al12 -0.00050 -0.00107 -0.00047
S1 -0.00043 0.00116 0.00001
S2 -0.00163 0.00289 0.00145
S3 0.00050 -0.00028 -0.00138
S4 0.00026 0.02063 0.00781
S5 -0.00103 -0.00049 -0.00218
S6 0.03159 -0.12957 -0.06258
S7 -0.00050 -0.00091 0.00004
S8 0.00073 0.00833 -0.00010
S9 0.00032 -0.00067 -0.00217
S10 -0.00065 0.00151 0.00050
S11 -0.00014 0.00010 0.00071
S12 -0.00637 -0.00398 0.00044
Cl1 0.00022 0.00043 0.00014
Cl2 -0.00123 0.00033 0.00229
Cl3 -0.00188 -0.00010 -0.00163
Cl4 -0.00084 -0.00045 0.00242
Cl5 0.00071 0.00051 -0.00182
Cl6 0.00157 -0.00102 0.00000
Cl7 -0.00106 0.00025 -0.00141
Cl8 0.00076 0.00163 -0.00133
Cl9 -0.00020 0.00048 -0.00160
Cl10 -0.00035 0.00061 0.00313
Cl11 -0.00091 -0.00086 0.00120
Cl12 0.00210 -0.00045 -0.00321
Ca1 -0.00128 -0.00108 -0.00361
Ca2 -0.00062 -0.00023 0.00048
Ca3 0.00067 0.00192 -0.00320
Ca4 -0.00189 0.00011 0.00150
Ca5 -0.01981 0.04319 -0.02506
Ca6 0.00158 0.00060 0.00090
Ca7 -0.00198 -0.00048 0.00097
Ca8 -0.00138 -0.00078 0.00114
Ca9 -0.01847 0.01273 0.01395
Ca10 0.00005 -0.00043 -0.00054
Ca11 0.00374 -0.00358 -0.00005
Ca12 0.00097 0.00021 0.00034

S6 moved by 0.00317 -0.01466 -0.00001; energy -59130.444278
O1 -0.00644 0.00796 0.00995
O2 0.00153 -0.00341 -0.00074
O3 0.00169 -0.00045 -0.00256
O4 0.00360 0.00481 -0.00177
O5 -0.00280 -0.00134 -0.00027
O6 -0.00397 0.00222 -0.00194
O7 -0.00010 -0.00635 -0.00862
O8 0.00043 -0.00202 -0.00030
O9 0.00069 -0.00085 -0.00026
O10 -0.00445 -0.00203 0.00390
O11 0.00506 -0.00054 0.00306
O12 -0.00340 -0.00106 -0.00129
Al1 -0.00337 0.00382 0.00085
Al2 -0.00656 -0.00154 0.00481
Al3 0.00215 0.00603 -0.00505
Al4 0.00326 -0.00477 0.00024
Al5 -0.01081 -0.04927 -0.07220
Al6 0.00095 -0.00061 -0.00206
Al7 0.00437 0.00449 0.00116
Al8 -0.00030 0.00534 0.00167
Al9 0.00030 0.00229 -0.00171
Al10 0.00312 -0.00012 0.00273
Al11 -0.00371 -0.00563 -0.00268
Al12 0.00144 0.00023 0.00326
S1 0.00014 0.00157 -0.00284
S2 0.00086 -0.00441 -0.00002
S3 0.00004 0.00027 -0.00019
S4 0.00064 -0.02161 -0.00572
S5 -0.00089 -0.00014 -0.00058
S6 -0.03053 0.13007 0.06329
S7 -0.00061 -0.00212 -0.00009
S8 -0.00139 -0.01104 0.00269
S9 0.00035 -0.00170 -0.00197
S10 0.00111 -0.00234 0.00133
S11 -0.00023 -0.00006 -0.00110
S12 0.00560 0.00492 0.00163
Cl1 0.00056 -0.00020 -0.00078
Cl2 -0.00076 -0.00117 0.00142
Cl3 0.00049 0.00123 0.00387
Cl4 -0.00111 0.00005 -0.00037
Cl5 0.00063 0.00089 -0.00165
Cl6 0.00152 -0.00043 -0.00034
Cl7 -0.00099 0.00073 -0.00110
Cl8 0.00049 -0.00133 -0.00024
Cl9 -0.00013 0.00077 -0.00155
Cl10 0.00138 -0.00179 -0.00158
Cl11 -0.00116 -0.00131 0.00049
Cl12 0.00057 0.00336 0.00098
Ca1 0.00143 0.00215 -0.00024
Ca2 -0.00087 -0.00189 0.00060
Ca3 0.00110 0.00303 -0.00057
Ca4 -0.00117 -0.00323 0.00050
Ca5 0.02452 -0.04736 0.02831
Ca6 0.00166 0.00112 0.00092
Ca7 -0.00001 -0.00105 -0.00235
Ca8 -0.00131 -0.00168 0.00055
Ca9 0.01637 -0.01128 -0.01433
Ca10 -0.00005 0.00080 0.00027
Ca11 -0.00190 0.00676 -0.00097
Ca12 0.00099 0.00124 0.00152

S6 moved by -0.00205 -0.00226 0.01469; energy -59130.443758
O1 -0.00067 -0.00823 0.04144
O2 0.00001 0.00050 -0.00245
O3 0.00302 0.00182 -0.00587
O4 -0.00390 0.00346 0.00105
O5 -0.00245 -0.00030 -0.00248
O6 0.00874 0.00630 0.00231
O7 -0.00284 0.01657 0.00703
O8 0.00013 -0.00435 -0.00343
O9 -0.00051 0.00247 -0.00140
O10 -0.00590 -0.00697 -0.00021
O11 0.00602 -0.00394 -0.00185
O12 -0.00167 0.00295 -0.00135
Al1 -0.00241 -0.00064 0.00616
Al2 0.00220 -0.00385 -0.00301
Al3 0.00023 0.00640 0.00535
Al4 0.01209 0.00434 -0.00418
Al5 0.03076 0.05797 0.12243
Al6 -0.00696 0.00855 -0.00050
Al7 0.00148 -0.00746 0.00660
Al8 -0.00064 0.00406 0.00252
Al9 0.00113 0.00408 0.00530
Al10 0.00216 -0.00269 0.00408
Al11 -0.00433 0.00002 0.00918
Al12 -0.00058 -0.00497 0.00025
S1 -0.00041 0.00216 0.00073
S2 0.00036 -0.00253 -0.00273
S3 -0.00094 -0.00098 0.00248
S4 0.00075 0.00106 -0.00483
S5 0.00041 -0.00152 0.00139
S6 -0.02761 -0.05172 -0.21840
S7 -0.00048 -0.00171 0.00029
S8 -0.00011 -0.00424 -0.00351
S9 0.00035 -0.00139 -0.00210
S10 -0.00068 -0.00010 -0.00246
S11 -0.00021 0.00081 0.00125
S12 -0.00163 0.00020 -0.00610
Cl1 0.00005 0.00062 0.00105
Cl2 -0.00100 -0.00039 0.00201
Cl3 0.00026 0.00050 0.00291
Cl4 -0.00091 0.00109 0.00279
Cl5 0.00064 0.00020 0.00034
Cl6 0.00138 -0.00095 0.00146
Cl7 -0.00054 0.00058 0.00066
Cl8 0.00070 -0.00016 -0.00091
Cl9 -0.00022 0.00058 -0.00057
Cl10 -0.00024 0.00083 0.00279
Cl11 -0.00070 -0.00072 0.00202
Cl12 -0.00112 -0.00267 0.00891
Ca1 0.00014 -0.00055 -0.00141
Ca2 -0.00070 -0.00144 -0.00177
Ca3 0.00089 0.00151 -0.00470
Ca4 -0.00278 -0.00203 -0.00385
Ca5 0.01714 -0.02864 0.02323
Ca6 0.00147 0.00193 -0.00087
Ca7 0.00014 0.00188 0.00053
Ca8 -0.00120 -0.00102 -0.00233
Ca9 -0.02010 0.01114 0.01753
Ca10 0.00001 -0.00058 -0.00144
Ca11 0.00091 0.00197 -0.00039
Ca12 0.00087 0.00014 -0.00103

S6 moved by 0.00205 0.00226 -0.01469; energy -59130.443710
O1 -0.00474 0.01081 -0.04007
O2 0.00078 -0.00081 0.00290
O3 0.00131 0.00329 -0.00068
O4 0.00739 0.00037 -0.00163
O5 -0.00262 0.00172 0.00010
O6 -0.00898 -0.00720 -0.00208
O7 -0.00049 -0.01174 -0.00198
O8 -0.00074 0.00397 -0.00103
O9 -0.00004 -0.00288 0.00204
O10 0.00281 0.00639 0.00128
O11 -0.00440 0.00231 0.00167
O12 -0.00199 -0.00080 0.00200
Al1 -0.00295 0.00182 -0.00536
Al2 -0.00618 0.00318 0.00374
Al3 0.00005 -0.00725 -0.00651
Al4 -0.00887 -0.00687 0.00763
Al5 -0.03095 -0.06529 -0.13581
Al6 0.00985 -0.01018 0.00701
Al7 0.00600 0.00438 -0.00913
Al8 0.00045 0.00073 0.00125
Al9 -0.00058 -0.00307 -0.00725
Al10 0.00309 -0.00298 0.00144
Al11 0.00298 0.00046 -0.01165
Al12 0.00150 0.00414 0.00252
S1 0.00011 0.00055 -0.00356
S2 -0.00113 0.00099 0.00414
S3 0.00149 0.00098 -0.00407
S4 0.00013 -0.00258 0.00664
S5 -0.00236 0.00090 -0.00418
S6 0.03126 0.05569 0.22614
S7 -0.00063 -0.00133 -0.00033
S8 -0.00053 0.00174 0.00603
S9 0.00032 -0.00098 -0.00202
S10 0.00113 -0.00072 0.00429
S11 -0.00015 -0.00077 -0.00163
S12 0.00080 0.00073 0.00811
Cl1 0.00073 -0.00040 -0.00169
Cl2 -0.00098 -0.00045 0.00168
Cl3 -0.00167 0.00061 -0.00072
Cl4 -0.00105 -0.00147 -0.00073
Cl5 0.00070 0.00119 -0.00380
Cl6 0.00171 -0.00049 -0.00180
Cl7 -0.00151 0.00040 -0.00317
Cl8 0.00056 0.00046 -0.00068
Cl9 -0.00010 0.00066 -0.00258
Cl10 0.00127 -0.00202 -0.00125
Cl11 -0.00138 -0.00145 -0.00033
Cl12 0.00371 0.00543 -0.01081
Ca1 0.00002 0.00158 -0.00244
Ca2 -0.00079 -0.00067 0.00285
Ca3 0.00089 0.00343 0.00094
Ca4 -0.00031 -0.00111 0.00584
Ca5 -0.01310 0.02542 -0.02134
Ca6 0.00177 -0.00022 0.00269
Ca7 -0.00212 -0.00336 -0.00187
Ca8 -0.00148 -0.00142 0.00402
Ca9 0.01799 -0.00930 -0.01823
Ca10 -0.00001 0.00095 0.00117
Ca11 0.00094 0.00119 -0.00062
Ca12 0.00108 0.00131 0.00289

S7 moved by 0.01500 0.00000 0.00000; energy -59130.444809
O1 -0.00265 0.00121 0.00082
O2 -0.00276 0.00183 0.00798
O3 0.00346 0.00248 -0.00315
O4 0.00193 0.00248 -0.00007
O5 0.00145 0.00763 -0.01195
O6 -0.00011 -0.00054 0.00006
O7 -0.00232 0.00282 0.00286
O8 0.00028 -0.00413 0.00105
O9 0.00113 0.00027 0.00064
O10 -0.00050 -0.00010 0.00050
O11 0.00041 -0.00035 -0.00027
O12 0.00082 -0.00162 -0.00298
Al1 -0.00517 0.00014 -0.00128
Al2 -0.00249 -0.00200 -0.00109
Al3 -0.00172 -0.00023 -0.00176
Al4 0.00137 -0.00167 0.00222
Al5 0.00140 -0.00175 -0.00402
Al6 0.00291 0.00078 0.00446
Al7 0.00749 -0.00204 -0.00024
Al8 0.01460 -0.00108 0.01642
Al9 -0.00018 -0.00187 0.00028
Al10 -0.00632 -0.00408 0.00517
Al11 -0.00091 -0.00005 -0.00122
Al12 -0.00126 0.00085 0.00134
S1 0.00025 0.00598 -0.00214
S2 -0.00013 -0.00057 0.00129
S3 0.00109 0.00131 -0.00194
S4 0.00056 -0.00078 0.00149
S5 -0.00256 -0.00011 -0.00183
S6 0.00053 -0.00027 0.00092
S7 -0.06165 -0.01492 -0.02199
S8 -0.00078 -0.00113 0.00142
S9 0.02455 -0.00306 -0.00078
S10 0.00022 -0.00027 0.00013
S11 0.00225 -0.00044 0.00040
S12 -0.00037 0.00057 0.00110
Cl1 -0.00034 0.00061 -0.00165
Cl2 -0.00096 -0.00050 0.00205
Cl3 -0.00074 0.00066 0.00130
Cl4 -0.00096 -0.00024 0.00118
Cl5 0.00071 0.00096 -0.00187
Cl6 0.00212 -0.00073 0.00012
Cl7 -0.00148 0.00103 -0.00057
Cl8 0.00062 0.00009 -0.00077
Cl9 0.00002 0.00027 -0.00155
Cl10 0.00053 -0.00062 0.00077
Cl11 0.00185 -0.00197 0.00212
Cl12 0.00138 0.00151 -0.00094
Ca1 -0.00012 0.00067 -0.00204
Ca2 -0.00163 -0.00177 0.00081
Ca3 0.00024 0.00265 -0.00199
Ca4 -0.00182 -0.00185 0.00057
Ca5 0.00172 -0.00134 0.00060
Ca6 0.01349 0.01154 0.00783
Ca7 -0.00103 -0.00088 -0.00091
Ca8 -0.00099 -0.00123 0.00117
Ca9 -0.00053 0.00054 -0.00070
Ca10 0.00785 0.00436 -0.00139
Ca11 0.00115 0.00179 -0.00084
Ca12 0.00410 -0.00083 0.00284

S7 moved by -0.01500 0.00000 0.00000; energy -59130.444826
O1 -0.00265 0.00125 0.00155
O2 0.00344 -0.00216 -0.00763
O3 0.00086 0.00263 -0.00338
O4 0.00149 0.00137 -0.00047
O5 -0.00640 -0.00623 0.00960
O6 -0.00016 -0.00035 0.00008
O7 -0.00096 0.00206 0.00215
O8 -0.00094 0.00374 -0.00551
O9 -0.00169 -0.00069 0.00001
O10 -0.00263 -0.00051 0.00058
O11 0.00123 -0.00126 0.00007
O12 -0.00445 0.00379 0.00366
Al1 -0.00014 0.00106 0.00207
Al2 -0.00149 0.00131 0.00183
Al3 0.00202 -0.00065 0.00061
Al4 0.00189 -0.00082 0.00125
Al5 0.00070 -0.00123 -0.00370
Al6 -0.00005 -0.00241 0.00212
Al7 -0.00005 -0.00095 -0.00220
Al8 -0.01494 0.00610 -0.01327
Al9 0.00073 0.00283 -0.00219
Al10 0.01156 -0.00156 0.00022
Al11 -0.00039 0.00051 -0.00119
Al12 0.00218 -0.00165 0.00144
S1 -0.00057 -0.00327 -0.00068
S2 -0.00065 -0.00096 0.00014
S3 -0.00056 -0.00132 0.00037
S4 0.00032 -0.00066 0.00039
S5 0.00063 -0.00044 -0.00093
S6 0.00061 -0.00037 0.00076
S7 0.06041 0.01183 0.02336
S8 0.00014 -0.00145 0.00113
S9 -0.02382 0.00062 -0.00329
S10 0.00024 -0.00055 0.00170
S11 -0.00261 0.00050 -0.00078
S12 -0.00046 0.00033 0.00100
Cl1 0.00112 -0.00038 0.00101
Cl2 -0.00102 -0.00034 0.00164
Cl3 -0.00067 0.00045 0.00090
Cl4 -0.00100 -0.00017 0.00085
Cl5 0.00063 0.00044 -0.00160
Cl6 0.00096 -0.00072 -0.00046
Cl7 -0.00056 -0.00006 -0.00195
Cl8 0.00063 0.00020 -0.00082
Cl9 -0.00035 0.00098 -0.00159
Cl10 0.00050 -0.00057 0.00076
Cl11 -0.00394 -0.00020 -0.00046
Cl12 0.00128 0.00136 -0.00122
Ca1 0.00028 0.00039 -0.00181
Ca2 0.00013 -0.00035 0.00026
Ca3 0.00154 0.00230 -0.00176
Ca4 -0.00125 -0.00128 0.00144
Ca5 0.00170 -0.00105 0.00100
Ca6 -0.01078 -0.01048 -0.00642
Ca7 -0.00095 -0.00060 -0.00045
Ca8 -0.00169 -0.00122 0.00052
Ca9 -0.00088 0.00070 -0.00037
Ca10 -0.00708 -0.00354 0.00083
Ca11 0.00069 0.00139 -0.00017
Ca12 -0.00212 0.00230 -0.00104

S7 moved by -0.00317 0.01466 0.00001; energy -59130.444676
O1 -0.00403 0.00399 0.00030
O2 0.00237 -0.00478 0.00421
O3 0.00245 0.00054 -0.00390
O4 0.00224 0.00442 0.00114
O5 0.00410 0.00103 -0.01038
O6 0.00002 0.00134 0.00114
O7 -0.00215 0.00339 0.00445
O8 -0.00479 0.00490 -0.01030
O9 -0.00012 -0.00120 0.00210
O10 -0.00175 0.00064 0.00013
O11 0.00189 0.00133 -0.00177
O12 -0.00478 -0.00041 0.00367
Al1 -0.00311 0.00285 -0.00015
Al2 -0.00302 -0.00230 -0.00511
Al3 0.00317 0.00078 0.00295
Al4 0.00252 -0.00421 0.00146
Al5 0.00126 -0.00411 -0.00411
Al6 0.00180 -0.00574 0.00619
Al7 0.00352 -0.00056 -0.00485
Al8 -0.00605 0.03603 -0.04335
Al9 -0.00092 -0.00215 0.00205
Al10 0.00116 0.00379 0.00327
Al11 -0.00127 -0.00209 -0.00125
Al12 0.00102 -0.00092 -0.00159
S1 0.00470 0.01164 -0.00120
S2 -0.00031 -0.00095 0.00092
S3 0.00094 0.00246 -0.00095
S4 0.00035 -0.00097 -0.00047
S5 0.00000 0.01128 0.00049
S6 0.00044 0.00025 0.00071
S7 -0.00039 -0.08053 0.06213
S8 -0.00028 -0.00137 0.00173
S9 -0.00364 -0.00482 -0.00213
S10 0.00028 -0.00042 -0.00071
S11 -0.00199 0.00261 0.00114
S12 -0.00032 0.00091 0.00098
Cl1 0.00256 -0.00002 -0.00382
Cl2 -0.00087 -0.00047 0.00118
Cl3 -0.00075 0.00071 0.00108
Cl4 -0.00086 -0.00040 0.00076
Cl5 0.00066 0.00155 -0.00191
Cl6 0.00165 -0.00126 0.00057
Cl7 -0.00092 0.00106 0.00018
Cl8 0.00060 0.00001 -0.00111
Cl9 -0.00100 0.00362 -0.00178
Cl10 0.00031 -0.00084 0.00013
Cl11 -0.00297 -0.00270 -0.00076
Cl12 0.00135 0.00156 -0.00112
Ca1 0.00002 0.00092 -0.00095
Ca2 -0.00330 -0.00570 0.00027
Ca3 0.00059 0.00426 -0.00028
Ca4 -0.00197 -0.00221 0.00062
Ca5 0.00169 -0.00149 0.00081
Ca6 0.00867 0.01336 0.00249
Ca7 -0.00089 -0.00102 -0.00057
Ca8 0.00042 -0.00372 -0.00137
Ca9 -0.00069 0.00019 0.00000
Ca10 -0.00092 0.00613 -0.00194
Ca11 0.00097 0.00232 0.00005
Ca12 0.00036 0.00746 -0.00150

S7 moved by 0.00317 -0.01466 -0.00001; energy -59130.444721
O1 -0.00126 -0.00153 0.00208
O2 -0.00160 0.00438 -0.00392
O3 0.00187 0.00457 -0.00267
O4 0.00118 -0.00057 -0.00167
O5 -0.00917 0.00051 0.00797
O6 -0.00029 -0.00224 -0.00099
O7 -0.00114 0.00149 0.00058
O8 0.00421 -0.00530 0.00593
O9 -0.00044 0.00075 -0.00145
O10 -0.00137 -0.00125 0.00096
O11 -0.00026 -0.00294 0.00158
O12 0.00111 0.00250 -0.00302
Al1 -0.00220 -0.00163 0.00098
Al2 -0.00097 0.00164 0.00581
Al3 -0.00290 -0.00169 -0.00409
Al4 0.00074 0.00169 0.00201
Al5 0.00084 0.00113 -0.00362
Al6 0.00104 0.00413 0.00035
Al7 0.00392 -0.00241 0.00238
Al8 0.00584 -0.03107 0.04824
Al9 0.00147 0.00310 -0.00396
Al10 0.00404 -0.00943 0.00233
Al11 -0.00003 0.00255 -0.00116
Al12 -0.00009 0.00015 0.00434
S1 -0.00491 -0.00875 -0.00163
S2 -0.00047 -0.00059 0.00050
S3 -0.00039 -0.00244 -0.00064
S4 0.00053 -0.00046 0.00235
S5 -0.00196 -0.01207 -0.00328
S6 0.00070 -0.00088 0.00098
S7 -0.00009 0.07680 -0.06246
S8 -0.00035 -0.00122 0.00082
S9 0.00433 0.00248 -0.00199
S10 0.00018 -0.00040 0.00254
S11 0.00159 -0.00256 -0.00152
S12 -0.00051 0.00000 0.00113
Cl1 -0.00173 0.00023 0.00314
Cl2 -0.00112 -0.00038 0.00251
Cl3 -0.00066 0.00041 0.00112
Cl4 -0.00109 -0.00001 0.00127
Cl5 0.00068 -0.00014 -0.00156
Cl6 0.00143 -0.00019 -0.00091
Cl7 -0.00113 -0.00007 -0.00268
Cl8 0.00066 0.00028 -0.00048
Cl9 0.00067 -0.00234 -0.00137
Cl10 0.00072 -0.00035 0.00140
Cl11 0.00086 0.00050 0.00243
Cl12 0.00131 0.00132 -0.00104
Ca1 0.00014 0.00014 -0.00290
Ca2 0.00181 0.00357 0.00081
Ca3 0.00118 0.00071 -0.00347
Ca4 -0.00111 -0.00093 0.00138
Ca5 0.00173 -0.00090 0.00079
Ca6 -0.00580 -0.01181 -0.00086
Ca7 -0.00109 -0.00046 -0.00079
Ca8 -0.00312 0.00124 0.00307
Ca9 -0.00071 0.00104 -0.00107
Ca10 0.00093 -0.00571 0.00162
Ca11 0.00087 0.00085 -0.00105
Ca12 0.00138 -0.00546 0.00287

S7 moved by -0.00205 -0.00226 0.01469; energy -59130.443857
O1 -0.00188 -0.00031 -0.00021
O2 0.00749 0.00777 0.02111
O3 0.00246 0.00259 -0.00366
O4 0.00107 0.00101 -0.00273
O5 -0.01660 -0.01271 0.01698
O6 -0.00060 -0.00032 -0.00141
O7 -0.00111 0.00567 0.00087
O8 0.00463 -0.00927 0.00277
O9 0.00045 0.00323 -0.00295
O10 -0.00231 -0.00294 -0.00018
O11 0.00053 -0.00408 -0.00018
O12 -0.00847 0.00782 0.00225
Al1 -0.00959 -0.00349 -0.00217
Al2 -0.00278 -0.00328 0.00728
Al3 -0.00306 0.00059 -0.00420
Al4 0.00097 0.00134 0.00580
Al5 0.00136 -0.00193 -0.00321
Al6 0.00223 0.00596 0.00726
Al7 0.00753 -0.01027 -0.00651
Al8 0.00982 -0.04508 0.13149
Al9 0.00220 0.00788 -0.00583
Al10 0.01604 -0.00515 0.00413
Al11 0.00026 0.00161 -0.00077
Al12 0.00214 -0.00499 0.00810
S1 -0.00215 -0.00266 -0.00654
S2 0.00060 0.00034 0.00322
S3 0.00062 -0.00041 -0.00338
S4 0.00063 -0.00105 0.00352
S5 -0.00136 -0.00362 -0.00664
S6 0.00056 -0.00036 0.00116
S7 -0.01317 0.07239 -0.18578
S8 -0.00098 -0.00009 0.00352
S9 -0.00152 -0.00033 -0.01022
S10 0.00005 -0.00098 0.00423
S11 0.00017 -0.00115 -0.00505
S12 -0.00044 0.00033 0.00146
Cl1 -0.00304 -0.00252 0.00656
Cl2 -0.00127 -0.00088 0.00393
Cl3 -0.00103 0.00099 0.00247
Cl4 -0.00121 -0.00023 0.00247
Cl5 0.00070 0.00038 -0.00171
Cl6 0.00139 0.00028 0.00017
Cl7 -0.00059 0.00204 -0.00066
Cl8 0.00062 -0.00003 0.00042
Cl9 0.00084 -0.00190 -0.00149
Cl10 0.00103 -0.00033 0.00284
Cl11 0.00297 -0.00085 0.00376
Cl12 0.00167 0.00183 0.00008
Ca1 0.00027 0.00057 -0.00483
Ca2 -0.00010 0.00076 0.00149
Ca3 0.00164 0.00070 -0.00686
Ca4 -0.00182 -0.00214 -0.00145
Ca5 0.00156 -0.00195 -0.00056
Ca6 0.00300 0.00004 0.01084
Ca7 -0.00098 -0.00122 -0.00275
Ca8 -0.00145 -0.00147 0.00281
Ca9 -0.00073 0.00119 -0.00247
Ca10 0.00001 -0.00262 0.00914
Ca11 0.00088 0.00165 -0.00350
Ca12 -0.00015 0.00162 0.00575

S7 moved by 0.00205 0.00226 -0.01469; energy -59130.443895
O1 -0.00341 0.00276 0.00256
O2 -0.00655 -0.00796 -0.02028
O3 0.00188 0.00252 -0.00293
O4 0.00234 0.00283 0.00215
O5 0.01124 0.01385 -0.01897
O6 0.00033 -0.00058 0.00152
O7 -0.00218 -0.00075 0.00412
O8 -0.00517 0.00875 -0.00717
O9 -0.00100 -0.00362 0.00354
O10 -0.00084 0.00229 0.00124
O11 0.00111 0.00243 -0.00003
O12 0.00471 -0.00559 -0.00161
Al1 0.00416 0.00464 0.00298
Al2 -0.00120 0.00259 -0.00646
Al3 0.00331 -0.00147 0.00304
Al4 0.00229 -0.00381 -0.00225
Al5 0.00074 -0.00106 -0.00449
Al6 0.00062 -0.00750 -0.00062
Al7 -0.00001 0.00714 0.00402
Al8 -0.00853 0.04589 -0.11887
Al9 -0.00163 -0.00682 0.00387
Al10 -0.01063 -0.00055 0.00154
Al11 -0.00155 -0.00113 -0.00162
Al12 -0.00121 0.00418 -0.00523
S1 0.00182 0.00531 0.00374
S2 -0.00136 -0.00186 -0.00177
S3 -0.00007 0.00041 0.00177
S4 0.00025 -0.00039 -0.00162
S5 -0.00057 0.00306 0.00381
S6 0.00058 -0.00028 0.00052
S7 0.01054 -0.07184 0.17645
S8 0.00033 -0.00248 -0.00095
S9 0.00218 -0.00202 0.00597
S10 0.00041 0.00016 -0.00236
S11 -0.00051 0.00115 0.00466
S12 -0.00039 0.00058 0.00065
Cl1 0.00388 0.00281 -0.00733
Cl2 -0.00071 0.00003 -0.00023
Cl3 -0.00039 0.00012 -0.00026
Cl4 -0.00075 -0.00018 -0.00044
Cl5 0.00064 0.00101 -0.00175
Cl6 0.00170 -0.00173 -0.00050
Cl7 -0.00148 -0.00106 -0.00184
Cl8 0.00063 0.00033 -0.00200
Cl9 -0.00117 0.00317 -0.00165
Cl10 0.00001 -0.00087 -0.00130
Cl11 -0.00511 -0.00132 -0.00210
Cl12 0.00100 0.00105 -0.00223
Ca1 -0.00011 0.00049 0.00096
Ca2 -0.00138 -0.00287 -0.00044
Ca3 0.00013 0.00427 0.00309
Ca4 -0.00125 -0.00099 0.00343
Ca5 0.00186 -0.00044 0.00216
Ca6 0.00026 0.00167 -0.00898
Ca7 -0.00101 -0.00028 0.00137
Ca8 -0.00124 -0.00099 -0.00114
Ca9 -0.00068 0.00006 0.00139
Ca10 0.00022 0.00314 -0.00949
Ca11 0.00096 0.00152 0.00247
Ca12 0.00196 0.00022 -0.00418

S8 moved by 0.01500 0.00000 0.00000; energy -59130.444499
O1 -0.00300 0.00161 0.00103
O2 0.00416 -0.00538 -0.00818
O3 0.00406 0.00227 -0.00398
O4 0.00265 0.00242 0.00001
O5 -0.00338 0.00084 -0.00117
O6 0.00030 -0.00307 0.00247
O7 -0.00262 0.00842 -0.00675
O8 -0.00039 -0.00108 -0.00263
O9 0.00197 0.00052 -0.00049
O10 -0.00123 -0.00052 0.00046
O11 0.00061 -0.00131 0.00013
O12 -0.00152 0.00421 0.01163
Al1 -0.00816 0.00062 0.00231
Al2 -0.00504 -0.00128 0.00212
Al3 -0.00065 -0.00007 -0.00014
Al4 0.00135 -0.00142 0.00192
Al5 0.00565 -0.00190 -0.00544
Al6 0.00208 -0.00030 0.00348
Al7 0.02885 -0.00926 -0.04730
Al8 0.00176 0.00506 0.00426
Al9 0.00012 0.00074 -0.00141
Al10 0.00135 -0.00556 0.00219
Al11 -0.00175 0.00123 -0.00192
Al12 -0.00175 0.00071 -0.00148
S1 0.00021 0.00141 -0.00227
S2 0.02792 -0.00243 0.00337
S3 0.00029 0.00007 -0.00098
S4 0.00102 -0.00143 0.00092
S5 -0.00104 -0.00043 -0.00153
S6 -0.00112 0.00037 0.00092
S7 -0.00101 -0.00158 -0.00076
S8 -0.10310 0.01723 0.06604
S9 0.00067 -0.00095 -0.00199
S10 -0.00048 0.00019 0.00084
S11 0.00008 -0.00014 0.00025
S12 0.00195 -0.00063 0.00117
Cl1 0.00035 0.00012 -0.00053
Cl2 -0.00049 -0.00061 0.00272
Cl3 0.00158 -0.00022 0.00133
Cl4 -0.00103 -0.00056 0.00113
Cl5 0.00066 0.00077 -0.00202
Cl6 0.00156 -0.00082 -0.00031
Cl7 -0.00110 0.00042 -0.00144
Cl8 0.00098 0.00368 -0.00505
Cl9 -0.00017 0.00062 -0.00166
Cl10 0.00036 -0.00063 0.00084
Cl11 -0.00108 -0.00109 0.00079
Cl12 0.00018 -0.00025 -0.00223
Ca1 -0.00121 0.00018 -0.00266
Ca2 -0.00090 -0.00107 0.00073
Ca3 0.00110 0.00276 -0.00194
Ca4 -0.00110 -0.00127 0.00159
Ca5 0.01831 0.01029 0.00492
Ca6 0.00175 0.00099 0.00109
Ca7 0.01739 -0.01014 -0.02168
Ca8 -0.00136 -0.00123 0.00114
Ca9 0.00006 0.00154 -0.00107
Ca10 -0.00026 0.00025 0.00007
Ca11 0.01238 -0.01352 0.00591
Ca12 0.00122 0.00062 0.00121

S8 moved by -0.01500 0.00000 0.00000; energy -59130.444506
O1 -0.00229 0.00084 0.00135
O2 -0.00342 0.00503 0.00855
O3 0.00027 0.00284 -0.00259
O4 0.00075 0.00142 -0.00057
O5 -0.00169 0.00060 -0.00120
O6 -0.00055 0.00217 -0.00237
O7 -0.00081 -0.00356 0.01182
O8 -0.00023 0.00070 -0.00184
O9 -0.00253 -0.00094 0.00111
O10 -0.00190 -0.00010 0.00062
O11 0.00103 -0.00031 -0.00034
O12 -0.00202 -0.00207 -0.01092
Al1 0.00285 0.00059 -0.00144
Al2 0.00109 0.00060 -0.00138
Al3 0.00095 -0.00080 -0.00101
Al4 0.00191 -0.00107 0.00157
Al5 -0.00359 -0.00099 -0.00231
Al6 0.00075 -0.00131 0.00308
Al7 -0.02199 0.00620 0.04471
Al8 -0.00194 -0.00028 -0.00050
Al9 0.00043 0.00023 -0.00052
Al10 0.00388 -0.00014 0.00332
Al11 0.00045 -0.00077 -0.00044
Al12 0.00264 -0.00146 0.00429
S1 -0.00051 0.00131 -0.00055
S2 -0.02840 0.00081 -0.00187
S3 0.00025 -0.00007 -0.00060
S4 -0.00015 -0.00002 0.00096
S5 -0.00090 -0.00019 -0.00124
S6 0.00226 -0.00107 0.00075
S7 -0.00010 -0.00145 0.00073
S8 0.10301 -0.02043 -0.06525
S9 0.00000 -0.00141 -0.00214
S10 0.00095 -0.00098 0.00099
S11 -0.00045 0.00017 -0.00063
S12 -0.00281 0.00157 0.00092
Cl1 0.00043 0.00011 -0.00010
Cl2 -0.00150 -0.00023 0.00096
Cl3 -0.00302 0.00134 0.00089
Cl4 -0.00093 0.00016 0.00090
Cl5 0.00068 0.00062 -0.00144
Cl6 0.00153 -0.00062 -0.00002
Cl7 -0.00096 0.00056 -0.00106
Cl8 0.00030 -0.00344 0.00350
Cl9 -0.00015 0.00062 -0.00147
Cl10 0.00067 -0.00056 0.00070
Cl11 -0.00100 -0.00108 0.00090
Cl12 0.00251 0.00315 0.00009
Ca1 0.00138 0.00090 -0.00119
Ca2 -0.00058 -0.00103 0.00034
Ca3 0.00068 0.00219 -0.00183
Ca4 -0.00198 -0.00187 0.00038
Ca5 -0.01432 -0.01194 -0.00289
Ca6 0.00149 0.00072 0.00072
Ca7 -0.02012 0.00908 0.02136
Ca8 -0.00133 -0.00122 0.00054
Ca9 -0.00147 -0.00032 0.00001
Ca10 0.00026 0.00011 -0.00034
Ca11 -0.01050 0.01625 -0.00664
Ca12 0.00073 0.00083 0.00064

S8 moved by -0.00317 0.01466 0.00001; energy -59130.444677
O1 -0.00241 0.00275 -0.00072
O2 -0.00729 0.00227 0.00987
O3 0.00194 0.00331 -0.00268
O4 0.00165 0.00225 -0.00146
O5 -0.00212 0.00209 0.00010
O6 -0.00301 0.00125 -0.00445
O7 0.00525 0.00056 -0.00663
O8 -0.00044 0.00208 -0.00168
O9 -0.00061 -0.00288 0.00098
O10 -0.00076 0.00199 0.00130
O11 0.00026 0.00201 -0.00025
O12 0.00126 -0.00500 0.00515
Al1 0.00090 0.00329 0.00035
Al2 -0.00404 0.00135 0.00161
Al3 0.00001 -0.00356 -0.00117
Al4 0.00094 -0.00312 0.00272
Al5 -0.00049 -0.00643 0.00392
Al6 0.00178 -0.00326 0.00391
Al7 -0.00866 0.01730 0.02765
Al8 -0.00061 -0.00120 -0.00187
Al9 -0.00003 -0.00310 -0.00369
Al10 0.00156 -0.00344 0.00011
Al11 0.00087 -0.00197 0.00076
Al12 0.00117 0.00437 0.00386
S1 0.00008 0.00095 -0.00223
S2 -0.00947 -0.00475 -0.00151
S3 0.00038 0.00037 -0.00098
S4 -0.00112 0.00253 0.00227
S5 -0.00106 0.00018 -0.00140
S6 0.00230 0.00958 -0.00046
S7 -0.00030 -0.00154 0.00135
S8 0.03946 -0.07169 -0.03705
S9 0.00041 -0.00111 -0.00129
S10 0.00084 0.00561 0.00123
S11 -0.00009 -0.00079 -0.00037
S12 -0.00109 0.00300 0.00031
Cl1 0.00041 0.00001 -0.00043
Cl2 -0.00226 0.00001 -0.00010
Cl3 -0.00109 0.00054 0.00262
Cl4 -0.00088 0.00096 0.00097
Cl5 0.00065 0.00056 -0.00136
Cl6 0.00147 -0.00034 0.00005
Cl7 -0.00091 0.00075 -0.00087
Cl8 0.00254 -0.00091 -0.00483
Cl9 -0.00015 0.00042 -0.00147
Cl10 0.00030 0.00018 0.00054
Cl11 -0.00103 -0.00107 0.00081
Cl12 0.00129 0.00380 0.00233
Ca1 -0.00051 -0.00063 -0.00066
Ca2 -0.00092 -0.00106 0.00048
Ca3 0.00086 0.00141 -0.00142
Ca4 -0.00198 -0.00247 -0.00066
Ca5 0.00752 0.01169 0.00457
Ca6 0.00160 0.00009 0.00041
Ca7 -0.01312 0.00644 0.01260
Ca8 -0.00126 -0.00131 0.00058
Ca9 0.00117 -0.00401 -0.00146
Ca10 0.00011 0.00086 -0.00031
Ca11 -0.01220 0.02739 -0.01099
Ca12 0.00093 0.00143 0.00100

S8 moved by 0.00317 -0.01466 -0.00001; energy -59130.444708
O1 -0.00288 -0.00031 0.00309
O2 0.00816 -0.00256 -0.00955
O3 0.00240 0.00183 -0.00388
O4 0.00176 0.00157 0.00090
O5 -0.00296 -0.00066 -0.00249
O6 0.00272 -0.00215 0.00453
O7 -0.00856 0.00423 0.01173
O8 -0.00018 -0.00246 -0.00280
O9 0.00006 0.00246 -0.00035
O10 -0.00237 -0.00262 -0.00024
O11 0.00138 -0.00364 0.00004
O12 -0.00488 0.00723 -0.00439
Al1 -0.00628 -0.00214 0.00043
Al2 0.00010 -0.00202 -0.00088
Al3 0.00028 0.00266 0.00005
Al4 0.00232 0.00064 0.00077
Al5 0.00255 0.00350 -0.01158
Al6 0.00106 0.00166 0.00266
Al7 0.01592 -0.01996 -0.02959
Al8 0.00042 0.00599 0.00566
Al9 0.00058 0.00409 0.00179
Al10 0.00369 -0.00227 0.00543
Al11 -0.00216 0.00246 -0.00315
Al12 -0.00027 -0.00512 -0.00109
S1 -0.00038 0.00177 -0.00058
S2 0.00867 0.00327 0.00292
S3 0.00016 -0.00037 -0.00061
S4 0.00201 -0.00396 -0.00040
S5 -0.00088 -0.00080 -0.00138
S6 -0.00109 -0.01006 0.00212
S7 -0.00081 -0.00149 -0.00138
S8 -0.04106 0.06987 0.03755
S9 0.00026 -0.00126 -0.00284
S10 -0.00039 -0.00649 0.00061
S11 -0.00027 0.00082 -0.00001
S12 0.00024 -0.00208 0.00179
Cl1 0.00037 0.00022 -0.00021
Cl2 0.00029 -0.00086 0.00382
Cl3 -0.00032 0.00057 -0.00042
Cl4 -0.00108 -0.00137 0.00106
Cl5 0.00069 0.00084 -0.00210
Cl6 0.00162 -0.00111 -0.00039
Cl7 -0.00115 0.00023 -0.00163
Cl8 -0.00128 0.00122 0.00325
Cl9 -0.00017 0.00082 -0.00167
Cl10 0.00073 -0.00137 0.00100
Cl11 -0.00105 -0.00110 0.00089
Cl12 0.00137 -0.00090 -0.00445
Ca1 0.00067 0.00167 -0.00320
Ca2 -0.00056 -0.00105 0.00059
Ca3 0.00092 0.00355 -0.00236
Ca4 -0.00109 -0.00066 0.00265
Ca5 -0.00376 -0.01389 -0.00278
Ca6 0.00164 0.00162 0.00141
Ca7 0.01094 -0.00807 -0.01368
Ca8 -0.00143 -0.00114 0.00111
Ca9 -0.00257 0.00526 0.00037
Ca10 -0.00011 -0.00050 0.00004
Ca11 0.01501 -0.02567 0.01096
Ca12 0.00102 0.00002 0.00086

S8 moved by -0.00205 -0.00226 0.01469; energy -59130.443416
O1 -0.00260 -0.00107 0.00070
O2 -0.01008 0.00741 0.00675
O3 0.00314 0.00483 -0.00599
O4 0.00036 -0.00079 -0.00138
O5 -0.00212 0.00435 -0.00227
O6 0.00407 -0.00709 0.00038
O7 -0.01434 -0.01163 0.02217
O8 -0.00083 0.00158 -0.00321
O9 -0.00052 -0.00062 -0.00058
O10 -0.00176 -0.00052 -0.00124
O11 0.00164 -0.00148 -0.00222
O12 0.00899 0.00845 0.02191
Al1 0.00200 0.00083 0.00929
Al2 0.00513 0.00219 -0.00403
Al3 0.00030 -0.00235 0.00371
Al4 0.00212 0.00049 0.00190
Al5 -0.00036 0.01254 -0.00150
Al6 0.00052 -0.00048 0.00341
Al7 -0.03671 0.01654 0.15317
Al8 -0.00065 -0.00316 -0.00143
Al9 -0.00015 -0.00102 0.00381
Al10 -0.00128 -0.01133 0.00139
Al11 -0.00262 0.00312 0.00503
Al12 -0.00556 0.00522 -0.00382
S1 -0.00068 0.00109 0.00151
S2 -0.00435 -0.00135 -0.01036
S3 0.00027 -0.00011 0.00005
S4 0.00164 -0.00197 -0.00280
S5 -0.00094 -0.00021 -0.00061
S6 0.00011 -0.00347 -0.00401
S7 -0.00038 -0.00102 0.00222
S8 0.07403 -0.01584 -0.24505
S9 0.00090 -0.00015 -0.00049
S10 0.00014 -0.00140 -0.00278
S11 0.00034 -0.00083 0.00249
S12 -0.00013 0.00191 -0.00334
Cl1 0.00016 0.00038 0.00153
Cl2 -0.00046 -0.00130 0.00286
Cl3 -0.00274 0.00206 0.00269
Cl4 -0.00092 0.00010 0.00126
Cl5 0.00062 0.00030 0.00000
Cl6 0.00143 -0.00066 0.00109
Cl7 -0.00071 0.00082 0.00017
Cl8 -0.00489 -0.00908 0.01105
Cl9 -0.00030 0.00033 -0.00038
Cl10 0.00074 -0.00100 0.00074
Cl11 -0.00067 -0.00083 0.00230
Cl12 0.00169 0.00679 0.00291
Ca1 0.00153 0.00336 0.00034
Ca2 -0.00078 -0.00003 -0.00140
Ca3 0.00085 0.00296 -0.00455
Ca4 -0.00219 -0.00269 -0.00269
Ca5 0.00139 -0.00184 0.00943
Ca6 0.00160 0.00004 -0.00107
Ca7 -0.02023 0.00703 0.02158
Ca8 -0.00122 -0.00107 -0.00118
Ca9 -0.00135 -0.00008 0.00163
Ca10 -0.00005 -0.00006 -0.00228
Ca11 0.00587 -0.00887 0.01316
Ca12 0.00098 0.00066 -0.00199

S8 moved by 0.00205 0.00226 -0.01469; energy -59130.443318
O1 -0.00270 0.00356 0.00169
O2 0.01101 -0.00785 -0.00641
O3 0.00119 0.00027 -0.00052
O4 0.00307 0.00467 0.00085
O5 -0.00296 -0.00297 -0.00009
O6 -0.00441 0.00628 -0.00026
O7 0.01133 0.01681 -0.01765
O8 0.00022 -0.00199 -0.00124
O9 -0.00001 0.00019 0.00124
O10 -0.00138 -0.00010 0.00235
O11 -0.00001 -0.00013 0.00205
O12 -0.01284 -0.00648 -0.02166
Al1 -0.00745 0.00035 -0.00862
Al2 -0.00920 -0.00290 0.00482
Al3 -0.00002 0.00148 -0.00491
Al4 0.00114 -0.00301 0.00157
Al5 0.00249 -0.01569 -0.00631
Al6 0.00233 -0.00113 0.00313
Al7 0.04767 -0.02168 -0.16662
Al8 0.00046 0.00800 0.00523
Al9 0.00070 0.00202 -0.00580
Al10 0.00657 0.00574 0.00412
Al11 0.00132 -0.00266 -0.00752
Al12 0.00656 -0.00606 0.00663
S1 0.00039 0.00163 -0.00437
S2 0.00349 -0.00016 0.01182
S3 0.00028 0.00010 -0.00163
S4 -0.00076 0.00053 0.00469
S5 -0.00099 -0.00041 -0.00216
S6 0.00103 0.00280 0.00576
S7 -0.00074 -0.00202 -0.00227
S8 -0.07717 0.01548 0.25852
S9 -0.00023 -0.00224 -0.00365
S10 0.00032 0.00062 0.00464
S11 -0.00071 0.00087 -0.00290
S12 -0.00070 -0.00103 0.00546
Cl1 0.00063 -0.00016 -0.00218
Cl2 -0.00153 0.00046 0.00081
Cl3 0.00130 -0.00093 -0.00049
Cl4 -0.00103 -0.00050 0.00076
Cl5 0.00072 0.00110 -0.00347
Cl6 0.00166 -0.00079 -0.00144
Cl7 -0.00134 0.00016 -0.00268
Cl8 0.00602 0.00918 -0.01231
Cl9 -0.00002 0.00092 -0.00277
Cl10 0.00029 -0.00019 0.00079
Cl11 -0.00141 -0.00135 -0.00062
Cl12 0.00097 -0.00385 -0.00502
Ca1 -0.00138 -0.00231 -0.00417
Ca2 -0.00070 -0.00209 0.00248
Ca3 0.00093 0.00199 0.00081
Ca4 -0.00089 -0.00045 0.00470
Ca5 0.00197 -0.00059 -0.00787
Ca6 0.00164 0.00168 0.00291
Ca7 0.01715 -0.00799 -0.02221
Ca8 -0.00147 -0.00138 0.00288
Ca9 -0.00004 0.00132 -0.00268
Ca10 0.00004 0.00044 0.00202
Ca11 -0.00375 0.01162 -0.01411
Ca12 0.00097 0.00079 0.00387

S9 moved by 0.01500 0.00000 0.00000; energy -59130.444408
O1 -0.00251 0.00110 0.00140
O2 0.00338 0.00004 -0.00040
O3 -0.00346 0.00410 -0.01048
O4 0.00158 0.00104 -0.00068
O5 0.00865 -0.00311 0.00991
O6 -0.00053 -0.00037 -0.00017
O7 -0.00063 0.00284 0.00196
O8 0.00510 0.00343 -0.00598
O9 -0.00083 -0.00246 -0.00188
O10 -0.00318 -0.00104 0.00095
O11 0.00139 -0.00170 0.00020
O12 0.00027 0.00755 0.00548
Al1 -0.00315 0.00100 0.00389
Al2 -0.00282 0.00090 0.00162
Al3 0.00151 -0.00198 0.00127
Al4 0.00202 -0.00037 0.00189
Al5 0.00083 -0.00142 -0.00366
Al6 -0.00035 -0.00194 0.00234
Al7 0.00041 -0.00237 -0.00246
Al8 -0.01377 0.00073 0.00555
Al9 0.00152 0.00480 -0.00457
Al10 0.06139 0.01335 0.08712
Al11 -0.00016 0.00097 -0.00115
Al12 0.00429 -0.00233 0.00278
S1 0.00088 -0.00036 -0.00246
S2 -0.00025 -0.00083 0.00037
S3 -0.00251 -0.00180 -0.00140
S4 0.00049 -0.00061 0.00068
S5 0.00003 -0.00114 -0.00091
S6 0.00058 -0.00033 0.00086
S7 0.02355 -0.00032 0.00159
S8 0.00001 -0.00114 0.00193
S9 -0.11615 0.01702 -0.09260
S10 -0.00001 -0.00057 0.00216
S11 -0.00172 0.00108 -0.00125
S12 -0.00048 0.00030 0.00105
Cl1 0.00148 0.00046 0.00125
Cl2 -0.00105 -0.00045 0.00201
Cl3 -0.00072 0.00049 0.00106
Cl4 -0.00109 -0.00013 0.00111
Cl5 0.00061 0.00049 -0.00174
Cl6 0.00113 0.00003 0.00049
Cl7 -0.00012 -0.00061 -0.00320
Cl8 0.00060 0.00013 -0.00062
Cl9 -0.00007 0.00017 -0.00153
Cl10 0.00064 -0.00050 0.00109
Cl11 -0.00220 -0.00014 -0.00082
Cl12 0.00132 0.00147 -0.00101
Ca1 0.00036 0.00041 -0.00224
Ca2 -0.00035 0.00014 0.00059
Ca3 0.00132 0.00215 -0.00281
Ca4 -0.00085 -0.00151 0.00114
Ca5 0.00159 -0.00119 0.00079
Ca6 0.02755 -0.01364 -0.01574
Ca7 -0.00084 -0.00067 -0.00079
Ca8 -0.00185 -0.00135 0.00104
Ca9 -0.00088 0.00070 -0.00070
Ca10 0.00742 -0.02277 0.01519
Ca11 0.00058 0.00152 -0.00078
Ca12 0.00005 0.00072 0.00124

S9 moved by -0.01500 0.00000 0.00000; energy -59130.444405
O1 -0.00277 0.00135 0.00098
O2 -0.00260 -0.00032 0.00089
O3 0.00789 0.00100 0.00368
O4 0.00184 0.00280 0.00014
O5 -0.01363 0.00447 -0.01206
O6 0.00026 -0.00054 0.00029
O7 -0.00267 0.00206 0.00306
O8 -0.00574 -0.00392 0.00162
O9 0.00031 0.00203 0.00251
O10 0.00003 0.00044 0.00012
O11 0.00023 0.00006 -0.00039
O12 -0.00402 -0.00539 -0.00483
Al1 -0.00228 0.00022 -0.00310
Al2 -0.00119 -0.00159 -0.00088
Al3 -0.00129 0.00103 -0.00241
Al4 0.00123 -0.00213 0.00160
Al5 0.00128 -0.00155 -0.00406
Al6 0.00319 0.00036 0.00423
Al7 0.00710 -0.00069 -0.00002
Al8 0.01367 0.00409 -0.00184
Al9 -0.00092 -0.00379 0.00262
Al10 -0.05569 -0.01843 -0.07866
Al11 -0.00113 -0.00049 -0.00126
Al12 -0.00334 0.00159 0.00006
S1 -0.00118 0.00309 -0.00036
S2 -0.00052 -0.00071 0.00106
S3 0.00305 0.00188 -0.00016
S4 0.00040 -0.00082 0.00121
S5 -0.00197 0.00051 -0.00188
S6 0.00056 -0.00031 0.00083
S7 -0.02481 -0.00263 -0.00175
S8 -0.00065 -0.00144 0.00063
S9 0.11544 -0.01963 0.08681
S10 0.00046 -0.00025 -0.00031
S11 0.00135 -0.00110 0.00088
S12 -0.00036 0.00061 0.00106
Cl1 -0.00069 -0.00023 -0.00189
Cl2 -0.00093 -0.00040 0.00169
Cl3 -0.00068 0.00062 0.00114
Cl4 -0.00087 -0.00027 0.00091
Cl5 0.00073 0.00091 -0.00173
Cl6 0.00197 -0.00148 -0.00085
Cl7 -0.00192 0.00158 0.00067
Cl8 0.00065 0.00017 -0.00097
Cl9 -0.00026 0.00107 -0.00161
Cl10 0.00040 -0.00069 0.00044
Cl11 0.00010 -0.00205 0.00255
Cl12 0.00134 0.00140 -0.00115
Ca1 -0.00020 0.00064 -0.00162
Ca2 -0.00114 -0.00224 0.00048
Ca3 0.00045 0.00279 -0.00094
Ca4 -0.00222 -0.00162 0.00087
Ca5 0.00183 -0.00119 0.00081
Ca6 -0.02342 0.01460 0.01658
Ca7 -0.00114 -0.00081 -0.00058
Ca8 -0.00084 -0.00108 0.00066
Ca9 -0.00052 0.00054 -0.00038
Ca10 -0.00734 0.02352 -0.01578
Ca11 0.00125 0.00165 -0.00024
Ca12 0.00193 0.00070 0.00064

S9 moved by -0.00317 0.01466 0.00001; energy -59130.444476
O1 -0.00206 0.00335 0.00006
O2 -0.00069 -0.00201 0.00066
O3 0.00432 -0.00688 -0.00066
O4 0.00127 0.00512 -0.00051
O5 -0.01208 -0.00107 -0.00924
O6 0.00026 0.00179 0.00154
O7 -0.00170 0.00351 0.00331
O8 0.00111 -0.00020 -0.00409
O9 -0.00205 0.00303 0.00388
O10 -0.00161 0.00238 -0.00323
O11 0.00060 0.00098 -0.00089
O12 0.00405 0.00172 0.00622
Al1 -0.00158 0.00280 -0.00394
Al2 -0.00039 -0.00353 -0.00056
Al3 -0.00119 0.00187 0.00400
Al4 0.00097 -0.00562 0.00472
Al5 0.00047 -0.00389 -0.00415
Al6 0.00129 -0.00252 0.00416
Al7 0.00186 -0.00093 -0.00310
Al8 0.00413 0.00780 -0.00057
Al9 0.00117 -0.00170 0.00314
Al10 0.00944 0.01485 0.02244
Al11 -0.00024 -0.00230 -0.00135
Al12 -0.00143 -0.00572 -0.00315
S1 -0.00141 0.00504 -0.00045
S2 -0.00040 -0.00101 0.00126
S3 -0.00071 0.01968 0.00334
S4 0.00039 -0.00111 0.00047
S5 -0.00184 0.00129 -0.00170
S6 0.00062 0.00021 0.00072
S7 -0.00752 -0.00582 -0.00039
S8 -0.00016 -0.00120 0.00224
S9 0.04333 -0.09848 0.00324
S10 0.00024 -0.00061 -0.00048
S11 0.00113 0.00749 -0.00138
S12 -0.00041 0.00094 0.00108
Cl1 -0.00088 -0.00057 -0.00306
Cl2 -0.00095 -0.00051 0.00153
Cl3 -0.00081 0.00077 0.00136
Cl4 -0.00092 -0.00048 0.00101
Cl5 0.00052 0.00136 -0.00140
Cl6 0.00179 -0.00114 0.00089
Cl7 -0.00182 0.00166 0.00091
Cl8 0.00059 0.00002 -0.00092
Cl9 -0.00011 0.00202 -0.00203
Cl10 0.00041 -0.00082 0.00040
Cl11 0.00016 -0.00231 -0.00195
Cl12 0.00140 0.00160 -0.00089
Ca1 -0.00008 0.00093 -0.00138
Ca2 0.00160 -0.00568 0.00064
Ca3 0.00068 0.00406 -0.00083
Ca4 -0.00185 -0.00197 0.00007
Ca5 0.00167 -0.00163 0.00058
Ca6 -0.01500 0.01239 0.01193
Ca7 -0.00087 -0.00114 -0.00097
Ca8 -0.00240 -0.00256 -0.00064
Ca9 -0.00065 0.00038 -0.00032
Ca10 -0.02292 0.05142 -0.03338
Ca11 0.00105 0.00229 -0.00027
Ca12 0.00016 0.00064 0.00205

S9 moved by 0.00317 -0.01466 -0.00001; energy -59130.444519
O1 -0.00323 -0.00087 0.00231
O2 0.00149 0.00168 -0.00022
O3 0.00006 0.01190 -0.00613
O4 0.00214 -0.00125 -0.00004
O5 0.00700 0.00255 0.00688
O6 -0.00053 -0.00268 -0.00139
O7 -0.00160 0.00138 0.00173
O8 -0.00171 -0.00014 -0.00039
O9 0.00148 -0.00340 -0.00316
O10 -0.00152 -0.00302 0.00435
O11 0.00103 -0.00258 0.00070
O12 -0.00766 0.00036 -0.00555
Al1 -0.00381 -0.00152 0.00471
Al2 -0.00359 0.00282 0.00128
Al3 0.00146 -0.00281 -0.00511
Al4 0.00228 0.00307 -0.00121
Al5 0.00162 0.00089 -0.00358
Al6 0.00154 0.00087 0.00239
Al7 0.00563 -0.00209 0.00062
Al8 -0.00434 -0.00298 0.00435
Al9 -0.00062 0.00265 -0.00506
Al10 -0.00472 -0.02097 -0.01789
Al11 -0.00106 0.00275 -0.00107
Al12 0.00231 0.00490 0.00588
S1 0.00110 -0.00231 -0.00236
S2 -0.00037 -0.00053 0.00017
S3 0.00126 -0.02014 -0.00505
S4 0.00049 -0.00032 0.00140
S5 -0.00009 -0.00190 -0.00107
S6 0.00052 -0.00084 0.00096
S7 0.00631 0.00274 0.00039
S8 -0.00047 -0.00138 0.00032
S9 -0.04147 0.09527 -0.00371
S10 0.00022 -0.00021 0.00231
S11 -0.00147 -0.00734 0.00097
S12 -0.00042 -0.00003 0.00103
Cl1 0.00164 0.00078 0.00237
Cl2 -0.00103 -0.00034 0.00216
Cl3 -0.00060 0.00034 0.00084
Cl4 -0.00104 0.00007 0.00102
Cl5 0.00082 0.00005 -0.00207
Cl6 0.00130 -0.00031 -0.00123
Cl7 -0.00023 -0.00070 -0.00343
Cl8 0.00066 0.00027 -0.00066
Cl9 -0.00021 -0.00076 -0.00112
Cl10 0.00062 -0.00037 0.00113
Cl11 -0.00224 0.00011 0.00366
Cl12 0.00126 0.00128 -0.00128
Ca1 0.00024 0.00013 -0.00246
Ca2 -0.00309 0.00354 0.00044
Ca3 0.00108 0.00090 -0.00292
Ca4 -0.00122 -0.00117 0.00195
Ca5 0.00174 -0.00076 0.00102
Ca6 0.01890 -0.01081 -0.01071
Ca7 -0.00111 -0.00034 -0.00039
Ca8 -0.00029 0.00008 0.00233
Ca9 -0.00076 0.00085 -0.00075
Ca10 0.02168 -0.04909 0.03127
Ca11 0.00078 0.00088 -0.00074
Ca12 0.00180 0.00083 -0.00019

S9 moved by -0.00205 -0.00226 0.01469; energy -59130.443721
O1 -0.00255 0.00054 -0.00105
O2 -0.00178 0.00179 -0.00075
O3 -0.00539 0.00626 0.03577
O4 0.00094 0.00175 -0.00301
O5 0.01079 -0.00175 0.00275
O6 -0.00018 0.00019 -0.00147
O7 -0.00088 0.00433 0.00075
O8 -0.00544 -0.00567 -0.00243
O9 -0.00189 0.00625 -0.00140
O10 -0.00079 -0.00742 0.00157
O11 0.00141 -0.00314 -0.00124
O12 0.00509 0.00978 0.00262
Al1 0.00426 -0.00929 -0.00405
Al2 -0.00042 -0.00270 0.00661
Al3 0.00595 0.00960 -0.00674
Al4 0.00185 0.00279 0.00860
Al5 0.00103 -0.00203 -0.00245
Al6 0.00198 0.00303 0.00896
Al7 0.00134 -0.00445 -0.00240
Al8 0.00145 -0.00013 0.01133
Al9 -0.00165 0.00570 -0.00435
Al10 0.07053 0.02478 0.13224
Al11 -0.00035 0.00099 -0.00039
Al12 -0.00016 -0.00807 0.00774
S1 0.00053 -0.00041 -0.00509
S2 -0.00116 0.00095 0.00341
S3 0.00025 0.00214 -0.00607
S4 -0.00078 -0.00192 0.00423
S5 -0.00181 0.00001 -0.00469
S6 0.00047 -0.00052 0.00078
S7 -0.00236 -0.00086 -0.00809
S8 -0.00033 -0.00054 0.00272
S9 -0.07673 -0.00612 -0.22221
S10 0.00057 -0.00092 0.00326
S11 -0.00047 -0.00204 -0.00464
S12 -0.00037 0.00038 0.00135
Cl1 0.00147 0.00017 0.00159
Cl2 -0.00104 -0.00094 0.00390
Cl3 -0.00105 0.00109 0.00250
Cl4 -0.00116 -0.00042 0.00266
Cl5 0.00063 0.00073 -0.00154
Cl6 0.00163 0.00076 0.00196
Cl7 -0.00168 0.00184 0.00046
Cl8 0.00058 0.00008 0.00021
Cl9 -0.00010 0.00030 -0.00170
Cl10 0.00098 -0.00049 0.00259
Cl11 -0.00387 -0.00504 0.01013
Cl12 0.00166 0.00183 0.00010
Ca1 0.00013 0.00078 -0.00498
Ca2 -0.00068 -0.00061 0.00067
Ca3 -0.00024 0.00206 -0.00669
Ca4 -0.00141 -0.00255 -0.00180
Ca5 0.00179 -0.00206 -0.00043
Ca6 -0.01580 0.00889 0.01780
Ca7 -0.00123 -0.00138 -0.00267
Ca8 -0.00144 -0.00233 0.00141
Ca9 -0.00065 0.00150 -0.00234
Ca10 0.01539 -0.03186 0.02429
Ca11 0.00112 0.00138 -0.00270
Ca12 0.00206 0.00297 0.00238

S9 moved by 0.00205 0.00226 -0.01469; energy -59130.443800
O1 -0.00274 0.00192 0.00342
O2 0.00256 -0.00210 0.00118
O3 0.00964 -0.00101 -0.04141
O4 0.00248 0.00209 0.00246
O5 -0.01577 0.00321 -0.00516
O6 -0.00010 -0.00110 0.00159
O7 -0.00241 0.00056 0.00426
O8 0.00476 0.00525 -0.00203
O9 0.00135 -0.00666 0.00201
O10 -0.00233 0.00673 -0.00044
O11 0.00023 0.00152 0.00104
O12 -0.00877 -0.00767 -0.00208
Al1 -0.00959 0.01043 0.00490
Al2 -0.00358 0.00204 -0.00585
Al3 -0.00562 -0.01046 0.00563
Al4 0.00142 -0.00529 -0.00509
Al5 0.00108 -0.00094 -0.00526
Al6 0.00085 -0.00465 -0.00239
Al7 0.00617 0.00141 -0.00005
Al8 -0.00165 0.00493 -0.00749
Al9 0.00218 -0.00472 0.00244
Al10 -0.06069 -0.02852 -0.12136
Al11 -0.00095 -0.00051 -0.00200
Al12 0.00109 0.00733 -0.00489
S1 -0.00083 0.00314 0.00228
S2 0.00038 -0.00246 -0.00197
S3 0.00029 -0.00205 0.00454
S4 0.00165 0.00047 -0.00234
S5 -0.00012 -0.00063 0.00192
S6 0.00067 -0.00012 0.00090
S7 0.00125 -0.00219 0.00814
S8 -0.00031 -0.00204 -0.00018
S9 0.07279 0.00116 0.21240
S10 -0.00011 0.00010 -0.00142
S11 0.00009 0.00201 0.00429
S12 -0.00046 0.00052 0.00075
Cl1 -0.00068 0.00006 -0.00221
Cl2 -0.00095 0.00010 -0.00021
Cl3 -0.00036 0.00002 -0.00030
Cl4 -0.00079 0.00001 -0.00064
Cl5 0.00071 0.00066 -0.00192
Cl6 0.00146 -0.00223 -0.00235
Cl7 -0.00037 -0.00087 -0.00297
Cl8 0.00068 0.00022 -0.00179
Cl9 -0.00023 0.00094 -0.00144
Cl10 0.00005 -0.00070 -0.00106
Cl11 0.00187 0.00298 -0.00869
Cl12 0.00101 0.00104 -0.00226
Ca1 0.00002 0.00028 0.00113
Ca2 -0.00081 -0.00149 0.00039
Ca3 0.00203 0.00289 0.00294
Ca4 -0.00167 -0.00058 0.00380
Ca5 0.00163 -0.00034 0.00203
Ca6 0.01971 -0.00770 -0.01630
Ca7 -0.00075 -0.00011 0.00130
Ca8 -0.00125 -0.00010 0.00027
Ca9 -0.00075 -0.00026 0.00127
Ca10 -0.01606 0.03321 -0.02487
Ca11 0.00073 0.00178 0.00169
Ca12 -0.00011 -0.00154 -0.00056

S10 moved by 0.01500 0.00000 0.00000; energy -59130.444724
O1 -0.00148 0.00192 0.00085
O2 0.00133 0.00015 -0.00036
O3 0.00576 -0.00020 -0.00155
O4 0.00109 0.00248 -0.00044
O5 -0.00854 0.00222 -0.00418
O6 -0.00015 -0.00098 -0.00009
O7 -0.00153 0.00239 0.00219
O8 0.00143 -0.00017 -0.00273
O9 -0.00012 -0.00047 0.00021
O10 0.00490 0.00604 0.01276
O11 -0.00121 -0.00550 -0.00521
O12 -0.00231 0.00078 0.00022
Al1 -0.00447 0.00197 0.00116
Al2 -0.00226 -0.00046 0.00060
Al3 -0.00934 0.00045 0.00007
Al4 0.00126 -0.00487 -0.00031
Al5 0.00097 -0.00143 -0.00303
Al6 -0.00049 -0.00067 0.00499
Al7 0.00411 -0.00204 -0.00063
Al8 -0.00060 0.00194 0.00356
Al9 0.01603 0.00224 0.00718
Al10 0.00463 -0.00200 0.00039
Al11 0.00098 0.00137 -0.00173
Al12 0.00063 -0.00005 0.00165
S1 -0.00012 0.00141 -0.00149
S2 0.00066 -0.00062 0.00021
S3 0.00020 0.00028 0.00007
S4 0.02820 -0.00053 -0.00032
S5 -0.00086 -0.00030 -0.00187
S6 0.00149 -0.00102 -0.00007
S7 -0.00057 -0.00147 -0.00019
S8 -0.00104 -0.00082 0.00115
S9 0.00011 -0.00123 -0.00176
S10 -0.07379 -0.00412 -0.00347
S11 -0.00021 -0.00004 -0.00029
S12 -0.00188 0.00122 0.00080
Cl1 0.00042 0.00014 -0.00033
Cl2 0.00092 -0.00126 0.00236
Cl3 -0.00068 0.00057 0.00121
Cl4 -0.00009 0.00067 0.00076
Cl5 0.00067 0.00072 -0.00163
Cl6 0.00159 -0.00070 -0.00016
Cl7 -0.00108 0.00049 -0.00125
Cl8 -0.00057 -0.00094 -0.00110
Cl9 -0.00015 0.00061 -0.00158
Cl10 -0.00119 -0.00083 0.00305
Cl11 -0.00106 -0.00112 0.00084
Cl12 0.00162 0.00094 -0.00062
Ca1 0.01622 -0.00318 -0.01916
Ca2 -0.00054 -0.00114 0.00057
Ca3 0.00051 0.00244 -0.00193
Ca4 -0.00157 -0.00185 0.00088
Ca5 0.00144 -0.00126 0.00060
Ca6 0.00189 0.00089 0.00091
Ca7 -0.00090 -0.00025 -0.00088
Ca8 -0.00160 -0.00123 0.00078
Ca9 0.00772 -0.00635 0.00294
Ca10 -0.00009 0.00026 -0.00014
Ca11 0.01272 0.01377 0.00452
Ca12 0.00098 0.00072 0.00100

S10 moved by -0.01500 0.00000 0.00000; energy -59130.444719
O1 -0.00383 0.00054 0.00152
O2 -0.00056 -0.00047 0.00079
O3 -0.00145 0.00535 -0.00508
O4 0.00233 0.00138 -0.00010
O5 0.00341 -0.00086 0.00199
O6 -0.00013 0.00009 0.00023
O7 -0.00176 0.00250 0.00282
O8 -0.00206 -0.00022 -0.00175
O9 -0.00043 0.00006 0.00042
O10 -0.00800 -0.00673 -0.01182
O11 0.00277 0.00392 0.00507
O12 -0.00135 0.00134 0.00041
Al1 -0.00089 -0.00079 -0.00034
Al2 -0.00173 -0.00023 0.00015
Al3 0.00967 -0.00131 -0.00110
Al4 0.00199 0.00236 0.00377
Al5 0.00115 -0.00155 -0.00468
Al6 0.00338 -0.00093 0.00155
Al7 0.00338 -0.00098 -0.00185
Al8 0.00048 0.00288 0.00022
Al9 -0.01530 -0.00099 -0.00807
Al10 0.00056 -0.00361 0.00513
Al11 -0.00229 -0.00095 -0.00068
Al12 0.00029 -0.00076 0.00115
S1 -0.00018 0.00131 -0.00134
S2 -0.00143 -0.00089 0.00121
S3 0.00035 -0.00028 -0.00165
S4 -0.02715 -0.00090 0.00223
S5 -0.00108 -0.00032 -0.00089
S6 -0.00035 0.00038 0.00174
S7 -0.00055 -0.00157 0.00017
S8 0.00039 -0.00178 0.00139
S9 0.00057 -0.00115 -0.00237
S10 0.07384 0.00273 0.00266
S11 -0.00016 0.00007 -0.00010
S12 0.00105 -0.00024 0.00128
Cl1 0.00036 0.00009 -0.00029
Cl2 -0.00291 0.00041 0.00134
Cl3 -0.00072 0.00054 0.00099
Cl4 -0.00187 -0.00109 0.00128
Cl5 0.00067 0.00068 -0.00183
Cl6 0.00150 -0.00075 -0.00017
Cl7 -0.00097 0.00049 -0.00126
Cl8 0.00182 0.00127 -0.00048
Cl9 -0.00017 0.00064 -0.00156
Cl10 0.00222 -0.00038 -0.00154
Cl11 -0.00102 -0.00106 0.00086
Cl12 0.00105 0.00193 -0.00154
Ca1 -0.01653 0.00445 0.01618
Ca2 -0.00094 -0.00098 0.00050
Ca3 0.00127 0.00252 -0.00185
Ca4 -0.00151 -0.00128 0.00110
Ca5 0.00197 -0.00113 0.00101
Ca6 0.00135 0.00082 0.00090
Ca7 -0.00107 -0.00127 -0.00047
Ca8 -0.00108 -0.00122 0.00090
Ca9 -0.00878 0.00712 -0.00371
Ca10 0.00009 0.00012 -0.00014
Ca11 -0.01059 -0.01004 -0.00517
Ca12 0.00097 0.00073 0.00085

S10 moved by -0.00317 0.01466 0.00001; energy -59130.444801
O1 -0.00335 0.00145 0.00201
O2 0.00084 0.00007 -0.00091
O3 -0.00114 0.00309 -0.00612
O4 0.00297 0.00353 0.00134
O5 0.00024 -0.00274 -0.00829
O6 -0.00119 0.00235 0.00118
O7 -0.00123 0.00460 0.00175
O8 -0.00060 -0.00266 -0.00228
O9 -0.00016 0.00148 -0.00029
O10 0.00320 -0.00358 0.00451
O11 -0.00328 0.00527 0.01226
O12 -0.00221 0.00213 -0.00088
Al1 -0.00213 -0.00121 0.00125
Al2 -0.00243 -0.00239 -0.00009
Al3 0.00129 0.00471 0.00174
Al4 0.00094 -0.00181 -0.00037
Al5 0.00177 -0.00447 -0.00428
Al6 0.00526 0.00153 -0.00039
Al7 0.00271 -0.00402 0.00210
Al8 -0.00150 0.00396 0.00298
Al9 -0.00137 0.02488 0.03724
Al10 0.00310 -0.00309 0.00644
Al11 -0.00124 -0.00510 -0.00400
Al12 0.00064 -0.00280 0.00128
S1 -0.00004 0.00179 -0.00111
S2 0.00065 0.00155 0.00019
S3 0.00026 -0.00011 0.00018
S4 -0.00546 -0.00547 0.00013
S5 -0.00117 -0.00073 0.00000
S6 -0.00052 0.00156 0.00148
S7 -0.00042 -0.00151 -0.00052
S8 0.00041 0.00482 0.00133
S9 0.00023 -0.00142 -0.00269
S10 0.01197 -0.06153 -0.05563
S11 -0.00025 0.00047 -0.00001
S12 0.00012 0.01070 -0.00034
Cl1 0.00037 0.00010 -0.00007
Cl2 -0.00092 -0.00105 0.00327
Cl3 -0.00071 0.00111 0.00081
Cl4 -0.00160 -0.00152 0.00103
Cl5 0.00066 0.00084 -0.00156
Cl6 0.00154 -0.00096 -0.00003
Cl7 -0.00095 0.00040 -0.00106
Cl8 -0.00005 0.00285 0.00191
Cl9 -0.00019 0.00088 -0.00138
Cl10 0.00066 -0.00280 -0.00212
Cl11 -0.00100 -0.00115 0.00104
Cl12 0.00089 0.00268 -0.00164
Ca1 -0.00577 0.00509 0.00575
Ca2 -0.00075 -0.00152 0.00004
Ca3 0.00128 0.00366 -0.00237
Ca4 -0.00154 -0.00148 0.00114
Ca5 -0.00059 -0.00456 0.00127
Ca6 0.00149 0.00167 0.00095
Ca7 0.00090 -0.00523 -0.00013
Ca8 -0.00125 -0.00141 0.00031
Ca9 -0.00729 0.01370 -0.00308
Ca10 -0.00007 -0.00013 -0.00029
Ca11 0.00692 0.01311 0.00444
Ca12 0.00104 0.00039 0.00057

S10 moved by 0.00317 -0.01466 -0.00001; energy -59130.444813
O1 -0.00193 0.00102 0.00035
O2 -0.00005 -0.00041 0.00134
O3 0.00546 0.00199 -0.00047
O4 0.00044 0.00033 -0.00190
O5 -0.00532 0.00408 0.00604
O6 0.00092 -0.00326 -0.00106
O7 -0.00206 0.00029 0.00325
O8 -0.00001 0.00229 -0.00218
O9 -0.00039 -0.00190 0.00091
O10 -0.00629 0.00307 -0.00335
O11 0.00495 -0.00691 -0.01262
O12 -0.00146 -0.00002 0.00150
Al1 -0.00324 0.00243 -0.00042
Al2 -0.00156 0.00170 0.00085
Al3 -0.00107 -0.00557 -0.00292
Al4 0.00232 -0.00074 0.00383
Al5 0.00033 0.00148 -0.00342
Al6 -0.00243 -0.00317 0.00695
Al7 0.00476 0.00100 -0.00454
Al8 0.00136 0.00087 0.00078
Al9 0.00187 -0.02344 -0.03909
Al10 0.00212 -0.00250 -0.00092
Al11 -0.00006 0.00556 0.00163
Al12 0.00030 0.00201 0.00153
S1 -0.00025 0.00092 -0.00173
S2 -0.00142 -0.00309 0.00123
S3 0.00028 0.00012 -0.00175
S4 0.00631 0.00401 0.00172
S5 -0.00076 0.00011 -0.00278
S6 0.00167 -0.00219 0.00019
S7 -0.00070 -0.00153 0.00049
S8 -0.00103 -0.00732 0.00123
S9 0.00045 -0.00097 -0.00143
S10 -0.01260 0.06087 0.05660
S11 -0.00012 -0.00044 -0.00039
S12 -0.00096 -0.00994 0.00245
Cl1 0.00041 0.00013 -0.00056
Cl2 -0.00106 0.00019 0.00043
Cl3 -0.00070 0.00000 0.00140
Cl4 -0.00035 0.00111 0.00100
Cl5 0.00068 0.00056 -0.00190
Cl6 0.00155 -0.00048 -0.00031
Cl7 -0.00111 0.00058 -0.00145
Cl8 0.00130 -0.00254 -0.00346
Cl9 -0.00013 0.00036 -0.00176
Cl10 0.00036 0.00161 0.00363
Cl11 -0.00108 -0.00103 0.00065
Cl12 0.00177 0.00019 -0.00051
Ca1 0.00595 -0.00412 -0.00951
Ca2 -0.00074 -0.00059 0.00103
Ca3 0.00051 0.00130 -0.00140
Ca4 -0.00154 -0.00166 0.00084
Ca5 0.00401 0.00217 0.00032
Ca6 0.00175 0.00004 0.00086
Ca7 -0.00287 0.00375 -0.00125
Ca8 -0.00144 -0.00104 0.00139
Ca9 0.00664 -0.01319 0.00247
Ca10 0.00007 0.00050 0.00002
Ca11 -0.00470 -0.00967 -0.00520
Ca12 0.00091 0.00106 0.00129

S10 moved by -0.00205 -0.00226 0.01469; energy -59130.443669
O1 -0.00289 0.00344 0.00051
O2 -0.00118 -0.00344 -0.00169
O3 0.00719 -0.00115 -0.00412
O4 0.00241 0.00459 -0.00062
O5 -0.00474 -0.00904 0.02419
O6 -0.00045 0.00110 -0.00131
O7 -0.00134 0.00232 0.00110
O8 -0.00263 -0.00035 -0.00271
O9 -0.00007 -0.00074 -0.00051
O10 0.00937 0.00643 0.00947
O11 -0.00330 0.01240 0.00886
O12 -0.00166 -0.00226 -0.00038
Al1 -0.00302 0.00384 0.00526
Al2 -0.00243 -0.00103 0.00030
Al3 -0.00698 0.00143 0.00654
Al4 0.00049 -0.00641 -0.00197
Al5 0.00206 -0.00281 -0.00049
Al6 0.00599 -0.00216 -0.00130
Al7 0.00415 0.00242 0.00225
Al8 0.00779 0.00690 -0.00235
Al9 0.00522 0.03408 0.13853
Al10 -0.00400 0.00472 -0.00122
Al11 -0.00252 -0.00766 0.00436
Al12 -0.00010 0.00046 0.00116
S1 0.00001 0.00143 -0.00070
S2 0.00008 -0.00053 -0.00239
S3 0.00039 0.00048 0.00160
S4 -0.00245 -0.00103 -0.01009
S5 -0.00136 0.00027 0.00141
S6 0.00100 -0.00081 -0.00246
S7 -0.00134 -0.00332 0.00299
S8 -0.00039 -0.00203 -0.00237
S9 0.00159 -0.00227 0.00030
S10 0.00899 -0.04555 -0.22423
S11 -0.00022 -0.00013 0.00059
S12 -0.00056 0.00023 -0.00350
Cl1 -0.00008 0.00069 0.00197
Cl2 -0.00262 0.00062 0.00272
Cl3 -0.00074 0.00057 0.00082
Cl4 -0.00181 -0.00212 0.00225
Cl5 0.00057 0.00054 -0.00047
Cl6 0.00163 -0.00153 0.00156
Cl7 -0.00084 0.00030 0.00042
Cl8 0.00040 0.00547 0.00142
Cl9 -0.00024 0.00083 -0.00071
Cl10 0.00522 -0.00491 0.01676
Cl11 -0.00050 -0.00093 0.00270
Cl12 0.00152 0.00076 -0.00148
Ca1 -0.01652 0.00580 0.02270
Ca2 -0.00084 -0.00169 -0.00121
Ca3 -0.00107 0.00171 -0.00674
Ca4 -0.00166 -0.00024 -0.00111
Ca5 0.00180 -0.00129 0.00212
Ca6 0.00141 0.00080 -0.00237
Ca7 -0.00031 -0.00252 0.00152
Ca8 -0.00112 -0.00117 -0.00164
Ca9 0.00074 -0.00009 0.00982
Ca10 0.00009 0.00108 -0.00230
Ca11 0.00094 0.00258 0.00761
Ca12 0.00091 0.00093 -0.00138

S10 moved by 0.00205 0.00226 -0.01469; energy -59130.443604
O1 -0.00240 -0.00100 0.00187
O2 0.00199 0.00315 0.00217
O3 -0.00293 0.00630 -0.00240
O4 0.00101 -0.00076 0.00009
O5 -0.00029 0.01065 -0.02717
O6 0.00018 -0.00201 0.00147
O7 -0.00196 0.00258 0.00394
O8 0.00206 -0.00003 -0.00174
O9 -0.00049 0.00033 0.00116
O10 -0.01265 -0.00716 -0.00848
O11 0.00498 -0.01422 -0.00915
O12 -0.00200 0.00443 0.00103
Al1 -0.00234 -0.00267 -0.00452
Al2 -0.00155 0.00035 0.00043
Al3 0.00733 -0.00233 -0.00785
Al4 0.00278 0.00395 0.00546
Al5 0.00003 -0.00015 -0.00728
Al6 -0.00318 0.00057 0.00788
Al7 0.00332 -0.00548 -0.00480
Al8 -0.00808 -0.00215 0.00614
Al9 -0.00569 -0.03649 -0.14957
Al10 0.00934 -0.01046 0.00675
Al11 0.00123 0.00819 -0.00684
Al12 0.00104 -0.00127 0.00162
S1 -0.00030 0.00129 -0.00213
S2 -0.00086 -0.00101 0.00384
S3 0.00015 -0.00049 -0.00319
S4 0.00323 -0.00042 0.01201
S5 -0.00057 -0.00089 -0.00421
S6 0.00014 0.00018 0.00417
S7 0.00024 0.00030 -0.00305
S8 -0.00026 -0.00059 0.00495
S9 -0.00094 -0.00009 -0.00445
S10 -0.00627 0.04804 0.23444
S11 -0.00014 0.00017 -0.00098
S12 -0.00027 0.00073 0.00562
Cl1 0.00087 -0.00047 -0.00261
Cl2 0.00060 -0.00144 0.00096
Cl3 -0.00067 0.00054 0.00138
Cl4 -0.00015 0.00170 -0.00023
Cl5 0.00077 0.00086 -0.00301
Cl6 0.00146 0.00009 -0.00190
Cl7 -0.00122 0.00067 -0.00294
Cl8 0.00085 -0.00512 -0.00298
Cl9 -0.00008 0.00041 -0.00244
Cl10 -0.00411 0.00360 -0.01483
Cl11 -0.00158 -0.00124 -0.00102
Cl12 0.00114 0.00212 -0.00069
Ca1 0.01547 -0.00435 -0.02541
Ca2 -0.00064 -0.00042 0.00229
Ca3 0.00285 0.00323 0.00300
Ca4 -0.00141 -0.00289 0.00313
Ca5 0.00161 -0.00110 -0.00051
Ca6 0.00184 0.00092 0.00422
Ca7 -0.00167 0.00103 -0.00287
Ca8 -0.00158 -0.00128 0.00335
Ca9 -0.00201 0.00117 -0.01085
Ca10 -0.00010 -0.00072 0.00204
Ca11 0.00087 0.00062 -0.00860
Ca12 0.00104 0.00051 0.00326

S11 moved by 0.01500 0.00000 0.00000; energy -59130.444585
O1 -0.00157 0.00165 0.00101
O2 0.00200 0.00046 0.00053
O3 0.00148 0.00283 -0.00351
O4 0.00274 0.00012 -0.00182
O5 -0.00274 -0.00006 -0.00120
O6 -0.00563 0.00204 0.00429
O7 0.00152 0.00283 0.00266
O8 -0.00005 -0.00043 -0.00203
O9 0.00512 0.00556 -0.01343
O10 -0.00152 -0.00064 0.00016
O11 0.00043 -0.00085 -0.00016
O12 -0.00296 -0.00553 0.00808
Al1 -0.00328 -0.00323 0.00267
Al2 -0.01032 0.00131 0.00390
Al3 -0.00024 -0.00049 -0.00040
Al4 0.00043 -0.00023 0.00237
Al5 -0.00029 -0.00274 -0.00551
Al6 0.00138 -0.00112 0.00320
Al7 0.00074 -0.00150 -0.00339
Al8 -0.00059 0.00261 0.00071
Al9 0.00063 0.00089 -0.00091
Al10 0.00524 -0.00014 0.00387
Al11 0.00167 0.00043 0.00020
Al12 0.01524 -0.00006 -0.01040
S1 0.02840 -0.00014 0.00211
S2 -0.00018 -0.00052 -0.00036
S3 0.00077 -0.00058 -0.00090
S4 0.00049 -0.00066 0.00085
S5 -0.00169 0.00014 -0.00168
S6 0.00070 -0.00025 0.00084
S7 0.00188 -0.00284 0.00048
S8 -0.00006 -0.00114 0.00187
S9 -0.00119 -0.00016 -0.00241
S10 0.00021 -0.00048 0.00086
S11 -0.09188 0.01721 0.02584
S12 -0.00075 0.00044 0.00102
Cl1 0.00319 -0.00088 -0.00022
Cl2 -0.00098 -0.00033 0.00162
Cl3 -0.00076 0.00055 0.00100
Cl4 -0.00095 -0.00030 0.00094
Cl5 0.00117 0.00053 -0.00091
Cl6 0.00151 -0.00104 -0.00003
Cl7 -0.00117 0.00043 -0.00117
Cl8 0.00061 0.00014 -0.00084
Cl9 -0.00029 0.00362 -0.00566
Cl10 0.00047 -0.00064 0.00066
Cl11 -0.00247 -0.00224 0.00006
Cl12 0.00132 0.00144 -0.00105
Ca1 0.00011 0.00049 -0.00174
Ca2 0.01086 -0.01751 0.00847
Ca3 0.00116 0.00274 -0.00148
Ca4 -0.00135 -0.00130 0.00080
Ca5 0.00150 -0.00110 0.00092
Ca6 0.00247 0.00173 0.00049
Ca7 -0.00071 -0.00072 -0.00055
Ca8 -0.00249 -0.00151 0.00032
Ca9 -0.00070 0.00066 -0.00044
Ca10 0.01477 0.01123 0.00341
Ca11 0.00069 0.00157 -0.00041
Ca12 0.02589 -0.01229 -0.02357

S11 moved by -0.01500 0.00000 0.00000; energy -59130.444592
O1 -0.00373 0.00081 0.00138
O2 -0.00121 -0.00077 -0.00008
O3 0.00285 0.00229 -0.00305
O4 0.00068 0.00374 0.00129
O5 -0.00234 0.00148 -0.00117
O6 0.00529 -0.00301 -0.00431
O7 -0.00480 0.00207 0.00239
O8 -0.00056 0.00004 -0.00243
O9 -0.00563 -0.00603 0.01417
O10 -0.00162 0.00002 0.00092
O11 0.00121 -0.00079 -0.00003
O12 -0.00080 0.00768 -0.00747
Al1 -0.00210 0.00439 -0.00183
Al2 0.00632 -0.00197 -0.00320
Al3 0.00052 -0.00039 -0.00074
Al4 0.00282 -0.00226 0.00110
Al5 0.00245 -0.00023 -0.00222
Al6 0.00147 -0.00047 0.00336
Al7 0.00677 -0.00153 0.00091
Al8 0.00039 0.00220 0.00303
Al9 -0.00008 0.00011 -0.00102
Al10 0.00003 -0.00556 0.00167
Al11 -0.00302 0.00008 -0.00258
Al12 -0.01400 -0.00052 0.01198
S1 -0.02909 0.00293 -0.00500
S2 -0.00059 -0.00101 0.00179
S3 -0.00023 0.00059 -0.00068
S4 0.00039 -0.00078 0.00103
S5 -0.00025 -0.00078 -0.00108
S6 0.00044 -0.00039 0.00084
S7 -0.00298 -0.00023 -0.00049
S8 -0.00059 -0.00144 0.00068
S9 0.00188 -0.00216 -0.00171
S10 0.00025 -0.00034 0.00097
S11 0.09124 -0.01655 -0.02298
S12 -0.00008 0.00046 0.00107
Cl1 -0.00237 0.00110 -0.00044
Cl2 -0.00100 -0.00051 0.00207
Cl3 -0.00065 0.00056 0.00120
Cl4 -0.00100 -0.00011 0.00109
Cl5 0.00017 0.00087 -0.00255
Cl6 0.00158 -0.00041 -0.00031
Cl7 -0.00088 0.00055 -0.00134
Cl8 0.00065 0.00016 -0.00075
Cl9 -0.00005 -0.00233 0.00248
Cl10 0.00057 -0.00055 0.00086
Cl11 0.00037 0.00006 0.00165
Cl12 0.00134 0.00144 -0.00111
Ca1 0.00005 0.00057 -0.00210
Ca2 -0.01234 0.01582 -0.00767
Ca3 0.00061 0.00222 -0.00226
Ca4 -0.00172 -0.00184 0.00121
Ca5 0.00192 -0.00129 0.00069
Ca6 0.00078 0.00000 0.00132
Ca7 -0.00127 -0.00077 -0.00081
Ca8 -0.00021 -0.00096 0.00136
Ca9 -0.00071 0.00058 -0.00063
Ca10 -0.01538 -0.01160 -0.00410
Ca11 0.00115 0.00160 -0.00060
Ca12 -0.02294 0.01319 0.02420

S11 moved by -0.00317 0.01466 0.00001; energy -59130.444628
O1 -0.00214 0.00195 0.00211
O2 -0.00055 -0.00066 -0.00089
O3 0.00334 0.00341 -0.00501
O4 -0.00026 0.00269 0.00164
O5 -0.00343 0.00334 -0.00247
O6 0.00296 -0.00049 0.01041
O7 -0.00202 0.00000 0.00312
O8 0.00029 0.00229 -0.00209
O9 0.00193 -0.00612 0.00017
O10 -0.00160 0.00161 0.00099
O11 0.00050 0.00085 0.00090
O12 -0.00614 0.00611 -0.01323
Al1 -0.00330 0.00163 0.00172
Al2 0.00138 0.00350 -0.00316
Al3 -0.00017 -0.00234 0.00022
Al4 0.00188 -0.00348 0.00075
Al5 -0.00164 -0.00087 -0.00562
Al6 0.00051 -0.00373 0.00035
Al7 0.00756 0.00147 0.00161
Al8 0.00026 -0.00012 0.00386
Al9 0.00046 -0.00200 -0.00073
Al10 0.00229 -0.00709 0.00640
Al11 0.00035 -0.00143 -0.00445
Al12 -0.00262 0.01747 -0.02695
S1 -0.00948 -0.00282 -0.00340
S2 -0.00040 -0.00113 0.00024
S3 -0.00127 0.00270 0.00034
S4 0.00052 -0.00036 0.00077
S5 -0.00050 0.00530 -0.00106
S6 0.00086 -0.00019 0.00170
S7 -0.00151 0.00124 -0.00095
S8 -0.00053 -0.00215 0.00015
S9 0.00171 0.00621 -0.00268
S10 0.00018 0.00005 0.00084
S11 0.03627 -0.08092 0.03492
S12 -0.00058 0.00044 0.00199
Cl1 -0.00011 0.00016 0.00118
Cl2 -0.00101 -0.00057 0.00212
Cl3 -0.00067 0.00046 0.00084
Cl4 -0.00106 0.00019 0.00116
Cl5 -0.00060 0.00113 -0.00369
Cl6 0.00165 0.00044 -0.00023
Cl7 -0.00124 0.00134 -0.00149
Cl8 0.00067 0.00000 -0.00081
Cl9 0.00222 0.00062 -0.00665
Cl10 0.00061 -0.00036 0.00105
Cl11 -0.00088 0.00106 0.00457
Cl12 0.00130 0.00141 -0.00126
Ca1 0.00011 0.00044 -0.00207
Ca2 -0.01744 0.02914 -0.01447
Ca3 0.00047 0.00164 -0.00329
Ca4 -0.00152 -0.00270 0.00171
Ca5 0.00191 -0.00047 0.00082
Ca6 0.00333 -0.00366 -0.00005
Ca7 -0.00122 -0.00009 -0.00035
Ca8 -0.00200 -0.00279 0.00190
Ca9 -0.00065 -0.00006 -0.00090
Ca10 0.00579 0.01396 0.00212
Ca11 0.00090 0.00146 -0.00040
Ca12 -0.01566 0.01087 0.01567

S11 moved by 0.00317 -0.01466 -0.00001; energy -59130.444637
O1 -0.00316 0.00049 0.00028
O2 0.00135 0.00037 0.00133
O3 0.00099 0.00172 -0.00154
O4 0.00366 0.00114 -0.00215
O5 -0.00165 -0.00190 0.00010
O6 -0.00320 -0.00050 -0.01031
O7 -0.00128 0.00489 0.00189
O8 -0.00090 -0.00267 -0.00236
O9 -0.00239 0.00573 0.00036
O10 -0.00153 -0.00222 0.00010
O11 0.00114 -0.00249 -0.00108
O12 0.00250 -0.00393 0.01397
Al1 -0.00208 -0.00049 -0.00089
Al2 -0.00537 -0.00412 0.00389
Al3 0.00046 0.00145 -0.00137
Al4 0.00139 0.00100 0.00270
Al5 0.00378 -0.00207 -0.00208
Al6 0.00233 0.00213 0.00616
Al7 -0.00005 -0.00453 -0.00406
Al8 -0.00046 0.00489 -0.00010
Al9 0.00009 0.00298 -0.00121
Al10 0.00296 0.00137 -0.00088
Al11 -0.00169 0.00194 0.00204
Al12 0.00345 -0.01763 0.02893
S1 0.00917 0.00548 0.00060
S2 -0.00037 -0.00039 0.00118
S3 0.00179 -0.00269 -0.00190
S4 0.00036 -0.00108 0.00112
S5 -0.00144 -0.00584 -0.00171
S6 0.00027 -0.00046 -0.00002
S7 0.00043 -0.00428 0.00092
S8 -0.00011 -0.00042 0.00240
S9 -0.00108 -0.00866 -0.00144
S10 0.00028 -0.00087 0.00100
S11 -0.03553 0.07890 -0.03283
S12 -0.00025 0.00046 0.00011
Cl1 0.00089 0.00006 -0.00181
Cl2 -0.00097 -0.00028 0.00158
Cl3 -0.00074 0.00066 0.00135
Cl4 -0.00090 -0.00060 0.00086
Cl5 0.00192 0.00027 0.00019
Cl6 0.00144 -0.00187 -0.00012
Cl7 -0.00082 -0.00036 -0.00102
Cl8 0.00058 0.00030 -0.00077
Cl9 -0.00250 0.00064 0.00345
Cl10 0.00042 -0.00084 0.00048
Cl11 -0.00120 -0.00324 -0.00290
Cl12 0.00137 0.00146 -0.00091
Ca1 0.00005 0.00061 -0.00178
Ca2 0.01494 -0.02979 0.01446
Ca3 0.00131 0.00330 -0.00047
Ca4 -0.00155 -0.00045 0.00032
Ca5 0.00150 -0.00192 0.00078
Ca6 -0.00008 0.00535 0.00187
Ca7 -0.00076 -0.00140 -0.00101
Ca8 -0.00069 0.00033 -0.00020
Ca9 -0.00076 0.00130 -0.00017
Ca10 -0.00615 -0.01372 -0.00257
Ca11 0.00094 0.00170 -0.00061
Ca12 0.01790 -0.00923 -0.01417

S11 moved by -0.00205 -0.00226 0.01469; energy -59130.443119
O1 -0.00151 0.00402 -0.00127
O2 0.00013 -0.00291 -0.00073
O3 0.00128 -0.00074 -0.00339
O4 -0.00191 0.00567 -0.00203
O5 -0.00160 -0.00116 -0.00284
O6 0.00333 0.01175 0.01966
O7 0.00061 0.00369 0.00180
O8 -0.00094 -0.00058 -0.00404
O9 -0.01493 -0.00715 0.01533
O10 -0.00177 -0.00023 -0.00046
O11 0.00085 0.00194 -0.00115
O12 0.00456 -0.01361 0.01289
Al1 -0.00067 0.00733 -0.00442
Al2 0.00805 -0.00501 0.00855
Al3 0.00096 0.00080 -0.00032
Al4 0.00208 -0.00385 0.00663
Al5 -0.00639 -0.00646 -0.00561
Al6 0.00143 -0.00313 0.00795
Al7 -0.00188 -0.00109 -0.00572
Al8 -0.00051 0.00430 0.00691
Al9 0.00059 0.00018 -0.00110
Al10 0.00448 0.00614 0.00697
Al11 0.00437 -0.00681 -0.00481
Al12 -0.01059 -0.03095 0.19265
S1 -0.00397 0.00116 -0.01305
S2 -0.00054 -0.00127 0.00343
S3 0.00148 -0.00120 -0.00452
S4 0.00034 -0.00078 0.00184
S5 -0.00124 -0.00153 -0.00495
S6 0.00125 0.00072 0.00242
S7 -0.00024 -0.00025 -0.00452
S8 0.00010 -0.00127 0.00411
S9 -0.00066 -0.00390 -0.00677
S10 0.00014 -0.00030 0.00174
S11 0.03344 0.04995 -0.28347
S12 -0.00087 0.00111 0.00346
Cl1 -0.00181 0.00173 0.00138
Cl2 -0.00106 -0.00083 0.00360
Cl3 -0.00094 0.00078 0.00295
Cl4 -0.00111 -0.00013 0.00228
Cl5 0.00121 -0.00018 -0.00064
Cl6 0.00162 -0.00045 0.00002
Cl7 -0.00082 0.00003 -0.00128
Cl8 0.00051 -0.00015 0.00038
Cl9 -0.00569 -0.00864 0.01106
Cl10 0.00084 -0.00026 0.00220
Cl11 -0.00071 0.00464 0.00490
Cl12 0.00169 0.00173 0.00039
Ca1 0.00022 0.00070 -0.00399
Ca2 0.00548 -0.01329 0.01390
Ca3 0.00024 0.00133 -0.00554
Ca4 -0.00159 -0.00104 -0.00169
Ca5 0.00168 -0.00142 -0.00136
Ca6 0.00098 0.00041 0.00330
Ca7 -0.00094 -0.00083 -0.00359
Ca8 0.00009 0.00172 0.00297
Ca9 -0.00073 -0.00021 -0.00250
Ca10 0.00022 -0.00188 0.00896
Ca11 0.00090 0.00259 -0.00248
Ca12 -0.01954 0.00905 0.02360

S11 moved by 0.00205 0.00226 -0.01469; energy -59130.443190
O1 -0.00378 -0.00155 0.00360
O2 0.00066 0.00256 0.00115
O3 0.00304 0.00581 -0.00318
O4 0.00528 -0.00176 0.00146
O5 -0.00346 0.00257 0.00042
O6 -0.00352 -0.01245 -0.01920
O7 -0.00388 0.00122 0.00319
O8 0.00032 0.00019 -0.00046
O9 0.01407 0.00658 -0.01431
O10 -0.00137 -0.00039 0.00153
O11 0.00079 -0.00354 0.00094
O12 -0.00808 0.01550 -0.01201
Al1 -0.00467 -0.00605 0.00518
Al2 -0.01186 0.00426 -0.00767
Al3 -0.00066 -0.00167 -0.00081
Al4 0.00119 0.00134 -0.00309
Al5 0.00842 0.00343 -0.00209
Al6 0.00142 0.00151 -0.00132
Al7 0.00931 -0.00195 0.00321
Al8 0.00030 0.00052 -0.00304
Al9 -0.00003 0.00081 -0.00082
Al10 0.00080 -0.01169 -0.00135
Al11 -0.00563 0.00720 0.00239
Al12 0.01090 0.02780 -0.17650
S1 0.00380 0.00154 0.01019
S2 -0.00023 -0.00027 -0.00196
S3 -0.00094 0.00119 0.00292
S4 0.00054 -0.00066 0.00005
S5 -0.00069 0.00087 0.00216
S6 -0.00010 -0.00135 -0.00073
S7 -0.00088 -0.00276 0.00445
S8 -0.00074 -0.00131 -0.00153
S9 0.00133 0.00153 0.00257
S10 0.00031 -0.00052 0.00011
S11 -0.03436 -0.04746 0.26976
S12 0.00004 -0.00019 -0.00133
Cl1 0.00261 -0.00151 -0.00202
Cl2 -0.00093 -0.00002 0.00011
Cl3 -0.00047 0.00033 -0.00073
Cl4 -0.00085 -0.00028 -0.00024
Cl5 0.00014 0.00157 -0.00281
Cl6 0.00147 -0.00099 -0.00035
Cl7 -0.00123 0.00095 -0.00122
Cl8 0.00075 0.00044 -0.00196
Cl9 0.00550 0.01010 -0.01457
Cl10 0.00020 -0.00093 -0.00066
Cl11 -0.00136 -0.00688 -0.00324
Cl12 0.00097 0.00115 -0.00254
Ca1 -0.00006 0.00036 0.00012
Ca2 -0.00729 0.01165 -0.01291
Ca3 0.00154 0.00362 0.00176
Ca4 -0.00149 -0.00209 0.00366
Ca5 0.00174 -0.00098 0.00295
Ca6 0.00224 0.00130 -0.00149
Ca7 -0.00105 -0.00066 0.00220
Ca8 -0.00277 -0.00416 -0.00130
Ca9 -0.00068 0.00144 0.00141
Ca10 -0.00016 0.00228 -0.00917
Ca11 0.00094 0.00060 0.00146
Ca12 0.02262 -0.00817 -0.02238

S12 moved by 0.01500 0.00000 0.00000; energy -59130.444707
O1 -0.00147 0.00126 0.00108
O2 0.00091 0.00023 0.00053
O3 0.00201 0.00330 -0.00318
O4 0.00350 0.00107 0.00864
O5 -0.00265 0.00120 -0.00143
O6 0.00295 -0.00448 -0.00973
O7 0.00006 0.00241 0.00237
O8 -0.00002 0.00005 -0.00239
O9 -0.00117 0.00037 0.00117
O10 -0.00130 -0.00111 0.00039
O11 -0.00062 0.00250 -0.00445
O12 -0.00186 0.00067 0.00038
Al1 -0.00270 -0.00065 -0.00139
Al2 -0.00329 -0.00266 -0.00148
Al3 -0.00040 -0.00042 0.00018
Al4 -0.00011 0.00107 0.00094
Al5 -0.00301 -0.00228 -0.00355
Al6 -0.00015 -0.00109 0.00420
Al7 0.00291 -0.00156 -0.00117
Al8 -0.00029 0.00192 0.00192
Al9 0.00237 0.00065 -0.00124
Al10 0.00306 -0.00290 0.00278
Al11 0.01671 0.00493 -0.02227
Al12 0.00257 0.00208 0.00235
S1 0.00007 0.00174 -0.00074
S2 0.00002 0.00422 0.00072
S3 0.00038 -0.00035 -0.00027
S4 0.00135 0.00061 -0.00007
S5 -0.00086 -0.00032 -0.00183
S6 0.02065 -0.00206 0.00210
S7 -0.00051 -0.00141 -0.00002
S8 0.00206 -0.00147 0.00187
S9 0.00028 -0.00120 -0.00203
S10 -0.00124 -0.00020 0.00059
S11 -0.00052 -0.00022 -0.00074
S12 -0.07515 -0.02573 0.02269
Cl1 0.00036 0.00021 -0.00017
Cl2 -0.00094 -0.00012 0.00172
Cl3 -0.00082 0.00119 -0.00114
Cl4 -0.00045 -0.00026 0.00131
Cl5 0.00073 0.00064 -0.00163
Cl6 0.00157 -0.00080 -0.00003
Cl7 -0.00100 0.00042 -0.00128
Cl8 0.00080 -0.00009 -0.00079
Cl9 -0.00016 0.00064 -0.00163
Cl10 0.00002 -0.00013 0.00156
Cl11 -0.00100 -0.00107 0.00091
Cl12 0.00448 0.00044 0.00056
Ca1 0.00042 0.00039 -0.00177
Ca2 -0.00046 -0.00106 0.00038
Ca3 0.00062 0.00221 -0.00226
Ca4 -0.00239 -0.00119 0.00108
Ca5 0.01453 0.00787 -0.00303
Ca6 0.00174 0.00089 0.00086
Ca7 0.00388 -0.00404 0.00160
Ca8 -0.00150 -0.00114 0.00078
Ca9 0.01414 0.01345 0.00580
Ca10 0.00014 0.00010 -0.00028
Ca11 -0.00002 0.00065 -0.00031
Ca12 0.00078 0.00059 0.00085

S12 moved by -0.01500 0.00000 0.00000; energy -59130.444714
O1 -0.00383 0.00120 0.00128
O2 -0.00011 -0.00055 -0.00010
O3 0.00233 0.00181 -0.00338
O4 -0.00002 0.00278 -0.00919
O5 -0.00242 0.00021 -0.00095
O6 -0.00334 0.00355 0.00983
O7 -0.00335 0.00249 0.00263
O8 -0.00060 -0.00045 -0.00208
O9 0.00062 -0.00077 -0.00054
O10 -0.00181 0.00049 0.00068
O11 0.00217 -0.00418 0.00431
O12 -0.00181 0.00148 0.00024
Al1 -0.00267 0.00183 0.00221
Al2 -0.00073 0.00194 0.00223
Al3 0.00069 -0.00046 -0.00131
Al4 0.00335 -0.00354 0.00254
Al5 0.00515 -0.00067 -0.00409
Al6 0.00303 -0.00051 0.00234
Al7 0.00456 -0.00148 -0.00129
Al8 0.00009 0.00288 0.00187
Al9 -0.00184 0.00039 -0.00070
Al10 0.00220 -0.00275 0.00275
Al11 -0.01847 -0.00448 0.02056
Al12 -0.00163 -0.00293 0.00041
S1 -0.00036 0.00098 -0.00208
S2 -0.00076 -0.00574 0.00070
S3 0.00017 0.00034 -0.00130
S4 -0.00047 -0.00205 0.00195
S5 -0.00107 -0.00030 -0.00094
S6 -0.01956 0.00148 -0.00050
S7 -0.00060 -0.00163 -0.00002
S8 -0.00270 -0.00113 0.00067
S9 0.00039 -0.00118 -0.00210
S10 0.00170 -0.00068 0.00123
S11 0.00015 0.00026 0.00035
S12 0.07547 0.02671 -0.02217
Cl1 0.00042 0.00002 -0.00047
Cl2 -0.00105 -0.00073 0.00198
Cl3 -0.00060 -0.00008 0.00338
Cl4 -0.00150 -0.00014 0.00073
Cl5 0.00061 0.00076 -0.00183
Cl6 0.00151 -0.00065 -0.00030
Cl7 -0.00105 0.00056 -0.00122
Cl8 0.00045 0.00039 -0.00080
Cl9 -0.00016 0.00060 -0.00151
Cl10 0.00101 -0.00105 -0.00002
Cl11 -0.00107 -0.00110 0.00079
Cl12 -0.00182 0.00244 -0.00268
Ca1 -0.00027 0.00066 -0.00207
Ca2 -0.00102 -0.00106 0.00069
Ca3 0.00115 0.00274 -0.00152
Ca4 -0.00067 -0.00196 0.00090
Ca5 -0.01215 -0.01094 0.00504
Ca6 0.00150 0.00082 0.00096
Ca7 -0.00591 0.00250 -0.00288
Ca8 -0.00119 -0.00131 0.00091
Ca9 -0.01500 -0.01148 -0.00646
Ca10 -0.00014 0.00027 0.00001
Ca11 0.00186 0.00253 -0.00070
Ca12 0.00118 0.00085 0.00101

S12 moved by -0.00317 0.01466 0.00001; energy -59130.444867
O1 -0.00256 -0.00001 0.00073
O2 0.00094 0.00183 0.00222
O3 0.00139 0.00534 -0.00282
O4 0.00109 -0.00390 -0.00261
O5 -0.00244 0.00299 -0.00269
O6 -0.00589 -0.00337 0.00750
O7 -0.00219 0.00097 0.00328
O8 0.00031 0.00131 -0.00268
O9 0.00002 -0.00006 0.00266
O10 -0.00378 0.00095 -0.00099
O11 0.00732 0.00367 -0.01180
O12 -0.00173 0.00236 0.00142
Al1 -0.00234 -0.00276 -0.00434
Al2 -0.00240 0.00228 -0.00133
Al3 0.00115 -0.00266 -0.00042
Al4 0.00277 -0.00031 0.00424
Al5 0.00311 0.00299 -0.00217
Al6 -0.00227 -0.00073 0.00645
Al7 0.00364 -0.00233 -0.00429
Al8 -0.00078 -0.00001 0.00200
Al9 0.00134 -0.00635 0.00322
Al10 0.00325 -0.00501 0.00285
Al11 -0.00064 0.01960 -0.00846
Al12 0.00085 -0.00154 -0.00140
S1 -0.00019 0.00098 -0.00139
S2 0.00410 0.00962 0.00130
S3 0.00022 -0.00011 -0.00154
S4 0.00111 0.00164 0.00062
S5 -0.00069 -0.00045 -0.00289
S6 -0.00188 -0.00402 -0.00008
S7 -0.00045 -0.00106 -0.00005
S8 -0.00189 0.00105 0.00281
S9 0.00020 -0.00073 -0.00210
S10 0.00127 0.01010 0.00245
S11 -0.00012 0.00006 0.00057
S12 -0.01037 -0.05834 0.01724
Cl1 0.00034 0.00026 -0.00027
Cl2 -0.00100 0.00038 0.00163
Cl3 0.00095 0.00022 -0.00171
Cl4 -0.00085 -0.00062 0.00168
Cl5 0.00076 0.00064 -0.00217
Cl6 0.00163 -0.00089 -0.00029
Cl7 -0.00120 0.00029 -0.00170
Cl8 -0.00023 0.00307 -0.00107
Cl9 -0.00020 0.00047 -0.00178
Cl10 0.00053 0.00015 0.00225
Cl11 -0.00101 -0.00095 0.00089
Cl12 0.00013 -0.00029 -0.00237
Ca1 0.00162 -0.00196 -0.00387
Ca2 -0.00073 -0.00042 0.00100
Ca3 0.00043 0.00180 -0.00238
Ca4 -0.00173 -0.00013 0.00211
Ca5 0.00449 0.00556 -0.00110
Ca6 0.00170 0.00050 0.00125
Ca7 -0.00295 0.00877 -0.00317
Ca8 -0.00147 -0.00086 0.00153
Ca9 0.00778 0.01230 0.00203
Ca10 -0.00012 -0.00008 -0.00025
Ca11 -0.00148 -0.00271 -0.00068
Ca12 0.00117 0.00046 0.00093

S12 moved by 0.00317 -0.01466 -0.00001; energy -59130.444847
O1 -0.00273 0.00245 0.00166
O2 -0.00015 -0.00214 -0.00180
O3 0.00294 -0.00024 -0.00375
O4 0.00238 0.00773 0.00217
O5 -0.00263 -0.00157 0.00030
O6 0.00559 0.00255 -0.00733
O7 -0.00110 0.00395 0.00173
O8 -0.00092 -0.00170 -0.00179
O9 -0.00057 -0.00034 -0.00204
O10 0.00064 -0.00158 0.00204
O11 -0.00563 -0.00533 0.01152
O12 -0.00193 -0.00021 -0.00080
Al1 -0.00303 0.00394 0.00518
Al2 -0.00160 -0.00302 0.00206
Al3 -0.00086 0.00180 -0.00072
Al4 0.00047 -0.00213 -0.00076
Al5 -0.00097 -0.00599 -0.00556
Al6 0.00512 -0.00086 0.00010
Al7 0.00384 -0.00074 0.00185
Al8 0.00058 0.00482 0.00180
Al9 -0.00080 0.00733 -0.00511
Al10 0.00201 -0.00065 0.00270
Al11 -0.00076 -0.01932 0.00701
Al12 0.00008 0.00069 0.00418
S1 -0.00010 0.00174 -0.00142
S2 -0.00495 -0.01131 0.00013
S3 0.00032 0.00010 -0.00004
S4 -0.00023 -0.00309 0.00126
S5 -0.00124 -0.00017 0.00011
S6 0.00299 0.00335 0.00175
S7 -0.00066 -0.00197 0.00001
S8 0.00128 -0.00363 -0.00027
S9 0.00047 -0.00164 -0.00204
S10 -0.00078 -0.01075 -0.00060
S11 -0.00025 -0.00002 -0.00095
S12 0.00895 0.05997 -0.01699
Cl1 0.00044 -0.00004 -0.00036
Cl2 -0.00099 -0.00124 0.00207
Cl3 -0.00239 0.00089 0.00395
Cl4 -0.00110 0.00021 0.00036
Cl5 0.00058 0.00076 -0.00129
Cl6 0.00145 -0.00056 -0.00005
Cl7 -0.00085 0.00069 -0.00080
Cl8 0.00149 -0.00279 -0.00051
Cl9 -0.00012 0.00078 -0.00136
Cl10 0.00051 -0.00134 -0.00072
Cl11 -0.00107 -0.00122 0.00080
Cl12 0.00255 0.00318 0.00021
Ca1 -0.00146 0.00303 0.00001
Ca2 -0.00075 -0.00169 0.00007
Ca3 0.00135 0.00316 -0.00139
Ca4 -0.00134 -0.00301 -0.00013
Ca5 -0.00110 -0.00794 0.00276
Ca6 0.00154 0.00122 0.00057
Ca7 0.00126 -0.01095 0.00234
Ca8 -0.00122 -0.00159 0.00016
Ca9 -0.00878 -0.01087 -0.00289
Ca10 0.00012 0.00044 -0.00001
Ca11 0.00331 0.00589 -0.00034
Ca12 0.00078 0.00098 0.00092

S12 moved by -0.00205 -0.00226 0.01469; energy -59130.443688
O1 -0.00326 -0.00013 0.00104
O2 0.00017 -0.00062 -0.00227
O3 0.00314 0.00170 -0.00530
O4 0.01058 0.00263 0.01477
O5 -0.00228 -0.00137 -0.00153
O6 -0.01316 0.00749 0.01421
O7 -0.00170 0.00548 0.00047
O8 -0.00151 -0.00260 -0.00288
O9 0.00069 0.00411 -0.00047
O10 0.00075 -0.00401 -0.00045
O11 -0.00637 -0.01381 0.01238
O12 -0.00264 0.00290 -0.00098
Al1 -0.00383 -0.00106 0.00698
Al2 -0.00513 -0.00707 -0.00295
Al3 -0.00102 0.00202 0.00337
Al4 -0.00221 0.00439 -0.00192
Al5 0.00809 -0.00082 0.00042
Al6 0.00677 0.00201 -0.00138
Al7 0.00423 -0.00382 0.00409
Al8 0.00028 0.00422 0.00209
Al9 -0.00216 0.01108 0.00226
Al10 0.00182 -0.00267 0.00331
Al11 -0.02090 -0.01749 0.14697
Al12 -0.00030 -0.00815 -0.00260
S1 0.00051 0.00241 0.00089
S2 -0.00180 -0.00456 -0.00472
S3 0.00055 -0.00086 0.00193
S4 0.00111 -0.00117 -0.00166
S5 -0.00135 -0.00068 0.00146
S6 -0.00295 -0.00016 -0.00645
S7 -0.00053 -0.00167 0.00039
S8 -0.00037 -0.00232 -0.00354
S9 0.00036 -0.00123 -0.00176
S10 0.00008 -0.00353 -0.00405
S11 -0.00016 0.00098 0.00230
S12 0.03496 0.03567 -0.20475
Cl1 0.00009 0.00056 0.00104
Cl2 -0.00096 -0.00064 0.00178
Cl3 -0.00447 -0.00254 0.00880
Cl4 -0.00121 0.00084 0.00139
Cl5 0.00038 0.00026 0.00028
Cl6 0.00134 -0.00077 0.00128
Cl7 -0.00053 0.00077 0.00073
Cl8 0.00163 -0.00230 -0.00075
Cl9 -0.00018 0.00042 -0.00038
Cl10 0.00107 0.00102 0.00147
Cl11 -0.00073 -0.00068 0.00199
Cl12 0.00543 0.00151 0.00179
Ca1 0.00012 0.00006 -0.00002
Ca2 -0.00080 -0.00093 -0.00222
Ca3 0.00057 0.00183 -0.00430
Ca4 -0.00076 -0.00333 -0.00394
Ca5 -0.00225 -0.00594 0.01110
Ca6 0.00165 0.00136 -0.00096
Ca7 -0.00183 -0.00089 0.00597
Ca8 -0.00124 -0.00122 -0.00193
Ca9 -0.00011 0.00053 0.00917
Ca10 -0.00016 -0.00057 -0.00154
Ca11 0.00148 0.00303 0.00066
Ca12 0.00103 0.00029 -0.00110

S12 moved by 0.00205 0.00226 -0.01469; energy -59130.443597
O1 -0.00203 0.00260 0.00136
O2 0.00062 0.00031 0.00274
O3 0.00118 0.00341 -0.00122
O4 -0.00732 0.00119 -0.01560
O5 -0.00280 0.00281 -0.00083
O6 0.01313 -0.00855 -0.01434
O7 -0.00159 -0.00061 0.00459
O8 0.00092 0.00224 -0.00157
O9 -0.00125 -0.00458 0.00112
O10 -0.00392 0.00345 0.00156
O11 0.00816 0.01245 -0.01286
O12 -0.00101 -0.00078 0.00163
Al1 -0.00152 0.00226 -0.00626
Al2 0.00117 0.00646 0.00372
Al3 0.00132 -0.00292 -0.00459
Al4 0.00553 -0.00695 0.00542
Al5 -0.00607 -0.00219 -0.00827
Al6 -0.00400 -0.00364 0.00797
Al7 0.00324 0.00080 -0.00665
Al8 -0.00048 0.00056 0.00168
Al9 0.00274 -0.01024 -0.00428
Al10 0.00345 -0.00298 0.00220
Al11 0.02124 0.01931 -0.16109
Al12 0.00125 0.00742 0.00542
S1 -0.00081 0.00030 -0.00374
S2 0.00106 0.00312 0.00615
S3 -0.00001 0.00087 -0.00354
S4 -0.00024 -0.00027 0.00357
S5 -0.00058 0.00006 -0.00426
S6 0.00415 -0.00049 0.00827
S7 -0.00058 -0.00137 -0.00043
S8 -0.00029 -0.00023 0.00612
S9 0.00031 -0.00114 -0.00237
S10 0.00037 0.00265 0.00595
S11 -0.00021 -0.00096 -0.00272
S12 -0.03751 -0.03546 0.21897
Cl1 0.00070 -0.00034 -0.00169
Cl2 -0.00103 -0.00020 0.00190
Cl3 0.00300 0.00356 -0.00643
Cl4 -0.00075 -0.00124 0.00063
Cl5 0.00096 0.00114 -0.00376
Cl6 0.00175 -0.00067 -0.00163
Cl7 -0.00152 0.00021 -0.00325
Cl8 -0.00037 0.00258 -0.00083
Cl9 -0.00014 0.00082 -0.00277
Cl10 -0.00002 -0.00220 0.00005
Cl11 -0.00135 -0.00149 -0.00030
Cl12 -0.00273 0.00135 -0.00393
Ca1 0.00004 0.00100 -0.00382
Ca2 -0.00069 -0.00118 0.00332
Ca3 0.00121 0.00312 0.00056
Ca4 -0.00231 0.00018 0.00596
Ca5 0.00539 0.00339 -0.00946
Ca6 0.00159 0.00035 0.00280
Ca7 0.00001 -0.00101 -0.00708
Ca8 -0.00145 -0.00124 0.00364
Ca9 -0.00134 0.00068 -0.01032
Ca10 0.00016 0.00094 0.00128
Ca11 0.00035 0.00014 -0.00165
Ca12 0.00092 0.00116 0.00298

Cl1 moved by 0.01500 0.00000 0.00000; energy -59130.444854
O1 -0.00263 0.00112 0.00094
O2 0.00011 -0.00030 -0.00064
O3 0.00217 0.00276 -0.00325
O4 0.00155 0.00140 -0.00096
O5 -0.00170 0.00122 -0.00195
O6 -0.00027 -0.00070 -0.00039
O7 -0.00141 0.00239 0.00194
O8 -0.00072 0.00005 -0.00285
O9 -0.00026 0.00031 -0.00053
O10 -0.00151 -0.00052 0.00030
O11 0.00089 -0.00088 -0.00040
O12 -0.00161 0.00129 0.00004
Al1 -0.00242 0.00027 0.00104
Al2 -0.00219 -0.00046 0.00184
Al3 0.00025 -0.00036 0.00005
Al4 0.00161 -0.00072 0.00193
Al5 0.00106 -0.00119 -0.00326
Al6 0.00144 -0.00086 0.00364
Al7 0.00360 -0.00150 -0.00054
Al8 0.00047 0.00181 0.00345
Al9 0.00015 0.00047 -0.00036
Al10 0.00155 -0.00330 0.00238
Al11 -0.00055 0.00039 -0.00054
Al12 0.00083 -0.00073 0.00246
S1 -0.00169 0.00114 -0.00291
S2 -0.00039 -0.00068 0.00027
S3 0.00030 -0.00050 -0.00069
S4 0.00046 -0.00074 0.00033
S5 -0.00096 -0.00033 -0.00142
S6 0.00058 -0.00049 0.00048
S7 -0.00127 0.00052 -0.00335
S8 -0.00036 -0.00127 0.00104
S9 0.00142 -0.00224 -0.00098
S10 0.00026 -0.00042 0.00044
S11 0.00257 0.00011 -0.00203
S12 -0.00044 0.00040 0.00073
Cl1 -0.05650 0.02392 0.00976
Cl2 0.00009 0.00040 -0.00028
Cl3 -0.00059 0.00048 0.00111
Cl4 0.00051 -0.00147 -0.00031
Cl5 0.00034 0.00025 -0.00143
Cl6 0.00202 -0.00251 0.00053
Cl7 -0.00075 0.00032 -0.00099
Cl8 0.00070 0.00018 0.00001
Cl9 0.00096 -0.00097 -0.00152
Cl10 -0.00087 -0.00054 0.00025
Cl11 0.01284 -0.00168 0.00334
Cl12 0.00124 0.00117 -0.00119
Ca1 -0.00077 -0.00002 -0.00159
Ca2 -0.00109 -0.00097 0.00015
Ca3 0.01807 -0.01029 -0.01390
Ca4 -0.00202 -0.00046 0.00060
Ca5 0.00173 -0.00109 0.00104
Ca6 0.00020 0.00102 0.00030
Ca7 -0.00115 -0.00059 -0.00063
Ca8 -0.00061 0.00015 0.00052
Ca9 -0.00061 0.00096 0.00014
Ca10 0.01283 -0.00179 0.01586
Ca11 0.00161 0.00123 0.00024
Ca12 0.01095 -0.00515 -0.00826

Cl1 moved by -0.01500 0.00000 0.00000; energy -59130.444843
O1 -0.00266 0.00134 0.00143
O2 0.00069 -0.00002 0.00108
O3 0.00216 0.00234 -0.00331
O4 0.00186 0.00245 0.00041
O5 -0.00337 0.00021 -0.00043
O6 0.00000 -0.00020 0.00053
O7 -0.00187 0.00251 0.00307
O8 0.00011 -0.00044 -0.00162
O9 -0.00030 -0.00073 0.00117
O10 -0.00162 -0.00010 0.00078
O11 0.00075 -0.00074 0.00021
O12 -0.00205 0.00084 0.00059
Al1 -0.00294 0.00092 -0.00024
Al2 -0.00179 -0.00024 -0.00107
Al3 0.00004 -0.00052 -0.00120
Al4 0.00165 -0.00177 0.00155
Al5 0.00104 -0.00179 -0.00446
Al6 0.00140 -0.00075 0.00292
Al7 0.00387 -0.00154 -0.00195
Al8 -0.00066 0.00298 0.00034
Al9 0.00040 0.00052 -0.00158
Al10 0.00371 -0.00235 0.00316
Al11 -0.00075 0.00008 -0.00187
Al12 0.00010 -0.00006 0.00031
S1 0.00140 0.00157 0.00004
S2 -0.00038 -0.00085 0.00117
S3 0.00024 0.00050 -0.00090
S4 0.00042 -0.00070 0.00156
S5 -0.00097 -0.00029 -0.00136
S6 0.00056 -0.00014 0.00121
S7 0.00018 -0.00355 0.00330
S8 -0.00028 -0.00130 0.00152
S9 -0.00075 -0.00013 -0.00316
S10 0.00020 -0.00040 0.00141
S11 -0.00298 -0.00007 0.00167
S12 -0.00039 0.00051 0.00138
Cl1 0.05713 -0.02327 -0.01108
Cl2 -0.00207 -0.00124 0.00396
Cl3 -0.00082 0.00063 0.00110
Cl4 -0.00246 0.00106 0.00233
Cl5 0.00100 0.00113 -0.00204
Cl6 0.00106 0.00106 -0.00087
Cl7 -0.00130 0.00066 -0.00152
Cl8 0.00056 0.00011 -0.00159
Cl9 -0.00130 0.00224 -0.00163
Cl10 0.00190 -0.00064 0.00131
Cl11 -0.01482 -0.00057 -0.00160
Cl12 0.00142 0.00171 -0.00097
Ca1 0.00092 0.00107 -0.00226
Ca2 -0.00038 -0.00114 0.00094
Ca3 -0.01564 0.01452 0.00940
Ca4 -0.00105 -0.00267 0.00140
Ca5 0.00169 -0.00130 0.00055
Ca6 0.00304 0.00071 0.00151
Ca7 -0.00084 -0.00090 -0.00074
Ca8 -0.00209 -0.00261 0.00117
Ca9 -0.00079 0.00028 -0.00122
Ca10 -0.01262 0.00210 -0.01545
Ca11 0.00023 0.00195 -0.00126
Ca12 -0.00978 0.00700 0.01088

Cl1 moved by -0.00317 0.01466 0.00001; energy -59130.445011
O1 -0.00293 0.00172 0.00162
O2 0.00027 -0.00060 0.00012
O3 0.00212 0.00223 -0.00314
O4 0.00232 0.00300 0.00120
O5 -0.00250 0.00087 -0.00118
O6 -0.00001 -0.00004 0.00087
O7 -0.00229 0.00213 0.00403
O8 -0.00022 0.00007 -0.00190
O9 -0.00008 -0.00114 0.00168
O10 -0.00151 0.00016 0.00104
O11 0.00080 -0.00042 0.00027
O12 -0.00160 0.00026 0.00062
Al1 -0.00254 0.00139 -0.00033
Al2 -0.00254 0.00035 -0.00295
Al3 0.00025 -0.00058 -0.00125
Al4 0.00171 -0.00241 0.00114
Al5 0.00117 -0.00209 -0.00497
Al6 0.00158 -0.00123 0.00290
Al7 0.00379 -0.00073 -0.00184
Al8 0.00030 0.00197 0.00197
Al9 0.00022 0.00000 -0.00168
Al10 0.00257 -0.00227 0.00288
Al11 -0.00098 -0.00015 -0.00231
Al12 0.00003 0.00026 -0.00030
S1 0.00111 0.00232 0.00424
S2 -0.00043 -0.00090 0.00109
S3 0.00027 0.00082 -0.00096
S4 0.00040 -0.00077 0.00154
S5 -0.00095 0.00025 -0.00133
S6 0.00047 0.00001 0.00146
S7 0.00008 -0.00196 -0.00192
S8 -0.00031 -0.00140 0.00159
S9 0.00044 -0.00155 -0.00229
S10 0.00025 -0.00042 0.00160
S11 -0.00175 -0.00016 0.00166
S12 -0.00032 0.00063 0.00161
Cl1 0.03525 -0.02841 -0.01773
Cl2 -0.00144 -0.00185 0.00295
Cl3 -0.00080 0.00078 0.00106
Cl4 -0.00234 0.00110 0.00240
Cl5 0.00103 0.00439 -0.00236
Cl6 0.00028 0.00227 -0.00079
Cl7 -0.00090 0.00144 -0.00156
Cl8 0.00045 -0.00019 -0.00162
Cl9 -0.00099 0.00223 -0.00147
Cl10 0.00124 0.00037 0.00379
Cl11 -0.00652 -0.00277 -0.00126
Cl12 0.00138 0.00189 -0.00100
Ca1 0.00017 0.00167 -0.00270
Ca2 -0.00139 -0.00304 -0.00007
Ca3 -0.01422 0.01655 0.00953
Ca4 -0.00149 -0.00406 0.00149
Ca5 0.00171 -0.00139 0.00055
Ca6 0.00169 0.00008 0.00227
Ca7 -0.00091 -0.00095 -0.00069
Ca8 -0.00137 -0.00404 0.00122
Ca9 -0.00037 -0.00013 -0.00189
Ca10 -0.00569 0.00593 -0.00506
Ca11 0.00055 0.00222 -0.00098
Ca12 -0.00449 0.00624 0.00714

Cl1 moved by 0.00317 -0.01466 -0.00001; energy -59130.445008
O1 -0.00236 0.00074 0.00075
O2 0.00052 0.00028 0.00031
O3 0.00221 0.00288 -0.00342
O4 0.00110 0.00085 -0.00175
O5 -0.00256 0.00056 -0.00122
O6 -0.00026 -0.00087 -0.00074
O7 -0.00100 0.00277 0.00099
O8 -0.00039 -0.00045 -0.00258
O9 -0.00047 0.00072 -0.00105
O10 -0.00162 -0.00077 0.00003
O11 0.00083 -0.00120 -0.00046
O12 -0.00206 0.00187 0.00001
Al1 -0.00282 -0.00020 0.00114
Al2 -0.00146 -0.00103 0.00370
Al3 0.00004 -0.00031 0.00012
Al4 0.00156 -0.00009 0.00234
Al5 0.00094 -0.00089 -0.00274
Al6 0.00126 -0.00039 0.00366
Al7 0.00369 -0.00230 -0.00063
Al8 -0.00049 0.00282 0.00185
Al9 0.00033 0.00098 -0.00024
Al10 0.00269 -0.00337 0.00267
Al11 -0.00032 0.00062 -0.00009
Al12 0.00091 -0.00105 0.00310
S1 -0.00139 0.00040 -0.00703
S2 -0.00034 -0.00063 0.00034
S3 0.00027 -0.00082 -0.00062
S4 0.00048 -0.00067 0.00035
S5 -0.00098 -0.00086 -0.00144
S6 0.00067 -0.00065 0.00022
S7 -0.00119 -0.00105 0.00185
S8 -0.00033 -0.00118 0.00097
S9 0.00022 -0.00080 -0.00186
S10 0.00021 -0.00040 0.00023
S11 0.00136 0.00019 -0.00205
S12 -0.00052 0.00027 0.00050
Cl1 -0.03493 0.02882 0.01766
Cl2 -0.00055 0.00102 0.00075
Cl3 -0.00061 0.00033 0.00114
Cl4 0.00040 -0.00152 -0.00038
Cl5 0.00032 -0.00291 -0.00111
Cl6 0.00283 -0.00375 0.00045
Cl7 -0.00115 -0.00045 -0.00094
Cl8 0.00081 0.00048 0.00004
Cl9 0.00065 -0.00098 -0.00166
Cl10 -0.00021 -0.00157 -0.00228
Cl11 0.00446 0.00062 0.00296
Cl12 0.00128 0.00098 -0.00116
Ca1 -0.00001 -0.00062 -0.00116
Ca2 -0.00010 0.00093 0.00113
Ca3 0.01678 -0.01201 -0.01402
Ca4 -0.00159 0.00092 0.00052
Ca5 0.00171 -0.00100 0.00106
Ca6 0.00154 0.00161 -0.00045
Ca7 -0.00107 -0.00053 -0.00068
Ca8 -0.00131 0.00159 0.00046
Ca9 -0.00104 0.00137 0.00082
Ca10 0.00565 -0.00548 0.00472
Ca11 0.00129 0.00095 -0.00004
Ca12 0.00614 -0.00477 -0.00503

Cl1 moved by -0.00205 -0.00226 0.01469; energy -59130.444742
O1 -0.00288 0.00144 0.00227
O2 0.00093 0.00052 0.00286
O3 0.00156 0.00217 -0.00131
O4 0.00241 0.00304 0.00180
O5 -0.00332 -0.00103 0.00206
O6 0.00004 0.00040 0.00180
O7 -0.00241 0.00246 0.00479
O8 0.00032 -0.00110 -0.00041
O9 -0.00033 -0.00075 0.00253
O10 -0.00152 -0.00018 0.00198
O11 0.00055 -0.00080 0.00115
O12 -0.00157 0.00145 0.00222
Al1 -0.00277 0.00070 -0.00275
Al2 -0.00227 -0.00021 -0.00382
Al3 0.00030 -0.00003 -0.00368
Al4 0.00165 -0.00218 0.00047
Al5 0.00103 -0.00218 -0.00628
Al6 0.00171 -0.00045 0.00221
Al7 0.00386 -0.00192 -0.00448
Al8 -0.00142 0.00391 -0.00252
Al9 0.00031 0.00102 -0.00410
Al10 0.00327 -0.00293 -0.00054
Al11 -0.00085 -0.00013 -0.00366
Al12 0.00020 -0.00063 -0.00161
S1 0.00041 0.00421 0.00353
S2 -0.00030 -0.00081 0.00246
S3 0.00024 0.00030 -0.00142
S4 0.00029 -0.00064 0.00300
S5 -0.00087 -0.00064 -0.00172
S6 0.00045 0.00009 0.00223
S7 -0.00185 -0.00560 0.00707
S8 -0.00053 -0.00143 0.00308
S9 0.00168 -0.00334 -0.00047
S10 0.00020 -0.00017 0.00322
S11 -0.00031 0.00155 0.00178
S12 -0.00028 0.00051 0.00242
Cl1 0.01443 -0.01488 -0.07278
Cl2 -0.00275 -0.00112 0.00478
Cl3 -0.00072 0.00051 0.00123
Cl4 -0.00235 0.00152 0.00232
Cl5 0.00070 0.00058 -0.00303
Cl6 0.00138 0.00068 -0.00208
Cl7 -0.00116 0.00060 -0.00241
Cl8 0.00125 -0.00110 0.00159
Cl9 -0.00042 0.00139 -0.00279
Cl10 0.00100 0.00184 0.00502
Cl11 -0.00341 -0.00174 -0.00319
Cl12 0.00133 0.00170 -0.00079
Ca1 -0.00017 0.00023 -0.00464
Ca2 -0.00090 -0.00252 0.00260
Ca3 -0.00796 0.00976 0.00936
Ca4 -0.00132 -0.00253 0.00227
Ca5 0.00171 -0.00118 -0.00013
Ca6 0.00232 0.00216 0.00364
Ca7 -0.00130 0.00019 -0.00199
Ca8 -0.00176 -0.00201 0.00280
Ca9 -0.00007 -0.00039 -0.00292
Ca10 0.01241 0.00059 0.03167
Ca11 0.00093 0.00210 -0.00330
Ca12 -0.01111 0.00701 0.01656

Cl1 moved by 0.00205 0.00226 -0.01469; energy -59130.444761
O1 -0.00241 0.00103 0.00009
O2 -0.00013 -0.00083 -0.00242
O3 0.00277 0.00294 -0.00525
O4 0.00100 0.00081 -0.00236
O5 -0.00175 0.00244 -0.00443
O6 -0.00031 -0.00130 -0.00167
O7 -0.00087 0.00244 0.00022
O8 -0.00093 0.00071 -0.00406
O9 -0.00023 0.00034 -0.00190
O10 -0.00161 -0.00044 -0.00091
O11 0.00109 -0.00082 -0.00135
O12 -0.00210 0.00069 -0.00159
Al1 -0.00259 0.00048 0.00356
Al2 -0.00172 -0.00047 0.00459
Al3 -0.00001 -0.00085 0.00254
Al4 0.00161 -0.00031 0.00303
Al5 0.00107 -0.00080 -0.00144
Al6 0.00113 -0.00115 0.00436
Al7 0.00362 -0.00113 0.00200
Al8 0.00121 0.00088 0.00631
Al9 0.00024 -0.00002 0.00217
Al10 0.00200 -0.00272 0.00607
Al11 -0.00044 0.00060 0.00126
Al12 0.00073 -0.00017 0.00441
S1 -0.00071 -0.00146 -0.00634
S2 -0.00048 -0.00071 -0.00103
S3 0.00030 -0.00031 -0.00018
S4 0.00059 -0.00080 -0.00112
S5 -0.00107 0.00002 -0.00107
S6 0.00069 -0.00073 -0.00054
S7 0.00071 0.00250 -0.00699
S8 -0.00011 -0.00115 -0.00052
S9 -0.00100 0.00095 -0.00367
S10 0.00026 -0.00065 -0.00138
S11 -0.00006 -0.00151 -0.00218
S12 -0.00055 0.00039 -0.00031
Cl1 -0.01441 0.01526 0.07043
Cl2 0.00079 0.00027 -0.00112
Cl3 -0.00069 0.00061 0.00099
Cl4 0.00040 -0.00194 -0.00029
Cl5 0.00064 0.00081 -0.00044
Cl6 0.00170 -0.00212 0.00175
Cl7 -0.00089 0.00039 -0.00010
Cl8 -0.00002 0.00142 -0.00321
Cl9 0.00010 -0.00015 -0.00036
Cl10 0.00003 -0.00308 -0.00353
Cl11 0.00130 -0.00041 0.00487
Cl12 0.00133 0.00118 -0.00136
Ca1 0.00033 0.00083 0.00078
Ca2 -0.00058 0.00041 -0.00150
Ca3 0.01024 -0.00527 -0.01343
Ca4 -0.00176 -0.00060 -0.00030
Ca5 0.00171 -0.00121 0.00172
Ca6 0.00092 -0.00045 -0.00179
Ca7 -0.00068 -0.00168 0.00061
Ca8 -0.00093 -0.00044 -0.00109
Ca9 -0.00134 0.00164 0.00184
Ca10 -0.01135 -0.00025 -0.03042
Ca11 0.00091 0.00107 0.00229
Ca12 0.01232 -0.00517 -0.01425

Cl2 moved by 0.01500 0.00000 0.00000; energy -59130.444954
O1 -0.00260 0.00119 0.00107
O2 0.00015 -0.00015 0.00007
O3 0.00230 0.00264 -0.00346
O4 0.00166 0.00188 -0.00040
O5 -0.00258 0.00089 -0.00150
O6 -0.00010 -0.00058 0.00006
O7 -0.00177 0.00240 0.00249
O8 -0.00040 -0.00017 -0.00270
O9 -0.00017 -0.00009 -0.00003
O10 -0.00149 -0.00038 0.00047
O11 0.00079 -0.00103 -0.00029
O12 -0.00175 0.00116 0.00040
Al1 -0.00284 0.00079 0.00084
Al2 -0.00189 -0.00041 0.00065
Al3 -0.00042 -0.00046 0.00002
Al4 0.00159 -0.00118 0.00197
Al5 0.00111 -0.00125 -0.00380
Al6 0.00142 -0.00066 0.00355
Al7 0.00412 -0.00161 -0.00169
Al8 -0.00001 0.00217 0.00223
Al9 0.00078 0.00067 -0.00058
Al10 0.00254 -0.00297 0.00295
Al11 -0.00062 0.00038 -0.00116
Al12 0.00033 -0.00040 0.00145
S1 -0.00018 0.00130 -0.00163
S2 -0.00137 -0.00035 -0.00074
S3 0.00026 0.00000 -0.00096
S4 -0.00116 -0.00075 -0.00030
S5 -0.00097 -0.00032 -0.00150
S6 0.00053 -0.00056 0.00079
S7 -0.00052 -0.00138 -0.00028
S8 0.00019 -0.00248 0.00171
S9 0.00028 -0.00116 -0.00212
S10 0.00216 0.00007 -0.00040
S11 -0.00017 0.00000 -0.00027
S12 -0.00036 0.00046 0.00110
Cl1 0.00147 -0.00011 -0.00201
Cl2 -0.04190 -0.00464 0.00387
Cl3 -0.00102 0.00081 0.00113
Cl4 -0.00207 -0.00472 0.00160
Cl5 0.00061 0.00065 -0.00168
Cl6 0.00112 0.00052 -0.00073
Cl7 -0.00092 0.00054 -0.00121
Cl8 0.01220 0.00125 -0.00155
Cl9 -0.00011 0.00074 -0.00143
Cl10 0.00386 0.00180 0.00153
Cl11 -0.00161 -0.00165 0.00179
Cl12 0.00109 0.00115 -0.00115
Ca1 0.00668 -0.00462 -0.00429
Ca2 -0.00056 -0.00103 0.00060
Ca3 0.01063 0.01290 -0.01007
Ca4 -0.00143 -0.00097 0.00010
Ca5 0.00199 -0.00080 0.00076
Ca6 0.00162 0.00103 0.00098
Ca7 -0.00163 -0.00153 0.00006
Ca8 -0.00164 -0.00147 0.00099
Ca9 0.00004 0.00011 -0.00138
Ca10 0.00058 0.00006 0.00041
Ca11 0.01196 0.00140 0.01270
Ca12 0.00022 0.00089 0.00094

Cl2 moved by -0.01500 0.00000 0.00000; energy -59130.444986
O1 -0.00269 0.00127 0.00130
O2 0.00065 -0.00017 0.00036
O3 0.00203 0.00247 -0.00309
O4 0.00176 0.00196 -0.00016
O5 -0.00249 0.00053 -0.00090
O6 -0.00017 -0.00032 0.00007
O7 -0.00151 0.00250 0.00252
O8 -0.00021 -0.00022 -0.00176
O9 -0.00038 -0.00033 0.00066
O10 -0.00165 -0.00024 0.00061
O11 0.00085 -0.00060 0.00009
O12 -0.00192 0.00098 0.00022
Al1 -0.00253 0.00040 -0.00003
Al2 -0.00211 -0.00027 0.00011
Al3 0.00073 -0.00041 -0.00117
Al4 0.00167 -0.00132 0.00152
Al5 0.00099 -0.00174 -0.00391
Al6 0.00142 -0.00095 0.00302
Al7 0.00336 -0.00143 -0.00078
Al8 -0.00019 0.00263 0.00157
Al9 -0.00022 0.00033 -0.00133
Al10 0.00273 -0.00268 0.00259
Al11 -0.00068 0.00009 -0.00124
Al12 0.00060 -0.00040 0.00136
S1 -0.00011 0.00141 -0.00121
S2 0.00058 -0.00118 0.00219
S3 0.00028 0.00000 -0.00064
S4 0.00201 -0.00068 0.00224
S5 -0.00096 -0.00030 -0.00128
S6 0.00061 -0.00007 0.00090
S7 -0.00059 -0.00165 0.00024
S8 -0.00082 -0.00009 0.00084
S9 0.00039 -0.00121 -0.00202
S10 -0.00168 -0.00091 0.00220
S11 -0.00020 0.00003 -0.00013
S12 -0.00047 0.00044 0.00101
Cl1 -0.00069 0.00033 0.00137
Cl2 0.03950 0.00434 0.00082
Cl3 -0.00040 0.00030 0.00108
Cl4 0.00007 0.00435 0.00043
Cl5 0.00073 0.00075 -0.00179
Cl6 0.00197 -0.00196 0.00039
Cl7 -0.00113 0.00044 -0.00130
Cl8 -0.01084 -0.00088 -0.00010
Cl9 -0.00022 0.00051 -0.00171
Cl10 -0.00282 -0.00304 0.00003
Cl11 -0.00049 -0.00052 -0.00012
Cl12 0.00158 0.00173 -0.00100
Ca1 -0.00585 0.00522 -0.00001
Ca2 -0.00093 -0.00108 0.00048
Ca3 -0.00878 -0.00817 0.00648
Ca4 -0.00165 -0.00218 0.00190
Ca5 0.00142 -0.00159 0.00083
Ca6 0.00162 0.00068 0.00085
Ca7 -0.00034 0.00001 -0.00142
Ca8 -0.00105 -0.00098 0.00071
Ca9 -0.00146 0.00113 0.00030
Ca10 -0.00058 0.00031 -0.00066
Ca11 -0.01047 0.00185 -0.01445
Ca12 0.00174 0.00056 0.00093

Cl2 moved by -0.00317 0.01466 0.00001; energy -59130.444879
O1 -0.00263 0.00152 0.00104
O2 0.00007 -0.00114 -0.00093
O3 0.00222 0.00119 -0.00367
O4 0.00161 0.00231 -0.00053
O5 -0.00253 0.00040 -0.00116
O6 -0.00012 -0.00006 -0.00014
O7 -0.00161 0.00303 0.00192
O8 -0.00010 -0.00035 -0.00173
O9 -0.00004 0.00031 -0.00128
O10 -0.00183 -0.00016 0.00067
O11 0.00093 -0.00042 -0.00025
O12 -0.00201 0.00070 -0.00041
Al1 -0.00272 0.00270 0.00315
Al2 -0.00186 -0.00092 0.00114
Al3 0.00090 0.00016 -0.00146
Al4 0.00165 -0.00159 0.00199
Al5 0.00096 -0.00235 -0.00371
Al6 0.00136 -0.00108 0.00342
Al7 0.00391 -0.00128 0.00036
Al8 -0.00009 0.00312 0.00248
Al9 0.00007 0.00021 -0.00112
Al10 0.00267 -0.00224 0.00343
Al11 -0.00067 -0.00024 -0.00082
Al12 0.00014 -0.00068 0.00222
S1 -0.00021 0.00131 -0.00176
S2 0.00016 -0.00002 -0.00435
S3 0.00026 0.00018 -0.00101
S4 0.00058 -0.00113 0.00504
S5 -0.00097 -0.00015 -0.00152
S6 0.00035 0.00044 0.00096
S7 -0.00064 -0.00161 -0.00044
S8 -0.00061 -0.00065 0.00035
S9 0.00033 -0.00128 -0.00259
S10 -0.00099 -0.00131 0.00199
S11 -0.00010 -0.00010 -0.00059
S12 -0.00013 0.00133 0.00100
Cl1 0.00096 -0.00110 -0.00074
Cl2 0.00319 -0.05290 0.01653
Cl3 -0.00107 0.00408 0.00148
Cl4 -0.00385 0.01257 0.00080
Cl5 0.00064 0.00136 -0.00169
Cl6 0.00126 0.00118 -0.00139
Cl7 -0.00120 0.00093 -0.00148
Cl8 -0.00151 -0.00138 -0.00156
Cl9 -0.00003 0.00084 -0.00125
Cl10 0.00219 0.00015 0.00164
Cl11 -0.00167 -0.00157 -0.00100
Cl12 0.00183 0.00291 -0.00054
Ca1 -0.00717 0.01265 0.00111
Ca2 -0.00067 -0.00139 0.00027
Ca3 0.00966 0.02790 -0.01737
Ca4 -0.00070 -0.00538 0.00131
Ca5 0.00239 -0.00372 0.00129
Ca6 0.00190 0.00065 0.00167
Ca7 -0.00239 -0.00312 -0.00015
Ca8 -0.00159 -0.00228 0.00105
Ca9 -0.00149 -0.00089 -0.00264
Ca10 -0.00026 0.00063 0.00044
Ca11 0.00017 0.00613 -0.00068
Ca12 0.00112 0.00156 0.00120

Cl2 moved by 0.00317 -0.01466 -0.00001; energy -59130.444879
O1 -0.00267 0.00095 0.00133
O2 0.00072 0.00082 0.00137
O3 0.00211 0.00391 -0.00288
O4 0.00181 0.00153 -0.00002
O5 -0.00254 0.00102 -0.00122
O6 -0.00015 -0.00084 0.00027
O7 -0.00168 0.00187 0.00310
O8 -0.00050 -0.00004 -0.00272
O9 -0.00051 -0.00072 0.00190
O10 -0.00130 -0.00045 0.00042
O11 0.00071 -0.00120 0.00006
O12 -0.00165 0.00143 0.00104
Al1 -0.00264 -0.00150 -0.00234
Al2 -0.00213 0.00023 -0.00039
Al3 -0.00059 -0.00103 0.00028
Al4 0.00161 -0.00091 0.00149
Al5 0.00114 -0.00063 -0.00401
Al6 0.00148 -0.00053 0.00314
Al7 0.00356 -0.00176 -0.00284
Al8 -0.00011 0.00168 0.00130
Al9 0.00048 0.00077 -0.00082
Al10 0.00260 -0.00341 0.00210
Al11 -0.00063 0.00070 -0.00158
Al12 0.00079 -0.00012 0.00058
S1 -0.00009 0.00141 -0.00108
S2 -0.00093 -0.00152 0.00573
S3 0.00029 -0.00019 -0.00057
S4 0.00030 -0.00031 -0.00313
S5 -0.00096 -0.00047 -0.00125
S6 0.00079 -0.00107 0.00072
S7 -0.00047 -0.00143 0.00040
S8 -0.00003 -0.00194 0.00221
S9 0.00035 -0.00109 -0.00154
S10 0.00145 0.00049 -0.00015
S11 -0.00027 0.00014 0.00020
S12 -0.00070 -0.00042 0.00110
Cl1 -0.00018 0.00133 0.00009
Cl2 -0.00527 0.05333 -0.01341
Cl3 -0.00033 -0.00288 0.00072
Cl4 0.00199 -0.01335 0.00124
Cl5 0.00070 0.00003 -0.00178
Cl6 0.00183 -0.00262 0.00105
Cl7 -0.00085 0.00005 -0.00103
Cl8 0.00272 0.00164 -0.00002
Cl9 -0.00030 0.00041 -0.00189
Cl10 -0.00115 -0.00133 -0.00010
Cl11 -0.00042 -0.00059 0.00268
Cl12 0.00082 -0.00004 -0.00162
Ca1 0.00788 -0.01183 -0.00530
Ca2 -0.00082 -0.00072 0.00080
Ca3 -0.00845 -0.02371 0.01449
Ca4 -0.00236 0.00225 0.00067
Ca5 0.00103 0.00132 0.00034
Ca6 0.00134 0.00106 0.00016
Ca7 0.00039 0.00164 -0.00121
Ca8 -0.00109 -0.00017 0.00064
Ca9 0.00009 0.00210 0.00157
Ca10 0.00026 -0.00026 -0.00069
Ca11 0.00171 -0.00293 -0.00028
Ca12 0.00083 -0.00011 0.00066

Cl2 moved by -0.00205 -0.00226 0.01469; energy -59130.444811
O1 -0.00277 0.00112 0.00240
O2 0.00108 0.00043 0.00256
O3 0.00118 0.00246 -0.00081
O4 0.00202 0.00201 0.00106
O5 -0.00260 0.00015 0.00064
O6 0.00010 -0.00031 0.00130
O7 -0.00193 0.00195 0.00420
O8 0.00065 -0.00025 0.00062
O9 -0.00072 -0.00127 0.00331
O10 -0.00212 0.00059 0.00274
O11 0.00051 -0.00042 0.00123
O12 -0.00146 0.00112 0.00205
Al1 -0.00251 -0.00040 -0.00399
Al2 -0.00208 0.00020 -0.00246
Al3 0.00146 0.00024 -0.00517
Al4 0.00174 -0.00174 -0.00077
Al5 0.00092 -0.00112 -0.00562
Al6 0.00116 -0.00131 0.00085
Al7 0.00324 -0.00144 -0.00400
Al8 -0.00048 0.00281 -0.00144
Al9 0.00042 0.00032 -0.00360
Al10 0.00269 -0.00295 -0.00030
Al11 -0.00082 0.00007 -0.00247
Al12 0.00079 0.00000 -0.00144
S1 0.00009 0.00170 0.00026
S2 -0.00115 -0.00363 0.00719
S3 0.00024 -0.00009 0.00063
S4 -0.00108 0.00233 0.00856
S5 -0.00084 -0.00021 -0.00006
S6 0.00062 0.00004 0.00107
S7 -0.00035 -0.00215 0.00210
S8 0.00050 -0.00296 0.00223
S9 0.00051 -0.00146 0.00006
S10 0.00058 0.00117 0.00218
S11 -0.00042 0.00026 0.00162
S12 -0.00060 0.00007 0.00094
Cl1 -0.00197 0.00099 0.00281
Cl2 0.00732 0.02460 -0.06040
Cl3 -0.00029 -0.00057 -0.00030
Cl4 0.00042 -0.00263 -0.00223
Cl5 0.00074 0.00068 -0.00173
Cl6 0.00218 -0.00379 0.00128
Cl7 -0.00098 0.00012 -0.00120
Cl8 -0.00091 -0.00007 -0.00258
Cl9 -0.00017 0.00116 -0.00118
Cl10 -0.00179 -0.00122 -0.00285
Cl11 0.00060 -0.00209 0.00561
Cl12 0.00091 0.00067 -0.00219
Ca1 -0.00424 0.00224 0.00777
Ca2 -0.00065 -0.00144 -0.00042
Ca3 -0.00907 -0.01809 0.01785
Ca4 -0.00208 -0.00026 0.00271
Ca5 0.00140 0.00059 0.00212
Ca6 0.00113 0.00208 -0.00087
Ca7 -0.00019 0.00104 0.00117
Ca8 -0.00100 -0.00087 -0.00030
Ca9 -0.00115 -0.00037 0.00216
Ca10 0.00024 0.00005 -0.00316
Ca11 0.01022 0.00059 0.02005
Ca12 0.00073 -0.00079 -0.00182

Cl2 moved by 0.00205 0.00226 -0.01469; energy -59130.444750
O1 -0.00253 0.00134 -0.00003
O2 -0.00029 -0.00075 -0.00212
O3 0.00314 0.00264 -0.00574
O4 0.00139 0.00184 -0.00160
O5 -0.00247 0.00126 -0.00301
O6 -0.00037 -0.00059 -0.00116
O7 -0.00136 0.00295 0.00082
O8 -0.00127 -0.00014 -0.00509
O9 0.00017 0.00086 -0.00269
O10 -0.00101 -0.00121 -0.00166
O11 0.00112 -0.00120 -0.00142
O12 -0.00220 0.00102 -0.00141
Al1 -0.00286 0.00160 0.00479
Al2 -0.00191 -0.00089 0.00321
Al3 -0.00117 -0.00113 0.00400
Al4 0.00152 -0.00076 0.00425
Al5 0.00118 -0.00187 -0.00211
Al6 0.00168 -0.00029 0.00570
Al7 0.00425 -0.00160 0.00150
Al8 0.00029 0.00199 0.00521
Al9 0.00013 0.00067 0.00165
Al10 0.00257 -0.00271 0.00582
Al11 -0.00047 0.00039 0.00005
Al12 0.00014 -0.00080 0.00423
S1 -0.00038 0.00102 -0.00309
S2 0.00038 0.00218 -0.00590
S3 0.00030 0.00008 -0.00221
S4 0.00197 -0.00384 -0.00677
S5 -0.00109 -0.00042 -0.00272
S6 0.00052 -0.00068 0.00063
S7 -0.00076 -0.00089 -0.00213
S8 -0.00114 0.00039 0.00034
S9 0.00017 -0.00091 -0.00419
S10 -0.00014 -0.00200 -0.00031
S11 0.00005 -0.00023 -0.00201
S12 -0.00024 0.00084 0.00117
Cl1 0.00272 -0.00077 -0.00342
Cl2 -0.00816 -0.02400 0.06459
Cl3 -0.00111 0.00166 0.00251
Cl4 -0.00238 0.00232 0.00422
Cl5 0.00060 0.00072 -0.00175
Cl6 0.00092 0.00231 -0.00161
Cl7 -0.00108 0.00085 -0.00132
Cl8 0.00217 0.00035 0.00103
Cl9 -0.00016 0.00009 -0.00197
Cl10 0.00283 0.00006 0.00436
Cl11 -0.00266 -0.00011 -0.00384
Cl12 0.00176 0.00220 0.00004
Ca1 0.00471 -0.00142 -0.01179
Ca2 -0.00084 -0.00068 0.00151
Ca3 0.01023 0.02171 -0.02078
Ca4 -0.00101 -0.00288 -0.00067
Ca5 0.00202 -0.00298 -0.00054
Ca6 0.00211 -0.00036 0.00269
Ca7 -0.00179 -0.00251 -0.00257
Ca8 -0.00169 -0.00157 0.00200
Ca9 -0.00026 0.00160 -0.00326
Ca10 -0.00023 0.00032 0.00288
Ca11 -0.00924 0.00265 -0.02205
Ca12 0.00122 0.00221 0.00367

Cl3 moved by 0.01500 0.00000 0.00000; energy -59130.444846
O1 -0.00261 0.00137 0.00123
O2 0.00024 -0.00067 -0.00078
O3 0.00234 0.00218 -0.00369
O4 0.00121 0.00204 -0.00112
O5 -0.00256 0.00070 -0.00149
O6 0.00037 -0.00046 -0.00040
O7 -0.00156 0.00295 0.00207
O8 -0.00030 -0.00036 -0.00247
O9 -0.00022 -0.00003 -0.00034
O10 -0.00179 -0.00042 0.00021
O11 0.00141 -0.00032 -0.00100
O12 -0.00197 0.00095 -0.00006
Al1 -0.00317 0.00094 0.00176
Al2 -0.00181 -0.00041 0.00109
Al3 0.00030 -0.00008 -0.00044
Al4 0.00188 -0.00148 0.00242
Al5 0.00062 -0.00236 -0.00426
Al6 0.00112 -0.00072 0.00385
Al7 0.00422 -0.00164 -0.00007
Al8 -0.00006 0.00273 0.00255
Al9 0.00040 0.00019 -0.00051
Al10 0.00268 -0.00267 0.00335
Al11 -0.00102 0.00036 0.00043
Al12 0.00038 -0.00038 0.00204
S1 -0.00019 0.00144 -0.00186
S2 -0.00178 -0.00121 -0.00084
S3 0.00023 0.00005 -0.00142
S4 0.00046 -0.00122 0.00102
S5 -0.00094 -0.00030 -0.00187
S6 0.00166 -0.00130 0.00183
S7 -0.00059 -0.00157 -0.00036
S8 0.00200 -0.00119 -0.00046
S9 0.00032 -0.00130 -0.00244
S10 0.00025 -0.00041 0.00089
S11 -0.00024 0.00004 -0.00044
S12 -0.00054 0.00214 -0.00251
Cl1 0.00051 0.00004 -0.00033
Cl2 -0.00130 -0.00086 0.00216
Cl3 -0.05651 0.02408 0.01355
Cl4 -0.00051 -0.00199 0.00171
Cl5 0.00178 0.00153 -0.00389
Cl6 0.00297 -0.00196 -0.00148
Cl7 -0.00244 0.00051 -0.00183
Cl8 0.00177 -0.00142 -0.00075
Cl9 -0.00004 0.00065 -0.00072
Cl10 0.00079 -0.00076 0.00104
Cl11 -0.00113 -0.00135 0.00073
Cl12 0.01511 0.00072 0.00138
Ca1 0.00081 0.00192 -0.00228
Ca2 -0.00003 -0.00142 0.00130
Ca3 0.00039 0.00357 -0.00226
Ca4 0.01502 -0.01372 -0.01033
Ca5 0.01338 -0.00356 0.01452
Ca6 0.00172 0.00120 0.00159
Ca7 0.00981 -0.00649 -0.01025
Ca8 -0.00217 -0.00176 0.00120
Ca9 -0.00210 0.00078 -0.00118
Ca10 0.00002 0.00028 0.00011
Ca11 0.00060 0.00159 -0.00092
Ca12 0.00081 0.00088 0.00100

Cl3 moved by -0.01500 0.00000 0.00000; energy -59130.444866
O1 -0.00268 0.00109 0.00114
O2 0.00056 0.00035 0.00122
O3 0.00198 0.00294 -0.00286
O4 0.00221 0.00181 0.00056
O5 -0.00251 0.00072 -0.00090
O6 -0.00065 -0.00044 0.00054
O7 -0.00172 0.00195 0.00294
O8 -0.00031 -0.00003 -0.00200
O9 -0.00033 -0.00039 0.00097
O10 -0.00135 -0.00020 0.00087
O11 0.00023 -0.00131 0.00080
O12 -0.00170 0.00119 0.00069
Al1 -0.00220 0.00025 -0.00096
Al2 -0.00219 -0.00027 -0.00033
Al3 -0.00001 -0.00080 -0.00071
Al4 0.00138 -0.00101 0.00106
Al5 0.00148 -0.00063 -0.00346
Al6 0.00173 -0.00088 0.00271
Al7 0.00326 -0.00140 -0.00239
Al8 -0.00014 0.00207 0.00124
Al9 0.00016 0.00081 -0.00142
Al10 0.00259 -0.00299 0.00218
Al11 -0.00029 0.00011 -0.00284
Al12 0.00055 -0.00042 0.00077
S1 -0.00011 0.00128 -0.00098
S2 0.00099 -0.00030 0.00232
S3 0.00031 -0.00005 -0.00017
S4 0.00042 -0.00022 0.00087
S5 -0.00099 -0.00032 -0.00091
S6 -0.00051 0.00065 -0.00014
S7 -0.00052 -0.00146 0.00032
S8 -0.00260 -0.00140 0.00299
S9 0.00036 -0.00107 -0.00170
S10 0.00021 -0.00041 0.00095
S11 -0.00013 -0.00001 0.00004
S12 -0.00032 -0.00123 0.00463
Cl1 0.00027 0.00018 -0.00031
Cl2 -0.00068 0.00003 0.00154
Cl3 0.05522 -0.02344 -0.01070
Cl4 -0.00143 0.00159 0.00032
Cl5 -0.00044 -0.00013 0.00043
Cl6 0.00010 0.00052 0.00115
Cl7 0.00040 0.00045 -0.00071
Cl8 -0.00050 0.00169 -0.00083
Cl9 -0.00029 0.00060 -0.00243
Cl10 0.00024 -0.00043 0.00050
Cl11 -0.00095 -0.00082 0.00096
Cl12 -0.01256 0.00225 -0.00359
Ca1 -0.00064 -0.00085 -0.00158
Ca2 -0.00147 -0.00069 -0.00022
Ca3 0.00138 0.00137 -0.00149
Ca4 -0.01873 0.01131 0.01307
Ca5 -0.01016 0.00124 -0.01354
Ca6 0.00151 0.00051 0.00024
Ca7 -0.01097 0.00462 0.00813
Ca8 -0.00051 -0.00069 0.00050
Ca9 0.00070 0.00044 0.00011
Ca10 -0.00002 0.00009 -0.00038
Ca11 0.00122 0.00159 -0.00010
Ca12 0.00114 0.00057 0.00087

Cl3 moved by -0.00317 0.01466 0.00001; energy -59130.445015
O1 -0.00261 0.00107 0.00137
O2 0.00101 0.00069 0.00190
O3 0.00163 0.00372 -0.00214
O4 0.00166 0.00159 -0.00024
O5 -0.00255 0.00099 -0.00086
O6 0.00011 -0.00111 -0.00018
O7 -0.00169 0.00162 0.00319
O8 -0.00012 0.00024 -0.00177
O9 -0.00049 -0.00104 0.00173
O10 -0.00160 0.00011 0.00095
O11 0.00070 -0.00053 0.00013
O12 -0.00164 0.00115 0.00107
Al1 -0.00249 0.00003 -0.00281
Al2 -0.00208 0.00038 -0.00038
Al3 0.00003 -0.00122 -0.00100
Al4 0.00162 -0.00127 0.00109
Al5 0.00094 -0.00051 -0.00391
Al6 0.00126 -0.00108 0.00260
Al7 0.00320 -0.00126 -0.00298
Al8 -0.00025 0.00172 0.00084
Al9 0.00036 0.00012 -0.00140
Al10 0.00282 -0.00317 0.00173
Al11 -0.00047 0.00025 -0.00097
Al12 0.00077 0.00020 0.00070
S1 -0.00013 0.00122 -0.00104
S2 0.00019 0.00078 0.00648
S3 0.00028 -0.00011 -0.00022
S4 0.00040 0.00011 0.00082
S5 -0.00090 -0.00038 -0.00072
S6 0.00069 -0.00072 0.00055
S7 -0.00045 -0.00133 0.00053
S8 -0.00156 -0.00148 0.00300
S9 0.00028 -0.00096 -0.00143
S10 0.00024 0.00014 0.00102
S11 -0.00018 -0.00009 0.00006
S12 0.00022 -0.00011 -0.00116
Cl1 0.00029 0.00034 -0.00034
Cl2 -0.00068 0.00317 0.00125
Cl3 0.03461 -0.02874 -0.01575
Cl4 -0.00225 0.00282 0.00043
Cl5 0.00023 -0.00076 -0.00065
Cl6 0.00022 0.00056 0.00122
Cl7 -0.00029 0.00141 0.00169
Cl8 -0.00016 0.00170 -0.00067
Cl9 -0.00038 0.00029 -0.00246
Cl10 0.00065 0.00034 0.00046
Cl11 -0.00099 -0.00063 0.00093
Cl12 -0.00441 -0.00022 -0.00320
Ca1 0.00006 -0.00231 -0.00153
Ca2 -0.00111 -0.00039 0.00008
Ca3 0.00096 -0.00001 -0.00142
Ca4 -0.01773 0.01340 0.01346
Ca5 -0.00391 0.00465 -0.00444
Ca6 0.00192 0.00011 -0.00040
Ca7 -0.00561 0.00460 0.00457
Ca8 -0.00125 -0.00007 0.00010
Ca9 -0.00064 -0.00017 0.00079
Ca10 0.00001 0.00000 -0.00037
Ca11 0.00021 -0.00038 -0.00121
Ca12 0.00106 0.00050 0.00093

Cl3 moved by 0.00317 -0.01466 -0.00001; energy -59130.444996
O1 -0.00269 0.00138 0.00101
O2 -0.00022 -0.00100 -0.00146
O3 0.00270 0.00138 -0.00442
O4 0.00176 0.00226 -0.00029
O5 -0.00252 0.00043 -0.00152
O6 -0.00038 0.00021 0.00033
O7 -0.00160 0.00328 0.00183
O8 -0.00050 -0.00063 -0.00269
O9 -0.00006 0.00063 -0.00110
O10 -0.00153 -0.00074 0.00013
O11 0.00093 -0.00111 -0.00031
O12 -0.00202 0.00099 -0.00043
Al1 -0.00288 0.00115 0.00361
Al2 -0.00191 -0.00108 0.00113
Al3 0.00026 0.00034 -0.00015
Al4 0.00164 -0.00122 0.00239
Al5 0.00116 -0.00248 -0.00382
Al6 0.00158 -0.00052 0.00395
Al7 0.00428 -0.00178 0.00049
Al8 0.00005 0.00308 0.00294
Al9 0.00019 0.00089 -0.00054
Al10 0.00244 -0.00248 0.00380
Al11 -0.00083 0.00022 -0.00147
Al12 0.00016 -0.00101 0.00210
S1 -0.00017 0.00150 -0.00179
S2 -0.00097 -0.00231 -0.00509
S3 0.00027 0.00010 -0.00136
S4 0.00048 -0.00155 0.00106
S5 -0.00103 -0.00024 -0.00205
S6 0.00047 0.00006 0.00116
S7 -0.00066 -0.00170 -0.00057
S8 0.00093 -0.00108 -0.00044
S9 0.00039 -0.00141 -0.00270
S10 0.00022 -0.00097 0.00081
S11 -0.00019 0.00012 -0.00045
S12 -0.00106 0.00100 0.00330
Cl1 0.00049 -0.00011 -0.00029
Cl2 -0.00132 -0.00409 0.00245
Cl3 -0.03549 0.02965 0.01739
Cl4 0.00028 -0.00320 0.00160
Cl5 0.00111 0.00215 -0.00282
Cl6 0.00286 -0.00200 -0.00155
Cl7 -0.00176 -0.00043 -0.00418
Cl8 0.00142 -0.00141 -0.00092
Cl9 0.00006 0.00095 -0.00068
Cl10 0.00039 -0.00153 0.00107
Cl11 -0.00108 -0.00154 0.00076
Cl12 0.00705 0.00307 0.00104
Ca1 0.00009 0.00336 -0.00231
Ca2 -0.00037 -0.00173 0.00100
Ca3 0.00083 0.00496 -0.00235
Ca4 0.01386 -0.01611 -0.01071
Ca5 0.00734 -0.00712 0.00608
Ca6 0.00131 0.00161 0.00222
Ca7 0.00391 -0.00611 -0.00617
Ca8 -0.00143 -0.00237 0.00159
Ca9 -0.00075 0.00143 -0.00185
Ca10 -0.00001 0.00036 0.00010
Ca11 0.00164 0.00355 0.00020
Ca12 0.00089 0.00094 0.00093

Cl3 moved by -0.00205 -0.00226 0.01469; energy -59130.444775
O1 -0.00285 0.00039 0.00328
O2 0.00091 0.00096 0.00259
O3 0.00152 0.00364 -0.00145
O4 0.00262 0.00178 0.00232
O5 -0.00264 0.00055 -0.00004
O6 -0.00052 0.00044 0.00249
O7 -0.00212 0.00232 0.00439
O8 0.00005 -0.00012 -0.00093
O9 -0.00048 -0.00072 0.00265
O10 -0.00145 -0.00036 0.00182
O11 0.00004 -0.00241 0.00265
O12 -0.00130 0.00143 0.00210
Al1 -0.00250 0.00006 -0.00373
Al2 -0.00202 -0.00044 -0.00278
Al3 -0.00009 -0.00054 -0.00177
Al4 0.00171 -0.00041 -0.00140
Al5 0.00139 -0.00144 -0.00672
Al6 0.00146 -0.00034 0.00001
Al7 0.00340 -0.00188 -0.00431
Al8 -0.00027 0.00187 -0.00057
Al9 0.00012 0.00158 -0.00219
Al10 0.00263 -0.00326 0.00047
Al11 -0.00094 0.00024 -0.00605
Al12 0.00045 -0.00079 -0.00170
S1 0.00003 0.00123 0.00031
S2 -0.00034 0.00237 0.00598
S3 0.00025 -0.00011 0.00131
S4 0.00039 -0.00056 0.00031
S5 -0.00090 -0.00017 0.00083
S6 0.00191 -0.00250 0.00239
S7 -0.00037 -0.00151 0.00135
S8 -0.00030 0.00029 0.00317
S9 0.00031 -0.00095 -0.00067
S10 0.00033 -0.00077 0.00061
S11 -0.00027 -0.00025 0.00159
S12 -0.00268 -0.00303 0.00873
Cl1 0.00039 0.00005 -0.00020
Cl2 -0.00096 -0.00052 0.00054
Cl3 0.01559 -0.01310 -0.06873
Cl4 -0.00111 0.00122 -0.00089
Cl5 -0.00115 0.00002 0.00124
Cl6 0.00022 0.00099 0.00112
Cl7 -0.00054 0.00292 0.00289
Cl8 0.00035 0.00091 -0.00197
Cl9 0.00053 -0.00066 0.00090
Cl10 0.00037 -0.00052 -0.00041
Cl11 -0.00105 -0.00084 0.00112
Cl12 -0.00089 0.00075 -0.00514
Ca1 -0.00034 -0.00026 0.00002
Ca2 -0.00075 -0.00054 -0.00229
Ca3 0.00112 0.00153 -0.00058
Ca4 -0.01111 0.00643 0.01292
Ca5 0.01173 -0.00165 0.02936
Ca6 0.00223 -0.00016 -0.00140
Ca7 -0.01184 0.00428 0.01408
Ca8 -0.00161 -0.00159 -0.00184
Ca9 0.00005 0.00205 0.00217
Ca10 0.00002 0.00024 -0.00104
Ca11 0.00066 0.00016 0.00146
Ca12 0.00065 0.00171 -0.00039

Cl3 moved by 0.00205 0.00226 -0.01469; energy -59130.444734
O1 -0.00244 0.00207 -0.00090
O2 -0.00012 -0.00127 -0.00214
O3 0.00281 0.00147 -0.00510
O4 0.00079 0.00207 -0.00287
O5 -0.00243 0.00087 -0.00234
O6 0.00025 -0.00135 -0.00235
O7 -0.00116 0.00258 0.00063
O8 -0.00066 -0.00027 -0.00353
O9 -0.00007 0.00030 -0.00202
O10 -0.00168 -0.00025 -0.00073
O11 0.00160 0.00080 -0.00285
O12 -0.00236 0.00070 -0.00147
Al1 -0.00286 0.00112 0.00452
Al2 -0.00197 -0.00024 0.00353
Al3 0.00038 -0.00034 0.00061
Al4 0.00155 -0.00208 0.00488
Al5 0.00071 -0.00154 -0.00100
Al6 0.00138 -0.00127 0.00655
Al7 0.00408 -0.00115 0.00182
Al8 0.00008 0.00293 0.00435
Al9 0.00044 -0.00060 0.00024
Al10 0.00264 -0.00240 0.00506
Al11 -0.00035 0.00025 0.00363
Al12 0.00049 -0.00001 0.00449
S1 -0.00033 0.00149 -0.00314
S2 -0.00043 -0.00394 -0.00458
S3 0.00029 0.00010 -0.00289
S4 0.00049 -0.00088 0.00159
S5 -0.00103 -0.00045 -0.00361
S6 -0.00078 0.00188 -0.00070
S7 -0.00074 -0.00152 -0.00139
S8 -0.00034 -0.00288 -0.00060
S9 0.00036 -0.00142 -0.00346
S10 0.00013 -0.00005 0.00124
S11 -0.00010 0.00028 -0.00199
S12 0.00190 0.00400 -0.00677
Cl1 0.00039 0.00017 -0.00044
Cl2 -0.00102 -0.00031 0.00315
Cl3 -0.01628 0.01395 0.07264
Cl4 -0.00083 -0.00163 0.00290
Cl5 0.00246 0.00138 -0.00468
Cl6 0.00286 -0.00242 -0.00145
Cl7 -0.00151 -0.00189 -0.00536
Cl8 0.00090 -0.00061 0.00039
Cl9 -0.00083 0.00188 -0.00400
Cl10 0.00066 -0.00068 0.00194
Cl11 -0.00103 -0.00133 0.00056
Cl12 0.00359 0.00210 0.00300
Ca1 0.00050 0.00132 -0.00389
Ca2 -0.00074 -0.00157 0.00336
Ca3 0.00066 0.00342 -0.00315
Ca4 0.00753 -0.00909 -0.01059
Ca5 -0.00931 -0.00065 -0.02924
Ca6 0.00101 0.00186 0.00322
Ca7 0.01058 -0.00613 -0.01588
Ca8 -0.00108 -0.00086 0.00353
Ca9 -0.00145 -0.00080 -0.00328
Ca10 -0.00002 0.00013 0.00078
Ca11 0.00117 0.00301 -0.00250
Ca12 0.00130 -0.00025 0.00226

Cl4 moved by 0.01500 0.00000 0.00000; energy -59130.444986
O1 -0.00251 0.00121 0.00109
O2 0.00039 -0.00014 0.00009
O3 0.00205 0.00251 -0.00333
O4 0.00160 0.00189 -0.00047
O5 -0.00257 0.00091 -0.00157
O6 -0.00011 -0.00060 -0.00017
O7 -0.00159 0.00245 0.00240
O8 -0.00025 -0.00009 -0.00236
O9 -0.00027 -0.00020 0.00018
O10 -0.00170 -0.00037 0.00026
O11 0.00087 -0.00094 -0.00035
O12 -0.00187 0.00105 0.00021
Al1 -0.00270 0.00062 0.00060
Al2 -0.00199 -0.00035 0.00061
Al3 0.00018 -0.00076 -0.00030
Al4 0.00157 -0.00117 0.00208
Al5 0.00085 -0.00144 -0.00374
Al6 0.00128 -0.00083 0.00345
Al7 0.00377 -0.00152 -0.00111
Al8 -0.00016 0.00226 0.00221
Al9 0.00054 0.00057 -0.00017
Al10 0.00277 -0.00292 0.00306
Al11 -0.00049 0.00031 -0.00093
Al12 0.00049 -0.00031 0.00163
S1 -0.00018 0.00129 -0.00158
S2 -0.00037 -0.00068 0.00065
S3 0.00022 0.00009 -0.00109
S4 -0.00073 -0.00117 0.00186
S5 -0.00090 -0.00032 -0.00130
S6 0.00030 -0.00024 0.00089
S7 -0.00054 -0.00140 -0.00024
S8 -0.00037 -0.00119 0.00135
S9 0.00022 -0.00115 -0.00227
S10 0.00112 -0.00086 0.00013
S11 -0.00016 -0.00006 -0.00034
S12 0.00011 0.00069 0.00093
Cl1 0.00187 -0.00096 -0.00167
Cl2 -0.00205 -0.00365 0.00264
Cl3 -0.00025 -0.00064 0.00085
Cl4 -0.03750 -0.00571 0.01864
Cl5 0.00025 0.00032 -0.00122
Cl6 0.00236 0.00134 -0.00463
Cl7 -0.00036 -0.00010 0.00014
Cl8 0.00140 0.00127 -0.00041
Cl9 -0.00007 0.00049 -0.00150
Cl10 0.01490 -0.00129 0.00174
Cl11 -0.00181 -0.00110 0.00064
Cl12 0.00330 0.00932 0.00060
Ca1 0.00658 0.01058 -0.00859
Ca2 -0.00063 -0.00089 0.00040
Ca3 0.01127 -0.00378 -0.00995
Ca4 0.00191 -0.00252 0.00082
Ca5 0.00252 -0.00026 0.00136
Ca6 0.00232 0.00065 0.00081
Ca7 -0.00186 -0.00122 -0.00084
Ca8 -0.00220 -0.00178 0.00098
Ca9 -0.00213 -0.00003 -0.00382
Ca10 0.00018 0.00028 0.00033
Ca11 0.00042 0.00155 -0.00091
Ca12 0.00071 0.00097 0.00120

Cl4 moved by -0.01500 0.00000 0.00000; energy -59130.445013
O1 -0.00279 0.00125 0.00128
O2 0.00041 -0.00017 0.00035
O3 0.00227 0.00260 -0.00323
O4 0.00181 0.00195 -0.00008
O5 -0.00250 0.00051 -0.00082
O6 -0.00016 -0.00030 0.00030
O7 -0.00170 0.00245 0.00261
O8 -0.00037 -0.00029 -0.00211
O9 -0.00028 -0.00022 0.00045
O10 -0.00143 -0.00025 0.00081
O11 0.00077 -0.00068 0.00015
O12 -0.00179 0.00109 0.00042
Al1 -0.00266 0.00056 0.00021
Al2 -0.00200 -0.00034 0.00015
Al3 0.00012 -0.00013 -0.00084
Al4 0.00169 -0.00132 0.00142
Al5 0.00125 -0.00155 -0.00398
Al6 0.00156 -0.00078 0.00312
Al7 0.00371 -0.00152 -0.00137
Al8 -0.00004 0.00254 0.00158
Al9 0.00002 0.00043 -0.00175
Al10 0.00249 -0.00274 0.00247
Al11 -0.00081 0.00016 -0.00147
Al12 0.00044 -0.00049 0.00117
S1 -0.00011 0.00143 -0.00125
S2 -0.00041 -0.00085 0.00078
S3 0.00032 -0.00010 -0.00051
S4 0.00162 -0.00029 0.00005
S5 -0.00103 -0.00031 -0.00148
S6 0.00085 -0.00040 0.00080
S7 -0.00057 -0.00164 0.00019
S8 -0.00027 -0.00138 0.00122
S9 0.00045 -0.00122 -0.00187
S10 -0.00066 0.00004 0.00170
S11 -0.00021 0.00010 -0.00006
S12 -0.00094 0.00021 0.00117
Cl1 -0.00110 0.00119 0.00105
Cl2 0.00009 0.00278 0.00107
Cl3 -0.00117 0.00175 0.00137
Cl4 0.03597 0.00443 -0.01677
Cl5 0.00111 0.00109 -0.00226
Cl6 0.00075 -0.00280 0.00432
Cl7 -0.00170 0.00106 -0.00264
Cl8 -0.00015 -0.00097 -0.00117
Cl9 -0.00025 0.00076 -0.00165
Cl10 -0.01385 0.00018 -0.00021
Cl11 -0.00026 -0.00108 0.00104
Cl12 -0.00061 -0.00653 -0.00277
Ca1 -0.00633 -0.00916 0.00450
Ca2 -0.00085 -0.00122 0.00069
Ca3 -0.00993 0.00920 0.00668
Ca4 -0.00503 -0.00052 0.00111
Ca5 0.00090 -0.00214 0.00022
Ca6 0.00092 0.00107 0.00103
Ca7 -0.00012 -0.00027 -0.00054
Ca8 -0.00050 -0.00067 0.00072
Ca9 0.00058 0.00128 0.00266
Ca10 -0.00019 0.00009 -0.00060
Ca11 0.00141 0.00162 -0.00011
Ca12 0.00125 0.00048 0.00066

Cl4 moved by -0.00317 0.01466 0.00001; energy -59130.444701
O1 -0.00268 0.00098 0.00139
O2 0.00013 0.00035 0.00008
O3 0.00272 0.00335 -0.00419
O4 0.00170 0.00199 -0.00013
O5 -0.00252 0.00083 -0.00182
O6 -0.00009 -0.00010 0.00048
O7 -0.00169 0.00287 0.00251
O8 -0.00077 -0.00073 -0.00364
O9 -0.00026 0.00020 0.00002
O10 -0.00147 -0.00123 -0.00046
O11 0.00100 -0.00172 -0.00053
O12 -0.00174 0.00141 0.00031
Al1 -0.00263 -0.00025 0.00078
Al2 -0.00189 -0.00064 0.00041
Al3 -0.00089 0.00038 0.00197
Al4 0.00174 -0.00075 0.00249
Al5 0.00103 -0.00210 -0.00435
Al6 0.00153 0.00005 0.00418
Al7 0.00393 -0.00195 -0.00139
Al8 -0.00001 0.00222 0.00251
Al9 0.00046 0.00144 0.00070
Al10 0.00246 -0.00317 0.00335
Al11 -0.00057 0.00064 -0.00198
Al12 0.00038 -0.00077 0.00134
S1 -0.00011 0.00175 -0.00141
S2 -0.00015 0.00047 0.00081
S3 0.00022 -0.00004 -0.00156
S4 0.00006 -0.00035 -0.00442
S5 -0.00099 -0.00049 -0.00225
S6 0.00106 -0.00049 0.00215
S7 -0.00059 -0.00175 -0.00004
S8 -0.00066 -0.00022 0.00168
S9 0.00043 -0.00146 -0.00227
S10 0.00091 -0.00145 -0.00087
S11 -0.00028 0.00041 -0.00005
S12 -0.00058 -0.00001 0.00204
Cl1 -0.00116 0.00139 0.00169
Cl2 -0.00525 0.01245 0.00043
Cl3 -0.00254 0.00342 0.00273
Cl4 0.00198 -0.07791 0.01803
Cl5 0.00199 0.00296 -0.00437
Cl6 0.00337 -0.00251 -0.00272
Cl7 -0.00258 0.00011 -0.00361
Cl8 0.00123 0.00254 -0.00071
Cl9 -0.00011 0.00144 -0.00173
Cl10 -0.00257 -0.00243 0.00017
Cl11 -0.00056 -0.00102 0.00267
Cl12 0.00959 0.01365 0.00301
Ca1 0.00702 0.01813 -0.00995
Ca2 -0.00032 -0.00170 0.00156
Ca3 -0.00777 0.01535 0.00374
Ca4 -0.00400 0.01616 -0.00788
Ca5 0.00240 -0.00379 -0.00239
Ca6 0.00131 0.00230 0.00192
Ca7 -0.00174 -0.00417 -0.00260
Ca8 -0.00152 -0.00175 0.00209
Ca9 -0.00142 0.00586 -0.00084
Ca10 0.00006 0.00007 -0.00105
Ca11 0.00235 0.00019 0.00182
Ca12 0.00104 -0.00043 0.00014

Cl4 moved by 0.00317 -0.01466 -0.00001; energy -59130.444699
O1 -0.00261 0.00148 0.00099
O2 0.00066 -0.00067 0.00036
O3 0.00160 0.00174 -0.00236
O4 0.00171 0.00186 -0.00042
O5 -0.00255 0.00059 -0.00055
O6 -0.00018 -0.00079 -0.00034
O7 -0.00160 0.00203 0.00251
O8 0.00016 0.00035 -0.00082
O9 -0.00029 -0.00062 0.00061
O10 -0.00167 0.00062 0.00155
O11 0.00064 0.00010 0.00034
O12 -0.00192 0.00072 0.00032
Al1 -0.00273 0.00145 0.00003
Al2 -0.00211 -0.00005 0.00034
Al3 0.00119 -0.00126 -0.00315
Al4 0.00152 -0.00175 0.00099
Al5 0.00106 -0.00089 -0.00338
Al6 0.00131 -0.00166 0.00238
Al7 0.00354 -0.00109 -0.00109
Al8 -0.00018 0.00259 0.00126
Al9 0.00009 -0.00045 -0.00264
Al10 0.00281 -0.00248 0.00218
Al11 -0.00073 -0.00017 -0.00043
Al12 0.00055 -0.00003 0.00146
S1 -0.00019 0.00096 -0.00141
S2 -0.00063 -0.00201 0.00061
S3 0.00032 0.00004 -0.00002
S4 0.00082 -0.00112 0.00633
S5 -0.00095 -0.00013 -0.00052
S6 0.00007 -0.00014 -0.00046
S7 -0.00052 -0.00129 0.00000
S8 0.00002 -0.00236 0.00087
S9 0.00025 -0.00092 -0.00186
S10 -0.00044 0.00062 0.00271
S11 -0.00009 -0.00038 -0.00034
S12 -0.00024 0.00094 0.00006
Cl1 0.00194 -0.00116 -0.00233
Cl2 0.00316 -0.01291 0.00326
Cl3 0.00116 -0.00235 -0.00054
Cl4 -0.00369 0.07776 -0.01687
Cl5 -0.00067 -0.00159 0.00094
Cl6 -0.00026 0.00111 0.00233
Cl7 0.00054 0.00089 0.00112
Cl8 0.00002 -0.00226 -0.00087
Cl9 -0.00021 -0.00019 -0.00141
Cl10 0.00360 0.00121 0.00137
Cl11 -0.00152 -0.00116 -0.00099
Cl12 -0.00715 -0.01104 -0.00524
Ca1 -0.00630 -0.01643 0.00558
Ca2 -0.00117 -0.00042 -0.00050
Ca3 0.00897 -0.01003 -0.00691
Ca4 0.00105 -0.02059 0.01080
Ca5 0.00102 0.00140 0.00403
Ca6 0.00194 -0.00060 -0.00009
Ca7 -0.00025 0.00269 0.00125
Ca8 -0.00118 -0.00072 -0.00040
Ca9 -0.00005 -0.00466 -0.00032
Ca10 -0.00006 0.00031 0.00079
Ca11 -0.00051 0.00301 -0.00282
Ca12 0.00091 0.00189 0.00173

Cl4 moved by -0.00205 -0.00226 0.01469; energy -59130.444877
O1 -0.00283 0.00080 0.00312
O2 0.00081 -0.00048 0.00165
O3 0.00088 0.00135 -0.00079
O4 0.00200 0.00201 0.00125
O5 -0.00260 0.00006 0.00066
O6 0.00022 0.00023 0.00152
O7 -0.00204 0.00274 0.00385
O8 0.00057 0.00010 0.00067
O9 -0.00040 -0.00061 0.00162
O10 -0.00187 0.00047 0.00269
O11 0.00057 -0.00049 0.00159
O12 -0.00155 0.00100 0.00148
Al1 -0.00254 0.00196 -0.00133
Al2 -0.00183 -0.00037 -0.00177
Al3 0.00199 -0.00118 -0.00572
Al4 0.00203 -0.00144 -0.00131
Al5 0.00083 -0.00217 -0.00635
Al6 0.00102 -0.00120 0.00035
Al7 0.00345 -0.00146 -0.00252
Al8 -0.00039 0.00304 -0.00096
Al9 0.00011 0.00019 -0.00395
Al10 0.00264 -0.00260 0.00013
Al11 -0.00097 0.00002 -0.00301
Al12 0.00037 -0.00054 -0.00067
S1 -0.00003 0.00142 -0.00021
S2 -0.00049 -0.00148 0.00066
S3 0.00032 -0.00029 0.00123
S4 0.00159 -0.00421 0.00951
S5 -0.00087 -0.00025 0.00046
S6 0.00069 0.00111 0.00263
S7 -0.00039 -0.00172 0.00146
S8 -0.00015 -0.00149 0.00148
S9 0.00044 -0.00113 -0.00034
S10 -0.00028 -0.00022 0.00253
S11 -0.00025 0.00010 0.00107
S12 -0.00019 0.00121 0.00146
Cl1 -0.00092 0.00121 0.00090
Cl2 0.00042 -0.00197 -0.00121
Cl3 0.00018 -0.00012 -0.00097
Cl4 0.02219 0.03371 -0.04710
Cl5 0.00000 -0.00089 -0.00032
Cl6 -0.00327 -0.00433 0.00903
Cl7 0.00033 -0.00023 0.00047
Cl8 -0.00027 -0.00158 -0.00178
Cl9 -0.00033 0.00020 -0.00145
Cl10 -0.00224 -0.00057 -0.00261
Cl11 -0.00072 0.00028 0.00272
Cl12 0.00085 0.00095 -0.00446
Ca1 -0.00662 -0.01240 0.00958
Ca2 -0.00098 -0.00064 -0.00061
Ca3 -0.00677 0.00628 0.01138
Ca4 -0.00103 -0.01437 0.01414
Ca5 0.00169 -0.00270 0.00181
Ca6 0.00106 0.00058 -0.00175
Ca7 -0.00100 0.00003 0.00046
Ca8 -0.00055 0.00078 -0.00105
Ca9 -0.00428 -0.00191 0.00001
Ca10 0.00030 -0.00015 -0.00153
Ca11 0.00041 0.00312 0.00044
Ca12 0.00068 0.00021 -0.00027

Cl4 moved by 0.00205 0.00226 -0.01469; energy -59130.444844
O1 -0.00246 0.00166 -0.00075
O2 -0.00002 0.00018 -0.00120
O3 0.00346 0.00377 -0.00577
O4 0.00141 0.00183 -0.00180
O5 -0.00247 0.00137 -0.00304
O6 -0.00050 -0.00113 -0.00138
O7 -0.00124 0.00216 0.00117
O8 -0.00118 -0.00049 -0.00515
O9 -0.00015 0.00020 -0.00099
O10 -0.00126 -0.00109 -0.00161
O11 0.00107 -0.00114 -0.00178
O12 -0.00211 0.00114 -0.00085
Al1 -0.00282 -0.00079 0.00212
Al2 -0.00216 -0.00032 0.00253
Al3 -0.00172 0.00031 0.00459
Al4 0.00123 -0.00105 0.00479
Al5 0.00127 -0.00081 -0.00137
Al6 0.00182 -0.00040 0.00621
Al7 0.00403 -0.00159 0.00002
Al8 0.00019 0.00175 0.00475
Al9 0.00045 0.00080 0.00202
Al10 0.00262 -0.00306 0.00540
Al11 -0.00032 0.00045 0.00060
Al12 0.00056 -0.00026 0.00347
S1 -0.00026 0.00130 -0.00262
S2 -0.00029 -0.00004 0.00078
S3 0.00022 0.00029 -0.00281
S4 -0.00075 0.00287 -0.00778
S5 -0.00107 -0.00038 -0.00324
S6 0.00044 -0.00176 -0.00096
S7 -0.00072 -0.00131 -0.00150
S8 -0.00049 -0.00109 0.00109
S9 0.00023 -0.00124 -0.00380
S10 0.00074 -0.00060 -0.00068
S11 -0.00012 -0.00007 -0.00147
S12 -0.00064 -0.00030 0.00066
Cl1 0.00170 -0.00099 -0.00154
Cl2 -0.00238 0.00104 0.00494
Cl3 -0.00159 0.00124 0.00318
Cl4 -0.02406 -0.03450 0.04878
Cl5 0.00134 0.00229 -0.00315
Cl6 0.00621 0.00279 -0.00913
Cl7 -0.00237 0.00120 -0.00298
Cl8 0.00153 0.00190 0.00022
Cl9 0.00000 0.00104 -0.00169
Cl10 0.00329 -0.00064 0.00416
Cl11 -0.00136 -0.00244 -0.00102
Cl12 0.00186 0.00203 0.00233
Ca1 0.00722 0.01421 -0.01378
Ca2 -0.00051 -0.00147 0.00169
Ca3 0.00808 -0.00092 -0.01480
Ca4 -0.00194 0.01043 -0.01179
Ca5 0.00174 0.00031 -0.00024
Ca6 0.00217 0.00113 0.00357
Ca7 -0.00099 -0.00153 -0.00185
Ca8 -0.00213 -0.00321 0.00275
Ca9 0.00281 0.00314 -0.00122
Ca10 -0.00029 0.00051 0.00127
Ca11 0.00142 0.00005 -0.00149
Ca12 0.00127 0.00124 0.00214

Cl5 moved by 0.01500 0.00000 0.00000; energy -59130.444975
O1 -0.00255 0.00127 0.00106
O2 0.00038 -0.00019 0.00012
O3 0.00222 0.00249 -0.00343
O4 0.00157 0.00207 -0.00054
O5 -0.00255 0.00059 -0.00130
O6 -0.00011 -0.00036 0.00011
O7 -0.00148 0.00248 0.00235
O8 -0.00033 -0.00024 -0.00228
O9 -0.00054 -0.00011 0.00007
O10 -0.00147 -0.00047 0.00017
O11 0.00083 -0.00069 -0.00048
O12 -0.00182 0.00090 0.00044
Al1 -0.00271 0.00059 0.00067
Al2 -0.00197 -0.00015 0.00073
Al3 0.00002 -0.00032 -0.00035
Al4 0.00119 -0.00150 0.00239
Al5 0.00093 -0.00159 -0.00373
Al6 0.00178 -0.00074 0.00363
Al7 0.00367 -0.00156 -0.00115
Al8 -0.00004 0.00252 0.00194
Al9 0.00034 0.00059 -0.00067
Al10 0.00267 -0.00263 0.00288
Al11 -0.00056 0.00007 -0.00091
Al12 0.00071 -0.00035 0.00083
S1 -0.00118 0.00152 -0.00263
S2 -0.00038 -0.00084 0.00051
S3 -0.00151 0.00007 -0.00199
S4 0.00045 -0.00073 0.00078
S5 0.00106 0.00021 -0.00268
S6 0.00052 -0.00029 0.00081
S7 -0.00051 -0.00151 0.00002
S8 -0.00033 -0.00131 0.00123
S9 0.00028 -0.00135 -0.00214
S10 0.00023 -0.00042 0.00082
S11 0.00032 -0.00117 0.00024
S12 -0.00036 0.00056 0.00079
Cl1 0.00007 0.00041 -0.00029
Cl2 -0.00106 -0.00047 0.00191
Cl3 0.00041 0.00036 -0.00062
Cl4 -0.00141 0.00106 0.00047
Cl5 -0.04056 -0.00583 -0.00273
Cl6 0.00046 -0.00508 0.00035
Cl7 0.00223 0.00297 -0.00049
Cl8 0.00068 0.00027 -0.00064
Cl9 0.01194 0.00193 -0.00245
Cl10 0.00063 -0.00054 0.00081
Cl11 -0.00127 -0.00135 0.00077
Cl12 0.00073 0.00087 -0.00013
Ca1 -0.00022 0.00028 -0.00179
Ca2 0.01180 -0.00081 0.01563
Ca3 0.00102 0.00304 -0.00279
Ca4 0.00836 0.00926 -0.00732
Ca5 0.00228 -0.00132 0.00132
Ca6 0.00241 0.00045 0.00015
Ca7 -0.00176 -0.00057 -0.00072
Ca8 0.00346 -0.00511 -0.00048
Ca9 -0.00071 0.00077 -0.00047
Ca10 0.00029 0.00060 -0.00016
Ca11 0.00110 0.00162 -0.00046
Ca12 0.00032 -0.00021 0.00179

Cl5 moved by -0.01500 0.00000 0.00000; energy -59130.444954
O1 -0.00273 0.00118 0.00132
O2 0.00041 -0.00012 0.00033
O3 0.00210 0.00262 -0.00312
O4 0.00184 0.00178 0.00000
O5 -0.00252 0.00083 -0.00108
O6 -0.00016 -0.00053 0.00003
O7 -0.00180 0.00242 0.00267
O8 -0.00028 -0.00014 -0.00218
O9 -0.00002 -0.00031 0.00057
O10 -0.00166 -0.00015 0.00091
O11 0.00080 -0.00093 0.00029
O12 -0.00185 0.00124 0.00020
Al1 -0.00266 0.00060 0.00013
Al2 -0.00201 -0.00054 0.00003
Al3 0.00027 -0.00056 -0.00081
Al4 0.00207 -0.00101 0.00110
Al5 0.00117 -0.00139 -0.00400
Al6 0.00105 -0.00087 0.00290
Al7 0.00381 -0.00148 -0.00134
Al8 -0.00015 0.00228 0.00183
Al9 0.00022 0.00040 -0.00127
Al10 0.00259 -0.00303 0.00264
Al11 -0.00074 0.00040 -0.00151
Al12 0.00022 -0.00045 0.00196
S1 0.00088 0.00120 -0.00022
S2 -0.00039 -0.00069 0.00093
S3 0.00206 -0.00007 0.00034
S4 0.00042 -0.00071 0.00112
S5 -0.00302 -0.00082 -0.00007
S6 0.00062 -0.00035 0.00088
S7 -0.00060 -0.00152 -0.00006
S8 -0.00031 -0.00127 0.00134
S9 0.00039 -0.00103 -0.00199
S10 0.00023 -0.00040 0.00103
S11 -0.00068 0.00120 -0.00063
S12 -0.00048 0.00035 0.00132
Cl1 0.00072 -0.00018 -0.00035
Cl2 -0.00093 -0.00038 0.00179
Cl3 -0.00182 0.00077 0.00282
Cl4 -0.00054 -0.00147 0.00156
Cl5 0.04225 0.00668 -0.00176
Cl6 0.00267 0.00359 -0.00069
Cl7 -0.00428 -0.00194 -0.00205
Cl8 0.00058 0.00003 -0.00094
Cl9 -0.01241 -0.00076 -0.00063
Cl10 0.00041 -0.00065 0.00072
Cl11 -0.00081 -0.00082 0.00092
Cl12 0.00195 0.00201 -0.00201
Ca1 0.00037 0.00078 -0.00207
Ca2 -0.01288 -0.00136 -0.01375
Ca3 0.00076 0.00191 -0.00097
Ca4 -0.01149 -0.01217 0.00915
Ca5 0.00114 -0.00107 0.00027
Ca6 0.00085 0.00126 0.00168
Ca7 -0.00023 -0.00092 -0.00066
Ca8 -0.00676 0.00307 0.00259
Ca9 -0.00070 0.00047 -0.00061
Ca10 -0.00028 -0.00023 -0.00010
Ca11 0.00074 0.00155 -0.00057
Ca12 0.00161 0.00169 0.00007

Cl5 moved by -0.00317 0.01466 0.00001; energy -59130.444896
O1 -0.00277 0.00053 0.00129
O2 0.00039 0.00014 -0.00004
O3 0.00221 0.00291 -0.00340
O4 0.00148 0.00065 -0.00089
O5 -0.00242 0.00109 -0.00142
O6 -0.00019 -0.00106 -0.00062
O7 -0.00102 0.00228 0.00100
O8 -0.00041 0.00004 -0.00238
O9 -0.00066 0.00035 -0.00089
O10 -0.00156 -0.00010 0.00104
O11 0.00079 -0.00100 0.00005
O12 -0.00194 0.00163 -0.00012
Al1 -0.00271 -0.00006 0.00106
Al2 -0.00123 0.00062 0.00322
Al3 0.00024 -0.00071 -0.00038
Al4 0.00182 0.00029 0.00092
Al5 0.00099 -0.00050 -0.00312
Al6 0.00118 -0.00083 0.00302
Al7 0.00364 -0.00200 -0.00048
Al8 -0.00005 0.00194 0.00227
Al9 0.00010 0.00031 -0.00088
Al10 0.00243 -0.00338 0.00287
Al11 -0.00059 0.00074 -0.00054
Al12 0.00062 -0.00052 0.00284
S1 -0.00027 0.00243 -0.00621
S2 -0.00040 -0.00084 0.00040
S3 0.00097 -0.00106 0.00341
S4 0.00041 -0.00055 0.00073
S5 -0.00224 -0.00123 -0.00026
S6 0.00061 -0.00051 0.00033
S7 -0.00032 -0.00062 -0.00017
S8 -0.00024 -0.00141 0.00089
S9 0.00014 -0.00054 -0.00195
S10 0.00025 -0.00027 0.00081
S11 -0.00046 0.00067 -0.00113
S12 -0.00049 0.00036 0.00065
Cl1 0.00002 0.00356 0.00005
Cl2 -0.00103 0.00024 0.00190
Cl3 -0.00013 -0.00068 0.00071
Cl4 -0.00126 0.00172 -0.00017
Cl5 0.00335 -0.05182 0.01264
Cl6 -0.00121 0.01211 -0.00023
Cl7 0.00066 0.00121 -0.00035
Cl8 0.00076 0.00037 -0.00046
Cl9 -0.00185 -0.00101 -0.00233
Cl10 0.00035 -0.00016 0.00056
Cl11 -0.00054 0.00038 0.00136
Cl12 0.00072 0.00095 -0.00296
Ca1 -0.00018 -0.00054 -0.00173
Ca2 -0.00156 0.00377 0.00054
Ca3 0.00174 -0.00131 -0.00156
Ca4 0.00798 0.02443 -0.01503
Ca5 0.00143 -0.00076 0.00137
Ca6 0.00084 -0.00060 -0.00112
Ca7 -0.00085 0.00011 -0.00043
Ca8 -0.00831 0.01067 0.00386
Ca9 -0.00044 0.00041 0.00018
Ca10 0.00068 -0.00245 0.00044
Ca11 0.00101 0.00128 -0.00078
Ca12 -0.00050 -0.00167 0.00161

Cl5 moved by 0.00317 -0.01466 -0.00001; energy -59130.444885
O1 -0.00252 0.00194 0.00107
O2 0.00041 -0.00045 0.00048
O3 0.00211 0.00219 -0.00316
O4 0.00193 0.00320 0.00033
O5 -0.00265 0.00033 -0.00096
O6 -0.00009 0.00017 0.00076
O7 -0.00227 0.00262 0.00402
O8 -0.00020 -0.00043 -0.00209
O9 0.00012 -0.00076 0.00152
O10 -0.00157 -0.00052 0.00003
O11 0.00084 -0.00062 -0.00025
O12 -0.00173 0.00050 0.00075
Al1 -0.00265 0.00125 -0.00026
Al2 -0.00277 -0.00131 -0.00247
Al3 0.00005 -0.00016 -0.00077
Al4 0.00144 -0.00281 0.00259
Al5 0.00111 -0.00249 -0.00459
Al6 0.00166 -0.00078 0.00356
Al7 0.00384 -0.00104 -0.00201
Al8 -0.00014 0.00287 0.00151
Al9 0.00046 0.00069 -0.00105
Al10 0.00283 -0.00227 0.00266
Al11 -0.00070 -0.00027 -0.00186
Al12 0.00032 -0.00028 -0.00004
S1 -0.00003 0.00030 0.00342
S2 -0.00037 -0.00069 0.00103
S3 -0.00043 0.00105 -0.00502
S4 0.00047 -0.00089 0.00116
S5 0.00030 0.00061 -0.00252
S6 0.00053 -0.00013 0.00135
S7 -0.00080 -0.00242 0.00013
S8 -0.00040 -0.00117 0.00168
S9 0.00053 -0.00184 -0.00218
S10 0.00021 -0.00056 0.00103
S11 0.00008 -0.00062 0.00073
S12 -0.00034 0.00054 0.00146
Cl1 0.00075 -0.00343 -0.00068
Cl2 -0.00095 -0.00108 0.00179
Cl3 -0.00128 0.00179 0.00150
Cl4 -0.00069 -0.00213 0.00220
Cl5 -0.00195 0.05195 -0.01553
Cl6 0.00421 -0.01319 -0.00012
Cl7 -0.00272 -0.00025 -0.00216
Cl8 0.00049 -0.00007 -0.00112
Cl9 0.00157 0.00229 -0.00081
Cl10 0.00069 -0.00103 0.00097
Cl11 -0.00153 -0.00255 0.00033
Cl12 0.00195 0.00192 0.00081
Ca1 0.00034 0.00159 -0.00212
Ca2 0.00002 -0.00592 0.00046
Ca3 0.00002 0.00626 -0.00217
Ca4 -0.01047 -0.02681 0.01616
Ca5 0.00198 -0.00163 0.00023
Ca6 0.00239 0.00234 0.00294
Ca7 -0.00113 -0.00161 -0.00095
Ca8 0.00510 -0.01289 -0.00183
Ca9 -0.00097 0.00083 -0.00126
Ca10 -0.00069 0.00283 -0.00074
Ca11 0.00083 0.00190 -0.00023
Ca12 0.00248 0.00312 0.00023

Cl5 moved by -0.00205 -0.00226 0.01469; energy -59130.444758
O1 -0.00344 0.00055 0.00345
O2 0.00046 0.00009 0.00162
O3 0.00173 0.00264 -0.00199
O4 0.00246 0.00186 0.00219
O5 -0.00258 0.00075 -0.00009
O6 -0.00005 0.00003 0.00179
O7 -0.00272 0.00225 0.00522
O8 -0.00002 0.00035 -0.00072
O9 0.00020 -0.00116 0.00269
O10 -0.00151 0.00072 0.00342
O11 0.00059 -0.00097 0.00173
O12 -0.00129 0.00079 0.00182
Al1 -0.00242 0.00098 -0.00233
Al2 -0.00254 -0.00086 -0.00383
Al3 0.00064 -0.00090 -0.00309
Al4 0.00241 0.00020 -0.00308
Al5 0.00116 -0.00179 -0.00689
Al6 0.00168 -0.00089 0.00051
Al7 0.00391 -0.00111 -0.00401
Al8 -0.00012 0.00184 0.00049
Al9 -0.00024 0.00013 -0.00345
Al10 0.00262 -0.00285 0.00128
Al11 -0.00101 0.00033 -0.00450
Al12 0.00018 -0.00031 -0.00117
S1 -0.00010 -0.00153 0.00486
S2 -0.00028 -0.00032 0.00237
S3 -0.00004 0.00259 0.00709
S4 0.00029 -0.00072 0.00233
S5 -0.00057 0.00120 -0.00013
S6 0.00060 -0.00038 0.00299
S7 -0.00074 -0.00186 -0.00004
S8 -0.00061 -0.00096 0.00309
S9 0.00037 -0.00092 -0.00184
S10 0.00032 -0.00024 0.00227
S11 0.00058 -0.00165 0.00079
S12 -0.00032 0.00003 0.00312
Cl1 0.00080 -0.00103 -0.00172
Cl2 -0.00092 -0.00046 0.00186
Cl3 -0.00308 0.00141 0.00420
Cl4 -0.00035 -0.00325 0.00238
Cl5 0.00621 0.02306 -0.06410
Cl6 0.00284 -0.00303 -0.00335
Cl7 -0.00330 -0.00017 -0.00482
Cl8 0.00063 0.00069 -0.00039
Cl9 -0.00215 0.00041 -0.00342
Cl10 0.00056 -0.00095 0.00082
Cl11 -0.00146 -0.00183 -0.00025
Cl12 0.00290 0.00043 0.00361
Ca1 0.00043 0.00088 -0.00307
Ca2 0.00999 -0.00158 0.02264
Ca3 0.00034 0.00376 -0.00017
Ca4 -0.01096 -0.02047 0.01950
Ca5 0.00195 -0.00131 -0.00218
Ca6 0.00126 -0.00016 0.00362
Ca7 -0.00121 -0.00226 -0.00341
Ca8 -0.00543 0.00037 0.01022
Ca9 -0.00115 0.00179 -0.00226
Ca10 -0.00032 0.00205 0.00117
Ca11 0.00100 0.00118 -0.00149
Ca12 0.00182 0.00257 0.00266

Cl5 moved by 0.00205 0.00226 -0.01469; energy -59130.444815
O1 -0.00185 0.00192 -0.00109
O2 0.00033 -0.00040 -0.00119
O3 0.00260 0.00247 -0.00457
O4 0.00096 0.00199 -0.00275
O5 -0.00249 0.00067 -0.00230
O6 -0.00022 -0.00093 -0.00166
O7 -0.00057 0.00265 -0.00019
O8 -0.00059 -0.00074 -0.00376
O9 -0.00075 0.00075 -0.00206
O10 -0.00162 -0.00134 -0.00234
O11 0.00105 -0.00064 -0.00193
O12 -0.00238 0.00135 -0.00120
Al1 -0.00295 0.00021 0.00315
Al2 -0.00146 0.00015 0.00459
Al3 -0.00035 0.00002 0.00194
Al4 0.00085 -0.00269 0.00658
Al5 0.00095 -0.00119 -0.00082
Al6 0.00117 -0.00072 0.00606
Al7 0.00357 -0.00193 0.00153
Al8 -0.00007 0.00296 0.00331
Al9 0.00079 0.00086 0.00152
Al10 0.00264 -0.00281 0.00427
Al11 -0.00029 0.00014 0.00211
Al12 0.00075 -0.00049 0.00398
S1 -0.00019 0.00417 -0.00755
S2 -0.00050 -0.00122 -0.00093
S3 0.00059 -0.00252 -0.00858
S4 0.00059 -0.00071 -0.00045
S5 -0.00136 -0.00181 -0.00267
S6 0.00054 -0.00026 -0.00131
S7 -0.00038 -0.00117 -0.00001
S8 -0.00003 -0.00162 -0.00054
S9 0.00030 -0.00145 -0.00231
S10 0.00013 -0.00058 -0.00043
S11 -0.00095 0.00168 -0.00120
S12 -0.00051 0.00088 -0.00102
Cl1 -0.00002 0.00127 0.00108
Cl2 -0.00107 -0.00039 0.00184
Cl3 0.00170 -0.00030 -0.00202
Cl4 -0.00161 0.00288 -0.00036
Cl5 -0.00606 -0.02313 0.06015
Cl6 0.00026 0.00150 0.00304
Cl7 0.00124 0.00113 0.00234
Cl8 0.00062 -0.00040 -0.00119
Cl9 0.00183 0.00086 0.00024
Cl10 0.00048 -0.00023 0.00073
Cl11 -0.00063 -0.00035 0.00194
Cl12 -0.00026 0.00248 -0.00585
Ca1 -0.00027 0.00017 -0.00080
Ca2 -0.01061 -0.00056 -0.02060
Ca3 0.00145 0.00119 -0.00362
Ca4 0.00850 0.01863 -0.01830
Ca5 0.00147 -0.00108 0.00379
Ca6 0.00198 0.00189 -0.00177
Ca7 -0.00077 0.00079 0.00204
Ca8 0.00243 -0.00260 -0.00837
Ca9 -0.00025 -0.00057 0.00119
Ca10 0.00032 -0.00168 -0.00141
Ca11 0.00084 0.00200 0.00047
Ca12 0.00012 -0.00114 -0.00077

Cl6 moved by 0.01500 0.00000 0.00000; energy -59130.445021
O1 -0.00284 0.00133 0.00105
O2 0.00032 -0.00022 0.00007
O3 0.00228 0.00252 -0.00340
O4 0.00174 0.00194 -0.00036
O5 -0.00251 0.00068 -0.00131
O6 -0.00015 -0.00045 -0.00004
O7 -0.00162 0.00244 0.00239
O8 -0.00047 -0.00031 -0.00252
O9 -0.00027 -0.00018 0.00021
O10 -0.00147 -0.00029 0.00046
O11 0.00089 -0.00068 -0.00046
O12 -0.00185 0.00097 0.00017
Al1 -0.00270 0.00059 0.00061
Al2 -0.00198 -0.00035 0.00055
Al3 0.00010 -0.00038 -0.00027
Al4 0.00145 -0.00147 0.00197
Al5 0.00106 -0.00148 -0.00361
Al6 0.00179 -0.00093 0.00404
Al7 0.00378 -0.00148 -0.00104
Al8 0.00006 0.00259 0.00211
Al9 0.00020 0.00046 -0.00080
Al10 0.00245 -0.00280 0.00289
Al11 -0.00069 0.00009 -0.00092
Al12 0.00045 -0.00032 0.00149
S1 -0.00012 0.00143 -0.00151
S2 -0.00041 -0.00084 0.00057
S3 -0.00061 -0.00060 0.00010
S4 0.00039 -0.00061 0.00066
S5 -0.00005 -0.00076 -0.00214
S6 0.00050 -0.00031 0.00067
S7 0.00003 -0.00127 -0.00006
S8 -0.00030 -0.00136 0.00116
S9 -0.00009 -0.00103 -0.00202
S10 0.00028 -0.00041 0.00102
S11 -0.00022 0.00011 -0.00011
S12 -0.00038 0.00055 0.00086
Cl1 0.00088 -0.00109 -0.00061
Cl2 -0.00142 -0.00082 0.00238
Cl3 0.00074 -0.00049 -0.00021
Cl4 -0.00019 0.00184 -0.00342
Cl5 -0.00045 -0.00230 -0.00105
Cl6 -0.03545 -0.00610 0.01656
Cl7 0.01324 -0.00047 -0.00030
Cl8 0.00071 0.00001 -0.00072
Cl9 0.00060 0.00174 -0.00117
Cl10 0.00119 -0.00113 0.00211
Cl11 0.00087 0.00662 0.00240
Cl12 0.00057 0.00144 -0.00125
Ca1 -0.00075 -0.00002 -0.00182
Ca2 -0.00125 -0.00103 0.00015
Ca3 0.00438 0.00139 -0.00190
Ca4 0.00856 -0.00762 -0.00679
Ca5 0.00189 -0.00111 0.00124
Ca6 0.00103 0.00028 -0.00183
Ca7 -0.00126 -0.00052 -0.00045
Ca8 0.00521 0.00878 -0.00576
Ca9 -0.00004 0.00040 -0.00069
Ca10 0.00078 0.00103 0.00043
Ca11 0.00102 0.00174 -0.00065
Ca12 0.00010 0.00023 0.00082

Cl6 moved by -0.01500 0.00000 0.00000; energy -59130.444977
O1 -0.00245 0.00113 0.00133
O2 0.00047 -0.00009 0.00037
O3 0.00204 0.00258 -0.00316
O4 0.00167 0.00191 -0.00019
O5 -0.00257 0.00074 -0.00106
O6 -0.00013 -0.00045 0.00017
O7 -0.00167 0.00245 0.00263
O8 -0.00014 -0.00008 -0.00194
O9 -0.00029 -0.00023 0.00042
O10 -0.00166 -0.00033 0.00062
O11 0.00074 -0.00094 0.00028
O12 -0.00181 0.00117 0.00047
Al1 -0.00267 0.00060 0.00019
Al2 -0.00201 -0.00033 0.00020
Al3 0.00019 -0.00050 -0.00089
Al4 0.00180 -0.00103 0.00152
Al5 0.00104 -0.00150 -0.00411
Al6 0.00105 -0.00068 0.00251
Al7 0.00370 -0.00157 -0.00145
Al8 -0.00025 0.00221 0.00166
Al9 0.00035 0.00053 -0.00114
Al10 0.00282 -0.00286 0.00264
Al11 -0.00061 0.00038 -0.00149
Al12 0.00049 -0.00048 0.00131
S1 -0.00017 0.00129 -0.00132
S2 -0.00037 -0.00069 0.00086
S3 0.00115 0.00061 -0.00171
S4 0.00049 -0.00083 0.00124
S5 -0.00188 0.00014 -0.00063
S6 0.00064 -0.00033 0.00102
S7 -0.00113 -0.00175 0.00002
S8 -0.00034 -0.00121 0.00141
S9 0.00075 -0.00134 -0.00213
S10 0.00018 -0.00041 0.00083
S11 -0.00015 -0.00008 -0.00028
S12 -0.00045 0.00035 0.00125
Cl1 -0.00009 0.00132 -0.00004
Cl2 -0.00057 -0.00005 0.00133
Cl3 -0.00213 0.00159 0.00240
Cl4 -0.00180 -0.00223 0.00542
Cl5 0.00176 0.00372 -0.00243
Cl6 0.03808 0.00549 -0.01681
Cl7 -0.01528 0.00137 -0.00220
Cl8 0.00054 0.00028 -0.00086
Cl9 -0.00093 -0.00051 -0.00197
Cl10 -0.00015 -0.00005 -0.00058
Cl11 -0.00298 -0.00871 -0.00071
Cl12 0.00208 0.00145 -0.00090
Ca1 0.00091 0.00108 -0.00205
Ca2 -0.00023 -0.00107 0.00092
Ca3 -0.00256 0.00347 -0.00179
Ca4 -0.01122 0.00404 0.00833
Ca5 0.00153 -0.00128 0.00036
Ca6 0.00238 0.00143 0.00377
Ca7 -0.00072 -0.00097 -0.00093
Ca8 -0.00799 -0.01161 0.00769
Ca9 -0.00136 0.00083 -0.00040
Ca10 -0.00079 -0.00066 -0.00068
Ca11 0.00082 0.00144 -0.00037
Ca12 0.00185 0.00123 0.00105

Cl6 moved by -0.00317 0.01466 0.00001; energy -59130.444696
O1 -0.00217 0.00171 0.00019
O2 0.00039 0.00004 0.00046
O3 0.00207 0.00257 -0.00294
O4 0.00142 0.00286 -0.00110
O5 -0.00235 0.00013 -0.00114
O6 -0.00014 -0.00009 0.00008
O7 -0.00149 0.00281 0.00225
O8 -0.00053 -0.00109 -0.00279
O9 -0.00044 0.00023 0.00011
O10 -0.00156 -0.00132 -0.00076
O11 0.00095 -0.00108 -0.00094
O12 -0.00173 0.00149 0.00053
Al1 -0.00265 0.00023 0.00043
Al2 -0.00192 -0.00096 0.00060
Al3 -0.00004 0.00026 0.00023
Al4 0.00105 -0.00149 0.00442
Al5 0.00093 -0.00204 -0.00329
Al6 0.00164 -0.00031 0.00500
Al7 0.00369 -0.00189 -0.00134
Al8 -0.00013 0.00327 0.00141
Al9 0.00048 0.00147 0.00006
Al10 0.00220 -0.00287 0.00208
Al11 -0.00034 -0.00001 -0.00068
Al12 0.00052 -0.00077 0.00125
S1 0.00004 0.00255 -0.00135
S2 -0.00033 -0.00035 0.00071
S3 -0.00051 0.00091 -0.00603
S4 0.00046 -0.00083 0.00016
S5 -0.00027 -0.00132 -0.00313
S6 0.00067 -0.00060 0.00062
S7 -0.00069 -0.00211 0.00091
S8 -0.00042 -0.00091 0.00141
S9 0.00116 -0.00148 -0.00052
S10 0.00024 -0.00065 0.00006
S11 -0.00048 0.00108 0.00018
S12 -0.00050 0.00025 0.00101
Cl1 -0.00147 0.00302 0.00131
Cl2 0.00032 0.00184 -0.00082
Cl3 -0.00222 0.00179 0.00307
Cl4 0.00086 -0.00203 -0.00150
Cl5 -0.00328 0.01289 -0.00293
Cl6 0.00358 -0.07722 0.01809
Cl7 -0.00421 -0.00127 -0.00180
Cl8 0.00067 0.00095 -0.00094
Cl9 0.00046 0.00303 -0.00147
Cl10 -0.00101 -0.00101 -0.00154
Cl11 0.00719 0.01095 0.00485
Cl12 0.00179 0.00149 0.00068
Ca1 -0.00012 0.00001 -0.00067
Ca2 0.00077 -0.00251 0.00279
Ca3 -0.00172 0.02102 -0.01158
Ca4 -0.00889 0.01033 0.00542
Ca5 0.00178 -0.00128 -0.00007
Ca6 0.00071 0.00632 0.00050
Ca7 -0.00092 -0.00187 -0.00148
Ca8 0.00527 0.01589 -0.00685
Ca9 -0.00102 0.00202 0.00051
Ca10 0.00067 -0.00239 -0.00326
Ca11 0.00133 0.00098 0.00049
Ca12 0.00022 -0.00267 -0.00097

Cl6 moved by 0.00317 -0.01466 -0.00001; energy -59130.444728
O1 -0.00312 0.00075 0.00217
O2 0.00040 -0.00036 -0.00002
O3 0.00226 0.00253 -0.00362
O4 0.00199 0.00100 0.00054
O5 -0.00272 0.00129 -0.00124
O6 -0.00014 -0.00080 0.00005
O7 -0.00180 0.00209 0.00277
O8 -0.00008 0.00070 -0.00168
O9 -0.00012 -0.00065 0.00052
O10 -0.00157 0.00070 0.00183
O11 0.00069 -0.00054 0.00074
O12 -0.00194 0.00064 0.00009
Al1 -0.00271 0.00096 0.00038
Al2 -0.00207 0.00027 0.00015
Al3 0.00033 -0.00113 -0.00137
Al4 0.00220 -0.00101 -0.00090
Al5 0.00116 -0.00095 -0.00442
Al6 0.00120 -0.00130 0.00158
Al7 0.00378 -0.00115 -0.00114
Al8 -0.00007 0.00153 0.00238
Al9 0.00008 -0.00047 -0.00198
Al10 0.00307 -0.00278 0.00346
Al11 -0.00096 0.00047 -0.00172
Al12 0.00041 -0.00003 0.00155
S1 -0.00033 0.00018 -0.00147
S2 -0.00045 -0.00117 0.00071
S3 0.00105 -0.00090 0.00443
S4 0.00042 -0.00062 0.00172
S5 -0.00167 0.00071 0.00034
S6 0.00047 -0.00004 0.00106
S7 -0.00043 -0.00094 -0.00095
S8 -0.00022 -0.00167 0.00114
S9 -0.00048 -0.00091 -0.00362
S10 0.00022 -0.00018 0.00178
S11 0.00011 -0.00105 -0.00057
S12 -0.00034 0.00066 0.00110
Cl1 0.00222 -0.00275 -0.00193
Cl2 -0.00228 -0.00265 0.00448
Cl3 0.00081 -0.00068 -0.00086
Cl4 -0.00284 0.00157 0.00358
Cl5 0.00472 -0.01186 -0.00054
Cl6 -0.00068 0.07554 -0.01758
Cl7 0.00216 0.00228 -0.00072
Cl8 0.00058 -0.00065 -0.00064
Cl9 -0.00078 -0.00176 -0.00167
Cl10 0.00203 -0.00020 0.00306
Cl11 -0.00904 -0.01287 -0.00309
Cl12 0.00088 0.00139 -0.00282
Ca1 0.00028 0.00107 -0.00318
Ca2 -0.00225 0.00037 -0.00173
Ca3 0.00337 -0.01482 0.00691
Ca4 0.00636 -0.01383 -0.00399
Ca5 0.00164 -0.00112 0.00166
Ca6 0.00259 -0.00456 0.00140
Ca7 -0.00107 0.00037 0.00011
Ca8 -0.00853 -0.01898 0.00905
Ca9 -0.00040 -0.00077 -0.00159
Ca10 -0.00067 0.00275 0.00295
Ca11 0.00051 0.00219 -0.00149
Ca12 0.00174 0.00411 0.00281

Cl6 moved by -0.00205 -0.00226 0.01469; energy -59130.444855
O1 -0.00346 0.00026 0.00353
O2 0.00052 0.00030 0.00166
O3 0.00149 0.00249 -0.00120
O4 0.00235 0.00054 0.00217
O5 -0.00238 0.00053 0.00041
O6 -0.00001 -0.00032 0.00126
O7 -0.00206 0.00226 0.00374
O8 0.00006 0.00019 -0.00044
O9 -0.00039 -0.00044 0.00149
O10 -0.00158 0.00063 0.00309
O11 0.00051 -0.00095 0.00188
O12 -0.00123 0.00161 0.00171
Al1 -0.00239 0.00040 -0.00190
Al2 -0.00171 0.00034 -0.00093
Al3 0.00074 -0.00062 -0.00370
Al4 0.00292 -0.00090 -0.00338
Al5 0.00105 -0.00117 -0.00634
Al6 0.00137 -0.00087 0.00021
Al7 0.00366 -0.00167 -0.00335
Al8 -0.00008 0.00196 -0.00003
Al9 -0.00008 0.00008 -0.00395
Al10 0.00193 -0.00309 0.00022
Al11 -0.00109 0.00058 -0.00393
Al12 0.00036 -0.00080 0.00013
S1 -0.00026 0.00071 -0.00144
S2 -0.00036 -0.00062 0.00194
S3 0.00161 -0.00345 0.00748
S4 0.00036 -0.00091 0.00300
S5 -0.00148 -0.00019 0.00020
S6 0.00054 -0.00011 0.00256
S7 -0.00035 -0.00066 0.00033
S8 -0.00045 -0.00114 0.00256
S9 0.00094 0.00004 0.00013
S10 0.00023 -0.00024 0.00279
S11 0.00001 -0.00019 -0.00007
S12 -0.00028 0.00038 0.00256
Cl1 0.00128 -0.00060 -0.00241
Cl2 -0.00167 -0.00204 0.00333
Cl3 -0.00200 0.00165 0.00230
Cl4 -0.00571 -0.00370 0.00996
Cl5 0.00197 -0.00060 -0.00480
Cl6 0.02375 0.03363 -0.04838
Cl7 -0.00369 0.00059 -0.00463
Cl8 0.00047 -0.00027 -0.00065
Cl9 -0.00105 -0.00115 -0.00263
Cl10 0.00183 -0.00126 0.00248
Cl11 -0.00175 -0.00189 -0.00251
Cl12 0.00166 0.00277 0.00075
Ca1 0.00089 0.00254 -0.00386
Ca2 -0.00122 0.00048 0.00159
Ca3 0.00135 -0.00924 0.01084
Ca4 -0.00803 0.00127 0.01334
Ca5 0.00200 -0.00155 -0.00062
Ca6 -0.00159 -0.00172 0.00215
Ca7 -0.00127 -0.00128 -0.00188
Ca8 -0.00872 -0.01524 0.01288
Ca9 -0.00119 0.00033 -0.00319
Ca10 -0.00001 -0.00121 0.00107
Ca11 0.00067 0.00197 -0.00168
Ca12 0.00100 0.00152 0.00215

Cl6 moved by 0.00205 0.00226 -0.01469; energy -59130.444862
O1 -0.00184 0.00220 -0.00115
O2 0.00028 -0.00061 -0.00122
O3 0.00283 0.00262 -0.00535
O4 0.00107 0.00328 -0.00271
O5 -0.00269 0.00089 -0.00280
O6 -0.00026 -0.00059 -0.00113
O7 -0.00123 0.00263 0.00128
O8 -0.00067 -0.00058 -0.00403
O9 -0.00017 0.00003 -0.00087
O10 -0.00155 -0.00124 -0.00201
O11 0.00112 -0.00067 -0.00208
O12 -0.00244 0.00053 -0.00108
Al1 -0.00297 0.00078 0.00271
Al2 -0.00228 -0.00101 0.00170
Al3 -0.00045 -0.00026 0.00255
Al4 0.00035 -0.00160 0.00686
Al5 0.00106 -0.00181 -0.00138
Al6 0.00147 -0.00074 0.00635
Al7 0.00382 -0.00137 0.00086
Al8 -0.00012 0.00283 0.00383
Al9 0.00063 0.00091 0.00202
Al10 0.00333 -0.00257 0.00532
Al11 -0.00021 -0.00011 0.00152
Al12 0.00058 0.00000 0.00268
S1 -0.00004 0.00200 -0.00140
S2 -0.00042 -0.00091 -0.00051
S3 -0.00103 0.00336 -0.00891
S4 0.00052 -0.00052 -0.00111
S5 -0.00045 -0.00043 -0.00299
S6 0.00060 -0.00053 -0.00087
S7 -0.00076 -0.00237 -0.00039
S8 -0.00019 -0.00143 0.00000
S9 -0.00026 -0.00240 -0.00424
S10 0.00023 -0.00059 -0.00095
S11 -0.00037 0.00022 -0.00033
S12 -0.00055 0.00053 -0.00045
Cl1 -0.00049 0.00082 0.00177
Cl2 -0.00032 0.00120 0.00037
Cl3 0.00059 -0.00054 -0.00009
Cl4 0.00390 0.00339 -0.00818
Cl5 -0.00066 0.00208 0.00130
Cl6 -0.02073 -0.03472 0.04838
Cl7 0.00161 0.00041 0.00211
Cl8 0.00078 0.00057 -0.00093
Cl9 0.00072 0.00238 -0.00053
Cl10 -0.00080 0.00007 -0.00096
Cl11 -0.00038 -0.00039 0.00418
Cl12 0.00101 0.00009 -0.00291
Ca1 -0.00075 -0.00150 0.00000
Ca2 -0.00026 -0.00259 -0.00048
Ca3 0.00032 0.01500 -0.01497
Ca4 0.00541 -0.00481 -0.01168
Ca5 0.00141 -0.00084 0.00221
Ca6 0.00492 0.00344 -0.00018
Ca7 -0.00071 -0.00021 0.00050
Ca8 0.00558 0.01203 -0.01085
Ca9 -0.00021 0.00091 0.00211
Ca10 0.00000 0.00158 -0.00131
Ca11 0.00117 0.00120 0.00066
Ca12 0.00096 -0.00006 -0.00027

Cl7 moved by 0.01500 0.00000 0.00000; energy -59130.444871
O1 -0.00190 0.00097 0.00170
O2 0.00051 -0.00001 0.00056
O3 0.00210 0.00265 -0.00328
O4 0.00163 0.00174 -0.00002
O5 -0.00283 0.00097 -0.00099
O6 -0.00009 -0.00059 0.00042
O7 -0.00169 0.00235 0.00275
O8 0.00022 0.00031 -0.00157
O9 -0.00034 -0.00040 0.00055
O10 -0.00172 -0.00014 0.00078
O11 0.00032 -0.00093 0.00141
O12 -0.00188 0.00102 0.00052
Al1 -0.00273 0.00064 0.00007
Al2 -0.00192 -0.00017 0.00014
Al3 0.00003 -0.00065 -0.00111
Al4 0.00187 -0.00122 0.00153
Al5 0.00092 -0.00132 -0.00455
Al6 -0.00015 -0.00121 0.00129
Al7 0.00376 -0.00154 -0.00172
Al8 -0.00034 0.00188 0.00143
Al9 0.00058 0.00013 -0.00155
Al10 0.00314 -0.00286 0.00300
Al11 -0.00043 0.00070 -0.00200
Al12 0.00051 -0.00018 0.00105
S1 -0.00007 0.00133 -0.00142
S2 -0.00034 -0.00068 0.00096
S3 0.00164 0.00071 -0.00071
S4 0.00046 -0.00076 0.00135
S5 -0.00215 -0.00099 0.00344
S6 0.00062 -0.00035 0.00133
S7 -0.00102 -0.00151 0.00037
S8 -0.00039 -0.00118 0.00161
S9 0.00124 -0.00181 -0.00271
S10 0.00018 -0.00034 0.00112
S11 -0.00033 -0.00023 -0.00004
S12 -0.00039 0.00028 0.00153
Cl1 0.00067 0.00030 -0.00039
Cl2 -0.00088 -0.00058 0.00189
Cl3 -0.00212 0.00101 0.00148
Cl4 -0.00030 -0.00165 0.00226
Cl5 0.00393 0.00312 -0.00323
Cl6 0.01582 -0.00086 -0.00092
Cl7 -0.05273 -0.00086 -0.01703
Cl8 0.00059 0.00029 -0.00080
Cl9 -0.00024 -0.00288 -0.00106
Cl10 0.00093 -0.00018 0.00002
Cl11 -0.00070 -0.00196 0.00063
Cl12 0.00335 0.00206 0.00119
Ca1 0.00067 0.00090 -0.00226
Ca2 0.00129 -0.00262 0.00255
Ca3 -0.00066 0.00267 -0.00153
Ca4 0.02435 0.00807 0.01985
Ca5 0.00195 -0.00135 0.00022
Ca6 0.01100 -0.00417 -0.00858
Ca7 -0.00126 -0.00118 -0.00104
Ca8 -0.00463 -0.00109 0.00030
Ca9 -0.00128 0.00103 -0.00087
Ca10 -0.00040 0.00038 -0.00015
Ca11 0.00082 0.00142 -0.00057
Ca12 0.00079 0.00149 0.00081

Cl7 moved by -0.01500 0.00000 0.00000; energy -59130.444896
O1 -0.00341 0.00150 0.00066
O2 0.00028 -0.00031 -0.00012
O3 0.00222 0.00246 -0.00328
O4 0.00178 0.00210 -0.00052
O5 -0.00224 0.00046 -0.00139
O6 -0.00018 -0.00031 -0.00029
O7 -0.00160 0.00254 0.00227
O8 -0.00084 -0.00070 -0.00291
O9 -0.00021 -0.00001 0.00008
O10 -0.00141 -0.00047 0.00031
O11 0.00132 -0.00070 -0.00161
O12 -0.00179 0.00112 0.00011
Al1 -0.00264 0.00054 0.00073
Al2 -0.00207 -0.00052 0.00061
Al3 0.00027 -0.00023 -0.00003
Al4 0.00140 -0.00127 0.00194
Al5 0.00118 -0.00166 -0.00317
Al6 0.00300 -0.00040 0.00529
Al7 0.00371 -0.00150 -0.00076
Al8 0.00014 0.00292 0.00236
Al9 -0.00003 0.00086 -0.00039
Al10 0.00212 -0.00280 0.00254
Al11 -0.00087 -0.00024 -0.00041
Al12 0.00042 -0.00062 0.00175
S1 -0.00023 0.00138 -0.00141
S2 -0.00044 -0.00085 0.00047
S3 -0.00107 -0.00071 -0.00084
S4 0.00042 -0.00068 0.00054
S5 0.00017 0.00038 -0.00631
S6 0.00052 -0.00029 0.00035
S7 -0.00010 -0.00152 -0.00041
S8 -0.00025 -0.00140 0.00095
S9 -0.00056 -0.00058 -0.00143
S10 0.00028 -0.00048 0.00072
S11 -0.00004 0.00026 -0.00035
S12 -0.00044 0.00062 0.00057
Cl1 0.00011 -0.00007 -0.00024
Cl2 -0.00110 -0.00026 0.00180
Cl3 0.00072 0.00012 0.00075
Cl4 -0.00164 0.00125 -0.00024
Cl5 -0.00258 -0.00175 -0.00025
Cl6 -0.01271 -0.00052 0.00056
Cl7 0.05169 0.00242 0.01521
Cl8 0.00066 0.00000 -0.00078
Cl9 -0.00012 0.00414 -0.00209
Cl10 0.00010 -0.00101 0.00150
Cl11 -0.00137 -0.00021 0.00107
Cl12 -0.00071 0.00081 -0.00337
Ca1 -0.00051 0.00015 -0.00160
Ca2 -0.00281 0.00046 -0.00145
Ca3 0.00243 0.00224 -0.00221
Ca4 -0.02859 -0.01184 -0.01910
Ca5 0.00145 -0.00104 0.00138
Ca6 -0.00793 0.00612 0.01087
Ca7 -0.00071 -0.00030 -0.00033
Ca8 0.00232 -0.00157 0.00158
Ca9 -0.00012 0.00021 -0.00020
Ca10 0.00040 -0.00001 -0.00012
Ca11 0.00102 0.00175 -0.00044
Ca12 0.00116 -0.00003 0.00105

Cl7 moved by -0.00317 0.01466 0.00001; energy -59130.445108
O1 -0.00300 0.00148 0.00088
O2 0.00053 0.00019 0.00110
O3 0.00204 0.00258 -0.00264
O4 0.00175 0.00206 -0.00032
O5 -0.00242 0.00007 -0.00069
O6 -0.00016 -0.00026 0.00005
O7 -0.00162 0.00272 0.00246
O8 -0.00070 -0.00125 -0.00263
O9 -0.00027 0.00025 0.00022
O10 -0.00155 -0.00079 0.00029
O11 0.00113 -0.00096 -0.00086
O12 -0.00186 0.00169 0.00063
Al1 -0.00277 0.00009 -0.00020
Al2 -0.00203 -0.00067 0.00059
Al3 0.00025 0.00003 -0.00054
Al4 0.00158 -0.00125 0.00213
Al5 0.00110 -0.00173 -0.00371
Al6 0.00202 -0.00070 0.00439
Al7 0.00381 -0.00201 -0.00178
Al8 -0.00015 0.00381 0.00046
Al9 0.00016 0.00131 -0.00080
Al10 0.00227 -0.00307 0.00144
Al11 -0.00069 0.00003 -0.00118
Al12 0.00051 -0.00096 0.00165
S1 -0.00006 0.00206 -0.00175
S2 -0.00034 -0.00046 0.00114
S3 -0.00063 -0.00118 -0.00163
S4 0.00041 -0.00071 0.00070
S5 -0.00130 -0.00189 -0.00722
S6 0.00066 -0.00053 0.00081
S7 0.00008 -0.00084 0.00163
S8 -0.00038 -0.00106 0.00158
S9 -0.00093 -0.00011 -0.00058
S10 0.00024 -0.00052 0.00068
S11 -0.00021 0.00091 -0.00057
S12 -0.00049 0.00028 0.00119
Cl1 0.00016 0.00098 -0.00009
Cl2 -0.00097 0.00006 0.00155
Cl3 -0.00039 0.00139 0.00357
Cl4 -0.00169 -0.00042 -0.00013
Cl5 0.00238 0.00144 -0.00155
Cl6 -0.00238 -0.00267 -0.00036
Cl7 0.00833 -0.02169 -0.01229
Cl8 0.00059 0.00061 -0.00074
Cl9 -0.00250 0.00834 -0.00361
Cl10 0.00083 -0.00041 -0.00026
Cl11 -0.00230 0.00113 0.00121
Cl12 0.00159 0.00133 -0.00052
Ca1 0.00005 -0.00016 -0.00132
Ca2 -0.00283 -0.00368 0.00470
Ca3 0.00107 0.00164 -0.00080
Ca4 0.00299 0.00474 0.00550
Ca5 0.00136 -0.00103 -0.00002
Ca6 -0.00320 0.00778 0.00802
Ca7 -0.00049 -0.00125 -0.00149
Ca8 -0.00139 0.00475 0.00136
Ca9 -0.00066 0.00138 0.00007
Ca10 0.00008 -0.00130 -0.00066
Ca11 0.00095 0.00117 -0.00044
Ca12 0.00144 -0.00275 0.00134

Cl7 moved by 0.00317 -0.01466 -0.00001; energy -59130.445086
O1 -0.00230 0.00099 0.00149
O2 0.00027 -0.00051 -0.00065
O3 0.00228 0.00253 -0.00391
O4 0.00167 0.00179 -0.00023
O5 -0.00265 0.00135 -0.00168
O6 -0.00011 -0.00064 0.00009
O7 -0.00167 0.00218 0.00256
O8 0.00009 0.00086 -0.00183
O9 -0.00029 -0.00066 0.00042
O10 -0.00158 0.00017 0.00079
O11 0.00051 -0.00067 0.00066
O12 -0.00180 0.00045 0.00001
Al1 -0.00259 0.00110 0.00099
Al2 -0.00197 -0.00002 0.00015
Al3 0.00004 -0.00090 -0.00062
Al4 0.00169 -0.00125 0.00135
Al5 0.00100 -0.00126 -0.00402
Al6 0.00083 -0.00090 0.00218
Al7 0.00367 -0.00103 -0.00071
Al8 -0.00005 0.00100 0.00330
Al9 0.00040 -0.00031 -0.00114
Al10 0.00299 -0.00258 0.00408
Al11 -0.00061 0.00044 -0.00123
Al12 0.00042 0.00016 0.00113
S1 -0.00023 0.00066 -0.00108
S2 -0.00044 -0.00107 0.00030
S3 0.00118 0.00117 0.00004
S4 0.00047 -0.00073 0.00120
S5 -0.00064 0.00129 0.00441
S6 0.00048 -0.00011 0.00088
S7 -0.00118 -0.00220 -0.00166
S8 -0.00026 -0.00151 0.00099
S9 0.00160 -0.00226 -0.00355
S10 0.00022 -0.00031 0.00116
S11 -0.00016 -0.00087 0.00018
S12 -0.00034 0.00063 0.00092
Cl1 0.00062 -0.00076 -0.00056
Cl2 -0.00102 -0.00091 0.00214
Cl3 -0.00104 -0.00027 -0.00138
Cl4 -0.00027 0.00000 0.00215
Cl5 -0.00104 -0.00003 -0.00194
Cl6 0.00545 0.00120 0.00001
Cl7 -0.01056 0.02275 0.00917
Cl8 0.00067 -0.00031 -0.00084
Cl9 0.00225 -0.00730 0.00050
Cl10 0.00021 -0.00078 0.00178
Cl11 0.00019 -0.00327 0.00048
Cl12 0.00109 0.00156 -0.00161
Ca1 0.00011 0.00122 -0.00254
Ca2 0.00137 0.00154 -0.00362
Ca3 0.00071 0.00333 -0.00294
Ca4 -0.00595 -0.00774 -0.00340
Ca5 0.00206 -0.00137 0.00161
Ca6 0.00623 -0.00598 -0.00580
Ca7 -0.00149 -0.00025 0.00011
Ca8 -0.00105 -0.00735 0.00049
Ca9 -0.00074 -0.00013 -0.00116
Ca10 -0.00008 0.00167 0.00039
Ca11 0.00089 0.00201 -0.00058
Ca12 0.00050 0.00419 0.00051

Cl7 moved by -0.00205 -0.00226 0.01469; energy -59130.444849
O1 -0.00104 -0.00045 0.00414
O2 0.00056 0.00061 0.00188
O3 0.00181 0.00275 -0.00161
O4 0.00202 0.00127 0.00101
O5 -0.00289 0.00086 0.00033
O6 -0.00018 -0.00065 0.00132
O7 -0.00188 0.00221 0.00360
O8 0.00081 0.00101 0.00033
O9 -0.00042 -0.00029 0.00134
O10 -0.00147 0.00017 0.00216
O11 -0.00065 -0.00123 0.00363
O12 -0.00150 0.00156 0.00149
Al1 -0.00261 0.00017 -0.00195
Al2 -0.00191 0.00000 -0.00061
Al3 -0.00010 -0.00063 -0.00346
Al4 0.00099 -0.00081 -0.00069
Al5 0.00096 -0.00070 -0.00656
Al6 0.00009 -0.00174 -0.00198
Al7 0.00379 -0.00184 -0.00339
Al8 0.00007 0.00128 -0.00034
Al9 0.00070 -0.00013 -0.00380
Al10 0.00247 -0.00336 0.00060
Al11 -0.00030 0.00130 -0.00410
Al12 0.00053 -0.00053 0.00029
S1 -0.00026 0.00115 -0.00157
S2 -0.00030 -0.00032 0.00216
S3 -0.00036 -0.00081 0.00001
S4 0.00035 -0.00078 0.00257
S5 0.00262 -0.00376 0.01635
S6 0.00067 -0.00041 0.00268
S7 0.00010 -0.00004 0.00058
S8 -0.00048 -0.00100 0.00263
S9 -0.00153 0.00052 -0.00046
S10 0.00024 -0.00021 0.00264
S11 -0.00007 -0.00030 -0.00023
S12 -0.00044 0.00005 0.00287
Cl1 0.00064 -0.00031 -0.00150
Cl2 -0.00097 -0.00069 0.00192
Cl3 -0.00107 0.00315 0.00512
Cl4 0.00037 -0.00200 0.00257
Cl5 0.00063 0.00125 -0.00482
Cl6 0.00067 -0.00074 -0.00330
Cl7 -0.00896 -0.01008 -0.05983
Cl8 0.00054 0.00015 -0.00057
Cl9 0.00037 -0.00059 -0.00286
Cl10 -0.00030 -0.00184 0.00215
Cl11 -0.00146 -0.00114 -0.00058
Cl12 0.00270 0.00209 0.00117
Ca1 0.00016 0.00158 -0.00348
Ca2 0.00092 0.00349 0.00118
Ca3 0.00111 0.00406 0.00024
Ca4 0.00979 0.00290 0.01429
Ca5 0.00130 -0.00118 -0.00159
Ca6 -0.00670 0.00682 0.02130
Ca7 -0.00043 -0.00180 -0.00266
Ca8 -0.00082 -0.00259 0.00782
Ca9 -0.00074 0.00080 -0.00278
Ca10 -0.00006 -0.00042 0.00141
Ca11 0.00091 0.00160 -0.00144
Ca12 0.00100 0.00055 0.00235

Cl7 moved by 0.00205 0.00226 -0.01469; energy -59130.444891
O1 -0.00423 0.00290 -0.00176
O2 0.00024 -0.00092 -0.00145
O3 0.00252 0.00235 -0.00495
O4 0.00139 0.00257 -0.00156
O5 -0.00218 0.00056 -0.00272
O6 -0.00009 -0.00026 -0.00119
O7 -0.00140 0.00269 0.00142
O8 -0.00142 -0.00138 -0.00479
O9 -0.00014 -0.00012 -0.00072
O10 -0.00166 -0.00079 -0.00109
O11 0.00227 -0.00040 -0.00381
O12 -0.00216 0.00058 -0.00086
Al1 -0.00276 0.00101 0.00275
Al2 -0.00209 -0.00068 0.00138
Al3 0.00038 -0.00025 0.00231
Al4 0.00226 -0.00168 0.00419
Al5 0.00114 -0.00227 -0.00116
Al6 0.00275 0.00011 0.00855
Al7 0.00369 -0.00120 0.00091
Al8 -0.00026 0.00350 0.00414
Al9 -0.00014 0.00111 0.00186
Al10 0.00278 -0.00230 0.00493
Al11 -0.00100 -0.00082 0.00170
Al12 0.00041 -0.00027 0.00252
S1 -0.00004 0.00157 -0.00127
S2 -0.00047 -0.00121 -0.00073
S3 0.00089 0.00080 -0.00162
S4 0.00053 -0.00066 -0.00068
S5 -0.00446 0.00301 -0.01864
S6 0.00047 -0.00023 -0.00099
S7 -0.00121 -0.00299 -0.00064
S8 -0.00016 -0.00158 -0.00007
S9 0.00217 -0.00288 -0.00367
S10 0.00022 -0.00061 -0.00079
S11 -0.00029 0.00033 -0.00018
S12 -0.00039 0.00085 -0.00076
Cl1 0.00014 0.00053 0.00086
Cl2 -0.00101 -0.00016 0.00179
Cl3 -0.00035 -0.00208 -0.00296
Cl4 -0.00235 0.00160 -0.00055
Cl5 0.00073 0.00016 0.00135
Cl6 0.00243 -0.00072 0.00298
Cl7 0.00779 0.01081 0.05601
Cl8 0.00072 0.00015 -0.00100
Cl9 -0.00070 0.00188 -0.00030
Cl10 0.00136 0.00068 -0.00064
Cl11 -0.00061 -0.00104 0.00227
Cl12 -0.00003 0.00079 -0.00332
Ca1 -0.00001 -0.00053 -0.00038
Ca2 -0.00242 -0.00560 -0.00005
Ca3 0.00067 0.00090 -0.00404
Ca4 -0.01331 -0.00623 -0.01250
Ca5 0.00212 -0.00121 0.00319
Ca6 0.00927 -0.00448 -0.01851
Ca7 -0.00156 0.00032 0.00129
Ca8 -0.00173 0.00007 -0.00605
Ca9 -0.00067 0.00044 0.00170
Ca10 0.00006 0.00079 -0.00165
Ca11 0.00093 0.00158 0.00042
Ca12 0.00096 0.00089 -0.00047

Cl8 moved by 0.01500 0.00000 0.00000; energy -59130.444993
O1 -0.00266 0.00131 0.00115
O2 0.00104 -0.00008 0.00044
O3 0.00197 0.00272 -0.00308
O4 0.00182 0.00197 -0.00013
O5 -0.00246 0.00066 -0.00128
O6 -0.00048 -0.00012 0.00000
O7 -0.00087 0.00286 0.00176
O8 -0.00030 -0.00019 -0.00212
O9 -0.00045 -0.00030 0.00065
O10 -0.00167 -0.00041 0.00026
O11 0.00083 -0.00097 -0.00006
O12 -0.00228 0.00071 -0.00047
Al1 -0.00233 0.00004 -0.00087
Al2 -0.00237 -0.00033 0.00039
Al3 0.00046 -0.00072 -0.00051
Al4 0.00159 -0.00116 0.00183
Al5 0.00102 -0.00223 -0.00361
Al6 0.00146 -0.00087 0.00334
Al7 0.00233 -0.00066 0.00004
Al8 -0.00022 0.00247 0.00194
Al9 0.00001 0.00056 -0.00058
Al10 0.00291 -0.00256 0.00284
Al11 -0.00035 0.00016 -0.00186
Al12 0.00091 -0.00057 0.00173
S1 -0.00012 0.00138 -0.00147
S2 0.00266 -0.00066 0.00289
S3 0.00027 0.00000 -0.00085
S4 0.00294 -0.00181 0.00142
S5 -0.00096 -0.00033 -0.00147
S6 0.00065 -0.00016 0.00095
S7 -0.00056 -0.00155 -0.00003
S8 -0.00001 0.00074 -0.00391
S9 0.00031 -0.00123 -0.00213
S10 -0.00097 -0.00135 0.00040
S11 -0.00020 0.00006 -0.00032
S12 -0.00024 -0.00039 0.00197
Cl1 0.00046 -0.00005 0.00032
Cl2 0.01050 -0.00014 0.00196
Cl3 0.00043 0.00000 0.00090
Cl4 -0.00020 0.00058 0.00033
Cl5 0.00072 0.00085 -0.00170
Cl6 0.00163 -0.00066 -0.00031
Cl7 -0.00106 0.00044 -0.00136
Cl8 -0.03833 -0.00534 0.00005
Cl9 -0.00013 0.00055 -0.00178
Cl10 0.00033 -0.00289 0.00095
Cl11 -0.00099 -0.00109 0.00073
Cl12 0.00086 0.00208 -0.00125
Ca1 0.01120 0.01422 0.00312
Ca2 -0.00093 -0.00106 0.00060
Ca3 -0.00032 0.00296 -0.00202
Ca4 -0.00188 -0.00191 0.00139
Ca5 0.00033 -0.00188 0.00087
Ca6 0.00163 0.00086 0.00105
Ca7 0.00574 -0.00642 0.00243
Ca8 -0.00118 -0.00118 0.00097
Ca9 -0.00095 0.00095 -0.00032
Ca10 -0.00018 0.00021 -0.00020
Ca11 0.00741 0.00133 -0.00715
Ca12 0.00125 0.00060 0.00117

Cl8 moved by -0.01500 0.00000 0.00000; energy -59130.444975
O1 -0.00263 0.00115 0.00122
O2 -0.00026 -0.00023 0.00000
O3 0.00236 0.00239 -0.00348
O4 0.00159 0.00188 -0.00042
O5 -0.00261 0.00076 -0.00110
O6 0.00021 -0.00078 0.00014
O7 -0.00242 0.00203 0.00327
O8 -0.00032 -0.00019 -0.00235
O9 -0.00010 -0.00011 -0.00003
O10 -0.00145 -0.00021 0.00082
O11 0.00080 -0.00065 -0.00013
O12 -0.00138 0.00143 0.00110
Al1 -0.00304 0.00115 0.00169
Al2 -0.00162 -0.00036 0.00037
Al3 -0.00018 -0.00016 -0.00062
Al4 0.00167 -0.00133 0.00166
Al5 0.00108 -0.00075 -0.00411
Al6 0.00139 -0.00073 0.00322
Al7 0.00515 -0.00239 -0.00254
Al8 0.00003 0.00233 0.00184
Al9 0.00054 0.00043 -0.00136
Al10 0.00235 -0.00309 0.00269
Al11 -0.00095 0.00031 -0.00055
Al12 0.00002 -0.00023 0.00107
S1 -0.00018 0.00134 -0.00136
S2 -0.00344 -0.00085 -0.00148
S3 0.00027 0.00000 -0.00074
S4 -0.00203 0.00035 0.00046
S5 -0.00097 -0.00030 -0.00131
S6 0.00049 -0.00048 0.00074
S7 -0.00055 -0.00148 -0.00001
S8 -0.00069 -0.00332 0.00651
S9 0.00036 -0.00115 -0.00201
S10 0.00142 0.00054 0.00147
S11 -0.00016 -0.00003 -0.00008
S12 -0.00059 0.00130 0.00014
Cl1 0.00031 0.00028 -0.00095
Cl2 -0.01254 -0.00081 0.00178
Cl3 -0.00184 0.00112 0.00131
Cl4 -0.00175 -0.00099 0.00170
Cl5 0.00062 0.00055 -0.00177
Cl6 0.00146 -0.00079 -0.00003
Cl7 -0.00099 0.00054 -0.00115
Cl8 0.03928 0.00633 -0.00070
Cl9 -0.00019 0.00069 -0.00137
Cl10 0.00068 0.00170 0.00059
Cl11 -0.00109 -0.00108 0.00096
Cl12 0.00180 0.00079 -0.00090
Ca1 -0.01129 -0.01381 -0.00721
Ca2 -0.00056 -0.00105 0.00048
Ca3 0.00211 0.00201 -0.00177
Ca4 -0.00119 -0.00123 0.00060
Ca5 0.00309 -0.00052 0.00074
Ca6 0.00161 0.00085 0.00078
Ca7 -0.00774 0.00518 -0.00395
Ca8 -0.00151 -0.00127 0.00073
Ca9 -0.00045 0.00029 -0.00076
Ca10 0.00018 0.00015 -0.00006
Ca11 -0.00488 0.00164 0.00552
Ca12 0.00070 0.00084 0.00070

Cl8 moved by -0.00317 0.01466 0.00001; energy -59130.444860
O1 -0.00267 0.00184 0.00099
O2 0.00071 -0.00179 -0.00106
O3 0.00224 0.00097 -0.00296
O4 0.00165 0.00246 -0.00070
O5 -0.00268 -0.00023 0.00007
O6 -0.00028 0.00010 -0.00038
O7 -0.00089 0.00350 0.00097
O8 -0.00011 -0.00022 -0.00127
O9 -0.00014 -0.00021 -0.00024
O10 -0.00102 0.00061 0.00194
O11 0.00056 0.00098 0.00062
O12 -0.00252 0.00010 -0.00100
Al1 -0.00335 0.00228 0.00198
Al2 -0.00239 -0.00065 0.00111
Al3 0.00044 -0.00006 -0.00295
Al4 0.00155 -0.00226 0.00138
Al5 0.00103 -0.00293 -0.00340
Al6 0.00165 -0.00143 0.00276
Al7 0.00330 0.00005 0.00189
Al8 0.00026 0.00354 0.00185
Al9 -0.00019 -0.00042 -0.00484
Al10 0.00264 -0.00147 0.00266
Al11 -0.00101 -0.00086 0.00022
Al12 0.00068 -0.00054 0.00221
S1 -0.00014 0.00120 -0.00178
S2 -0.00242 -0.00284 -0.00122
S3 0.00028 0.00019 -0.00055
S4 0.00134 -0.00054 0.00389
S5 -0.00099 -0.00009 -0.00112
S6 0.00013 0.00104 0.00066
S7 -0.00061 -0.00166 -0.00023
S8 0.00309 -0.00206 -0.00628
S9 0.00032 -0.00130 -0.00215
S10 -0.00060 0.00225 0.00654
S11 -0.00019 -0.00015 -0.00049
S12 -0.00069 0.00353 -0.00119
Cl1 0.00041 -0.00017 -0.00176
Cl2 -0.00238 -0.00176 0.00157
Cl3 -0.00248 0.00190 0.00189
Cl4 -0.00005 0.00227 -0.00002
Cl5 0.00078 0.00091 -0.00114
Cl6 0.00139 0.00004 -0.00046
Cl7 -0.00088 0.00099 -0.00113
Cl8 0.00371 -0.05585 0.00184
Cl9 -0.00023 0.00059 -0.00118
Cl10 -0.00273 0.00683 0.00007
Cl11 -0.00123 -0.00123 0.00031
Cl12 0.00266 0.00572 -0.00086
Ca1 0.00812 0.02080 0.00418
Ca2 -0.00078 -0.00124 0.00010
Ca3 0.00254 0.00221 0.00061
Ca4 -0.00186 -0.00427 -0.00037
Ca5 0.00112 -0.00268 0.00203
Ca6 0.00169 0.00059 0.00104
Ca7 -0.00679 0.01484 -0.00698
Ca8 -0.00130 -0.00193 0.00041
Ca9 0.00052 -0.00350 -0.00170
Ca10 0.00013 0.00047 0.00050
Ca11 -0.00208 0.00992 0.00182
Ca12 0.00071 0.00161 0.00130

Cl8 moved by 0.00317 -0.01466 -0.00001; energy -59130.444862
O1 -0.00263 0.00062 0.00138
O2 0.00008 0.00148 0.00149
O3 0.00208 0.00414 -0.00359
O4 0.00176 0.00138 0.00013
O5 -0.00239 0.00166 -0.00245
O6 0.00001 -0.00101 0.00050
O7 -0.00240 0.00139 0.00406
O8 -0.00050 -0.00016 -0.00319
O9 -0.00042 -0.00021 0.00087
O10 -0.00211 -0.00122 -0.00086
O11 0.00108 -0.00259 -0.00083
O12 -0.00115 0.00204 0.00163
Al1 -0.00201 -0.00110 -0.00118
Al2 -0.00160 -0.00003 -0.00035
Al3 -0.00015 -0.00083 0.00179
Al4 0.00171 -0.00024 0.00211
Al5 0.00107 -0.00004 -0.00431
Al6 0.00119 -0.00018 0.00381
Al7 0.00418 -0.00310 -0.00439
Al8 -0.00045 0.00126 0.00194
Al9 0.00074 0.00140 0.00290
Al10 0.00262 -0.00419 0.00287
Al11 -0.00030 0.00133 -0.00260
Al12 0.00025 -0.00025 0.00059
S1 -0.00015 0.00151 -0.00106
S2 0.00163 0.00128 0.00266
S3 0.00027 -0.00020 -0.00104
S4 -0.00048 -0.00088 -0.00200
S5 -0.00094 -0.00053 -0.00166
S6 0.00101 -0.00168 0.00102
S7 -0.00050 -0.00138 0.00018
S8 -0.00372 -0.00058 0.00885
S9 0.00035 -0.00107 -0.00199
S10 0.00106 -0.00307 -0.00472
S11 -0.00018 0.00018 0.00009
S12 -0.00015 -0.00259 0.00325
Cl1 0.00037 0.00041 0.00111
Cl2 0.00042 0.00096 0.00213
Cl3 0.00104 -0.00078 0.00033
Cl4 -0.00191 -0.00266 0.00205
Cl5 0.00056 0.00049 -0.00232
Cl6 0.00169 -0.00148 0.00012
Cl7 -0.00118 -0.00001 -0.00137
Cl8 -0.00132 0.05596 -0.00205
Cl9 -0.00010 0.00065 -0.00197
Cl10 0.00382 -0.00822 0.00149
Cl11 -0.00085 -0.00094 0.00138
Cl12 0.00003 -0.00278 -0.00130
Ca1 -0.00873 -0.02063 -0.00847
Ca2 -0.00070 -0.00087 0.00098
Ca3 -0.00077 0.00270 -0.00437
Ca4 -0.00121 0.00112 0.00234
Ca5 0.00231 0.00031 -0.00041
Ca6 0.00155 0.00112 0.00079
Ca7 0.00419 -0.01507 0.00487
Ca8 -0.00139 -0.00052 0.00128
Ca9 -0.00193 0.00472 0.00064
Ca10 -0.00013 -0.00010 -0.00075
Ca11 0.00412 -0.00677 -0.00304
Ca12 0.00123 -0.00016 0.00058

Cl8 moved by -0.00205 -0.00226 0.01469; energy -59130.444926
O1 -0.00274 0.00080 0.00193
O2 -0.00006 0.00087 0.00187
O3 0.00212 0.00303 -0.00243
O4 0.00185 0.00176 0.00057
O5 -0.00264 0.00068 -0.00021
O6 0.00038 -0.00082 0.00096
O7 -0.00310 0.00100 0.00551
O8 -0.00016 -0.00007 -0.00160
O9 -0.00046 -0.00060 0.00153
O10 -0.00130 -0.00010 0.00142
O11 0.00046 -0.00070 0.00099
O12 -0.00090 0.00165 0.00233
Al1 -0.00228 0.00018 -0.00135
Al2 -0.00130 -0.00001 -0.00172
Al3 -0.00024 -0.00062 -0.00131
Al4 0.00169 -0.00114 0.00033
Al5 0.00099 0.00041 -0.00518
Al6 0.00147 -0.00064 0.00190
Al7 0.00436 -0.00355 -0.00585
Al8 -0.00014 0.00198 0.00003
Al9 0.00006 0.00074 -0.00277
Al10 0.00230 -0.00348 0.00105
Al11 -0.00090 0.00028 -0.00198
Al12 -0.00001 -0.00002 -0.00079
S1 -0.00009 0.00150 -0.00010
S2 -0.00006 -0.00137 0.00128
S3 0.00025 0.00001 0.00008
S4 -0.00060 0.00015 0.00025
S5 -0.00094 -0.00021 -0.00052
S6 0.00068 -0.00109 0.00067
S7 -0.00052 -0.00180 0.00118
S8 -0.00502 -0.00639 0.01350
S9 0.00051 -0.00126 -0.00103
S10 0.00026 0.00195 0.00270
S11 -0.00023 0.00000 0.00103
S12 -0.00040 -0.00016 0.00124
Cl1 0.00117 -0.00049 0.00223
Cl2 -0.00345 -0.00119 -0.00019
Cl3 -0.00059 0.00057 -0.00014
Cl4 -0.00088 -0.00055 0.00036
Cl5 0.00080 0.00101 -0.00135
Cl6 0.00162 -0.00098 0.00002
Cl7 -0.00105 0.00047 -0.00104
Cl8 0.00686 0.01154 -0.04373
Cl9 -0.00036 0.00100 -0.00090
Cl10 0.00155 -0.00329 -0.00066
Cl11 -0.00095 -0.00124 0.00152
Cl12 0.00103 0.00105 -0.00233
Ca1 0.00332 0.00645 0.00588
Ca2 -0.00064 -0.00118 -0.00050
Ca3 -0.00020 0.00426 -0.00238
Ca4 -0.00157 -0.00165 0.00164
Ca5 0.00245 0.00022 0.00283
Ca6 0.00161 0.00106 0.00007
Ca7 0.00361 -0.01178 0.01100
Ca8 -0.00134 -0.00165 -0.00010
Ca9 -0.00073 0.00083 0.00171
Ca10 -0.00032 0.00027 -0.00176
Ca11 -0.00657 0.00170 0.01359
Ca12 0.00131 0.00057 -0.00131

Cl8 moved by 0.00205 0.00226 -0.01469; energy -59130.444949
O1 -0.00256 0.00166 0.00044
O2 0.00086 -0.00119 -0.00142
O3 0.00221 0.00208 -0.00411
O4 0.00157 0.00209 -0.00111
O5 -0.00244 0.00074 -0.00216
O6 -0.00066 -0.00007 -0.00082
O7 -0.00018 0.00391 -0.00051
O8 -0.00045 -0.00032 -0.00286
O9 -0.00009 0.00018 -0.00089
O10 -0.00183 -0.00051 -0.00033
O11 0.00117 -0.00092 -0.00117
O12 -0.00277 0.00048 -0.00170
Al1 -0.00308 0.00101 0.00214
Al2 -0.00271 -0.00068 0.00246
Al3 0.00053 -0.00026 0.00014
Al4 0.00157 -0.00136 0.00314
Al5 0.00111 -0.00341 -0.00254
Al6 0.00138 -0.00097 0.00465
Al7 0.00311 0.00054 0.00336
Al8 -0.00006 0.00283 0.00374
Al9 0.00049 0.00025 0.00081
Al10 0.00297 -0.00218 0.00447
Al11 -0.00040 0.00019 -0.00044
Al12 0.00095 -0.00078 0.00359
S1 -0.00020 0.00122 -0.00273
S2 -0.00071 -0.00016 0.00017
S3 0.00029 -0.00001 -0.00167
S4 0.00149 -0.00160 0.00165
S5 -0.00099 -0.00041 -0.00225
S6 0.00046 0.00046 0.00103
S7 -0.00059 -0.00124 -0.00121
S8 0.00451 0.00399 -0.01126
S9 0.00016 -0.00112 -0.00310
S10 0.00020 -0.00280 -0.00086
S11 -0.00014 0.00003 -0.00142
S12 -0.00043 0.00106 0.00088
Cl1 -0.00036 0.00069 -0.00281
Cl2 0.00145 0.00036 0.00385
Cl3 -0.00082 0.00054 0.00234
Cl4 -0.00107 0.00015 0.00166
Cl5 0.00055 0.00040 -0.00212
Cl6 0.00147 -0.00046 -0.00037
Cl7 -0.00100 0.00051 -0.00148
Cl8 -0.00626 -0.01175 0.04278
Cl9 0.00003 0.00026 -0.00224
Cl10 -0.00051 0.00210 0.00217
Cl11 -0.00113 -0.00094 0.00017
Cl12 0.00163 0.00181 0.00017
Ca1 -0.00310 -0.00529 -0.00957
Ca2 -0.00084 -0.00094 0.00157
Ca3 0.00197 0.00071 -0.00136
Ca4 -0.00150 -0.00149 0.00038
Ca5 0.00097 -0.00260 -0.00124
Ca6 0.00163 0.00066 0.00176
Ca7 -0.00582 0.01072 -0.01243
Ca8 -0.00135 -0.00081 0.00179
Ca9 -0.00067 0.00040 -0.00279
Ca10 0.00031 0.00010 0.00148
Ca11 0.00905 0.00128 -0.01499
Ca12 0.00065 0.00087 0.00316

Cl9 moved by 0.01500 0.00000 0.00000; energy -59130.444985
O1 -0.00284 0.00135 0.00116
O2 0.00040 -0.00009 0.00035
O3 0.00221 0.00263 -0.00330
O4 0.00197 0.00204 0.00006
O5 -0.00262 0.00070 -0.00108
O6 -0.00021 -0.00088 -0.00059
O7 -0.00192 0.00240 0.00268
O8 -0.00038 -0.00044 -0.00240
O9 0.00066 -0.00023 0.00022
O10 -0.00165 -0.00027 0.00056
O11 0.00093 -0.00088 -0.00017
O12 -0.00225 0.00176 -0.00042
Al1 -0.00278 0.00052 0.00045
Al2 -0.00215 -0.00046 -0.00094
Al3 0.00019 -0.00048 -0.00049
Al4 0.00190 -0.00146 0.00168
Al5 0.00142 -0.00143 -0.00377
Al6 0.00148 -0.00098 0.00370
Al7 0.00411 -0.00147 -0.00107
Al8 -0.00011 0.00265 0.00141
Al9 0.00023 0.00055 -0.00091
Al10 0.00264 -0.00328 0.00271
Al11 -0.00098 0.00041 -0.00110
Al12 -0.00008 -0.00030 0.00286
S1 0.00243 0.00157 0.00063
S2 -0.00040 -0.00073 0.00070
S3 0.00286 -0.00125 -0.00035
S4 0.00043 -0.00071 0.00089
S5 -0.00224 -0.00122 -0.00197
S6 0.00055 -0.00036 0.00077
S7 -0.00037 -0.00233 0.00091
S8 -0.00033 -0.00128 0.00114
S9 0.00043 -0.00111 -0.00198
S10 0.00024 -0.00044 0.00084
S11 -0.00028 0.00241 -0.00558
S12 -0.00041 0.00042 0.00103
Cl1 0.00152 -0.00048 -0.00052
Cl2 -0.00094 -0.00027 0.00188
Cl3 -0.00057 0.00036 0.00178
Cl4 -0.00089 -0.00013 0.00087
Cl5 0.01289 0.00164 -0.00195
Cl6 0.00231 0.00008 -0.00084
Cl7 -0.00108 -0.00195 -0.00109
Cl8 0.00065 0.00009 -0.00099
Cl9 -0.03852 -0.00594 -0.00132
Cl10 0.00048 -0.00065 0.00066
Cl11 -0.00150 -0.00044 0.00065
Cl12 0.00137 0.00143 -0.00121
Ca1 0.00024 0.00057 -0.00181
Ca2 0.00487 -0.00112 -0.00526
Ca3 0.00052 0.00214 -0.00146
Ca4 -0.00287 -0.00122 0.00096
Ca5 0.00152 -0.00116 0.00073
Ca6 0.00133 0.00115 0.00113
Ca7 -0.00071 -0.00086 -0.00046
Ca8 0.00988 0.01281 0.00640
Ca9 -0.00069 0.00063 -0.00040
Ca10 -0.00141 -0.00052 -0.00010
Ca11 0.00075 0.00158 -0.00045
Ca12 0.00778 -0.00508 0.00418

Cl9 moved by -0.01500 0.00000 0.00000; energy -59130.444988
O1 -0.00246 0.00111 0.00122
O2 0.00040 -0.00022 0.00009
O3 0.00211 0.00247 -0.00325
O4 0.00145 0.00181 -0.00061
O5 -0.00245 0.00072 -0.00131
O6 -0.00007 -0.00002 0.00072
O7 -0.00137 0.00249 0.00234
O8 -0.00023 0.00005 -0.00207
O9 -0.00120 -0.00018 0.00040
O10 -0.00148 -0.00034 0.00052
O11 0.00071 -0.00074 -0.00003
O12 -0.00142 0.00038 0.00105
Al1 -0.00258 0.00066 0.00036
Al2 -0.00185 -0.00022 0.00168
Al3 0.00011 -0.00041 -0.00066
Al4 0.00136 -0.00103 0.00179
Al5 0.00069 -0.00156 -0.00395
Al6 0.00137 -0.00064 0.00286
Al7 0.00337 -0.00157 -0.00141
Al8 -0.00009 0.00216 0.00238
Al9 0.00032 0.00044 -0.00103
Al10 0.00262 -0.00238 0.00282
Al11 -0.00032 0.00006 -0.00131
Al12 0.00103 -0.00050 -0.00004
S1 -0.00272 0.00112 -0.00343
S2 -0.00038 -0.00080 0.00073
S3 -0.00235 0.00127 -0.00123
S4 0.00045 -0.00073 0.00100
S5 0.00032 0.00059 -0.00083
S6 0.00059 -0.00028 0.00092
S7 -0.00074 -0.00071 -0.00095
S8 -0.00031 -0.00129 0.00142
S9 0.00024 -0.00126 -0.00216
S10 0.00022 -0.00038 0.00101
S11 -0.00004 -0.00237 0.00515
S12 -0.00042 0.00049 0.00108
Cl1 -0.00074 0.00070 -0.00012
Cl2 -0.00105 -0.00057 0.00182
Cl3 -0.00083 0.00075 0.00042
Cl4 -0.00107 -0.00027 0.00116
Cl5 -0.01146 -0.00013 -0.00156
Cl6 0.00078 -0.00152 0.00050
Cl7 -0.00095 0.00293 -0.00142
Cl8 0.00060 0.00021 -0.00059
Cl9 0.03847 0.00649 -0.00272
Cl10 0.00056 -0.00054 0.00088
Cl11 -0.00057 -0.00172 0.00104
Cl12 0.00129 0.00145 -0.00095
Ca1 -0.00008 0.00049 -0.00205
Ca2 -0.00704 -0.00078 0.00693
Ca3 0.00125 0.00281 -0.00229
Ca4 -0.00021 -0.00195 0.00107
Ca5 0.00189 -0.00123 0.00086
Ca6 0.00190 0.00055 0.00070
Ca7 -0.00127 -0.00062 -0.00092
Ca8 -0.01235 -0.01463 -0.00446
Ca9 -0.00071 0.00061 -0.00068
Ca10 0.00140 0.00090 -0.00017
Ca11 0.00109 0.00159 -0.00057
Ca12 -0.00580 0.00627 -0.00217

Cl9 moved by -0.00317 0.01466 0.00001; energy -59130.444873
O1 -0.00233 -0.00002 0.00231
O2 0.00038 0.00017 -0.00015
O3 0.00229 0.00311 -0.00346
O4 0.00179 0.00020 -0.00043
O5 -0.00262 0.00185 -0.00138
O6 -0.00043 -0.00187 -0.00123
O7 -0.00152 0.00202 0.00193
O8 0.00033 0.00125 -0.00125
O9 0.00053 0.00045 -0.00146
O10 -0.00160 0.00022 0.00136
O11 0.00037 -0.00123 0.00134
O12 -0.00226 0.00202 -0.00063
Al1 -0.00275 -0.00020 0.00109
Al2 -0.00280 0.00067 0.00224
Al3 -0.00002 -0.00107 -0.00104
Al4 0.00186 0.00012 -0.00060
Al5 0.00143 -0.00008 -0.00379
Al6 0.00008 -0.00023 -0.00057
Al7 0.00398 -0.00161 -0.00052
Al8 -0.00010 0.00045 0.00284
Al9 0.00036 -0.00029 -0.00166
Al10 0.00253 -0.00388 0.00316
Al11 -0.00076 0.00149 -0.00106
Al12 0.00106 -0.00056 0.00447
S1 -0.00191 -0.00049 -0.00319
S2 -0.00039 -0.00089 0.00038
S3 0.00110 -0.00012 0.00216
S4 0.00042 -0.00054 0.00121
S5 -0.00159 0.00226 0.00411
S6 0.00054 -0.00046 0.00079
S7 -0.00094 0.00154 -0.00233
S8 -0.00032 -0.00149 0.00099
S9 -0.00013 0.00009 -0.00227
S10 0.00022 -0.00015 0.00119
S11 0.00274 0.00016 -0.00792
S12 -0.00040 0.00031 0.00084
Cl1 -0.00140 0.00150 0.00046
Cl2 -0.00089 -0.00021 0.00243
Cl3 -0.00070 0.00027 -0.00035
Cl4 -0.00113 0.00057 0.00073
Cl5 -0.00061 -0.00087 -0.00194
Cl6 0.00248 0.00174 -0.00123
Cl7 -0.00448 0.00819 -0.00193
Cl8 0.00055 0.00012 -0.00039
Cl9 0.00137 -0.05511 -0.00032
Cl10 0.00066 -0.00010 0.00088
Cl11 0.00029 0.00315 0.00100
Cl12 0.00115 0.00129 -0.00161
Ca1 0.00012 -0.00018 -0.00238
Ca2 -0.00387 0.00708 0.00296
Ca3 0.00061 -0.00023 -0.00321
Ca4 0.00014 -0.00173 0.00350
Ca5 0.00183 -0.00093 0.00141
Ca6 0.00292 -0.00323 -0.00018
Ca7 -0.00125 0.00014 -0.00034
Ca8 0.00725 0.02023 0.00797
Ca9 -0.00064 0.00036 -0.00043
Ca10 -0.00062 -0.00133 0.00111
Ca11 0.00090 0.00142 -0.00094
Ca12 -0.00382 0.01468 -0.00469

Cl9 moved by 0.00317 -0.01466 -0.00001; energy -59130.444852
O1 -0.00296 0.00248 0.00006
O2 0.00042 -0.00048 0.00060
O3 0.00204 0.00200 -0.00309
O4 0.00163 0.00365 -0.00012
O5 -0.00246 -0.00044 -0.00099
O6 0.00015 0.00097 0.00136
O7 -0.00177 0.00288 0.00309
O8 -0.00093 -0.00164 -0.00321
O9 -0.00108 -0.00086 0.00208
O10 -0.00153 -0.00084 -0.00028
O11 0.00127 -0.00040 -0.00153
O12 -0.00141 0.00013 0.00126
Al1 -0.00262 0.00138 -0.00029
Al2 -0.00119 -0.00135 -0.00148
Al3 0.00031 0.00019 -0.00011
Al4 0.00140 -0.00261 0.00409
Al5 0.00067 -0.00290 -0.00393
Al6 0.00277 -0.00136 0.00714
Al7 0.00350 -0.00143 -0.00197
Al8 -0.00010 0.00436 0.00091
Al9 0.00019 0.00129 -0.00028
Al10 0.00273 -0.00178 0.00236
Al11 -0.00053 -0.00102 -0.00135
Al12 -0.00013 -0.00023 -0.00165
S1 0.00163 0.00324 0.00035
S2 -0.00038 -0.00063 0.00106
S3 -0.00054 0.00009 -0.00374
S4 0.00045 -0.00090 0.00069
S5 -0.00035 -0.00289 -0.00687
S6 0.00060 -0.00018 0.00089
S7 -0.00016 -0.00461 0.00233
S8 -0.00032 -0.00109 0.00158
S9 0.00080 -0.00247 -0.00186
S10 0.00024 -0.00067 0.00066
S11 -0.00312 -0.00007 0.00750
S12 -0.00043 0.00060 0.00127
Cl1 0.00221 -0.00128 -0.00111
Cl2 -0.00109 -0.00063 0.00127
Cl3 -0.00070 0.00084 0.00256
Cl4 -0.00082 -0.00098 0.00130
Cl5 0.00191 0.00223 -0.00152
Cl6 0.00060 -0.00320 0.00089
Cl7 0.00236 -0.00700 -0.00061
Cl8 0.00070 0.00018 -0.00119
Cl9 -0.00279 0.05648 -0.00424
Cl10 0.00038 -0.00109 0.00065
Cl11 -0.00239 -0.00539 0.00069
Cl12 0.00152 0.00159 -0.00054
Ca1 0.00004 0.00123 -0.00148
Ca2 0.00217 -0.00915 -0.00167
Ca3 0.00117 0.00519 -0.00053
Ca4 -0.00321 -0.00136 -0.00150
Ca5 0.00158 -0.00146 0.00018
Ca6 0.00032 0.00496 0.00198
Ca7 -0.00073 -0.00164 -0.00105
Ca8 -0.00917 -0.02177 -0.00581
Ca9 -0.00077 0.00088 -0.00065
Ca10 0.00061 0.00167 -0.00140
Ca11 0.00094 0.00175 -0.00007
Ca12 0.00637 -0.01446 0.00731

Cl9 moved by -0.00205 -0.00226 0.01469; energy -59130.444901
O1 -0.00248 0.00138 0.00196
O2 0.00046 -0.00016 0.00110
O3 0.00185 0.00224 -0.00247
O4 0.00169 0.00262 0.00067
O5 -0.00268 0.00042 -0.00042
O6 0.00016 0.00066 0.00202
O7 -0.00188 0.00246 0.00369
O8 0.00014 -0.00009 -0.00122
O9 -0.00173 -0.00114 0.00320
O10 -0.00151 -0.00014 0.00118
O11 0.00052 -0.00076 0.00085
O12 -0.00079 -0.00008 0.00227
Al1 -0.00240 0.00134 -0.00170
Al2 -0.00091 -0.00097 -0.00148
Al3 0.00015 -0.00031 -0.00195
Al4 0.00149 -0.00180 0.00107
Al5 0.00056 -0.00203 -0.00562
Al6 0.00115 -0.00067 0.00168
Al7 0.00332 -0.00147 -0.00327
Al8 -0.00019 0.00217 0.00085
Al9 0.00038 0.00051 -0.00235
Al10 0.00287 -0.00185 0.00191
Al11 -0.00039 -0.00030 -0.00315
Al12 -0.00043 -0.00095 -0.00329
S1 -0.00006 0.00092 -0.00086
S2 -0.00036 -0.00060 0.00200
S3 -0.00081 0.00104 -0.00146
S4 0.00036 -0.00066 0.00180
S5 -0.00100 0.00214 0.00004
S6 0.00069 -0.00029 0.00188
S7 -0.00051 -0.00205 0.00023
S8 -0.00041 -0.00118 0.00254
S9 0.00043 -0.00185 -0.00225
S10 0.00022 -0.00026 0.00178
S11 -0.00468 -0.00644 0.01343
S12 -0.00048 0.00026 0.00224
Cl1 0.00053 0.00011 -0.00159
Cl2 -0.00088 -0.00013 0.00222
Cl3 0.00009 -0.00006 0.00364
Cl4 -0.00090 -0.00048 0.00119
Cl5 -0.00208 -0.00017 -0.00376
Cl6 0.00166 -0.00105 -0.00085
Cl7 0.00001 -0.00222 -0.00268
Cl8 0.00043 0.00051 -0.00012
Cl9 0.00704 0.01268 -0.04656
Cl10 0.00049 -0.00062 0.00098
Cl11 -0.00136 -0.00146 -0.00042
Cl12 0.00143 0.00129 -0.00040
Ca1 0.00009 0.00011 -0.00287
Ca2 -0.00862 -0.00062 0.01459
Ca3 0.00086 0.00241 -0.00123
Ca4 -0.00261 0.00025 0.00048
Ca5 0.00139 -0.00110 -0.00082
Ca6 0.00158 0.00107 0.00312
Ca7 -0.00063 -0.00090 -0.00293
Ca8 0.00199 0.00506 0.00879
Ca9 -0.00069 0.00080 -0.00137
Ca10 0.00082 0.00155 0.00200
Ca11 0.00102 0.00147 -0.00155
Ca12 0.00557 -0.01067 0.01321

Cl9 moved by 0.00205 0.00226 -0.01469; energy -59130.444953
O1 -0.00282 0.00108 0.00040
O2 0.00034 -0.00016 -0.00066
O3 0.00248 0.00286 -0.00409
O4 0.00172 0.00123 -0.00123
O5 -0.00238 0.00100 -0.00197
O6 -0.00043 -0.00155 -0.00189
O7 -0.00141 0.00244 0.00132
O8 -0.00075 -0.00030 -0.00326
O9 0.00115 0.00072 -0.00255
O10 -0.00163 -0.00049 -0.00011
O11 0.00112 -0.00086 -0.00106
O12 -0.00286 0.00220 -0.00163
Al1 -0.00296 -0.00015 0.00251
Al2 -0.00307 0.00028 0.00225
Al3 0.00014 -0.00057 0.00081
Al4 0.00177 -0.00070 0.00244
Al5 0.00154 -0.00096 -0.00209
Al6 0.00170 -0.00094 0.00491
Al7 0.00415 -0.00157 0.00079
Al8 0.00000 0.00264 0.00295
Al9 0.00017 0.00048 0.00043
Al10 0.00239 -0.00379 0.00363
Al11 -0.00091 0.00076 0.00076
Al12 0.00135 0.00012 0.00610
S1 -0.00024 0.00179 -0.00198
S2 -0.00042 -0.00093 -0.00057
S3 0.00134 -0.00104 -0.00014
S4 0.00052 -0.00078 0.00008
S5 -0.00094 -0.00274 -0.00282
S6 0.00045 -0.00035 -0.00020
S7 -0.00060 -0.00098 -0.00028
S8 -0.00023 -0.00140 0.00001
S9 0.00024 -0.00053 -0.00190
S10 0.00024 -0.00056 0.00005
S11 0.00416 0.00626 -0.01346
S12 -0.00035 0.00065 -0.00014
Cl1 0.00025 0.00012 0.00096
Cl2 -0.00111 -0.00072 0.00148
Cl3 -0.00154 0.00120 -0.00149
Cl4 -0.00106 0.00007 0.00084
Cl5 0.00344 0.00156 0.00032
Cl6 0.00142 -0.00040 0.00053
Cl7 -0.00207 0.00319 0.00019
Cl8 0.00083 -0.00022 -0.00146
Cl9 -0.00675 -0.01087 0.04275
Cl10 0.00054 -0.00057 0.00056
Cl11 -0.00072 -0.00070 0.00211
Cl12 0.00123 0.00159 -0.00176
Ca1 0.00007 0.00095 -0.00099
Ca2 0.00653 -0.00130 -0.01316
Ca3 0.00092 0.00255 -0.00255
Ca4 -0.00045 -0.00340 0.00150
Ca5 0.00203 -0.00130 0.00243
Ca6 0.00165 0.00065 -0.00130
Ca7 -0.00135 -0.00059 0.00158
Ca8 -0.00474 -0.00760 -0.00726
Ca9 -0.00071 0.00043 0.00029
Ca10 -0.00082 -0.00119 -0.00225
Ca11 0.00081 0.00171 0.00054
Ca12 -0.00338 0.01167 -0.01126

Cl10 moved by 0.01500 0.00000 0.00000; energy -59130.444885
O1 -0.00276 0.00136 0.00117
O2 0.00030 -0.00028 0.00050
O3 0.00238 0.00245 -0.00304
O4 0.00192 0.00201 -0.00001
O5 -0.00260 0.00018 0.00032
O6 -0.00032 -0.00036 0.00033
O7 -0.00175 0.00220 0.00266
O8 -0.00041 -0.00019 -0.00186
O9 -0.00029 -0.00031 0.00057
O10 -0.00104 0.00004 0.00110
O11 0.00053 -0.00022 0.00051
O12 -0.00171 0.00093 0.00062
Al1 -0.00263 0.00078 0.00017
Al2 -0.00202 -0.00032 0.00001
Al3 0.00007 -0.00035 -0.00088
Al4 0.00155 -0.00151 0.00125
Al5 0.00138 -0.00123 -0.00358
Al6 0.00171 -0.00099 0.00282
Al7 0.00381 -0.00127 -0.00168
Al8 0.00029 0.00270 0.00112
Al9 -0.00044 -0.00066 -0.00303
Al10 0.00218 -0.00249 0.00200
Al11 -0.00071 0.00001 -0.00159
Al12 0.00041 -0.00033 0.00091
S1 -0.00009 0.00142 -0.00118
S2 -0.00027 -0.00082 0.00070
S3 0.00031 -0.00005 -0.00041
S4 0.00194 -0.00010 0.00122
S5 -0.00102 -0.00027 -0.00121
S6 0.00143 -0.00102 0.00009
S7 -0.00054 -0.00173 0.00047
S8 -0.00047 -0.00154 0.00145
S9 0.00046 -0.00127 -0.00159
S10 -0.00145 -0.00063 0.00546
S11 -0.00023 0.00011 0.00013
S12 -0.00091 0.00036 0.00153
Cl1 -0.00100 0.00055 0.00004
Cl2 0.00234 0.00203 0.00034
Cl3 -0.00043 0.00075 0.00102
Cl4 0.01337 -0.00028 0.00020
Cl5 0.00078 0.00055 -0.00170
Cl6 0.00221 -0.00214 0.00105
Cl7 -0.00061 0.00090 -0.00198
Cl8 0.00047 -0.00325 -0.00028
Cl9 -0.00020 0.00076 -0.00158
Cl10 -0.05262 -0.00214 -0.01320
Cl11 0.00096 -0.00047 0.00307
Cl12 0.00170 0.00056 -0.00132
Ca1 -0.00304 0.00061 -0.00256
Ca2 -0.00084 -0.00122 0.00049
Ca3 0.02748 0.01240 0.01755
Ca4 -0.00307 -0.00139 0.00136
Ca5 0.00128 -0.00103 0.00078
Ca6 0.00104 0.00125 0.00055
Ca7 -0.00115 0.00003 -0.00078
Ca8 -0.00077 -0.00086 0.00052
Ca9 0.00937 -0.00486 -0.01185
Ca10 0.00024 0.00003 -0.00071
Ca11 0.00278 0.00030 0.00130
Ca12 0.00070 0.00030 0.00057

Cl10 moved by -0.01500 0.00000 0.00000; energy -59130.444875
O1 -0.00253 0.00110 0.00120
O2 0.00049 -0.00003 -0.00006
O3 0.00195 0.00266 -0.00351
O4 0.00149 0.00183 -0.00054
O5 -0.00247 0.00124 -0.00269
O6 0.00005 -0.00053 -0.00019
O7 -0.00154 0.00270 0.00235
O8 -0.00020 -0.00020 -0.00261
O9 -0.00026 -0.00010 0.00006
O10 -0.00208 -0.00066 -0.00001
O11 0.00111 -0.00140 -0.00070
O12 -0.00196 0.00121 0.00001
Al1 -0.00273 0.00041 0.00064
Al2 -0.00197 -0.00037 0.00074
Al3 0.00021 -0.00053 -0.00025
Al4 0.00171 -0.00098 0.00223
Al5 0.00072 -0.00176 -0.00414
Al6 0.00113 -0.00061 0.00374
Al7 0.00367 -0.00177 -0.00081
Al8 -0.00048 0.00210 0.00266
Al9 0.00100 0.00163 0.00107
Al10 0.00308 -0.00316 0.00352
Al11 -0.00058 0.00046 -0.00082
Al12 0.00053 -0.00047 0.00188
S1 -0.00020 0.00130 -0.00165
S2 -0.00051 -0.00071 0.00074
S3 0.00024 0.00005 -0.00117
S4 -0.00109 -0.00135 0.00063
S5 -0.00092 -0.00035 -0.00156
S6 -0.00030 0.00039 0.00161
S7 -0.00057 -0.00131 -0.00051
S8 -0.00017 -0.00104 0.00111
S9 0.00022 -0.00110 -0.00255
S10 0.00196 -0.00020 -0.00353
S11 -0.00014 -0.00007 -0.00053
S12 0.00008 0.00055 0.00058
Cl1 0.00177 -0.00034 -0.00070
Cl2 -0.00434 -0.00284 0.00336
Cl3 -0.00098 0.00036 0.00118
Cl4 -0.01538 -0.00019 0.00184
Cl5 0.00056 0.00085 -0.00177
Cl6 0.00087 0.00069 -0.00139
Cl7 -0.00144 0.00008 -0.00053
Cl8 0.00082 0.00353 -0.00129
Cl9 -0.00012 0.00049 -0.00156
Cl10 0.05270 0.00036 0.01410
Cl11 -0.00302 -0.00170 -0.00136
Cl12 0.00095 0.00231 -0.00084
Ca1 0.00280 0.00067 -0.00149
Ca2 -0.00065 -0.00089 0.00059
Ca3 -0.02452 -0.00682 -0.02008
Ca4 0.00000 -0.00171 0.00062
Ca5 0.00214 -0.00136 0.00082
Ca6 0.00220 0.00047 0.00127
Ca7 -0.00084 -0.00152 -0.00059
Ca8 -0.00192 -0.00160 0.00118
Ca9 -0.01063 0.00586 0.01028
Ca10 -0.00023 0.00033 0.00044
Ca11 -0.00091 0.00291 -0.00234
Ca12 0.00124 0.00114 0.00129

Cl10 moved by -0.00317 0.01466 0.00001; energy -59130.445083
O1 -0.00266 0.00095 0.00168
O2 0.00043 0.00000 0.00018
O3 0.00202 0.00268 -0.00334
O4 0.00187 0.00195 0.00047
O5 -0.00241 0.00090 -0.00191
O6 -0.00032 0.00005 0.00080
O7 -0.00163 0.00312 0.00269
O8 -0.00033 -0.00051 -0.00250
O9 -0.00024 0.00012 0.00034
O10 -0.00202 -0.00110 -0.00011
O11 0.00101 -0.00182 -0.00014
O12 -0.00187 0.00130 0.00029
Al1 -0.00273 0.00041 0.00059
Al2 -0.00203 -0.00075 -0.00019
Al3 0.00026 -0.00025 -0.00021
Al4 0.00173 -0.00068 0.00169
Al5 0.00078 -0.00227 -0.00500
Al6 0.00135 -0.00027 0.00333
Al7 0.00369 -0.00185 -0.00098
Al8 -0.00036 0.00244 0.00197
Al9 0.00018 0.00181 0.00025
Al10 0.00282 -0.00310 0.00293
Al11 -0.00035 0.00096 -0.00290
Al12 0.00045 -0.00089 0.00101
S1 -0.00008 0.00163 -0.00100
S2 -0.00033 -0.00008 0.00040
S3 0.00024 0.00001 -0.00101
S4 -0.00056 -0.00203 0.00008
S5 -0.00095 -0.00038 -0.00162
S6 -0.00054 0.00083 0.00245
S7 -0.00059 -0.00172 0.00010
S8 -0.00032 -0.00047 0.00095
S9 0.00040 -0.00138 -0.00208
S10 0.00038 -0.00263 -0.00463
S11 -0.00022 0.00023 0.00010
S12 0.00013 0.00132 0.00274
Cl1 0.00074 0.00100 0.00223
Cl2 0.00067 0.00031 0.00206
Cl3 -0.00093 0.00141 0.00131
Cl4 -0.00472 -0.00216 0.00082
Cl5 0.00070 0.00118 -0.00202
Cl6 0.00088 -0.00093 -0.00124
Cl7 -0.00071 0.00068 -0.00226
Cl8 -0.00161 0.00801 -0.00284
Cl9 -0.00020 0.00108 -0.00153
Cl10 0.01055 -0.02323 -0.01051
Cl11 -0.00083 -0.00121 0.00134
Cl12 0.00009 0.00358 -0.00069
Ca1 -0.00072 0.00685 -0.00165
Ca2 -0.00071 -0.00149 0.00063
Ca3 0.00512 0.00854 0.00237
Ca4 -0.00137 -0.00238 0.00206
Ca5 0.00175 -0.00260 0.00029
Ca6 0.00167 0.00161 0.00150
Ca7 -0.00050 -0.00421 -0.00030
Ca8 -0.00137 -0.00190 0.00143
Ca9 -0.00580 0.00752 0.00709
Ca10 -0.00037 0.00033 -0.00096
Ca11 -0.00100 -0.00074 0.00328
Ca12 0.00148 0.00022 0.00014

Cl10 moved by 0.00317 -0.01466 -0.00001; energy -59130.445104
O1 -0.00263 0.00152 0.00069
O2 0.00037 -0.00031 0.00025
O3 0.00231 0.00242 -0.00322
O4 0.00154 0.00189 -0.00103
O5 -0.00266 0.00052 -0.00046
O6 0.00005 -0.00095 -0.00068
O7 -0.00165 0.00178 0.00232
O8 -0.00028 0.00013 -0.00197
O9 -0.00031 -0.00053 0.00028
O10 -0.00111 0.00048 0.00119
O11 0.00063 0.00021 -0.00006
O12 -0.00180 0.00083 0.00033
Al1 -0.00263 0.00078 0.00022
Al2 -0.00197 0.00006 0.00096
Al3 0.00002 -0.00063 -0.00094
Al4 0.00153 -0.00182 0.00180
Al5 0.00132 -0.00071 -0.00271
Al6 0.00150 -0.00134 0.00324
Al7 0.00378 -0.00118 -0.00149
Al8 0.00017 0.00236 0.00182
Al9 0.00037 -0.00084 -0.00219
Al10 0.00244 -0.00255 0.00260
Al11 -0.00095 -0.00050 0.00051
Al12 0.00048 0.00009 0.00180
S1 -0.00022 0.00109 -0.00183
S2 -0.00045 -0.00145 0.00103
S3 0.00030 -0.00002 -0.00058
S4 0.00144 0.00059 0.00181
S5 -0.00098 -0.00024 -0.00117
S6 0.00168 -0.00147 -0.00077
S7 -0.00052 -0.00131 -0.00015
S8 -0.00032 -0.00211 0.00160
S9 0.00027 -0.00100 -0.00206
S10 0.00009 0.00179 0.00651
S11 -0.00015 -0.00020 -0.00050
S12 -0.00097 -0.00041 -0.00065
Cl1 0.00006 -0.00078 -0.00285
Cl2 -0.00265 -0.00117 0.00165
Cl3 -0.00048 -0.00030 0.00090
Cl4 0.00279 0.00178 0.00121
Cl5 0.00064 0.00022 -0.00144
Cl6 0.00222 -0.00050 0.00091
Cl7 -0.00134 0.00031 -0.00025
Cl8 0.00280 -0.00750 0.00122
Cl9 -0.00012 0.00017 -0.00162
Cl10 -0.00931 0.02192 0.01266
Cl11 -0.00127 -0.00097 0.00032
Cl12 0.00260 -0.00073 -0.00148
Ca1 0.00061 -0.00565 -0.00237
Ca2 -0.00078 -0.00062 0.00045
Ca3 -0.00345 -0.00372 -0.00622
Ca4 -0.00171 -0.00077 -0.00007
Ca5 0.00166 0.00020 0.00131
Ca6 0.00157 0.00009 0.00033
Ca7 -0.00147 0.00273 -0.00106
Ca8 -0.00132 -0.00056 0.00026
Ca9 0.00458 -0.00634 -0.00855
Ca10 0.00037 0.00004 0.00071
Ca11 0.00282 0.00393 -0.00430
Ca12 0.00048 0.00124 0.00173

Cl10 moved by -0.00205 -0.00226 0.01469; energy -59130.444884
O1 -0.00267 0.00102 0.00275
O2 0.00043 -0.00036 0.00131
O3 0.00239 0.00145 -0.00155
O4 0.00210 0.00235 0.00142
O5 -0.00330 -0.00081 0.00284
O6 -0.00008 0.00035 0.00147
O7 -0.00198 0.00286 0.00378
O8 0.00001 -0.00033 -0.00056
O9 -0.00034 -0.00048 0.00149
O10 -0.00045 0.00092 0.00326
O11 0.00010 0.00005 0.00196
O12 -0.00153 0.00081 0.00142
Al1 -0.00283 0.00145 -0.00062
Al2 -0.00196 -0.00061 -0.00192
Al3 -0.00086 -0.00006 -0.00326
Al4 0.00170 -0.00180 -0.00117
Al5 0.00067 -0.00223 -0.00619
Al6 0.00162 -0.00088 0.00053
Al7 0.00375 -0.00128 -0.00241
Al8 0.00059 0.00332 -0.00095
Al9 0.00060 -0.00215 -0.00634
Al10 0.00194 -0.00194 -0.00016
Al11 -0.00075 -0.00038 -0.00329
Al12 0.00031 -0.00057 -0.00072
S1 0.00003 0.00170 0.00006
S2 -0.00047 -0.00096 0.00054
S3 0.00025 -0.00013 0.00085
S4 -0.00020 -0.00132 0.00163
S5 -0.00087 -0.00029 0.00025
S6 -0.00114 0.00160 0.00280
S7 -0.00055 -0.00209 0.00185
S8 -0.00023 -0.00159 0.00126
S9 0.00062 -0.00144 -0.00032
S10 0.00270 -0.00238 0.01656
S11 -0.00027 0.00023 0.00116
S12 0.00035 0.00198 0.00179
Cl1 0.00006 0.00285 0.00390
Cl2 -0.00109 0.00008 -0.00128
Cl3 -0.00045 0.00015 -0.00009
Cl4 -0.00189 -0.00028 -0.00214
Cl5 0.00069 0.00046 -0.00168
Cl6 0.00286 -0.00247 0.00139
Cl7 -0.00188 -0.00080 0.00015
Cl8 0.00117 -0.00117 -0.00205
Cl9 -0.00026 0.00062 -0.00137
Cl10 -0.00591 -0.01122 -0.05639
Cl11 0.00029 -0.00045 0.00302
Cl12 0.00089 0.00137 -0.00250
Ca1 0.00082 -0.00098 0.00504
Ca2 -0.00071 -0.00099 -0.00038
Ca3 0.01189 0.00678 0.01102
Ca4 -0.00129 0.00003 0.00315
Ca5 0.00160 -0.00180 0.00233
Ca6 0.00155 0.00104 -0.00134
Ca7 -0.00097 -0.00091 0.00070
Ca8 -0.00129 -0.00019 -0.00069
Ca9 -0.00938 0.00625 0.02120
Ca10 -0.00042 0.00020 -0.00255
Ca11 0.00246 0.00572 0.00010
Ca12 0.00154 -0.00032 -0.00109

Cl10 moved by 0.00205 0.00226 -0.01469; energy -59130.444854
O1 -0.00263 0.00144 -0.00038
O2 0.00037 0.00005 -0.00086
O3 0.00193 0.00367 -0.00500
O4 0.00132 0.00149 -0.00197
O5 -0.00176 0.00224 -0.00525
O6 -0.00020 -0.00125 -0.00133
O7 -0.00131 0.00203 0.00124
O8 -0.00062 -0.00006 -0.00390
O9 -0.00022 0.00006 -0.00085
O10 -0.00270 -0.00155 -0.00219
O11 0.00153 -0.00168 -0.00216
O12 -0.00213 0.00133 -0.00079
Al1 -0.00253 -0.00027 0.00141
Al2 -0.00204 -0.00008 0.00267
Al3 0.00117 -0.00083 0.00210
Al4 0.00156 -0.00069 0.00466
Al5 0.00144 -0.00075 -0.00153
Al6 0.00122 -0.00073 0.00603
Al7 0.00372 -0.00176 -0.00009
Al8 -0.00079 0.00147 0.00473
Al9 -0.00007 0.00317 0.00440
Al10 0.00333 -0.00373 0.00569
Al11 -0.00055 0.00086 0.00088
Al12 0.00063 -0.00024 0.00351
S1 -0.00033 0.00102 -0.00289
S2 -0.00031 -0.00057 0.00091
S3 0.00029 0.00013 -0.00244
S4 0.00109 -0.00011 0.00029
S5 -0.00106 -0.00033 -0.00303
S6 0.00231 -0.00225 -0.00112
S7 -0.00056 -0.00095 -0.00189
S8 -0.00042 -0.00099 0.00131
S9 0.00005 -0.00093 -0.00382
S10 -0.00233 0.00166 -0.01512
S11 -0.00010 -0.00019 -0.00156
S12 -0.00119 -0.00109 0.00033
Cl1 0.00074 -0.00258 -0.00449
Cl2 -0.00091 -0.00093 0.00497
Cl3 -0.00096 0.00097 0.00229
Cl4 -0.00008 -0.00012 0.00414
Cl5 0.00065 0.00094 -0.00180
Cl6 0.00025 0.00102 -0.00172
Cl7 -0.00019 0.00175 -0.00264
Cl8 0.00009 0.00142 0.00049
Cl9 -0.00007 0.00062 -0.00178
Cl10 0.00599 0.01036 0.05929
Cl11 -0.00237 -0.00173 -0.00133
Cl12 0.00177 0.00151 0.00035
Ca1 -0.00081 0.00210 -0.00897
Ca2 -0.00078 -0.00112 0.00146
Ca3 -0.00970 -0.00165 -0.01459
Ca4 -0.00178 -0.00317 -0.00112
Ca5 0.00181 -0.00058 -0.00075
Ca6 0.00169 0.00067 0.00317
Ca7 -0.00102 -0.00057 -0.00209
Ca8 -0.00140 -0.00226 0.00239
Ca9 0.00872 -0.00568 -0.02338
Ca10 0.00042 0.00017 0.00228
Ca11 -0.00061 -0.00254 -0.00116
Ca12 0.00041 0.00176 0.00295

Cl11 moved by 0.01500 0.00000 0.00000; energy -59130.444853
O1 -0.00256 0.00115 0.00154
O2 0.00059 0.00021 0.00157
O3 0.00230 0.00231 -0.00354
O4 0.00178 0.00225 0.00024
O5 -0.00332 0.00036 -0.00055
O6 -0.00006 -0.00031 0.00042
O7 -0.00181 0.00258 0.00294
O8 0.00017 -0.00062 -0.00142
O9 -0.00022 -0.00049 0.00092
O10 -0.00156 -0.00009 0.00080
O11 0.00066 -0.00081 0.00033
O12 -0.00208 0.00100 0.00067
Al1 -0.00313 0.00078 -0.00031
Al2 -0.00173 -0.00044 -0.00066
Al3 -0.00017 -0.00057 -0.00122
Al4 0.00156 -0.00155 0.00140
Al5 0.00105 -0.00163 -0.00443
Al6 0.00142 -0.00064 0.00266
Al7 0.00400 -0.00178 -0.00207
Al8 0.00040 0.00348 -0.00049
Al9 0.00044 0.00049 -0.00169
Al10 0.00390 -0.00224 0.00272
Al11 -0.00069 0.00019 -0.00184
Al12 0.00027 -0.00035 0.00067
S1 0.00223 0.00134 -0.00008
S2 -0.00033 -0.00080 0.00115
S3 -0.00010 -0.00003 -0.00083
S4 0.00043 -0.00069 0.00147
S5 -0.00068 -0.00070 -0.00120
S6 0.00054 -0.00020 0.00120
S7 0.00235 -0.00287 0.00434
S8 -0.00036 -0.00129 0.00166
S9 -0.00080 -0.00020 -0.00504
S10 0.00021 -0.00038 0.00148
S11 -0.00160 -0.00013 -0.00010
S12 -0.00038 0.00049 0.00138
Cl1 0.01416 -0.00248 -0.00121
Cl2 -0.00155 -0.00118 0.00332
Cl3 -0.00080 0.00058 0.00108
Cl4 -0.00175 0.00012 0.00129
Cl5 0.00044 0.00116 -0.00212
Cl6 0.00349 0.00796 0.00073
Cl7 -0.00069 -0.00071 -0.00183
Cl8 0.00067 -0.00003 -0.00072
Cl9 -0.00063 0.00189 -0.00177
Cl10 0.00250 0.00006 0.00250
Cl11 -0.05511 -0.02654 -0.02266
Cl12 0.00133 0.00159 -0.00091
Ca1 0.00019 0.00077 -0.00211
Ca2 -0.00026 -0.00104 0.00101
Ca3 0.01354 0.00598 0.00912
Ca4 -0.00020 -0.00203 0.00113
Ca5 0.00173 -0.00124 0.00059
Ca6 0.00524 0.00372 0.00004
Ca7 -0.00101 -0.00071 -0.00089
Ca8 -0.00274 -0.00234 0.00174
Ca9 -0.00050 0.00031 -0.00124
Ca10 0.00439 0.00036 -0.00064
Ca11 0.00066 0.00184 -0.00118
Ca12 0.01414 0.01413 0.01061

Cl11 moved by -0.01500 0.00000 0.00000; energy -59130.444882
O1 -0.00274 0.00131 0.00083
O2 0.00021 -0.00052 -0.00111
O3 0.00202 0.00280 -0.00303
O4 0.00164 0.00161 -0.00079
O5 -0.00176 0.00106 -0.00183
O6 -0.00022 -0.00060 -0.00029
O7 -0.00149 0.00232 0.00208
O8 -0.00077 0.00023 -0.00305
O9 -0.00033 0.00007 -0.00029
O10 -0.00157 -0.00052 0.00028
O11 0.00098 -0.00082 -0.00052
O12 -0.00159 0.00114 -0.00004
Al1 -0.00224 0.00041 0.00112
Al2 -0.00227 -0.00025 0.00139
Al3 0.00046 -0.00032 0.00008
Al4 0.00170 -0.00096 0.00209
Al5 0.00105 -0.00136 -0.00329
Al6 0.00142 -0.00097 0.00391
Al7 0.00348 -0.00126 -0.00042
Al8 -0.00060 0.00133 0.00426
Al9 0.00012 0.00050 -0.00025
Al10 0.00139 -0.00341 0.00283
Al11 -0.00061 0.00028 -0.00056
Al12 0.00066 -0.00046 0.00214
S1 -0.00252 0.00140 -0.00273
S2 -0.00044 -0.00073 0.00029
S3 0.00064 0.00003 -0.00076
S4 0.00045 -0.00075 0.00042
S5 -0.00126 0.00009 -0.00159
S6 0.00060 -0.00044 0.00048
S7 -0.00344 -0.00020 -0.00431
S8 -0.00028 -0.00129 0.00091
S9 0.00150 -0.00217 0.00085
S10 0.00025 -0.00044 0.00036
S11 0.00123 0.00014 -0.00033
S12 -0.00045 0.00041 0.00072
Cl1 -0.01349 0.00277 0.00054
Cl2 -0.00042 0.00034 0.00039
Cl3 -0.00061 0.00053 0.00113
Cl4 -0.00020 -0.00052 0.00075
Cl5 0.00090 0.00025 -0.00135
Cl6 -0.00036 -0.00948 -0.00109
Cl7 -0.00136 0.00169 -0.00068
Cl8 0.00058 0.00033 -0.00087
Cl9 0.00030 -0.00065 -0.00138
Cl10 -0.00148 -0.00126 -0.00098
Cl11 0.05348 0.02376 0.02418
Cl12 0.00134 0.00129 -0.00125
Ca1 -0.00002 0.00029 -0.00176
Ca2 -0.00124 -0.00108 0.00007
Ca3 -0.01234 -0.00126 -0.01366
Ca4 -0.00287 -0.00112 0.00087
Ca5 0.00169 -0.00115 0.00101
Ca6 -0.00195 -0.00207 0.00184
Ca7 -0.00097 -0.00078 -0.00049
Ca8 0.00005 -0.00012 -0.00003
Ca9 -0.00091 0.00093 0.00017
Ca10 -0.00492 0.00018 0.00081
Ca11 0.00117 0.00133 0.00016
Ca12 -0.01158 -0.01191 -0.00821

Cl11 moved by -0.00317 0.01466 0.00001; energy -59130.445004
O1 -0.00267 0.00197 0.00092
O2 0.00043 -0.00071 -0.00019
O3 0.00222 0.00213 -0.00413
O4 0.00161 0.00294 0.00026
O5 -0.00269 0.00060 -0.00133
O6 0.00012 0.00047 0.00175
O7 -0.00174 0.00237 0.00321
O8 -0.00022 0.00000 -0.00246
O9 -0.00070 -0.00117 0.00149
O10 -0.00161 -0.00007 0.00036
O11 0.00090 -0.00038 -0.00026
O12 -0.00166 -0.00018 0.00077
Al1 -0.00262 0.00167 0.00024
Al2 -0.00151 -0.00038 -0.00150
Al3 0.00011 -0.00067 -0.00025
Al4 0.00168 -0.00225 0.00239
Al5 0.00055 -0.00230 -0.00448
Al6 0.00146 -0.00121 0.00390
Al7 0.00349 -0.00090 -0.00162
Al8 -0.00057 0.00230 0.00234
Al9 0.00035 0.00028 -0.00084
Al10 0.00367 -0.00171 0.00364
Al11 -0.00045 -0.00054 -0.00188
Al12 0.00055 0.00142 -0.00192
S1 0.00060 0.00247 0.00037
S2 -0.00038 -0.00082 0.00076
S3 0.00057 0.00122 -0.00170
S4 0.00051 -0.00083 0.00090
S5 -0.00155 0.00098 -0.00209
S6 0.00060 -0.00012 0.00118
S7 -0.00203 -0.00301 -0.00110
S8 -0.00032 -0.00128 0.00146
S9 0.00151 -0.00239 -0.00549
S10 0.00021 -0.00048 0.00095
S11 -0.00101 0.00196 0.00570
S12 -0.00041 0.00059 0.00141
Cl1 -0.00308 -0.00116 -0.00116
Cl2 -0.00142 -0.00088 0.00039
Cl3 -0.00095 0.00095 0.00137
Cl4 -0.00082 -0.00020 0.00232
Cl5 0.00046 0.00201 -0.00221
Cl6 0.00853 0.01084 0.00198
Cl7 -0.00194 0.00274 -0.00100
Cl8 0.00061 0.00004 -0.00097
Cl9 0.00057 0.00479 -0.00114
Cl10 0.00071 -0.00072 0.00114
Cl11 -0.01430 -0.03914 -0.01120
Cl12 0.00148 0.00180 -0.00067
Ca1 0.00001 0.00152 -0.00214
Ca2 0.00017 -0.00400 0.00064
Ca3 0.00120 0.00674 -0.00043
Ca4 -0.00106 -0.00383 -0.00044
Ca5 0.00180 -0.00140 0.00049
Ca6 0.00215 0.00158 0.00262
Ca7 -0.00104 -0.00114 -0.00081
Ca8 -0.00228 -0.00449 0.00186
Ca9 -0.00087 0.00050 -0.00115
Ca10 -0.00101 0.00619 0.00023
Ca11 0.00109 0.00182 -0.00016
Ca12 0.01102 0.01345 0.00769

Cl11 moved by 0.00317 -0.01466 -0.00001; energy -59130.445027
O1 -0.00262 0.00049 0.00146
O2 0.00037 0.00039 0.00064
O3 0.00211 0.00297 -0.00243
O4 0.00181 0.00090 -0.00081
O5 -0.00238 0.00082 -0.00104
O6 -0.00039 -0.00137 -0.00161
O7 -0.00155 0.00252 0.00182
O8 -0.00038 -0.00038 -0.00200
O9 0.00015 0.00075 -0.00085
O10 -0.00153 -0.00054 0.00073
O11 0.00074 -0.00124 0.00008
O12 -0.00200 0.00231 -0.00013
Al1 -0.00275 -0.00048 0.00056
Al2 -0.00248 -0.00031 0.00225
Al3 0.00018 -0.00022 -0.00091
Al4 0.00157 -0.00024 0.00108
Al5 0.00155 -0.00068 -0.00325
Al6 0.00138 -0.00041 0.00264
Al7 0.00398 -0.00213 -0.00088
Al8 0.00037 0.00249 0.00144
Al9 0.00020 0.00070 -0.00110
Al10 0.00160 -0.00393 0.00190
Al11 -0.00085 0.00101 -0.00054
Al12 0.00039 -0.00221 0.00471
S1 -0.00089 0.00024 -0.00320
S2 -0.00040 -0.00071 0.00068
S3 -0.00003 -0.00123 0.00012
S4 0.00037 -0.00061 0.00099
S5 -0.00037 -0.00161 -0.00068
S6 0.00055 -0.00052 0.00052
S7 0.00093 0.00000 0.00106
S8 -0.00032 -0.00130 0.00110
S9 -0.00084 0.00004 0.00132
S10 0.00025 -0.00034 0.00090
S11 0.00064 -0.00191 -0.00603
S12 -0.00043 0.00032 0.00070
Cl1 0.00385 0.00136 0.00051
Cl2 -0.00056 0.00002 0.00332
Cl3 -0.00046 0.00016 0.00083
Cl4 -0.00114 -0.00020 -0.00030
Cl5 0.00088 -0.00061 -0.00126
Cl6 -0.00565 -0.01254 -0.00239
Cl7 -0.00009 -0.00180 -0.00152
Cl8 0.00064 0.00025 -0.00060
Cl9 -0.00087 -0.00349 -0.00200
Cl10 0.00034 -0.00046 0.00042
Cl11 0.01188 0.03740 0.01217
Cl12 0.00118 0.00107 -0.00149
Ca1 0.00015 -0.00046 -0.00174
Ca2 -0.00165 0.00189 0.00043
Ca3 0.00066 -0.00178 -0.00325
Ca4 -0.00201 0.00069 0.00246
Ca5 0.00162 -0.00099 0.00111
Ca6 0.00122 -0.00027 -0.00051
Ca7 -0.00094 -0.00035 -0.00056
Ca8 -0.00041 0.00204 -0.00017
Ca9 -0.00053 0.00073 0.00006
Ca10 0.00090 -0.00580 -0.00036
Ca11 0.00075 0.00135 -0.00087
Ca12 -0.00867 -0.01186 -0.00556

Cl11 moved by -0.00205 -0.00226 0.01469; energy -59130.444976
O1 -0.00265 0.00106 0.00206
O2 0.00039 0.00050 0.00210
O3 0.00137 0.00267 0.00012
O4 0.00178 0.00230 0.00069
O5 -0.00206 -0.00022 0.00073
O6 0.00011 0.00038 0.00190
O7 -0.00185 0.00268 0.00364
O8 -0.00039 -0.00120 -0.00064
O9 -0.00075 -0.00015 0.00178
O10 -0.00139 -0.00066 0.00189
O11 0.00056 -0.00093 0.00089
O12 -0.00106 0.00169 0.00207
Al1 -0.00227 -0.00006 -0.00240
Al2 -0.00146 -0.00079 -0.00107
Al3 0.00070 0.00052 -0.00393
Al4 0.00160 -0.00110 0.00083
Al5 0.00067 -0.00191 -0.00564
Al6 0.00172 -0.00035 0.00241
Al7 0.00352 -0.00205 -0.00360
Al8 0.00070 0.00315 -0.00085
Al9 0.00010 0.00097 -0.00353
Al10 0.00045 -0.00381 -0.00159
Al11 -0.00050 -0.00005 -0.00309
Al12 0.00044 -0.00045 -0.00146
S1 -0.00049 0.00236 -0.00115
S2 -0.00044 -0.00072 0.00227
S3 -0.00002 -0.00045 -0.00123
S4 0.00024 -0.00072 0.00296
S5 -0.00048 -0.00092 -0.00168
S6 0.00055 -0.00002 0.00196
S7 0.00046 -0.00239 0.00232
S8 -0.00037 -0.00134 0.00263
S9 -0.00134 -0.00439 0.00776
S10 0.00023 -0.00021 0.00271
S11 -0.00060 0.00334 0.00340
S12 -0.00037 0.00048 0.00210
Cl1 0.00101 -0.00084 -0.00397
Cl2 0.00009 -0.00185 0.00638
Cl3 -0.00076 0.00055 0.00134
Cl4 -0.00107 0.00152 0.00287
Cl5 0.00067 0.00092 -0.00262
Cl6 0.00167 0.00034 -0.00312
Cl7 -0.00116 0.00067 -0.00260
Cl8 0.00051 -0.00037 -0.00020
Cl9 -0.00039 -0.00012 -0.00288
Cl10 0.00231 0.00029 0.00304
Cl11 -0.01228 -0.00744 -0.04475
Cl12 0.00149 0.00182 -0.00075
Ca1 0.00083 0.00070 -0.00494
Ca2 -0.00066 -0.00167 0.00255
Ca3 0.00848 0.00417 0.00968
Ca4 -0.00146 -0.00300 0.00196
Ca5 0.00169 -0.00128 -0.00005
Ca6 0.00094 0.00173 0.00658
Ca7 -0.00105 -0.00035 -0.00175
Ca8 -0.00138 -0.00145 0.00282
Ca9 -0.00072 -0.00004 -0.00240
Ca10 -0.00244 -0.00017 0.00952
Ca11 0.00028 0.00198 -0.00277
Ca12 0.00628 0.00668 0.00874

Cl11 moved by 0.00205 0.00226 -0.01469; energy -59130.444944
O1 -0.00264 0.00139 0.00031
O2 0.00040 -0.00081 -0.00167
O3 0.00295 0.00244 -0.00666
O4 0.00164 0.00155 -0.00125
O5 -0.00300 0.00165 -0.00312
O6 -0.00038 -0.00128 -0.00177
O7 -0.00144 0.00222 0.00137
O8 -0.00023 0.00081 -0.00383
O9 0.00020 -0.00026 -0.00116
O10 -0.00174 0.00003 -0.00081
O11 0.00108 -0.00069 -0.00109
O12 -0.00261 0.00046 -0.00145
Al1 -0.00309 0.00124 0.00322
Al2 -0.00254 0.00010 0.00185
Al3 -0.00040 -0.00139 0.00279
Al4 0.00165 -0.00139 0.00267
Al5 0.00143 -0.00107 -0.00206
Al6 0.00112 -0.00126 0.00417
Al7 0.00396 -0.00099 0.00112
Al8 -0.00089 0.00164 0.00466
Al9 0.00045 0.00002 0.00160
Al10 0.00479 -0.00186 0.00713
Al11 -0.00080 0.00052 0.00069
Al12 0.00049 -0.00035 0.00428
S1 0.00017 0.00036 -0.00170
S2 -0.00033 -0.00081 -0.00084
S3 0.00056 0.00045 -0.00037
S4 0.00064 -0.00072 -0.00108
S5 -0.00145 0.00030 -0.00110
S6 0.00059 -0.00062 -0.00028
S7 -0.00155 -0.00065 -0.00236
S8 -0.00027 -0.00123 -0.00007
S9 0.00193 0.00192 -0.01168
S10 0.00023 -0.00061 -0.00087
S11 0.00023 -0.00325 -0.00378
S12 -0.00047 0.00042 0.00000
Cl1 -0.00020 0.00106 0.00335
Cl2 -0.00211 0.00104 -0.00277
Cl3 -0.00065 0.00056 0.00087
Cl4 -0.00089 -0.00196 -0.00087
Cl5 0.00067 0.00048 -0.00085
Cl6 0.00146 -0.00172 0.00280
Cl7 -0.00090 0.00032 0.00010
Cl8 0.00074 0.00067 -0.00138
Cl9 0.00006 0.00135 -0.00027
Cl10 -0.00130 -0.00149 -0.00152
Cl11 0.01113 0.00555 0.04624
Cl12 0.00118 0.00105 -0.00140
Ca1 -0.00069 0.00035 0.00110
Ca2 -0.00083 -0.00043 -0.00146
Ca3 -0.00720 0.00059 -0.01384
Ca4 -0.00161 -0.00013 0.00001
Ca5 0.00173 -0.00111 0.00165
Ca6 0.00237 -0.00026 -0.00460
Ca7 -0.00093 -0.00114 0.00037
Ca8 -0.00131 -0.00100 -0.00111
Ca9 -0.00068 0.00129 0.00133
Ca10 0.00201 0.00067 -0.00943
Ca11 0.00157 0.00119 0.00177
Ca12 -0.00430 -0.00521 -0.00697

Cl12 moved by 0.01500 0.00000 0.00000; energy -59130.444865
O1 -0.00260 0.00114 0.00094
O2 0.00051 0.00020 0.00100
O3 0.00211 0.00265 -0.00296
O4 0.00231 0.00185 0.00106
O5 -0.00257 0.00064 -0.00079
O6 -0.00067 -0.00038 0.00064
O7 -0.00167 0.00217 0.00286
O8 -0.00028 -0.00008 -0.00195
O9 -0.00034 -0.00021 0.00085
O10 -0.00129 -0.00028 0.00095
O11 0.00022 -0.00118 0.00071
O12 -0.00174 0.00115 0.00062
Al1 -0.00226 0.00026 -0.00051
Al2 -0.00223 -0.00054 -0.00041
Al3 -0.00010 -0.00062 -0.00088
Al4 0.00120 -0.00095 0.00099
Al5 0.00151 -0.00059 -0.00385
Al6 0.00173 -0.00088 0.00260
Al7 0.00339 -0.00145 -0.00209
Al8 -0.00008 0.00221 0.00125
Al9 0.00026 0.00080 -0.00169
Al10 0.00257 -0.00289 0.00221
Al11 0.00072 0.00053 -0.00370
Al12 0.00055 -0.00055 0.00067
S1 -0.00008 0.00134 -0.00097
S2 0.00209 -0.00050 0.00213
S3 0.00030 -0.00005 -0.00025
S4 0.00011 -0.00068 0.00087
S5 -0.00098 -0.00031 -0.00084
S6 -0.00042 0.00026 -0.00164
S7 -0.00051 -0.00148 0.00033
S8 -0.00149 -0.00157 0.00146
S9 0.00033 -0.00112 -0.00173
S10 0.00051 -0.00080 0.00110
S11 -0.00019 -0.00002 0.00016
S12 0.00272 -0.00009 0.00554
Cl1 0.00030 0.00014 -0.00033
Cl2 -0.00124 0.00004 0.00145
Cl3 0.01320 -0.00235 0.00033
Cl4 0.00096 0.00882 0.00217
Cl5 0.00005 -0.00006 -0.00033
Cl6 0.00079 -0.00042 0.00009
Cl7 0.00101 0.00119 0.00054
Cl8 0.00016 0.00140 -0.00097
Cl9 -0.00012 0.00045 -0.00149
Cl10 0.00090 -0.00179 0.00019
Cl11 -0.00105 -0.00094 0.00103
Cl12 -0.05601 -0.02492 -0.02643
Ca1 -0.00132 -0.00058 -0.00102
Ca2 -0.00098 -0.00079 -0.00012
Ca3 0.00226 0.00204 -0.00178
Ca4 0.01262 0.00225 0.01394
Ca5 0.00698 -0.00141 -0.00071
Ca6 0.00183 0.00055 0.00021
Ca7 0.01261 0.01309 0.00924
Ca8 -0.00129 -0.00099 0.00068
Ca9 0.00236 0.00378 -0.00170
Ca10 0.00004 0.00014 -0.00035
Ca11 0.00136 0.00162 -0.00003
Ca12 0.00094 0.00076 0.00072

Cl12 moved by -0.01500 0.00000 0.00000; energy -59130.444828
O1 -0.00269 0.00132 0.00145
O2 0.00028 -0.00052 -0.00056
O3 0.00222 0.00245 -0.00360
O4 0.00109 0.00200 -0.00162
O5 -0.00250 0.00078 -0.00159
O6 0.00041 -0.00052 -0.00051
O7 -0.00162 0.00274 0.00216
O8 -0.00033 -0.00031 -0.00251
O9 -0.00022 -0.00021 -0.00023
O10 -0.00185 -0.00034 0.00014
O11 0.00142 -0.00043 -0.00091
O12 -0.00192 0.00099 0.00002
Al1 -0.00311 0.00093 0.00134
Al2 -0.00175 -0.00015 0.00117
Al3 0.00039 -0.00025 -0.00027
Al4 0.00207 -0.00154 0.00249
Al5 0.00058 -0.00241 -0.00388
Al6 0.00111 -0.00073 0.00397
Al7 0.00409 -0.00158 -0.00040
Al8 -0.00011 0.00260 0.00253
Al9 0.00030 0.00018 -0.00025
Al10 0.00269 -0.00277 0.00333
Al11 -0.00203 -0.00007 0.00132
Al12 0.00038 -0.00025 0.00213
S1 -0.00021 0.00138 -0.00186
S2 -0.00288 -0.00105 -0.00072
S3 0.00024 0.00005 -0.00134
S4 0.00076 -0.00077 0.00102
S5 -0.00095 -0.00032 -0.00194
S6 0.00152 -0.00089 0.00339
S7 -0.00060 -0.00155 -0.00037
S8 0.00084 -0.00099 0.00114
S9 0.00035 -0.00126 -0.00241
S10 -0.00005 -0.00002 0.00075
S11 -0.00018 0.00005 -0.00056
S12 -0.00357 0.00103 -0.00351
Cl1 0.00048 0.00008 -0.00031
Cl2 -0.00075 -0.00089 0.00225
Cl3 -0.01447 0.00339 0.00191
Cl4 -0.00295 -0.00915 -0.00011
Cl5 0.00127 0.00146 -0.00315
Cl6 0.00229 -0.00103 -0.00045
Cl7 -0.00305 -0.00020 -0.00304
Cl8 0.00110 -0.00110 -0.00061
Cl9 -0.00020 0.00080 -0.00165
Cl10 0.00014 0.00061 0.00135
Cl11 -0.00103 -0.00124 0.00066
Cl12 0.05821 0.02845 0.02445
Ca1 0.00148 0.00165 -0.00285
Ca2 -0.00050 -0.00132 0.00120
Ca3 -0.00048 0.00292 -0.00198
Ca4 -0.01511 -0.00516 -0.01111
Ca5 -0.00302 -0.00115 0.00185
Ca6 0.00141 0.00116 0.00161
Ca7 -0.01522 -0.01540 -0.01117
Ca8 -0.00141 -0.00146 0.00103
Ca9 -0.00382 -0.00248 0.00056
Ca10 -0.00004 0.00023 0.00009
Ca11 0.00049 0.00156 -0.00099
Ca12 0.00101 0.00069 0.00115

Cl12 moved by -0.00317 0.01466 0.00001; energy -59130.445039
O1 -0.00279 0.00129 0.00040
O2 -0.00004 0.00078 0.00159
O3 0.00212 0.00358 -0.00311
O4 0.00173 0.00154 -0.00069
O5 -0.00245 0.00122 -0.00132
O6 -0.00004 -0.00125 -0.00007
O7 -0.00202 0.00110 0.00319
O8 -0.00038 0.00018 -0.00238
O9 -0.00035 -0.00067 0.00090
O10 -0.00149 -0.00013 0.00031
O11 0.00077 -0.00084 -0.00018
O12 -0.00114 0.00133 0.00186
Al1 -0.00221 -0.00009 -0.00126
Al2 -0.00181 0.00039 0.00013
Al3 0.00000 -0.00107 0.00010
Al4 0.00143 -0.00132 0.00208
Al5 0.00170 0.00059 -0.00325
Al6 0.00156 -0.00103 0.00343
Al7 0.00468 -0.00100 -0.00450
Al8 -0.00017 0.00157 0.00134
Al9 0.00020 0.00037 -0.00044
Al10 0.00241 -0.00367 0.00223
Al11 -0.00113 0.00042 -0.00073
Al12 0.00027 0.00034 0.00082
S1 -0.00015 0.00134 -0.00135
S2 0.00042 0.00056 0.00255
S3 0.00033 -0.00011 -0.00086
S4 0.00074 0.00035 0.00012
S5 -0.00101 -0.00038 -0.00137
S6 0.00190 -0.00212 -0.00275
S7 -0.00049 -0.00139 0.00033
S8 -0.00174 0.00075 0.00660
S9 0.00037 -0.00104 -0.00172
S10 -0.00032 0.00082 0.00030
S11 -0.00018 0.00000 0.00001
S12 -0.00206 -0.00138 -0.00025
Cl1 0.00015 0.00051 -0.00003
Cl2 -0.00123 0.00090 0.00135
Cl3 -0.00437 -0.00063 0.00022
Cl4 0.00646 0.01205 0.00351
Cl5 0.00024 0.00026 -0.00323
Cl6 0.00170 -0.00075 0.00112
Cl7 -0.00086 0.00035 -0.00090
Cl8 0.00135 0.00424 -0.00038
Cl9 -0.00018 0.00051 -0.00176
Cl10 -0.00042 0.00165 0.00101
Cl11 -0.00089 -0.00072 0.00127
Cl12 -0.01248 -0.03607 -0.01354
Ca1 -0.00087 -0.00277 -0.00084
Ca2 -0.00056 -0.00079 0.00089
Ca3 0.00142 0.00019 -0.00335
Ca4 -0.00148 0.00248 0.00221
Ca5 0.00055 0.00499 0.00136
Ca6 0.00144 0.00074 0.00030
Ca7 0.00991 0.01262 0.00630
Ca8 -0.00141 -0.00023 0.00065
Ca9 0.00007 0.00042 0.00185
Ca10 0.00008 -0.00004 -0.00044
Ca11 0.00180 -0.00130 -0.00044
Ca12 0.00092 0.00032 0.00080

Cl12 moved by 0.00317 -0.01466 -0.00001; energy -59130.445008
O1 -0.00250 0.00118 0.00198
O2 0.00083 -0.00110 -0.00115
O3 0.00221 0.00153 -0.00345
O4 0.00169 0.00231 0.00014
O5 -0.00262 0.00020 -0.00107
O6 -0.00023 0.00035 0.00020
O7 -0.00127 0.00380 0.00182
O8 -0.00023 -0.00057 -0.00209
O9 -0.00021 0.00026 -0.00028
O10 -0.00165 -0.00050 0.00076
O11 0.00087 -0.00078 -0.00002
O12 -0.00253 0.00081 -0.00124
Al1 -0.00315 0.00127 0.00207
Al2 -0.00219 -0.00108 0.00063
Al3 0.00029 0.00020 -0.00124
Al4 0.00184 -0.00117 0.00142
Al5 0.00040 -0.00359 -0.00447
Al6 0.00128 -0.00057 0.00314
Al7 0.00279 -0.00204 0.00202
Al8 -0.00003 0.00323 0.00246
Al9 0.00035 0.00063 -0.00148
Al10 0.00285 -0.00199 0.00331
Al11 -0.00016 0.00004 -0.00167
Al12 0.00066 -0.00115 0.00198
S1 -0.00015 0.00138 -0.00149
S2 -0.00120 -0.00208 -0.00111
S3 0.00022 0.00011 -0.00074
S4 0.00015 -0.00179 0.00176
S5 -0.00093 -0.00025 -0.00141
S6 -0.00075 0.00145 0.00446
S7 -0.00062 -0.00165 -0.00037
S8 0.00110 -0.00335 -0.00410
S9 0.00030 -0.00134 -0.00243
S10 0.00077 -0.00163 0.00152
S11 -0.00019 0.00003 -0.00041
S12 0.00123 0.00227 0.00237
Cl1 0.00063 -0.00028 -0.00060
Cl2 -0.00076 -0.00174 0.00235
Cl3 0.00297 0.00177 0.00200
Cl4 -0.00820 -0.01219 -0.00141
Cl5 0.00110 0.00115 -0.00025
Cl6 0.00139 -0.00071 -0.00145
Cl7 -0.00122 0.00061 -0.00163
Cl8 -0.00011 -0.00400 -0.00121
Cl9 -0.00014 0.00074 -0.00139
Cl10 0.00144 -0.00280 0.00054
Cl11 -0.00119 -0.00145 0.00042
Cl12 0.01550 0.03857 0.01205
Ca1 0.00104 0.00382 -0.00301
Ca2 -0.00093 -0.00133 0.00020
Ca3 0.00036 0.00476 -0.00043
Ca4 -0.00168 -0.00562 -0.00030
Ca5 0.00297 -0.00739 0.00010
Ca6 0.00180 0.00098 0.00154
Ca7 -0.01232 -0.01426 -0.00795
Ca8 -0.00128 -0.00221 0.00107
Ca9 -0.00158 0.00114 -0.00315
Ca10 -0.00008 0.00040 0.00018
Ca11 0.00003 0.00447 -0.00057
Ca12 0.00103 0.00112 0.00107

Cl12 moved by -0.00205 -0.00226 0.01469; energy -59130.444935
O1 -0.00248 0.00012 0.00480
O2 0.00002 0.00058 0.00167
O3 0.00197 0.00271 -0.00232
O4 0.00182 0.00196 0.00186
O5 -0.00264 0.00053 -0.00026
O6 0.00047 0.00033 0.00185
O7 -0.00226 0.00310 0.00430
O8 0.00007 -0.00047 -0.00118
O9 -0.00036 -0.00023 0.00155
O10 -0.00193 -0.00083 0.00174
O11 0.00076 -0.00165 0.00132
O12 -0.00110 0.00142 0.00205
Al1 -0.00242 0.00032 -0.00101
Al2 -0.00165 -0.00081 -0.00226
Al3 0.00006 0.00052 -0.00164
Al4 0.00253 -0.00029 -0.00164
Al5 -0.00023 -0.00354 -0.00815
Al6 0.00069 0.00010 0.00048
Al7 0.00418 -0.00167 -0.00401
Al8 -0.00023 0.00221 0.00000
Al9 0.00043 0.00122 -0.00183
Al10 0.00234 -0.00324 0.00101
Al11 -0.00050 0.00058 -0.00402
Al12 0.00016 -0.00082 -0.00093
S1 -0.00008 0.00129 0.00011
S2 -0.00068 0.00029 0.00107
S3 0.00018 -0.00014 0.00126
S4 0.00019 -0.00131 0.00034
S5 -0.00082 -0.00027 0.00041
S6 -0.00143 -0.00263 0.01090
S7 -0.00044 -0.00155 0.00104
S8 -0.00104 0.00157 0.00471
S9 0.00040 -0.00101 -0.00096
S10 0.00071 -0.00100 0.00059
S11 -0.00015 -0.00015 0.00116
S12 0.00088 -0.00012 0.00342
Cl1 0.00034 0.00010 -0.00008
Cl2 -0.00099 -0.00018 0.00095
Cl3 -0.00007 -0.00037 -0.00261
Cl4 -0.00081 0.00086 -0.00204
Cl5 0.00178 -0.00081 0.00290
Cl6 0.00148 0.00096 0.00167
Cl7 0.00084 0.00143 0.00111
Cl8 0.00042 -0.00051 -0.00207
Cl9 -0.00030 0.00011 -0.00098
Cl10 0.00037 -0.00039 -0.00057
Cl11 -0.00089 -0.00072 0.00117
Cl12 -0.01224 -0.00660 -0.04742
Ca1 0.00006 0.00026 0.00003
Ca2 -0.00143 -0.00068 -0.00174
Ca3 0.00095 0.00102 -0.00092
Ca4 0.00760 0.00054 0.01417
Ca5 -0.00055 -0.00152 0.01054
Ca6 0.00157 0.00020 -0.00093
Ca7 0.00482 0.00552 0.00704
Ca8 -0.00062 -0.00107 -0.00215
Ca9 -0.00163 0.00248 0.00418
Ca10 -0.00001 0.00013 -0.00098
Ca11 0.00094 0.00094 0.00144
Ca12 0.00092 0.00115 -0.00015

Cl12 moved by 0.00205 0.00226 -0.01469; energy -59130.444977
O1 -0.00283 0.00234 -0.00245
O2 0.00078 -0.00089 -0.00122
O3 0.00236 0.00240 -0.00422
O4 0.00161 0.00188 -0.00240
O5 -0.00243 0.00090 -0.00211
O6 -0.00074 -0.00123 -0.00171
O7 -0.00104 0.00179 0.00073
O8 -0.00068 0.00009 -0.00328
O9 -0.00020 -0.00019 -0.00091
O10 -0.00120 0.00022 -0.00066
O11 0.00087 0.00003 -0.00151
O12 -0.00256 0.00072 -0.00140
Al1 -0.00294 0.00086 0.00179
Al2 -0.00235 0.00013 0.00300
Al3 0.00023 -0.00141 0.00047
Al4 0.00072 -0.00221 0.00512
Al5 0.00235 0.00059 0.00043
Al6 0.00216 -0.00172 0.00607
Al7 0.00330 -0.00137 0.00150
Al8 0.00003 0.00259 0.00377
Al9 0.00012 -0.00024 -0.00012
Al10 0.00292 -0.00242 0.00451
Al11 -0.00080 -0.00010 0.00159
Al12 0.00078 0.00002 0.00372
S1 -0.00022 0.00143 -0.00293
S2 -0.00008 -0.00182 0.00039
S3 0.00036 0.00014 -0.00284
S4 0.00069 -0.00013 0.00156
S5 -0.00112 -0.00035 -0.00318
S6 0.00265 0.00208 -0.00945
S7 -0.00067 -0.00148 -0.00107
S8 0.00040 -0.00419 -0.00217
S9 0.00027 -0.00136 -0.00317
S10 -0.00025 0.00018 0.00126
S11 -0.00022 0.00018 -0.00155
S12 -0.00173 0.00103 -0.00132
Cl1 0.00045 0.00012 -0.00056
Cl2 -0.00100 -0.00067 0.00275
Cl3 -0.00138 0.00148 0.00479
Cl4 -0.00119 -0.00134 0.00405
Cl5 -0.00040 0.00217 -0.00628
Cl6 0.00162 -0.00238 -0.00198
Cl7 -0.00288 -0.00044 -0.00360
Cl8 0.00083 0.00082 0.00049
Cl9 -0.00003 0.00114 -0.00216
Cl10 0.00067 -0.00080 0.00210
Cl11 -0.00118 -0.00145 0.00052
Cl12 0.01389 0.00922 0.04545
Ca1 0.00009 0.00080 -0.00390
Ca2 -0.00006 -0.00143 0.00281
Ca3 0.00083 0.00392 -0.00281
Ca4 -0.01013 -0.00347 -0.01174
Ca5 0.00443 -0.00101 -0.00932
Ca6 0.00167 0.00150 0.00275
Ca7 -0.00682 -0.00702 -0.00831
Ca8 -0.00206 -0.00138 0.00383
Ca9 0.00017 -0.00104 -0.00540
Ca10 0.00001 0.00024 0.00072
Ca11 0.00090 0.00222 -0.00247
Ca12 0.00103 0.00030 0.00201

Ca1 moved by 0.01500 0.00000 0.00000; energy -59130.444622
O1 -0.00269 0.00117 0.00095
O2 -0.00104 0.00029 -0.00038
O3 0.00546 0.00350 -0.00531
O4 0.00213 0.00226 0.00010
O5 -0.00318 -0.00088 0.00289
O6 -0.00058 -0.00019 0.00029
O7 -0.00205 0.00212 0.00271
O8 -0.00221 -0.00053 -0.00578
O9 -0.00006 0.00026 -0.00034
O10 0.00277 -0.00007 0.00162
O11 -0.00083 0.00127 0.00272
O12 -0.00134 0.00094 0.00077
Al1 -0.00299 -0.00060 0.00261
Al2 -0.00190 -0.00082 0.00043
Al3 -0.00652 0.00009 0.00772
Al4 0.00113 -0.00144 0.00140
Al5 0.00167 -0.00096 -0.00311
Al6 0.00327 0.00036 0.00296
Al7 0.00502 -0.00142 -0.00256
Al8 0.00231 0.00225 0.00198
Al9 -0.00144 -0.00206 -0.01089
Al10 0.00050 -0.00187 0.00221
Al11 -0.00068 -0.00115 -0.00206
Al12 -0.00002 -0.00052 0.00111
S1 -0.00015 0.00138 -0.00141
S2 -0.00037 0.00151 -0.00028
S3 0.00032 -0.00002 -0.00054
S4 0.01984 0.00306 0.01456
S5 -0.00121 -0.00044 -0.00117
S6 0.00012 -0.00179 0.00061
S7 -0.00076 -0.00162 0.00013
S8 -0.00161 -0.00217 0.00245
S9 0.00061 -0.00129 -0.00199
S10 0.01690 -0.00295 -0.01394
S11 -0.00015 0.00005 -0.00005
S12 -0.00007 0.00211 0.00140
Cl1 -0.00045 0.00002 -0.00071
Cl2 0.00492 -0.00655 -0.00261
Cl3 0.00002 0.00070 0.00080
Cl4 0.00541 0.00785 -0.00378
Cl5 0.00038 0.00037 -0.00147
Cl6 0.00071 -0.00111 0.00049
Cl7 -0.00043 0.00059 -0.00107
Cl8 0.01201 0.01149 0.00586
Cl9 0.00000 0.00070 -0.00153
Cl10 -0.00218 -0.00202 0.00109
Cl11 -0.00094 -0.00113 0.00163
Cl12 -0.00007 0.00016 -0.00149
Ca1 -0.08713 -0.02177 0.00734
Ca2 -0.00073 -0.00115 0.00037
Ca3 0.01116 0.00682 -0.00437
Ca4 -0.00169 0.00147 -0.00074
Ca5 0.00202 -0.00109 0.00100
Ca6 0.00140 0.00111 0.00055
Ca7 -0.00422 0.00180 -0.00246
Ca8 -0.00123 -0.00114 0.00076
Ca9 0.00960 -0.00018 -0.00256
Ca10 0.00046 0.00010 -0.00011
Ca11 0.02036 0.00251 0.00021
Ca12 0.00042 0.00063 0.00096

Ca1 moved by -0.01500 0.00000 0.00000; energy -59130.444618
O1 -0.00260 0.00130 0.00142
O2 0.00184 -0.00061 0.00082
O3 -0.00114 0.00158 -0.00123
O4 0.00129 0.00159 -0.00065
O5 -0.00191 0.00230 -0.00526
O6 0.00031 -0.00071 -0.00015
O7 -0.00124 0.00278 0.00231
O8 0.00161 0.00014 0.00130
O9 -0.00049 -0.00068 0.00097
O10 -0.00590 -0.00053 -0.00051
O11 0.00246 -0.00290 -0.00293
O12 -0.00233 0.00120 -0.00014
Al1 -0.00238 0.00180 -0.00181
Al2 -0.00209 0.00013 0.00033
Al3 0.00678 -0.00097 -0.00891
Al4 0.00213 -0.00107 0.00207
Al5 0.00043 -0.00202 -0.00462
Al6 -0.00043 -0.00197 0.00361
Al7 0.00246 -0.00161 0.00008
Al8 -0.00250 0.00255 0.00181
Al9 0.00207 0.00304 0.00893
Al10 0.00476 -0.00378 0.00331
Al11 -0.00061 0.00162 -0.00035
Al12 0.00096 -0.00028 0.00169
S1 -0.00014 0.00134 -0.00142
S2 -0.00043 -0.00305 0.00171
S3 0.00022 0.00002 -0.00104
S4 -0.01976 -0.00470 -0.01362
S5 -0.00073 -0.00018 -0.00161
S6 0.00102 0.00117 0.00107
S7 -0.00036 -0.00141 -0.00017
S8 0.00097 -0.00041 0.00011
S9 0.00006 -0.00109 -0.00214
S10 -0.01585 0.00194 0.01489
S11 -0.00021 -0.00002 -0.00035
S12 -0.00076 -0.00119 0.00071
Cl1 0.00124 0.00020 0.00007
Cl2 -0.00761 0.00614 0.00673
Cl3 -0.00143 0.00041 0.00141
Cl4 -0.00750 -0.00859 0.00603
Cl5 0.00096 0.00103 -0.00200
Cl6 0.00237 -0.00033 -0.00083
Cl7 -0.00162 0.00039 -0.00144
Cl8 -0.01048 -0.01062 -0.00725
Cl9 -0.00032 0.00055 -0.00162
Cl10 0.00365 0.00060 0.00064
Cl11 -0.00115 -0.00104 0.00006
Cl12 0.00273 0.00272 -0.00068
Ca1 0.08760 0.02272 -0.01031
Ca2 -0.00076 -0.00097 0.00071
Ca3 -0.00937 -0.00189 0.00067
Ca4 -0.00139 -0.00459 0.00273
Ca5 0.00139 -0.00130 0.00060
Ca6 0.00184 0.00060 0.00128
Ca7 0.00225 -0.00332 0.00110
Ca8 -0.00146 -0.00131 0.00093
Ca9 -0.01099 0.00136 0.00146
Ca10 -0.00046 0.00027 -0.00015
Ca11 -0.01851 0.00082 -0.00129
Ca12 0.00153 0.00082 0.00090

Ca1 moved by -0.00317 0.01466 0.00001; energy -59130.444843
O1 -0.00261 0.00092 0.00082
O2 0.00110 0.00190 0.00207
O3 0.00173 0.00484 -0.00238
O4 0.00156 0.00104 -0.00067
O5 -0.00241 0.00209 -0.00343
O6 0.00008 -0.00181 -0.00057
O7 -0.00171 0.00083 0.00364
O8 0.00002 0.00004 -0.00235
O9 -0.00075 -0.00112 0.00231
O10 -0.00254 -0.00045 -0.00047
O11 0.00108 -0.00145 -0.00062
O12 -0.00157 0.00170 0.00147
Al1 -0.00245 -0.00231 -0.00521
Al2 -0.00197 0.00093 -0.00029
Al3 0.00051 -0.00134 0.00019
Al4 0.00163 -0.00066 0.00218
Al5 0.00087 0.00079 -0.00320
Al6 0.00109 -0.00087 0.00358
Al7 0.00328 -0.00243 -0.00450
Al8 -0.00092 0.00090 0.00188
Al9 0.00056 0.00238 0.00295
Al10 0.00347 -0.00434 0.00232
Al11 -0.00064 0.00102 -0.00007
Al12 0.00091 0.00054 0.00077
S1 -0.00016 0.00118 -0.00128
S2 0.00234 -0.00379 0.00573
S3 0.00031 -0.00021 -0.00079
S4 -0.00122 0.00264 0.00010
S5 -0.00094 -0.00047 -0.00135
S6 0.00086 -0.00159 -0.00038
S7 -0.00038 -0.00107 0.00007
S8 -0.00040 -0.00233 0.00363
S9 0.00016 -0.00079 -0.00180
S10 -0.00695 0.00394 0.00906
S11 -0.00023 -0.00009 -0.00007
S12 -0.00063 -0.00243 0.00012
Cl1 0.00004 0.00116 -0.00046
Cl2 -0.00737 0.01223 0.00588
Cl3 0.00050 -0.00202 0.00017
Cl4 0.00702 0.01711 -0.00664
Cl5 0.00049 -0.00035 -0.00165
Cl6 0.00118 -0.00129 0.00153
Cl7 -0.00078 -0.00015 -0.00029
Cl8 0.01232 0.02193 0.00945
Cl9 -0.00015 -0.00009 -0.00210
Cl10 0.00125 0.00585 0.00022
Cl11 -0.00083 -0.00003 0.00104
Cl12 0.00053 -0.00182 -0.00196
Ca1 -0.00327 -0.06025 -0.01261
Ca2 -0.00086 -0.00031 0.00080
Ca3 -0.00053 -0.00845 -0.00427
Ca4 -0.00179 0.00475 -0.00099
Ca5 0.00142 0.00415 0.00169
Ca6 0.00162 0.00023 0.00005
Ca7 -0.00120 0.00981 -0.00221
Ca8 -0.00128 0.00026 0.00058
Ca9 -0.00222 0.00333 0.00480
Ca10 0.00011 -0.00019 -0.00002
Ca11 -0.00022 -0.00434 -0.00813
Ca12 0.00093 0.00034 0.00160

Ca1 moved by 0.00317 -0.01466 -0.00001; energy -59130.444829
O1 -0.00268 0.00152 0.00156
O2 -0.00029 -0.00217 -0.00161
O3 0.00260 0.00032 -0.00419
O4 0.00185 0.00279 0.00012
O5 -0.00266 -0.00064 0.00102
O6 -0.00035 0.00090 0.00072
O7 -0.00158 0.00406 0.00139
O8 -0.00064 -0.00043 -0.00217
O9 0.00020 0.00070 -0.00166
O10 -0.00060 -0.00020 0.00151
O11 0.00056 -0.00022 0.00041
O12 -0.00209 0.00045 -0.00083
Al1 -0.00290 0.00342 0.00594
Al2 -0.00203 -0.00161 0.00103
Al3 -0.00026 0.00046 -0.00124
Al4 0.00163 -0.00181 0.00131
Al5 0.00123 -0.00376 -0.00454
Al6 0.00175 -0.00072 0.00300
Al7 0.00419 -0.00062 0.00199
Al8 0.00073 0.00387 0.00193
Al9 0.00002 -0.00137 -0.00480
Al10 0.00179 -0.00134 0.00322
Al11 -0.00065 -0.00051 -0.00237
Al12 0.00003 -0.00134 0.00202
S1 -0.00014 0.00153 -0.00155
S2 -0.00305 0.00223 -0.00420
S3 0.00023 0.00021 -0.00081
S4 0.00222 -0.00406 0.00190
S5 -0.00099 -0.00015 -0.00144
S6 0.00029 0.00093 0.00208
S7 -0.00073 -0.00195 -0.00011
S8 -0.00024 -0.00024 -0.00106
S9 0.00051 -0.00158 -0.00234
S10 0.00745 -0.00469 -0.00731
S11 -0.00014 0.00012 -0.00032
S12 -0.00022 0.00332 0.00202
Cl1 0.00074 -0.00094 -0.00019
Cl2 0.00489 -0.01285 -0.00186
Cl3 -0.00190 0.00313 0.00202
Cl4 -0.00953 -0.01816 0.00918
Cl5 0.00085 0.00175 -0.00183
Cl6 0.00190 -0.00016 -0.00187
Cl7 -0.00127 0.00113 -0.00223
Cl8 -0.01032 -0.02075 -0.01062
Cl9 -0.00017 0.00134 -0.00105
Cl10 0.00007 -0.00720 0.00147
Cl11 -0.00125 -0.00214 0.00064
Cl12 0.00213 0.00469 -0.00020
Ca1 0.00322 0.06093 0.00723
Ca2 -0.00062 -0.00180 0.00028
Ca3 0.00233 0.01339 0.00051
Ca4 -0.00131 -0.00788 0.00300
Ca5 0.00198 -0.00653 -0.00009
Ca6 0.00162 0.00148 0.00178
Ca7 -0.00074 -0.01121 0.00085
Ca8 -0.00141 -0.00271 0.00113
Ca9 0.00086 -0.00203 -0.00592
Ca10 -0.00011 0.00055 -0.00024
Ca11 0.00200 0.00741 0.00707
Ca12 0.00102 0.00110 0.00026

Ca1 moved by -0.00205 -0.00226 0.01469; energy -59130.444680
O1 -0.00252 0.00077 -0.00023
O2 -0.00018 0.00095 -0.00165
O3 0.00221 0.00487 -0.00735
O4 0.00120 0.00099 -0.00185
O5 -0.00186 0.00276 -0.00643
O6 -0.00031 -0.00126 -0.00112
O7 -0.00143 0.00262 0.00116
O8 -0.00111 -0.00037 -0.00578
O9 -0.00006 0.00090 -0.00167
O10 -0.00289 -0.00292 -0.00451
O11 0.00209 -0.00390 -0.00389
O12 -0.00200 0.00219 -0.00120
Al1 -0.00205 -0.00260 0.00322
Al2 -0.00191 -0.00043 0.00341
Al3 0.00211 0.00007 0.00884
Al4 0.00182 0.00075 0.00603
Al5 0.00107 -0.00109 -0.00217
Al6 0.00092 0.00031 0.00772
Al7 0.00426 -0.00303 0.00007
Al8 -0.00071 0.00079 0.00686
Al9 0.00056 0.00328 0.01160
Al10 0.00283 -0.00449 0.00807
Al11 -0.00017 0.00267 -0.00038
Al12 0.00051 -0.00094 0.00439
S1 -0.00040 0.00107 -0.00337
S2 -0.00179 0.00275 0.00175
S3 0.00027 -0.00006 -0.00333
S4 0.01385 0.00225 0.02089
S5 -0.00106 -0.00061 -0.00401
S6 0.00078 -0.00152 0.00136
S7 -0.00066 -0.00061 -0.00282
S8 -0.00081 0.00013 0.00303
S9 0.00001 -0.00075 -0.00515
S10 -0.01817 0.00304 0.02378
S11 -0.00001 -0.00008 -0.00229
S12 -0.00030 -0.00129 0.00277
Cl1 0.00091 -0.00074 -0.00301
Cl2 -0.00334 0.00154 0.01203
Cl3 -0.00136 0.00124 0.00325
Cl4 -0.00999 -0.01386 0.01259
Cl5 0.00089 0.00114 -0.00287
Cl6 0.00185 0.00071 -0.00226
Cl7 -0.00149 0.00111 -0.00295
Cl8 0.00201 0.00237 0.00607
Cl9 -0.00007 0.00029 -0.00248
Cl10 0.00045 -0.00117 0.00782
Cl11 -0.00125 -0.00148 -0.00241
Cl12 0.00259 0.00344 0.00141
Ca1 0.02413 0.00629 -0.07457
Ca2 -0.00082 -0.00082 0.00243
Ca3 -0.00344 0.00226 0.00505
Ca4 -0.00140 -0.00676 0.00317
Ca5 0.00234 -0.00234 -0.00340
Ca6 0.00175 0.00034 0.00417
Ca7 -0.00232 -0.00155 -0.00623
Ca8 -0.00143 -0.00174 0.00331
Ca9 -0.00282 0.00507 -0.01216
Ca10 -0.00020 0.00001 0.00306
Ca11 -0.00236 -0.00426 -0.01218
Ca12 0.00124 0.00168 0.00439

Ca1 moved by 0.00205 0.00226 -0.01469; energy -59130.444734
O1 -0.00277 0.00170 0.00259
O2 0.00097 -0.00126 0.00209
O3 0.00213 0.00023 0.00081
O4 0.00221 0.00286 0.00130
O5 -0.00323 -0.00132 0.00406
O6 0.00004 0.00035 0.00125
O7 -0.00185 0.00227 0.00386
O8 0.00050 -0.00001 0.00130
O9 -0.00049 -0.00132 0.00230
O10 -0.00023 0.00231 0.00560
O11 -0.00046 0.00227 0.00368
O12 -0.00167 -0.00006 0.00183
Al1 -0.00333 0.00382 -0.00242
Al2 -0.00209 -0.00026 -0.00265
Al3 -0.00190 -0.00098 -0.01002
Al4 0.00144 -0.00325 -0.00255
Al5 0.00103 -0.00189 -0.00555
Al6 0.00192 -0.00192 -0.00115
Al7 0.00322 0.00000 -0.00255
Al8 0.00052 0.00400 -0.00307
Al9 0.00006 -0.00231 -0.01358
Al10 0.00244 -0.00116 -0.00255
Al11 -0.00113 -0.00220 -0.00203
Al12 0.00043 0.00014 -0.00159
S1 0.00011 0.00165 0.00054
S2 0.00103 -0.00431 -0.00034
S3 0.00027 0.00006 0.00175
S4 -0.01357 -0.00385 -0.01944
S5 -0.00087 -0.00001 0.00123
S6 0.00037 0.00089 0.00033
S7 -0.00045 -0.00242 0.00278
S8 0.00017 -0.00272 -0.00049
S9 0.00066 -0.00162 0.00101
S10 0.01978 -0.00424 -0.02306
S11 -0.00036 0.00011 0.00189
S12 -0.00054 0.00221 -0.00067
Cl1 -0.00014 0.00096 0.00237
Cl2 0.00108 -0.00225 -0.00819
Cl3 -0.00006 -0.00013 -0.00105
Cl4 0.00756 0.01270 -0.01025
Cl5 0.00045 0.00026 -0.00059
Cl6 0.00124 -0.00215 0.00193
Cl7 -0.00056 -0.00013 0.00044
Cl8 -0.00080 -0.00215 -0.00776
Cl9 -0.00025 0.00095 -0.00066
Cl10 0.00069 -0.00009 -0.00625
Cl11 -0.00081 -0.00070 0.00408
Cl12 0.00008 -0.00056 -0.00357
Ca1 -0.02379 -0.00386 0.07188
Ca2 -0.00067 -0.00129 -0.00136
Ca3 0.00514 0.00269 -0.00882
Ca4 -0.00169 0.00362 -0.00118
Ca5 0.00107 -0.00005 0.00501
Ca6 0.00149 0.00137 -0.00235
Ca7 0.00036 0.00001 0.00491
Ca8 -0.00125 -0.00071 -0.00162
Ca9 0.00141 -0.00384 0.01111
Ca10 0.00019 0.00037 -0.00332
Ca11 0.00421 0.00745 0.01125
Ca12 0.00072 -0.00023 -0.00251

Ca2 moved by 0.01500 0.00000 0.00000; energy -59130.444610
O1 -0.00773 0.00175 0.00163
O2 0.00023 -0.00074 0.00010
O3 0.00214 0.00270 -0.00326
O4 0.00406 0.00149 0.00360
O5 -0.00160 0.00038 -0.00174
O6 -0.00040 -0.00126 -0.00243
O7 -0.00377 0.00207 0.00532
O8 -0.00263 -0.00123 -0.00481
O9 0.00341 -0.00063 0.00013
O10 -0.00152 0.00125 0.00352
O11 0.00262 -0.00028 -0.00263
O12 -0.00270 0.00240 -0.00158
Al1 -0.00273 0.00082 0.00027
Al2 -0.00521 0.00102 -0.00810
Al3 0.00185 -0.00124 -0.00042
Al4 0.00480 -0.00085 -0.00761
Al5 0.00333 -0.00180 -0.00371
Al6 0.00635 -0.00177 0.01145
Al7 0.00510 -0.00029 -0.00116
Al8 0.00013 0.00490 0.00298
Al9 -0.00181 0.00037 -0.00070
Al10 0.00152 -0.00390 0.00246
Al11 -0.00375 -0.00011 -0.00110
Al12 -0.00078 -0.00144 0.00901
S1 0.01244 0.00660 -0.00428
S2 -0.00040 -0.00083 0.00073
S3 0.01727 -0.01548 -0.00782
S4 0.00029 -0.00061 0.00083
S5 0.00977 0.00820 0.00193
S6 0.00030 -0.00025 0.00086
S7 -0.00143 -0.00432 0.00008
S8 -0.00048 -0.00151 0.00119
S9 0.00074 0.00130 -0.00156
S10 0.00043 -0.00037 0.00086
S11 0.01145 -0.01423 0.00590
S12 -0.00014 0.00052 0.00105
Cl1 0.00003 -0.00063 -0.00065
Cl2 -0.00081 -0.00031 0.00199
Cl3 0.00002 0.00033 0.00117
Cl4 -0.00087 0.00025 0.00086
Cl5 0.01279 0.00258 0.01045
Cl6 0.00103 0.00071 -0.00050
Cl7 0.00104 -0.00121 0.00047
Cl8 0.00044 0.00007 -0.00072
Cl9 0.00615 -0.00129 -0.00903
Cl10 0.00042 -0.00058 0.00079
Cl11 -0.00055 -0.00005 0.00116
Cl12 0.00109 0.00158 -0.00179
Ca1 0.00009 0.00041 -0.00203
Ca2 -0.08780 0.01640 -0.00822
Ca3 0.00031 0.00191 -0.00183
Ca4 -0.00537 -0.00533 0.00314
Ca5 0.00143 -0.00108 0.00075
Ca6 -0.00395 -0.00023 0.00140
Ca7 -0.00066 -0.00046 -0.00075
Ca8 0.01917 0.00201 0.00039
Ca9 -0.00057 0.00031 -0.00039
Ca10 -0.00492 0.00261 -0.00061
Ca11 0.00087 0.00166 -0.00056
Ca12 0.00944 -0.00231 0.00351

Ca2 moved by -0.01500 0.00000 0.00000; energy -59130.444631
O1 0.00244 0.00070 0.00073
O2 0.00057 0.00043 0.00034
O3 0.00218 0.00241 -0.00330
O4 -0.00067 0.00236 -0.00415
O5 -0.00347 0.00104 -0.00064
O6 0.00013 0.00037 0.00257
O7 0.00049 0.00283 -0.00030
O8 0.00202 0.00086 0.00037
O9 -0.00398 0.00022 0.00048
O10 -0.00160 -0.00187 -0.00245
O11 -0.00099 -0.00134 0.00243
O12 -0.00096 -0.00027 0.00223
Al1 -0.00263 0.00036 0.00054
Al2 0.00122 -0.00169 0.00890
Al3 -0.00156 0.00036 -0.00073
Al4 -0.00155 -0.00163 0.01112
Al5 -0.00124 -0.00119 -0.00401
Al6 -0.00348 0.00020 -0.00490
Al7 0.00237 -0.00276 -0.00133
Al8 -0.00032 -0.00011 0.00080
Al9 0.00236 0.00062 -0.00123
Al10 0.00374 -0.00174 0.00307
Al11 0.00245 0.00057 -0.00132
Al12 0.00175 0.00064 -0.00624
S1 -0.01342 -0.00445 0.00176
S2 -0.00037 -0.00070 0.00070
S3 -0.01732 0.01623 0.00667
S4 0.00059 -0.00083 0.00106
S5 -0.01137 -0.00834 -0.00439
S6 0.00084 -0.00039 0.00082
S7 0.00033 0.00129 -0.00012
S8 -0.00016 -0.00107 0.00138
S9 -0.00006 -0.00368 -0.00257
S10 0.00003 -0.00045 0.00099
S11 -0.01176 0.01386 -0.00607
S12 -0.00070 0.00038 0.00106
Cl1 0.00074 0.00086 0.00001
Cl2 -0.00118 -0.00054 0.00171
Cl3 -0.00142 0.00078 0.00104
Cl4 -0.00108 -0.00066 0.00117
Cl5 -0.01188 -0.00113 -0.01461
Cl6 0.00205 -0.00216 0.00017
Cl7 -0.00306 0.00220 -0.00299
Cl8 0.00081 0.00023 -0.00086
Cl9 -0.00576 0.00231 0.00534
Cl10 0.00061 -0.00061 0.00074
Cl11 -0.00153 -0.00212 0.00053
Cl12 0.00157 0.00130 -0.00037
Ca1 0.00006 0.00065 -0.00183
Ca2 0.08672 -0.01878 0.00932
Ca3 0.00147 0.00304 -0.00193
Ca4 0.00231 0.00218 -0.00112
Ca5 0.00198 -0.00131 0.00084
Ca6 0.00720 0.00191 0.00040
Ca7 -0.00132 -0.00103 -0.00062
Ca8 -0.02180 -0.00428 0.00122
Ca9 -0.00084 0.00093 -0.00069
Ca10 0.00495 -0.00221 0.00033
Ca11 0.00097 0.00152 -0.00046
Ca12 -0.00750 0.00370 -0.00162

Ca2 moved by -0.00317 0.01466 0.00001; energy -59130.444480
O1 -0.00150 0.00698 -0.00399
O2 0.00046 -0.00188 0.00037
O3 0.00188 0.00048 -0.00323
O4 0.00085 0.00861 -0.00069
O5 -0.00228 -0.00197 -0.00121
O6 0.00040 0.00411 0.00484
O7 -0.00196 0.00347 0.00584
O8 -0.00091 -0.00339 -0.00476
O9 -0.00230 -0.00233 0.00537
O10 -0.00176 -0.00222 -0.00355
O11 0.00159 0.00061 -0.00339
O12 -0.00065 -0.00338 0.00374
Al1 -0.00228 0.00352 -0.00135
Al2 -0.00111 -0.00345 -0.00783
Al3 0.00012 0.00174 0.00126
Al4 0.00083 -0.00761 0.01435
Al5 -0.00052 -0.00683 -0.00436
Al6 0.00136 -0.00125 0.01230
Al7 0.00262 -0.00018 -0.00364
Al8 -0.00052 0.00672 0.00150
Al9 0.00100 0.00227 0.00114
Al10 0.00326 0.00141 0.00277
Al11 0.00048 -0.00386 -0.00140
Al12 0.00161 0.00199 -0.01276
S1 0.00384 0.00907 -0.00167
S2 -0.00043 -0.00092 0.00151
S3 -0.02097 0.02539 0.00756
S4 0.00052 -0.00106 0.00034
S5 0.00818 0.01345 0.00267
S6 0.00058 0.00049 0.00057
S7 -0.00107 -0.00571 0.00093
S8 -0.00031 -0.00125 0.00232
S9 0.00142 -0.00607 -0.00226
S10 0.00011 -0.00090 0.00022
S11 -0.01842 0.02815 -0.01167
S12 -0.00048 0.00108 0.00127
Cl1 0.00056 -0.00170 -0.00200
Cl2 -0.00101 -0.00078 0.00139
Cl3 -0.00121 0.00120 0.00164
Cl4 -0.00084 -0.00090 0.00139
Cl5 -0.00166 0.00523 -0.00408
Cl6 0.00168 -0.00245 0.00122
Cl7 -0.00298 -0.00208 0.00228
Cl8 0.00066 -0.00002 -0.00096
Cl9 -0.00150 0.00904 0.00147
Cl10 0.00038 -0.00107 0.00073
Cl11 -0.00113 -0.00424 -0.00028
Cl12 0.00164 0.00174 -0.00048
Ca1 -0.00001 0.00128 -0.00158
Ca2 0.03484 -0.09992 0.00263
Ca3 0.00092 0.00542 -0.00079
Ca4 -0.00281 -0.00187 -0.00382
Ca5 0.00176 -0.00178 0.00030
Ca6 0.00160 0.01551 0.00165
Ca7 -0.00096 -0.00143 -0.00106
Ca8 -0.00461 -0.00790 -0.00550
Ca9 -0.00079 0.00047 -0.00062
Ca10 0.00377 0.01241 -0.00090
Ca11 0.00101 0.00234 -0.00031
Ca12 -0.00298 0.00621 0.00453

Ca2 moved by 0.00317 -0.01466 -0.00001; energy -59130.444504
O1 -0.00379 -0.00452 0.00633
O2 0.00034 0.00157 0.00007
O3 0.00245 0.00462 -0.00334
O4 0.00255 -0.00475 0.00014
O5 -0.00280 0.00340 -0.00118
O6 -0.00068 -0.00503 -0.00475
O7 -0.00134 0.00144 -0.00082
O8 0.00031 0.00302 0.00032
O9 0.00178 0.00192 -0.00477
O10 -0.00137 0.00159 0.00462
O11 0.00005 -0.00223 0.00319
O12 -0.00302 0.00551 -0.00309
Al1 -0.00308 -0.00234 0.00217
Al2 -0.00290 0.00277 0.00855
Al3 0.00016 -0.00262 -0.00241
Al4 0.00242 0.00511 -0.01082
Al5 0.00263 0.00384 -0.00334
Al6 0.00148 -0.00032 -0.00575
Al7 0.00485 -0.00286 0.00116
Al8 0.00032 -0.00194 0.00228
Al9 -0.00044 -0.00128 -0.00306
Al10 0.00202 -0.00706 0.00278
Al11 -0.00179 0.00434 -0.00100
Al12 -0.00065 -0.00285 0.01563
S1 -0.00428 -0.00646 -0.00106
S2 -0.00035 -0.00061 -0.00009
S3 0.02031 -0.02440 -0.00838
S4 0.00036 -0.00038 0.00154
S5 -0.00973 -0.01375 -0.00516
S6 0.00055 -0.00113 0.00111
S7 -0.00005 0.00267 -0.00098
S8 -0.00033 -0.00133 0.00023
S9 -0.00074 0.00369 -0.00190
S10 0.00035 0.00008 0.00162
S11 0.01908 -0.02966 0.01234
S12 -0.00036 -0.00017 0.00083
Cl1 0.00024 0.00192 0.00137
Cl2 -0.00098 -0.00007 0.00231
Cl3 -0.00019 -0.00008 0.00056
Cl4 -0.00112 0.00050 0.00064
Cl5 0.00301 -0.00380 0.00064
Cl6 0.00142 0.00102 -0.00155
Cl7 0.00089 0.00307 -0.00474
Cl8 0.00059 0.00031 -0.00063
Cl9 0.00135 -0.00788 -0.00471
Cl10 0.00066 -0.00012 0.00081
Cl11 -0.00096 0.00208 0.00198
Cl12 0.00102 0.00114 -0.00169
Ca1 0.00017 -0.00022 -0.00228
Ca2 -0.03652 0.09828 -0.00375
Ca3 0.00086 -0.00047 -0.00298
Ca4 -0.00029 -0.00134 0.00582
Ca5 0.00165 -0.00061 0.00130
Ca6 0.00167 -0.01358 0.00019
Ca7 -0.00102 -0.00005 -0.00030
Ca8 0.00187 0.00536 0.00715
Ca9 -0.00062 0.00076 -0.00046
Ca10 -0.00384 -0.01219 0.00067
Ca11 0.00083 0.00084 -0.00070
Ca12 0.00499 -0.00474 -0.00269

Ca2 moved by -0.00205 -0.00226 0.01469; energy -59130.444751
O1 -0.00186 0.00002 -0.00006
O2 0.00039 0.00012 -0.00092
O3 0.00265 0.00292 -0.00447
O4 0.00345 0.00125 -0.00618
O5 -0.00263 0.00083 -0.00203
O6 -0.00130 -0.00080 -0.00308
O7 -0.00068 0.00349 0.00006
O8 -0.00022 -0.00050 -0.00284
O9 -0.00004 0.00204 -0.00253
O10 -0.00123 -0.00171 -0.00085
O11 0.00048 -0.00238 -0.00176
O12 -0.00245 0.00224 -0.00130
Al1 -0.00313 -0.00064 0.00359
Al2 -0.00584 -0.00546 0.00672
Al3 -0.00045 -0.00010 0.00167
Al4 -0.00310 0.00461 0.00553
Al5 0.00161 -0.00069 -0.00027
Al6 0.00214 0.00209 0.00466
Al7 0.00383 -0.00259 0.00188
Al8 -0.00005 0.00238 0.00282
Al9 0.00027 0.00173 0.00158
Al10 0.00255 -0.00376 0.00403
Al11 0.00123 0.00126 0.00563
Al12 0.00148 -0.00412 0.00714
S1 -0.00547 -0.00268 0.00865
S2 -0.00045 -0.00091 -0.00124
S3 -0.00828 0.00758 0.01273
S4 0.00059 -0.00087 -0.00061
S5 0.00062 0.00181 0.00724
S6 0.00057 -0.00053 -0.00144
S7 -0.00006 -0.00060 0.00078
S8 -0.00011 -0.00127 -0.00077
S9 0.00016 -0.00074 -0.00196
S10 0.00025 -0.00083 -0.00077
S11 0.00879 -0.01507 0.01324
S12 -0.00061 0.00078 -0.00170
Cl1 0.00004 -0.00017 0.00188
Cl2 -0.00096 -0.00064 0.00090
Cl3 -0.00001 0.00020 -0.00174
Cl4 -0.00116 0.00083 -0.00003
Cl5 0.01290 0.00285 0.02015
Cl6 0.00124 0.00148 0.00099
Cl7 0.00087 0.00573 -0.00050
Cl8 0.00071 -0.00024 -0.00187
Cl9 -0.00664 0.00055 0.01218
Cl10 0.00051 -0.00045 -0.00014
Cl11 -0.00065 -0.00057 0.00306
Cl12 0.00068 0.00158 -0.00338
Ca1 -0.00008 0.00066 -0.00006
Ca2 0.00025 0.01299 -0.07000
Ca3 0.00073 0.00185 -0.00183
Ca4 -0.00080 -0.00789 0.00889
Ca5 0.00182 -0.00149 0.00370
Ca6 0.00287 -0.00085 -0.00559
Ca7 -0.00112 -0.00037 0.00248
Ca8 -0.00388 -0.00809 -0.01105
Ca9 -0.00059 0.00058 0.00158
Ca10 -0.00036 -0.00268 -0.00493
Ca11 0.00086 0.00167 0.00129
Ca12 -0.00033 0.00356 -0.00915

Ca2 moved by 0.00205 0.00226 -0.01469; energy -59130.444723
O1 -0.00342 0.00240 0.00248
O2 0.00041 -0.00043 0.00138
O3 0.00167 0.00219 -0.00207
O4 0.00003 0.00258 0.00554
O5 -0.00244 0.00059 -0.00033
O6 0.00100 -0.00007 0.00323
O7 -0.00260 0.00143 0.00498
O8 -0.00038 0.00013 -0.00158
O9 -0.00053 -0.00244 0.00318
O10 -0.00189 0.00108 0.00196
O11 0.00113 0.00072 0.00159
O12 -0.00120 -0.00011 0.00198
Al1 -0.00223 0.00182 -0.00281
Al2 0.00175 0.00464 -0.00596
Al3 0.00073 -0.00078 -0.00286
Al4 0.00625 -0.00697 -0.00210
Al5 0.00049 -0.00229 -0.00747
Al6 0.00073 -0.00365 0.00180
Al7 0.00364 -0.00046 -0.00439
Al8 -0.00015 0.00239 0.00094
Al9 0.00027 -0.00072 -0.00354
Al10 0.00271 -0.00188 0.00148
Al11 -0.00247 -0.00078 -0.00798
Al12 -0.00050 0.00325 -0.00441
S1 0.00484 0.00514 -0.01137
S2 -0.00032 -0.00061 0.00269
S3 0.00865 -0.00742 -0.01431
S4 0.00029 -0.00057 0.00251
S5 -0.00257 -0.00243 -0.01005
S6 0.00058 -0.00011 0.00314
S7 -0.00105 -0.00242 -0.00083
S8 -0.00054 -0.00130 0.00335
S9 0.00051 -0.00163 -0.00217
S10 0.00021 0.00001 0.00263
S11 -0.00887 0.01463 -0.01352
S12 -0.00023 0.00013 0.00381
Cl1 0.00074 0.00039 -0.00253
Cl2 -0.00102 -0.00020 0.00280
Cl3 -0.00141 0.00091 0.00397
Cl4 -0.00079 -0.00124 0.00206
Cl5 -0.01241 -0.00142 -0.02456
Cl6 0.00186 -0.00293 -0.00134
Cl7 -0.00295 -0.00482 -0.00203
Cl8 0.00054 0.00054 0.00029
Cl9 0.00687 0.00050 -0.01570
Cl10 0.00053 -0.00074 0.00168
Cl11 -0.00143 -0.00160 -0.00138
Cl12 0.00199 0.00130 0.00123
Ca1 0.00023 0.00040 -0.00381
Ca2 -0.00115 -0.01432 0.07215
Ca3 0.00105 0.00310 -0.00192
Ca4 -0.00232 0.00481 -0.00698
Ca5 0.00159 -0.00090 -0.00212
Ca6 0.00037 0.00252 0.00748
Ca7 -0.00085 -0.00113 -0.00387
Ca8 0.00122 0.00565 0.01287
Ca9 -0.00081 0.00067 -0.00267
Ca10 0.00038 0.00308 0.00469
Ca11 0.00097 0.00151 -0.00232
Ca12 0.00228 -0.00213 0.01107

Ca3 moved by 0.01500 0.00000 0.00000; energy -59130.444678
O1 -0.00275 0.00130 0.00128
O2 0.00071 -0.00013 0.00048
O3 0.00181 0.00261 -0.00353
O4 0.00183 0.00208 -0.00020
O5 -0.00266 0.00084 -0.00170
O6 -0.00001 -0.00061 -0.00025
O7 -0.00181 0.00238 0.00282
O8 0.00002 -0.00009 -0.00197
O9 -0.00006 -0.00044 0.00055
O10 -0.00214 -0.00037 0.00020
O11 0.00108 -0.00101 -0.00046
O12 -0.00210 0.00112 0.00019
Al1 -0.00278 0.00065 -0.00002
Al2 -0.00242 -0.00002 -0.00038
Al3 0.00086 -0.00070 -0.00095
Al4 0.00172 -0.00149 0.00192
Al5 0.00120 -0.00162 -0.00400
Al6 0.00121 -0.00091 0.00348
Al7 0.00374 -0.00147 -0.00132
Al8 -0.00095 0.00252 0.00163
Al9 0.00035 0.00112 0.00028
Al10 0.00357 -0.00295 0.00335
Al11 -0.00093 0.00034 -0.00082
Al12 0.00048 -0.00048 0.00187
S1 -0.00003 0.00167 -0.00017
S2 -0.00053 -0.00097 0.00127
S3 0.00030 0.00031 -0.00100
S4 0.00059 -0.00071 0.00218
S5 -0.00099 -0.00029 -0.00152
S6 0.00109 -0.00042 0.00090
S7 -0.00120 -0.00196 0.00059
S8 -0.00011 -0.00127 0.00127
S9 0.00077 -0.00130 -0.00319
S10 -0.00015 -0.00010 -0.00108
S11 0.00009 -0.00035 -0.00088
S12 -0.00068 -0.00008 0.00061
Cl1 0.01693 -0.01174 -0.00877
Cl2 0.00868 0.01102 -0.00498
Cl3 -0.00120 0.00052 0.00126
Cl4 0.00985 -0.00668 -0.00631
Cl5 0.00080 0.00160 -0.00214
Cl6 0.00499 -0.00252 0.00052
Cl7 -0.00257 0.00035 -0.00128
Cl8 -0.00059 0.00157 -0.00184
Cl9 -0.00052 0.00025 -0.00171
Cl10 0.02593 0.00912 0.01637
Cl11 0.01220 0.00211 0.01154
Cl12 0.00270 0.00228 -0.00070
Ca1 0.01034 0.00129 -0.00480
Ca2 -0.00132 -0.00115 0.00028
Ca3 -0.08036 0.00131 -0.00435
Ca4 -0.00065 -0.00654 0.00355
Ca5 0.00184 -0.00152 0.00008
Ca6 0.00331 -0.00228 0.00282
Ca7 -0.00046 -0.00108 -0.00070
Ca8 -0.00149 -0.00148 0.00092
Ca9 -0.00698 0.00288 0.00293
Ca10 -0.00732 0.00158 -0.00328
Ca11 -0.00271 -0.00023 -0.00084
Ca12 0.00947 0.00211 -0.00004

Ca3 moved by -0.01500 0.00000 0.00000; energy -59130.444647
O1 -0.00254 0.00116 0.00110
O2 0.00008 -0.00018 -0.00004
O3 0.00252 0.00250 -0.00302
O4 0.00159 0.00177 -0.00035
O5 -0.00241 0.00058 -0.00067
O6 -0.00027 -0.00029 0.00038
O7 -0.00148 0.00252 0.00220
O8 -0.00063 -0.00030 -0.00250
O9 -0.00050 0.00003 0.00008
O10 -0.00099 -0.00024 0.00089
O11 0.00056 -0.00061 0.00027
O12 -0.00157 0.00101 0.00044
Al1 -0.00258 0.00054 0.00083
Al2 -0.00157 -0.00067 0.00113
Al3 -0.00057 -0.00018 -0.00020
Al4 0.00154 -0.00101 0.00155
Al5 0.00090 -0.00136 -0.00372
Al6 0.00163 -0.00070 0.00308
Al7 0.00374 -0.00157 -0.00117
Al8 0.00076 0.00227 0.00215
Al9 0.00021 -0.00013 -0.00222
Al10 0.00169 -0.00271 0.00218
Al11 -0.00037 0.00013 -0.00159
Al12 0.00045 -0.00032 0.00093
S1 -0.00026 0.00104 -0.00266
S2 -0.00024 -0.00056 0.00016
S3 0.00025 -0.00031 -0.00058
S4 0.00029 -0.00073 -0.00029
S5 -0.00094 -0.00033 -0.00126
S6 0.00004 -0.00021 0.00079
S7 0.00010 -0.00108 -0.00063
S8 -0.00053 -0.00131 0.00129
S9 -0.00010 -0.00107 -0.00095
S10 0.00061 -0.00072 0.00293
S11 -0.00046 0.00039 0.00048
S12 -0.00015 0.00098 0.00150
Cl1 -0.01679 0.01266 0.00885
Cl2 -0.01073 -0.01171 0.00851
Cl3 -0.00021 0.00060 0.00094
Cl4 -0.01135 0.00584 0.00782
Cl5 0.00055 -0.00021 -0.00133
Cl6 -0.00194 0.00118 -0.00093
Cl7 0.00053 0.00066 -0.00125
Cl8 0.00185 -0.00130 0.00028
Cl9 0.00020 0.00099 -0.00143
Cl10 -0.02607 -0.01090 -0.01605
Cl11 -0.01369 -0.00404 -0.00906
Cl12 -0.00004 0.00060 -0.00146
Ca1 -0.01019 -0.00022 0.00086
Ca2 -0.00017 -0.00096 0.00080
Ca3 0.08297 0.00347 0.00108
Ca4 -0.00246 0.00338 -0.00154
Ca5 0.00158 -0.00087 0.00152
Ca6 -0.00010 0.00398 -0.00099
Ca7 -0.00153 -0.00041 -0.00068
Ca8 -0.00117 -0.00095 0.00077
Ca9 0.00559 -0.00164 -0.00403
Ca10 0.00732 -0.00122 0.00301
Ca11 0.00458 0.00340 -0.00016
Ca12 -0.00752 -0.00065 0.00192

Ca3 moved by -0.00317 0.01466 0.00001; energy -59130.444693
O1 -0.00274 0.00072 0.00137
O2 0.00043 0.00015 0.00019
O3 0.00210 0.00312 -0.00308
O4 0.00163 0.00069 -0.00054
O5 -0.00220 0.00149 -0.00180
O6 -0.00018 -0.00136 -0.00064
O7 -0.00149 0.00172 0.00217
O8 -0.00025 0.00057 -0.00200
O9 -0.00040 -0.00035 0.00035
O10 -0.00168 0.00029 0.00117
O11 0.00067 -0.00065 0.00027
O12 -0.00168 0.00134 0.00031
Al1 -0.00250 -0.00033 -0.00046
Al2 -0.00184 0.00038 0.00174
Al3 0.00030 -0.00071 -0.00082
Al4 0.00186 -0.00068 0.00024
Al5 0.00120 -0.00001 -0.00322
Al6 0.00119 -0.00128 0.00220
Al7 0.00360 -0.00156 -0.00154
Al8 0.00012 0.00127 0.00268
Al9 0.00019 -0.00001 -0.00109
Al10 0.00226 -0.00317 0.00283
Al11 -0.00075 0.00063 -0.00056
Al12 0.00064 -0.00018 0.00233
S1 -0.00045 0.00005 -0.00314
S2 -0.00054 -0.00152 0.00196
S3 0.00063 -0.00097 0.00161
S4 -0.00006 0.00085 0.00136
S5 -0.00120 -0.00037 -0.00008
S6 0.00064 -0.00082 -0.00018
S7 -0.00024 0.00039 -0.00163
S8 -0.00009 -0.00230 0.00165
S9 -0.00007 0.00034 -0.00206
S10 0.00027 0.00069 0.00075
S11 0.00001 -0.00067 -0.00128
S12 -0.00062 -0.00017 0.00036
Cl1 -0.01572 0.01459 0.00954
Cl2 0.00754 0.02561 -0.01127
Cl3 0.00047 -0.00168 -0.00006
Cl4 -0.00931 0.01225 0.00672
Cl5 0.00120 -0.00316 -0.00086
Cl6 -0.00014 0.01672 -0.00938
Cl7 -0.00049 -0.00028 0.00023
Cl8 0.00136 -0.00030 0.00126
Cl9 -0.00041 -0.00207 -0.00209
Cl10 0.00448 0.00552 0.00417
Cl11 -0.00031 0.00325 0.00166
Cl12 0.00061 -0.00112 -0.00302
Ca1 0.00217 -0.00964 -0.00248
Ca2 -0.00117 0.00179 0.00034
Ca3 0.01688 -0.07790 -0.00380
Ca4 -0.00647 0.00883 0.00288
Ca5 0.00107 0.00115 0.00201
Ca6 -0.00115 -0.00312 -0.00327
Ca7 -0.00044 0.00315 -0.00054
Ca8 0.00162 0.00569 -0.00279
Ca9 0.00120 0.00049 0.00445
Ca10 0.00286 -0.00198 0.00665
Ca11 -0.00173 0.00117 -0.00728
Ca12 -0.00288 0.00347 0.00552

Ca3 moved by 0.00317 -0.01466 -0.00001; energy -59130.444624
O1 -0.00255 0.00174 0.00099
O2 0.00036 -0.00046 0.00025
O3 0.00222 0.00199 -0.00347
O4 0.00178 0.00316 -0.00002
O5 -0.00287 -0.00007 -0.00059
O6 -0.00009 0.00046 0.00077
O7 -0.00180 0.00318 0.00285
O8 -0.00037 -0.00096 -0.00247
O9 -0.00016 -0.00006 0.00028
O10 -0.00146 -0.00092 -0.00009
O11 0.00097 -0.00097 -0.00047
O12 -0.00198 0.00080 0.00032
Al1 -0.00286 0.00151 0.00127
Al2 -0.00215 -0.00106 -0.00099
Al3 0.00000 -0.00017 -0.00032
Al4 0.00140 -0.00182 0.00326
Al5 0.00090 -0.00297 -0.00450
Al6 0.00165 -0.00032 0.00438
Al7 0.00388 -0.00148 -0.00095
Al8 -0.00032 0.00353 0.00110
Al9 0.00036 0.00100 -0.00083
Al10 0.00300 -0.00249 0.00270
Al11 -0.00055 -0.00016 -0.00184
Al12 0.00030 -0.00062 0.00047
S1 0.00016 0.00268 0.00031
S2 -0.00024 0.00000 -0.00052
S3 -0.00009 0.00097 -0.00322
S4 0.00095 -0.00229 0.00054
S5 -0.00073 -0.00025 -0.00271
S6 0.00051 0.00018 0.00187
S7 -0.00086 -0.00343 0.00159
S8 -0.00055 -0.00027 0.00092
S9 0.00074 -0.00272 -0.00207
S10 0.00019 -0.00151 0.00107
S11 -0.00038 0.00072 0.00089
S12 -0.00021 0.00107 0.00175
Cl1 0.01568 -0.01389 -0.00941
Cl2 -0.00895 -0.02564 0.01407
Cl3 -0.00189 0.00280 0.00228
Cl4 0.00787 -0.01303 -0.00517
Cl5 0.00014 0.00456 -0.00263
Cl6 0.00336 -0.01946 0.00997
Cl7 -0.00157 0.00126 -0.00275
Cl8 -0.00008 0.00060 -0.00282
Cl9 0.00008 0.00333 -0.00106
Cl10 -0.00330 -0.00658 -0.00254
Cl11 -0.00191 -0.00550 -0.00010
Cl12 0.00205 0.00400 0.00089
Ca1 -0.00200 0.01068 -0.00136
Ca2 -0.00031 -0.00391 0.00076
Ca3 -0.01560 0.08329 -0.00028
Ca4 0.00348 -0.01205 -0.00091
Ca5 0.00235 -0.00354 -0.00042
Ca6 0.00441 0.00487 0.00512
Ca7 -0.00155 -0.00464 -0.00085
Ca8 -0.00432 -0.00818 0.00453
Ca9 -0.00264 0.00078 -0.00551
Ca10 -0.00284 0.00232 -0.00693
Ca11 0.00358 0.00199 0.00625
Ca12 0.00482 -0.00205 -0.00366

Ca3 moved by -0.00205 -0.00226 0.01469; energy -59130.444467
O1 -0.00227 0.00187 -0.00211
O2 -0.00027 -0.00102 -0.00401
O3 0.00366 0.00340 -0.00815
O4 0.00080 0.00147 -0.00393
O5 -0.00223 0.00254 -0.00589
O6 -0.00048 -0.00176 -0.00340
O7 -0.00065 0.00243 -0.00104
O8 -0.00150 0.00031 -0.00668
O9 0.00017 0.00075 -0.00365
O10 -0.00160 -0.00141 -0.00367
O11 0.00164 -0.00103 -0.00357
O12 -0.00280 0.00060 -0.00327
Al1 -0.00288 0.00044 0.00634
Al2 -0.00221 -0.00035 0.00599
Al3 -0.00081 -0.00094 0.00712
Al4 0.00122 -0.00083 0.00719
Al5 0.00137 -0.00093 0.00105
Al6 0.00145 -0.00083 0.00818
Al7 0.00396 -0.00112 0.00407
Al8 0.00018 0.00101 0.00868
Al9 0.00037 0.00067 0.00572
Al10 0.00316 -0.00276 0.00929
Al11 -0.00040 0.00053 0.00368
Al12 0.00054 -0.00019 0.00698
S1 -0.00059 0.00008 -0.00478
S2 -0.00022 -0.00021 -0.00244
S3 0.00028 0.00056 -0.00364
S4 0.00113 -0.00099 -0.00480
S5 -0.00111 -0.00004 -0.00364
S6 0.00080 -0.00147 -0.00197
S7 -0.00060 -0.00016 -0.00463
S8 -0.00044 -0.00068 -0.00140
S9 -0.00060 -0.00055 -0.00670
S10 0.00025 -0.00113 -0.00367
S11 0.00012 -0.00114 -0.00371
S12 -0.00070 0.00007 -0.00133
Cl1 -0.01171 0.00956 0.01111
Cl2 -0.01170 -0.02335 0.01998
Cl3 -0.00118 0.00129 0.00255
Cl4 -0.00939 0.00231 0.01365
Cl5 -0.00032 0.00125 -0.00019
Cl6 0.00123 -0.01286 0.01286
Cl7 -0.00052 0.00178 0.00088
Cl8 0.00060 0.00244 -0.00107
Cl9 0.00034 -0.00015 -0.00094
Cl10 0.01371 0.00496 0.01405
Cl11 0.00804 0.00163 0.01308
Cl12 0.00131 0.00025 -0.00010
Ca1 -0.00441 -0.00098 0.00477
Ca2 -0.00053 -0.00037 0.00084
Ca3 0.00922 0.01239 -0.10435
Ca4 0.00153 0.00019 -0.01135
Ca5 0.00183 -0.00101 0.00174
Ca6 0.00400 -0.00243 0.00497
Ca7 -0.00111 -0.00241 0.00029
Ca8 -0.00350 -0.00467 0.00300
Ca9 -0.00016 0.00543 0.00683
Ca10 -0.00039 0.00392 0.01120
Ca11 0.00391 -0.00206 0.00780
Ca12 0.00044 0.00568 0.00620

Ca3 moved by 0.00205 0.00226 -0.01469; energy -59130.444535
O1 -0.00302 0.00059 0.00448
O2 0.00106 0.00071 0.00445
O3 0.00066 0.00170 0.00159
O4 0.00261 0.00238 0.00338
O5 -0.00284 -0.00112 0.00351
O6 0.00021 0.00085 0.00353
O7 -0.00264 0.00246 0.00606
O8 0.00089 -0.00069 0.00221
O9 -0.00072 -0.00117 0.00428
O10 -0.00154 0.00079 0.00475
O11 0.00000 -0.00059 0.00337
O12 -0.00086 0.00153 0.00390
Al1 -0.00248 0.00076 -0.00553
Al2 -0.00179 -0.00034 -0.00524
Al3 0.00110 0.00005 -0.00829
Al4 0.00204 -0.00167 -0.00370
Al5 0.00073 -0.00205 -0.00877
Al6 0.00139 -0.00079 -0.00161
Al7 0.00352 -0.00191 -0.00656
Al8 -0.00038 0.00379 -0.00489
Al9 0.00019 0.00031 -0.00765
Al10 0.00211 -0.00289 -0.00375
Al11 -0.00090 -0.00007 -0.00608
Al12 0.00040 -0.00060 -0.00418
S1 0.00030 0.00264 0.00195
S2 -0.00056 -0.00133 0.00387
S3 0.00027 -0.00056 0.00205
S4 -0.00026 -0.00044 0.00671
S5 -0.00083 -0.00058 0.00087
S6 0.00034 0.00083 0.00366
S7 -0.00050 -0.00288 0.00458
S8 -0.00019 -0.00190 0.00396
S9 0.00126 -0.00182 0.00255
S10 0.00021 0.00031 0.00550
S11 -0.00049 0.00117 0.00332
S12 -0.00013 0.00084 0.00344
Cl1 0.01198 -0.00884 -0.01143
Cl2 0.01034 0.02386 -0.01713
Cl3 -0.00023 -0.00018 -0.00034
Cl4 0.00784 -0.00306 -0.01192
Cl5 0.00166 0.00015 -0.00329
Cl6 0.00197 0.01063 -0.01282
Cl7 -0.00153 -0.00080 -0.00339
Cl8 0.00066 -0.00214 -0.00051
Cl9 -0.00067 0.00140 -0.00220
Cl10 -0.01310 -0.00634 -0.01273
Cl11 -0.00963 -0.00362 -0.01099
Cl12 0.00136 0.00262 -0.00205
Ca1 0.00465 0.00201 -0.00865
Ca2 -0.00096 -0.00174 0.00024
Ca3 -0.00817 -0.00824 0.10083
Ca4 -0.00462 -0.00331 0.01334
Ca5 0.00158 -0.00137 -0.00013
Ca6 -0.00075 0.00413 -0.00314
Ca7 -0.00087 0.00093 -0.00166
Ca8 0.00082 0.00221 -0.00130
Ca9 -0.00129 -0.00424 -0.00793
Ca10 0.00037 -0.00346 -0.01134
Ca11 -0.00209 0.00528 -0.00888
Ca12 0.00152 -0.00423 -0.00434

Ca4 moved by 0.01500 0.00000 0.00000; energy -59130.444634
O1 -0.00345 0.00160 0.00046
O2 0.00070 -0.00024 0.00013
O3 0.00195 0.00283 -0.00297
O4 0.00203 0.00182 0.00005
O5 -0.00227 0.00063 -0.00133
O6 -0.00046 -0.00032 0.00010
O7 -0.00163 0.00230 0.00251
O8 -0.00069 -0.00038 -0.00272
O9 -0.00019 -0.00041 0.00070
O10 -0.00146 -0.00010 0.00074
O11 0.00103 -0.00089 -0.00054
O12 -0.00187 0.00103 0.00014
Al1 -0.00267 0.00049 -0.00037
Al2 -0.00230 -0.00022 -0.00003
Al3 0.00033 -0.00071 -0.00032
Al4 0.00192 -0.00117 0.00129
Al5 0.00152 -0.00130 -0.00315
Al6 0.00218 -0.00079 0.00456
Al7 0.00337 -0.00138 -0.00083
Al8 -0.00009 0.00250 0.00232
Al9 -0.00004 0.00066 -0.00077
Al10 0.00245 -0.00273 0.00263
Al11 -0.00100 0.00001 -0.00156
Al12 0.00058 -0.00047 0.00137
S1 -0.00017 0.00113 -0.00085
S2 -0.00050 -0.00040 0.00191
S3 0.00058 0.00004 0.00036
S4 0.00042 -0.00039 0.00078
S5 -0.00153 0.00021 -0.00337
S6 0.00109 -0.00058 -0.00039
S7 -0.00084 -0.00202 -0.00043
S8 0.00012 -0.00165 0.00062
S9 0.00102 -0.00136 -0.00187
S10 0.00020 -0.00042 0.00079
S11 0.00000 0.00007 -0.00021
S12 -0.00128 0.00007 0.00167
Cl1 -0.00010 0.00006 -0.00017
Cl2 -0.00089 0.00045 0.00145
Cl3 0.01648 -0.01230 -0.00834
Cl4 0.00251 -0.00208 0.00171
Cl5 0.01063 0.01220 -0.00841
Cl6 0.01122 -0.00618 -0.00628
Cl7 0.02603 0.01109 0.01645
Cl8 0.00028 -0.00026 -0.00093
Cl9 -0.00150 0.00206 -0.00265
Cl10 -0.00102 -0.00077 0.00078
Cl11 0.00030 -0.00032 0.00123
Cl12 0.01490 0.00442 0.00998
Ca1 -0.00009 0.00024 -0.00184
Ca2 -0.00460 -0.00318 0.00044
Ca3 0.00181 -0.00240 0.00063
Ca4 -0.08408 -0.00354 -0.00452
Ca5 -0.00557 0.00025 -0.00221
Ca6 -0.00469 0.00306 0.00410
Ca7 0.00755 0.00080 -0.00148
Ca8 0.00879 -0.00055 -0.00194
Ca9 0.00103 -0.00233 0.00122
Ca10 0.00008 -0.00006 -0.00081
Ca11 0.00033 0.00147 -0.00078
Ca12 0.00155 0.00041 0.00091

Ca4 moved by -0.01500 0.00000 0.00000; energy -59130.444684
O1 -0.00185 0.00086 0.00191
O2 0.00009 -0.00008 0.00031
O3 0.00238 0.00228 -0.00359
O4 0.00139 0.00203 -0.00060
O5 -0.00280 0.00079 -0.00105
O6 0.00018 -0.00058 0.00003
O7 -0.00166 0.00260 0.00251
O8 0.00007 -0.00001 -0.00176
O9 -0.00036 0.00000 -0.00007
O10 -0.00167 -0.00052 0.00034
O11 0.00061 -0.00073 0.00034
O12 -0.00179 0.00111 0.00049
Al1 -0.00269 0.00070 0.00118
Al2 -0.00169 -0.00047 0.00078
Al3 -0.00004 -0.00016 -0.00082
Al4 0.00134 -0.00133 0.00219
Al5 0.00058 -0.00168 -0.00457
Al6 0.00066 -0.00081 0.00201
Al7 0.00411 -0.00166 -0.00166
Al8 -0.00011 0.00230 0.00147
Al9 0.00060 0.00033 -0.00117
Al10 0.00281 -0.00293 0.00290
Al11 -0.00030 0.00046 -0.00085
Al12 0.00035 -0.00033 0.00144
S1 -0.00013 0.00159 -0.00198
S2 -0.00028 -0.00112 -0.00047
S3 -0.00004 -0.00004 -0.00195
S4 0.00046 -0.00105 0.00110
S5 -0.00041 -0.00083 0.00058
S6 0.00005 -0.00006 0.00208
S7 -0.00027 -0.00102 0.00039
S8 -0.00076 -0.00093 0.00194
S9 -0.00035 -0.00101 -0.00227
S10 0.00026 -0.00041 0.00106
S11 -0.00037 -0.00004 -0.00018
S12 0.00044 0.00084 0.00044
Cl1 0.00088 0.00016 -0.00047
Cl2 -0.00111 -0.00129 0.00224
Cl3 -0.01726 0.01271 0.00983
Cl4 -0.00443 0.00158 0.00039
Cl5 -0.00923 -0.01098 0.00511
Cl6 -0.00856 0.00514 0.00642
Cl7 -0.02692 -0.00952 -0.01774
Cl8 0.00098 0.00056 -0.00064
Cl9 0.00116 -0.00079 -0.00051
Cl10 0.00205 -0.00045 0.00076
Cl11 -0.00238 -0.00186 0.00047
Cl12 -0.01283 -0.00179 -0.01296
Ca1 0.00021 0.00079 -0.00201
Ca2 0.00308 0.00107 0.00062
Ca3 0.00000 0.00737 -0.00440
Ca4 0.08018 0.00062 0.00607
Ca5 0.00899 -0.00263 0.00382
Ca6 0.00792 -0.00134 -0.00226
Ca7 -0.00953 -0.00230 0.00009
Ca8 -0.01147 -0.00191 0.00371
Ca9 -0.00241 0.00358 -0.00231
Ca10 -0.00008 0.00043 0.00054
Ca11 0.00152 0.00170 -0.00024
Ca12 0.00041 0.00103 0.00096

Ca4 moved by -0.00317 0.01466 0.00001; energy -59130.444640
O1 -0.00282 0.00164 0.00113
O2 0.00032 -0.00117 -0.00061
O3 0.00211 0.00137 -0.00355
O4 0.00158 0.00250 -0.00050
O5 -0.00267 0.00060 -0.00103
O6 0.00012 -0.00024 -0.00004
O7 -0.00183 0.00267 0.00277
O8 -0.00009 0.00013 -0.00165
O9 -0.00008 -0.00061 0.00039
O10 -0.00164 0.00040 0.00127
O11 0.00105 0.00016 -0.00043
O12 -0.00199 0.00017 -0.00012
Al1 -0.00273 0.00209 0.00168
Al2 -0.00215 -0.00065 -0.00049
Al3 0.00085 -0.00077 -0.00214
Al4 0.00170 -0.00168 0.00144
Al5 0.00089 -0.00213 -0.00398
Al6 0.00142 -0.00129 0.00325
Al7 0.00370 -0.00087 -0.00019
Al8 -0.00011 0.00271 0.00236
Al9 0.00018 -0.00050 -0.00197
Al10 0.00303 -0.00204 0.00349
Al11 -0.00091 -0.00021 -0.00020
Al12 0.00031 -0.00009 0.00114
S1 -0.00015 0.00054 -0.00023
S2 -0.00057 -0.00222 -0.00102
S3 0.00000 0.00144 -0.00029
S4 0.00071 -0.00155 0.00347
S5 -0.00096 0.00085 -0.00157
S6 0.00007 0.00132 0.00083
S7 -0.00078 -0.00210 -0.00066
S8 -0.00012 -0.00206 0.00021
S9 0.00025 -0.00154 -0.00315
S10 -0.00004 -0.00038 0.00225
S11 0.00004 -0.00106 0.00020
S12 0.00014 0.00206 -0.00055
Cl1 0.00157 -0.00213 -0.00152
Cl2 -0.00042 -0.00430 0.00277
Cl3 -0.01610 0.01507 0.01054
Cl4 -0.00276 0.01902 -0.00932
Cl5 0.00875 0.02573 -0.01362
Cl6 -0.00649 0.01150 0.00531
Cl7 0.00303 0.00659 0.00229
Cl8 0.00037 -0.00254 -0.00131
Cl9 0.00046 0.00021 0.00050
Cl10 0.00100 -0.00133 0.00227
Cl11 -0.00177 -0.00361 -0.00110
Cl12 0.00209 0.00566 -0.00017
Ca1 0.00308 0.00756 -0.00566
Ca2 -0.00360 -0.00166 -0.00645
Ca3 -0.00419 0.01294 0.00011
Ca4 0.01404 -0.08242 -0.00012
Ca5 0.00456 -0.00355 0.00731
Ca6 0.00368 0.00079 0.00593
Ca7 -0.00493 0.00196 0.00385
Ca8 0.00067 -0.01131 0.00023
Ca9 -0.00333 -0.00324 -0.00474
Ca10 -0.00062 0.00257 0.00102
Ca11 0.00052 0.00437 -0.00068
Ca12 0.00154 0.00462 0.00101

Ca4 moved by 0.00317 -0.01466 -0.00001; energy -59130.444679
O1 -0.00247 0.00082 0.00125
O2 0.00047 0.00085 0.00105
O3 0.00222 0.00373 -0.00301
O4 0.00184 0.00135 -0.00006
O5 -0.00241 0.00082 -0.00134
O6 -0.00039 -0.00067 0.00017
O7 -0.00146 0.00223 0.00225
O8 -0.00052 -0.00051 -0.00281
O9 -0.00048 0.00019 0.00024
O10 -0.00149 -0.00102 -0.00018
O11 0.00058 -0.00177 0.00025
O12 -0.00167 0.00196 0.00075
Al1 -0.00263 -0.00090 -0.00088
Al2 -0.00184 -0.00004 0.00124
Al3 -0.00055 -0.00012 0.00098
Al4 0.00156 -0.00082 0.00205
Al5 0.00121 -0.00085 -0.00374
Al6 0.00142 -0.00032 0.00330
Al7 0.00378 -0.00217 -0.00230
Al8 -0.00009 0.00209 0.00142
Al9 0.00037 0.00148 0.00002
Al10 0.00224 -0.00361 0.00204
Al11 -0.00039 0.00068 -0.00221
Al12 0.00062 -0.00071 0.00167
S1 -0.00015 0.00217 -0.00260
S2 -0.00021 0.00068 0.00245
S3 0.00054 -0.00144 -0.00130
S4 0.00017 0.00011 -0.00156
S5 -0.00097 -0.00147 -0.00119
S6 0.00107 -0.00195 0.00085
S7 -0.00033 -0.00092 0.00062
S8 -0.00052 -0.00053 0.00235
S9 0.00042 -0.00083 -0.00099
S10 0.00050 -0.00044 -0.00039
S11 -0.00041 0.00109 -0.00060
S12 -0.00097 -0.00115 0.00265
Cl1 -0.00078 0.00236 0.00087
Cl2 -0.00156 0.00345 0.00095
Cl3 0.01553 -0.01444 -0.00912
Cl4 0.00068 -0.01809 0.01040
Cl5 -0.00799 -0.02515 0.01103
Cl6 0.00910 -0.01258 -0.00520
Cl7 -0.00523 -0.00574 -0.00490
Cl8 0.00089 0.00282 -0.00026
Cl9 -0.00081 0.00104 -0.00367
Cl10 0.00004 0.00015 -0.00073
Cl11 -0.00031 0.00143 0.00277
Cl12 0.00072 -0.00271 -0.00183
Ca1 -0.00291 -0.00647 0.00177
Ca2 0.00211 -0.00043 0.00754
Ca3 0.00589 -0.00790 -0.00384
Ca4 -0.01667 0.07884 0.00249
Ca5 -0.00116 0.00118 -0.00569
Ca6 -0.00040 0.00089 -0.00412
Ca7 0.00296 -0.00341 -0.00522
Ca8 -0.00338 0.00888 0.00145
Ca9 0.00192 0.00444 0.00364
Ca10 0.00061 -0.00220 -0.00127
Ca11 0.00132 -0.00119 -0.00036
Ca12 0.00042 -0.00317 0.00088

Ca4 moved by -0.00205 -0.00226 0.01469; energy -59130.444515
O1 -0.00213 0.00307 -0.00384
O2 0.00005 -0.00142 -0.00359
O3 0.00331 0.00233 -0.00693
O4 0.00051 0.00245 -0.00486
O5 -0.00227 0.00125 -0.00436
O6 -0.00032 -0.00159 -0.00379
O7 -0.00043 0.00248 -0.00134
O8 -0.00139 -0.00069 -0.00603
O9 -0.00010 0.00067 -0.00346
O10 -0.00158 -0.00120 -0.00357
O11 0.00179 0.00019 -0.00453
O12 -0.00296 0.00057 -0.00318
Al1 -0.00308 0.00081 0.00610
Al2 -0.00212 -0.00036 0.00610
Al3 -0.00037 -0.00037 0.00489
Al4 0.00096 -0.00257 0.00950
Al5 0.00119 -0.00107 0.00238
Al6 0.00183 -0.00115 0.01017
Al7 0.00367 -0.00118 0.00440
Al8 0.00009 0.00292 0.00690
Al9 0.00055 0.00028 0.00401
Al10 0.00296 -0.00235 0.00756
Al11 -0.00044 -0.00048 0.00578
Al12 0.00070 0.00005 0.00659
S1 -0.00022 0.00212 -0.00454
S2 -0.00063 -0.00230 -0.00264
S3 0.00050 0.00035 -0.00664
S4 0.00063 -0.00028 -0.00185
S5 -0.00117 -0.00072 -0.00587
S6 0.00005 -0.00014 -0.00379
S7 -0.00090 -0.00181 -0.00242
S8 0.00017 -0.00264 -0.00229
S9 0.00037 -0.00201 -0.00485
S10 0.00017 -0.00029 -0.00137
S11 -0.00046 0.00083 -0.00286
S12 -0.00027 0.00142 -0.00356
Cl1 -0.00010 0.00087 0.00113
Cl2 -0.00198 0.00015 0.00336
Cl3 -0.01232 0.00977 0.01260
Cl4 -0.00149 -0.01175 0.01374
Cl5 -0.01068 -0.02323 0.01682
Cl6 -0.00653 0.00164 0.01220
Cl7 0.01314 0.00647 0.01279
Cl8 0.00111 -0.00064 -0.00020
Cl9 -0.00009 0.00294 -0.00185
Cl10 0.00106 0.00069 0.00289
Cl11 -0.00102 -0.00225 0.00186
Cl12 0.01087 0.00407 0.01190
Ca1 -0.00206 -0.00287 0.00021
Ca2 0.00245 -0.00501 0.00921
Ca3 0.00401 0.00413 -0.01423
Ca4 0.00520 0.00923 -0.10285
Ca5 0.00129 0.00233 0.01210
Ca6 0.00211 0.00569 0.00807
Ca7 -0.00153 0.00431 0.00455
Ca8 -0.00569 -0.00270 0.00755
Ca9 0.00149 -0.00266 0.00335
Ca10 0.00009 0.00026 0.00075
Ca11 0.00120 0.00235 -0.00012
Ca12 0.00083 -0.00100 0.00196

Ca4 moved by 0.00205 0.00226 -0.01469; energy -59130.444474
O1 -0.00315 -0.00061 0.00621
O2 0.00074 0.00111 0.00404
O3 0.00102 0.00277 0.00037
O4 0.00290 0.00140 0.00431
O5 -0.00280 0.00017 0.00198
O6 0.00004 0.00069 0.00393
O7 -0.00286 0.00242 0.00636
O8 0.00078 0.00030 0.00156
O9 -0.00045 -0.00108 0.00409
O10 -0.00155 0.00058 0.00465
O11 -0.00015 -0.00182 0.00434
O12 -0.00070 0.00157 0.00381
Al1 -0.00229 0.00038 -0.00529
Al2 -0.00187 -0.00033 -0.00535
Al3 0.00066 -0.00051 -0.00604
Al4 0.00230 0.00007 -0.00600
Al5 0.00091 -0.00192 -0.01011
Al6 0.00101 -0.00045 -0.00361
Al7 0.00381 -0.00186 -0.00689
Al8 -0.00029 0.00189 -0.00312
Al9 0.00001 0.00072 -0.00595
Al10 0.00230 -0.00331 -0.00203
Al11 -0.00086 0.00095 -0.00819
Al12 0.00023 -0.00086 -0.00379
S1 -0.00007 0.00061 0.00171
S2 -0.00015 0.00077 0.00407
S3 0.00005 -0.00035 0.00503
S4 0.00025 -0.00117 0.00374
S5 -0.00077 0.00009 0.00310
S6 0.00110 -0.00050 0.00550
S7 -0.00021 -0.00122 0.00239
S8 -0.00081 0.00007 0.00485
S9 0.00030 -0.00036 0.00072
S10 0.00029 -0.00054 0.00322
S11 0.00009 -0.00079 0.00247
S12 -0.00057 -0.00051 0.00568
Cl1 0.00088 -0.00064 -0.00177
Cl2 -0.00001 -0.00100 0.00034
Cl3 0.01143 -0.00916 -0.01072
Cl4 -0.00057 0.01213 -0.01208
Cl5 0.01140 0.02330 -0.01947
Cl6 0.00923 -0.00276 -0.01224
Cl7 -0.01474 -0.00530 -0.01508
Cl8 0.00014 0.00094 -0.00139
Cl9 -0.00024 -0.00169 -0.00130
Cl10 -0.00003 -0.00188 -0.00136
Cl11 -0.00106 0.00008 -0.00017
Cl12 -0.00874 -0.00139 -0.01450
Ca1 0.00221 0.00393 -0.00406
Ca2 -0.00391 0.00284 -0.00807
Ca3 -0.00222 0.00080 0.01048
Ca4 -0.00757 -0.01156 0.10466
Ca5 0.00215 -0.00482 -0.01063
Ca6 0.00116 -0.00393 -0.00622
Ca7 -0.00046 -0.00580 -0.00591
Ca8 0.00292 0.00027 -0.00584
Ca9 -0.00290 0.00390 -0.00443
Ca10 -0.00009 0.00010 -0.00102
Ca11 0.00064 0.00083 -0.00090
Ca12 0.00112 0.00244 -0.00010

Ca5 moved by 0.01500 0.00000 0.00000; energy -59130.444623
O1 -0.00302 0.00212 -0.00216
O2 0.00409 -0.00051 0.00039
O3 0.00107 0.00392 -0.00179
O4 0.00419 0.00157 0.00233
O5 -0.00249 0.00009 -0.00117
O6 -0.00488 0.00073 0.00133
O7 0.00098 0.00240 -0.00090
O8 -0.00062 0.00005 -0.00237
O9 -0.00057 -0.00030 0.00278
O10 -0.00015 0.00014 0.00026
O11 -0.00142 -0.00306 0.00296
O12 -0.00391 0.00052 -0.00287
Al1 -0.00298 -0.00184 -0.00661
Al2 -0.00504 -0.00072 -0.00028
Al3 -0.00047 -0.00274 -0.00019
Al4 -0.00070 -0.00084 0.00252
Al5 0.00502 -0.00136 0.00439
Al6 0.00373 -0.00149 0.00347
Al7 -0.00038 0.00007 0.00733
Al8 -0.00011 0.00264 0.00218
Al9 -0.00037 0.00264 -0.00169
Al10 0.00383 -0.00164 0.00293
Al11 0.00221 0.00102 -0.01281
Al12 0.00271 -0.00160 0.00149
S1 0.00017 0.00141 -0.00150
S2 0.01097 -0.01199 -0.00021
S3 0.00049 -0.00007 -0.00080
S4 0.00065 0.00217 0.00136
S5 -0.00124 -0.00025 -0.00141
S6 0.01048 -0.02063 0.01436
S7 -0.00054 -0.00154 -0.00018
S8 0.01567 0.00769 0.00452
S9 0.00022 -0.00125 -0.00202
S10 -0.00003 -0.00283 0.00061
S11 -0.00040 0.00018 -0.00023
S12 0.01348 0.00653 -0.00028
Cl1 0.00041 0.00012 -0.00032
Cl2 -0.00071 0.00033 0.00169
Cl3 0.01116 -0.00269 0.01324
Cl4 -0.00018 0.00068 0.00124
Cl5 0.00124 0.00054 -0.00144
Cl6 0.00172 -0.00061 0.00017
Cl7 -0.00078 0.00019 -0.00168
Cl8 -0.00075 -0.00075 -0.00037
Cl9 -0.00035 0.00071 -0.00191
Cl10 0.00008 -0.00064 0.00059
Cl11 -0.00102 -0.00099 0.00084
Cl12 0.00606 0.00135 -0.00276
Ca1 0.00039 0.00031 -0.00127
Ca2 -0.00101 -0.00106 0.00062
Ca3 0.00103 0.00185 -0.00183
Ca4 -0.00880 -0.00022 -0.00026
Ca5 -0.08876 0.02058 -0.02717
Ca6 0.00142 0.00094 0.00103
Ca7 0.02533 -0.00468 0.00217
Ca8 -0.00093 -0.00101 0.00077
Ca9 0.00670 -0.00110 0.00127
Ca10 -0.00005 0.00011 -0.00020
Ca11 -0.00393 0.00432 -0.00125
Ca12 0.00110 0.00050 0.00107

Ca5 moved by -0.01500 0.00000 0.00000; energy -59130.444574
O1 -0.00226 0.00034 0.00451
O2 -0.00330 0.00020 0.00007
O3 0.00325 0.00118 -0.00478
O4 -0.00075 0.00228 -0.00285
O5 -0.00258 0.00133 -0.00121
O6 0.00457 -0.00163 -0.00118
O7 -0.00429 0.00249 0.00590
O8 0.00000 -0.00043 -0.00210
O9 0.00002 -0.00010 -0.00215
O10 -0.00297 -0.00076 0.00082
O11 0.00302 0.00143 -0.00314
O12 0.00025 0.00162 0.00349
Al1 -0.00235 0.00302 0.00744
Al2 0.00103 0.00002 0.00104
Al3 0.00076 0.00186 -0.00095
Al4 0.00395 -0.00165 0.00096
Al5 -0.00289 -0.00160 -0.01211
Al6 -0.00088 -0.00012 0.00309
Al7 0.00787 -0.00308 -0.00983
Al8 -0.00008 0.00216 0.00160
Al9 0.00092 -0.00163 -0.00026
Al10 0.00143 -0.00401 0.00261
Al11 -0.00344 -0.00053 0.01032
Al12 -0.00178 0.00078 0.00130
S1 -0.00046 0.00131 -0.00133
S2 -0.01155 0.01001 0.00150
S3 0.00006 0.00006 -0.00079
S4 0.00023 -0.00361 0.00054
S5 -0.00070 -0.00037 -0.00136
S6 -0.00933 0.02042 -0.01297
S7 -0.00057 -0.00150 0.00014
S8 -0.01696 -0.01093 -0.00232
S9 0.00046 -0.00112 -0.00212
S10 0.00049 0.00199 0.00123
S11 0.00003 -0.00015 -0.00016
S12 -0.01321 -0.00499 0.00203
Cl1 0.00037 0.00011 -0.00032
Cl2 -0.00128 -0.00118 0.00201
Cl3 -0.01238 0.00373 -0.01054
Cl4 -0.00179 -0.00108 0.00079
Cl5 0.00010 0.00086 -0.00204
Cl6 0.00137 -0.00083 -0.00051
Cl7 -0.00128 0.00079 -0.00083
Cl8 0.00201 0.00106 -0.00122
Cl9 0.00002 0.00054 -0.00123
Cl10 0.00095 -0.00055 0.00094
Cl11 -0.00106 -0.00118 0.00085
Cl12 -0.00394 0.00166 0.00097
Ca1 -0.00025 0.00074 -0.00259
Ca2 -0.00047 -0.00105 0.00046
Ca3 0.00076 0.00310 -0.00193
Ca4 0.00576 -0.00292 0.00224
Ca5 0.09162 -0.02289 0.02905
Ca6 0.00182 0.00077 0.00079
Ca7 -0.02717 0.00298 -0.00341
Ca8 -0.00176 -0.00144 0.00092
Ca9 -0.00807 0.00239 -0.00237
Ca10 0.00005 0.00026 -0.00006
Ca11 0.00580 -0.00111 0.00025
Ca12 0.00085 0.00095 0.00079

Ca5 moved by -0.00317 0.01466 0.00001; energy -59130.444439
O1 -0.00276 -0.00051 0.00745
O2 -0.00122 -0.00293 -0.00482
O3 0.00333 -0.00245 -0.00628
O4 0.00127 0.00377 0.00216
O5 -0.00262 -0.00128 -0.00115
O6 0.00178 0.00533 0.00431
O7 -0.00236 0.00965 0.00165
O8 -0.00025 -0.00291 -0.00217
O9 0.00045 0.00346 -0.00454
O10 -0.00242 -0.00345 0.00107
O11 0.00207 -0.00309 0.00115
O12 -0.00247 0.00111 -0.00301
Al1 -0.00264 0.00486 0.01391
Al2 -0.00118 -0.00463 0.00088
Al3 0.00066 0.00574 -0.00102
Al4 0.00373 0.00034 -0.00161
Al5 -0.00074 -0.01237 -0.01579
Al6 0.00022 0.00225 0.00071
Al7 0.00447 -0.00242 0.00779
Al8 0.00023 0.00560 0.00359
Al9 0.00051 0.00382 -0.00053
Al10 0.00186 -0.00092 0.00488
Al11 -0.00219 -0.00014 -0.00570
Al12 -0.00078 -0.00503 0.00259
S1 -0.00021 0.00199 -0.00142
S2 -0.01436 0.02186 0.00351
S3 0.00001 -0.00030 0.00014
S4 0.00045 -0.00610 0.00068
S5 -0.00070 -0.00071 -0.00059
S6 -0.02478 0.04532 -0.02681
S7 -0.00070 -0.00184 -0.00081
S8 0.00696 0.01179 0.00370
S9 0.00036 -0.00161 -0.00300
S10 0.00022 -0.00327 0.00037
S11 -0.00005 0.00072 -0.00028
S12 0.00597 0.00796 -0.00076
Cl1 0.00049 -0.00006 -0.00032
Cl2 -0.00067 -0.00301 0.00334
Cl3 -0.00554 0.00663 -0.00141
Cl4 -0.00022 -0.00280 -0.00080
Cl5 0.00042 0.00114 -0.00186
Cl6 0.00159 -0.00080 -0.00059
Cl7 -0.00123 0.00070 -0.00115
Cl8 0.00026 -0.00130 0.00018
Cl9 -0.00009 0.00087 -0.00135
Cl10 0.00077 -0.00195 0.00001
Cl11 -0.00109 -0.00133 0.00071
Cl12 0.00008 0.00766 0.00003
Ca1 0.00012 0.00594 -0.00238
Ca2 -0.00058 -0.00161 0.00015
Ca3 0.00053 0.00488 -0.00139
Ca4 0.00142 -0.00395 0.00470
Ca5 0.04240 -0.10333 0.02465
Ca6 0.00166 0.00170 0.00116
Ca7 -0.01053 -0.00934 -0.00649
Ca8 -0.00154 -0.00167 0.00060
Ca9 -0.00546 0.00773 0.00184
Ca10 -0.00006 -0.00004 0.00018
Ca11 0.00414 0.01370 -0.00095
Ca12 0.00100 0.00061 0.00086

Ca5 moved by 0.00317 -0.01466 -0.00001; energy -59130.444486
O1 -0.00251 0.00295 -0.00507
O2 0.00204 0.00263 0.00529
O3 0.00099 0.00755 -0.00028
O4 0.00213 0.00008 -0.00272
O5 -0.00245 0.00271 -0.00122
O6 -0.00202 -0.00623 -0.00417
O7 -0.00094 -0.00474 0.00336
O8 -0.00036 0.00254 -0.00229
O9 -0.00101 -0.00390 0.00521
O10 -0.00072 0.00284 0.00002
O11 -0.00044 0.00149 -0.00137
O12 -0.00120 0.00103 0.00363
Al1 -0.00269 -0.00375 -0.01318
Al2 -0.00283 0.00396 -0.00012
Al3 -0.00036 -0.00662 -0.00016
Al4 -0.00045 -0.00284 0.00508
Al5 0.00283 0.00936 0.00804
Al6 0.00261 -0.00386 0.00586
Al7 0.00296 -0.00061 -0.01027
Al8 -0.00043 -0.00081 0.00018
Al9 0.00005 -0.00285 -0.00142
Al10 0.00340 -0.00473 0.00064
Al11 0.00088 0.00062 0.00336
Al12 0.00173 0.00422 0.00019
S1 -0.00009 0.00073 -0.00141
S2 0.01463 -0.02491 -0.00267
S3 0.00053 0.00029 -0.00172
S4 0.00043 0.00466 0.00122
S5 -0.00123 0.00009 -0.00218
S6 0.02458 -0.04414 0.02683
S7 -0.00041 -0.00120 0.00077
S8 -0.00786 -0.01455 -0.00131
S9 0.00031 -0.00076 -0.00113
S10 0.00024 0.00246 0.00149
S11 -0.00033 -0.00069 -0.00011
S12 -0.00676 -0.00709 0.00280
Cl1 0.00029 0.00029 -0.00032
Cl2 -0.00132 0.00218 0.00034
Cl3 0.00413 -0.00549 0.00359
Cl4 -0.00172 0.00238 0.00278
Cl5 0.00091 0.00026 -0.00160
Cl6 0.00150 -0.00063 0.00025
Cl7 -0.00082 0.00029 -0.00135
Cl8 0.00100 0.00159 -0.00177
Cl9 -0.00023 0.00037 -0.00178
Cl10 0.00026 0.00076 0.00152
Cl11 -0.00099 -0.00085 0.00097
Cl12 0.00245 -0.00474 -0.00211
Ca1 0.00006 -0.00488 -0.00148
Ca2 -0.00091 -0.00050 0.00092
Ca3 0.00123 0.00006 -0.00235
Ca4 -0.00447 0.00074 -0.00274
Ca5 -0.03832 0.10097 -0.02061
Ca6 0.00158 0.00001 0.00066
Ca7 0.00862 0.00798 0.00520
Ca8 -0.00116 -0.00079 0.00109
Ca9 0.00398 -0.00650 -0.00292
Ca10 0.00006 0.00041 -0.00044
Ca11 -0.00238 -0.01069 -0.00007
Ca12 0.00095 0.00085 0.00100

Ca5 moved by -0.00205 -0.00226 0.01469; energy -59130.444633
O1 -0.00289 0.00357 -0.00227
O2 0.00044 -0.00140 -0.00008
O3 0.00210 0.00307 -0.00334
O4 0.00209 0.00306 -0.00371
O5 -0.00248 0.00120 -0.00195
O6 -0.00176 -0.00212 -0.00273
O7 -0.00340 -0.00061 -0.00293
O8 -0.00067 0.00063 -0.00325
O9 0.00089 -0.00179 -0.00105
O10 -0.00113 0.00129 -0.00053
O11 0.00060 0.00113 -0.00184
O12 -0.00229 -0.00021 0.00027
Al1 -0.00420 0.00360 0.00007
Al2 -0.00451 0.00071 0.00758
Al3 0.00023 -0.00269 0.00025
Al4 0.00107 -0.00376 0.00628
Al5 0.00681 -0.00369 0.00660
Al6 0.00227 -0.00258 0.00697
Al7 0.00790 0.00512 -0.00073
Al8 0.00013 0.00235 0.00381
Al9 0.00005 -0.00160 -0.00088
Al10 0.00297 -0.00246 0.00418
Al11 -0.00222 -0.00198 0.00317
Al12 0.00051 0.00149 0.00452
S1 -0.00013 0.00123 -0.00410
S2 -0.00319 0.00472 0.01053
S3 0.00034 0.00039 -0.00338
S4 0.00032 0.00112 0.00275
S5 -0.00114 -0.00025 -0.00368
S6 0.01672 -0.02691 0.02316
S7 -0.00073 -0.00149 -0.00127
S8 -0.00040 -0.00038 0.01022
S9 0.00034 -0.00133 -0.00320
S10 0.00008 0.00087 0.00241
S11 -0.00006 -0.00007 -0.00232
S12 -0.00746 -0.00440 0.01082
Cl1 0.00061 -0.00006 -0.00124
Cl2 -0.00112 0.00032 0.00305
Cl3 0.01227 -0.00220 0.03107
Cl4 -0.00067 -0.00306 0.00189
Cl5 0.00113 0.00134 -0.00459
Cl6 0.00194 -0.00150 -0.00164
Cl7 -0.00161 -0.00043 -0.00382
Cl8 0.00099 0.00177 0.00123
Cl9 -0.00021 0.00117 -0.00309
Cl10 0.00053 -0.00090 0.00238
Cl11 -0.00124 -0.00142 -0.00007
Cl12 -0.00079 0.00094 0.00908
Ca1 0.00021 0.00067 -0.00603
Ca2 -0.00076 -0.00148 0.00342
Ca3 0.00021 0.00327 -0.00096
Ca4 -0.00372 0.00448 0.01257
Ca5 -0.01682 0.02700 -0.08662
Ca6 0.00141 0.00124 0.00318
Ca7 0.00014 -0.00523 -0.01422
Ca8 -0.00134 -0.00106 0.00408
Ca9 -0.00040 0.00011 -0.00913
Ca10 -0.00004 0.00055 0.00135
Ca11 0.00082 -0.00180 -0.00524
Ca12 0.00126 0.00043 0.00301

Ca5 moved by 0.00205 0.00226 -0.01469; energy -59130.444618
O1 -0.00238 -0.00113 0.00462
O2 0.00035 0.00109 0.00048
O3 0.00223 0.00201 -0.00325
O4 0.00130 0.00076 0.00317
O5 -0.00258 0.00022 -0.00045
O6 0.00149 0.00121 0.00283
O7 0.00019 0.00556 0.00802
O8 0.00005 -0.00102 -0.00124
O9 -0.00147 0.00141 0.00166
O10 -0.00200 -0.00192 0.00159
O11 0.00102 -0.00275 0.00161
O12 -0.00138 0.00236 0.00033
Al1 -0.00114 -0.00245 0.00084
Al2 0.00056 -0.00141 -0.00689
Al3 0.00006 0.00181 -0.00138
Al4 0.00218 0.00130 -0.00278
Al5 -0.00487 0.00083 -0.01436
Al6 0.00057 0.00098 -0.00037
Al7 -0.00050 -0.00827 -0.00165
Al8 -0.00032 0.00245 0.00000
Al9 0.00051 0.00259 -0.00104
Al10 0.00229 -0.00319 0.00139
Al11 0.00101 0.00250 -0.00553
Al12 0.00043 -0.00230 -0.00169
S1 -0.00017 0.00149 0.00128
S2 0.00241 -0.00627 -0.00906
S3 0.00020 -0.00040 0.00179
S4 0.00056 -0.00258 -0.00084
S5 -0.00080 -0.00038 0.00089
S6 -0.01624 0.02716 -0.02179
S7 -0.00038 -0.00154 0.00122
S8 -0.00022 -0.00217 -0.00761
S9 0.00033 -0.00104 -0.00095
S10 0.00038 -0.00170 -0.00057
S11 -0.00031 0.00011 0.00191
S12 0.00691 0.00546 -0.00873
Cl1 0.00017 0.00029 0.00060
Cl2 -0.00087 -0.00116 0.00066
Cl3 -0.01271 0.00321 -0.02741
Cl4 -0.00128 0.00263 0.00015
Cl5 0.00022 0.00006 0.00110
Cl6 0.00116 0.00005 0.00130
Cl7 -0.00045 0.00141 0.00130
Cl8 0.00028 -0.00146 -0.00279
Cl9 -0.00012 0.00008 -0.00005
Cl10 0.00050 -0.00030 -0.00083
Cl11 -0.00084 -0.00075 0.00176
Cl12 0.00305 0.00207 -0.01085
Ca1 -0.00006 0.00039 0.00213
Ca2 -0.00072 -0.00063 -0.00233
Ca3 0.00156 0.00168 -0.00280
Ca4 0.00062 -0.00752 -0.01042
Ca5 0.02011 -0.03060 0.08662
Ca6 0.00183 0.00048 -0.00134
Ca7 -0.00217 0.00371 0.01270
Ca8 -0.00135 -0.00139 -0.00237
Ca9 -0.00099 0.00113 0.00799
Ca10 0.00004 -0.00019 -0.00160
Ca11 0.00103 0.00500 0.00416
Ca12 0.00069 0.00101 -0.00114

Ca6 moved by 0.01500 0.00000 0.00000; energy -59130.444761
O1 -0.00721 0.00167 0.00056
O2 -0.00114 -0.00096 -0.00303
O3 0.00076 0.00244 0.00122
O4 0.00247 0.00059 0.00144
O5 0.00246 0.00075 -0.00284
O6 0.00008 0.00019 -0.00008
O7 -0.00177 0.00218 0.00233
O8 -0.00378 -0.00095 -0.00490
O9 -0.00095 0.00084 0.00087
O10 -0.00119 -0.00045 0.00285
O11 0.00253 -0.00064 -0.00292
O12 0.00169 0.00230 0.00148
Al1 -0.00013 -0.00029 -0.00075
Al2 -0.00088 0.00055 0.00082
Al3 0.00292 0.00079 -0.00156
Al4 0.00409 0.00082 -0.00487
Al5 0.00124 -0.00179 -0.00334
Al6 0.00564 -0.00037 0.01170
Al7 0.00238 -0.00068 -0.00021
Al8 0.00322 0.00111 0.01175
Al9 -0.00211 0.00071 -0.00067
Al10 -0.00669 -0.00377 -0.00475
Al11 -0.00201 -0.00083 -0.00105
Al12 -0.00057 -0.00253 0.00105
S1 -0.00118 -0.00113 -0.00145
S2 -0.00067 -0.00060 0.00091
S3 0.00799 0.00651 -0.00218
S4 0.00008 -0.00085 0.00096
S5 0.00864 -0.00787 0.00129
S6 0.00050 -0.00038 0.00067
S7 0.01187 0.00883 0.00483
S8 -0.00019 -0.00128 0.00128
S9 0.02537 -0.01264 -0.01800
S10 0.00050 -0.00049 0.00073
S11 0.00066 0.00194 -0.00042
S12 -0.00030 0.00056 0.00111
Cl1 -0.00103 -0.00012 0.00017
Cl2 -0.00100 -0.00013 0.00139
Cl3 -0.00060 0.00089 0.00179
Cl4 -0.00028 -0.00037 0.00052
Cl5 0.00145 0.00008 -0.00209
Cl6 0.00078 -0.00184 -0.00380
Cl7 0.00853 -0.00239 -0.00869
Cl8 0.00063 0.00022 -0.00078
Cl9 -0.00045 0.00189 -0.00145
Cl10 -0.00006 -0.00067 0.00060
Cl11 0.00252 0.00019 0.00080
Cl12 0.00154 0.00130 -0.00112
Ca1 -0.00014 0.00048 -0.00183
Ca2 -0.00632 -0.00227 0.00083
Ca3 0.00261 0.00001 0.00040
Ca4 -0.00782 -0.00085 0.00073
Ca5 0.00151 -0.00120 0.00056
Ca6 -0.07016 0.00977 0.01940
Ca7 -0.00075 -0.00091 -0.00090
Ca8 0.00871 -0.00021 -0.00002
Ca9 -0.00057 0.00072 -0.00035
Ca10 0.00689 -0.00343 0.00066
Ca11 0.00107 0.00152 -0.00030
Ca12 -0.00138 0.00302 -0.00138

Ca6 moved by -0.01500 0.00000 0.00000; energy -59130.444711
O1 0.00191 0.00078 0.00184
O2 0.00192 0.00065 0.00348
O3 0.00359 0.00266 -0.00777
O4 0.00095 0.00326 -0.00200
O5 -0.00753 0.00069 0.00046
O6 -0.00036 -0.00110 0.00021
O7 -0.00152 0.00272 0.00268
O8 0.00317 0.00056 0.00042
O9 0.00040 -0.00125 -0.00024
O10 -0.00195 -0.00016 -0.00178
O11 -0.00089 -0.00098 0.00271
O12 -0.00537 -0.00018 -0.00088
Al1 -0.00524 0.00148 0.00155
Al2 -0.00311 -0.00125 -0.00007
Al3 -0.00263 -0.00167 0.00042
Al4 -0.00087 -0.00333 0.00835
Al5 0.00086 -0.00118 -0.00438
Al6 -0.00276 -0.00126 -0.00513
Al7 0.00511 -0.00236 -0.00226
Al8 -0.00340 0.00371 -0.00793
Al9 0.00266 0.00028 -0.00127
Al10 0.01198 -0.00191 0.01031
Al11 0.00072 0.00129 -0.00135
Al12 0.00150 0.00175 0.00175
S1 0.00089 0.00386 -0.00139
S2 -0.00011 -0.00093 0.00053
S3 -0.00769 -0.00690 0.00081
S4 0.00080 -0.00059 0.00093
S5 -0.01021 0.00678 -0.00380
S6 0.00064 -0.00026 0.00101
S7 -0.01240 -0.01123 -0.00446
S8 -0.00045 -0.00129 0.00128
S9 -0.02560 0.01099 0.01479
S10 -0.00004 -0.00034 0.00111
S11 -0.00103 -0.00191 0.00004
S12 -0.00054 0.00034 0.00099
Cl1 0.00181 0.00034 -0.00080
Cl2 -0.00099 -0.00071 0.00230
Cl3 -0.00081 0.00022 0.00041
Cl4 -0.00168 -0.00004 0.00151
Cl5 -0.00011 0.00133 -0.00138
Cl6 0.00213 0.00038 0.00339
Cl7 -0.01040 0.00315 0.00582
Cl8 0.00062 0.00008 -0.00080
Cl9 0.00012 -0.00064 -0.00169
Cl10 0.00110 -0.00052 0.00093
Cl11 -0.00467 -0.00232 0.00087
Cl12 0.00112 0.00158 -0.00103
Ca1 0.00030 0.00057 -0.00203
Ca2 0.00483 0.00021 0.00022
Ca3 -0.00080 0.00497 -0.00416
Ca4 0.00479 -0.00229 0.00129
Ca5 0.00191 -0.00119 0.00104
Ca6 0.07364 -0.00836 -0.01897
Ca7 -0.00124 -0.00058 -0.00047
Ca8 -0.01142 -0.00231 0.00169
Ca9 -0.00084 0.00051 -0.00072
Ca10 -0.00690 0.00385 -0.00092
Ca11 0.00078 0.00166 -0.00071
Ca12 0.00331 -0.00158 0.00322

Ca6 moved by -0.00317 0.01466 0.00001; energy -59130.444687
O1 -0.00190 -0.00226 0.00738
O2 0.00025 -0.00142 -0.00351
O3 0.00330 0.00333 -0.00819
O4 0.00236 -0.00157 0.00146
O5 -0.00388 0.00593 -0.00463
O6 -0.00040 -0.00308 -0.00035
O7 -0.00178 -0.00006 0.00247
O8 0.00150 0.00698 -0.00083
O9 0.00027 -0.00262 -0.00015
O10 -0.00163 0.00364 0.00330
O11 -0.00060 0.00000 0.00433
O12 -0.00274 -0.00184 -0.00231
Al1 -0.00274 0.00247 0.00307
Al2 -0.00232 0.00356 0.00091
Al3 -0.00045 -0.00461 0.00037
Al4 0.00080 0.00027 -0.00805
Al5 0.00139 0.00229 -0.00597
Al6 -0.00053 -0.00477 -0.01012
Al7 0.00405 0.00094 0.00104
Al8 -0.00122 -0.00600 0.00948
Al9 0.00035 -0.00427 -0.00193
Al10 0.00544 -0.00186 0.01420
Al11 -0.00091 0.00232 -0.00297
Al12 0.00041 0.00353 0.00287
S1 -0.00056 -0.00306 -0.00215
S2 -0.00043 -0.00147 -0.00031
S3 0.00620 0.00938 -0.00148
S4 0.00056 -0.00007 0.00091
S5 -0.01130 0.01392 -0.00273
S6 0.00062 -0.00056 0.00192
S7 0.00780 0.01138 0.00207
S8 -0.00022 -0.00202 0.00037
S9 -0.01916 0.01000 0.00933
S10 0.00020 0.00043 0.00103
S11 0.00049 -0.00471 -0.00115
S12 -0.00041 0.00008 0.00149
Cl1 0.00084 -0.00057 0.00079
Cl2 -0.00082 -0.00065 0.00317
Cl3 -0.00039 -0.00020 -0.00011
Cl4 -0.00133 0.00124 0.00103
Cl5 0.00011 -0.00073 -0.00297
Cl6 0.00111 0.00483 -0.00126
Cl7 -0.00795 0.00680 0.00594
Cl8 0.00063 -0.00013 -0.00063
Cl9 0.00019 -0.00368 -0.00196
Cl10 0.00103 0.00027 0.00117
Cl11 0.00097 0.00039 0.00237
Cl12 0.00099 0.00128 -0.00179
Ca1 0.00037 -0.00003 -0.00252
Ca2 -0.00061 0.01342 0.00084
Ca3 -0.00254 -0.00168 -0.00679
Ca4 0.00195 -0.00129 0.00623
Ca5 0.00183 -0.00033 0.00138
Ca6 0.02563 -0.07508 -0.02256
Ca7 -0.00125 0.00047 0.00009
Ca8 -0.00377 0.00113 0.00567
Ca9 -0.00062 -0.00023 -0.00080
Ca10 -0.00383 0.00781 0.00034
Ca11 0.00058 0.00138 -0.00068
Ca12 0.00405 0.01137 0.00189

Ca6 moved by 0.00317 -0.01466 -0.00001; energy -59130.444669
O1 -0.00340 0.00473 -0.00500
O2 0.00054 0.00111 0.00397
O3 0.00103 0.00176 0.00164
O4 0.00107 0.00542 -0.00201
O5 -0.00119 -0.00451 0.00227
O6 0.00012 0.00218 0.00048
O7 -0.00151 0.00496 0.00254
O8 -0.00212 -0.00739 -0.00367
O9 -0.00082 0.00222 0.00078
O10 -0.00151 -0.00426 -0.00223
O11 0.00224 -0.00162 -0.00455
O12 -0.00093 0.00399 0.00294
Al1 -0.00263 -0.00129 -0.00228
Al2 -0.00168 -0.00426 -0.00014
Al3 0.00075 0.00374 -0.00151
Al4 0.00244 -0.00280 0.01153
Al5 0.00072 -0.00527 -0.00174
Al6 0.00339 0.00313 0.01674
Al7 0.00343 -0.00399 -0.00353
Al8 0.00099 0.01082 -0.00572
Al9 0.00020 0.00528 -0.00001
Al10 -0.00017 -0.00381 -0.00865
Al11 -0.00039 -0.00186 0.00058
Al12 0.00052 -0.00434 -0.00004
S1 0.00027 0.00578 -0.00070
S2 -0.00034 -0.00006 0.00174
S3 -0.00602 -0.00975 0.00015
S4 0.00032 -0.00137 0.00098
S5 0.01013 -0.01531 0.00040
S6 0.00052 -0.00008 -0.00023
S7 -0.00858 -0.01420 -0.00194
S8 -0.00042 -0.00055 0.00220
S9 0.01924 -0.01222 -0.01297
S10 0.00026 -0.00125 0.00081
S11 -0.00085 0.00475 0.00074
S12 -0.00042 0.00083 0.00061
Cl1 -0.00006 0.00080 -0.00143
Cl2 -0.00117 -0.00020 0.00054
Cl3 -0.00102 0.00130 0.00231
Cl4 -0.00062 -0.00164 0.00100
Cl5 0.00124 0.00212 -0.00048
Cl6 0.00196 -0.00628 0.00089
Cl7 0.00612 -0.00595 -0.00879
Cl8 0.00062 0.00043 -0.00095
Cl9 -0.00052 0.00492 -0.00117
Cl10 0.00001 -0.00145 0.00037
Cl11 -0.00316 -0.00215 -0.00089
Cl12 0.00168 0.00160 -0.00037
Ca1 -0.00021 0.00108 -0.00134
Ca2 -0.00089 -0.01574 0.00024
Ca3 0.00429 0.00658 0.00301
Ca4 -0.00502 -0.00181 -0.00422
Ca5 0.00158 -0.00206 0.00022
Ca6 -0.02257 0.07742 0.02356
Ca7 -0.00073 -0.00196 -0.00146
Ca8 0.00109 -0.00355 -0.00402
Ca9 -0.00079 0.00147 -0.00028
Ca10 0.00375 -0.00741 -0.00056
Ca11 0.00125 0.00179 -0.00035
Ca12 -0.00204 -0.00984 -0.00002

Ca6 moved by -0.00205 -0.00226 0.01469; energy -59130.444765
O1 -0.00190 0.00272 -0.00106
O2 0.00011 -0.00162 -0.00084
O3 0.00388 0.00208 -0.00685
O4 0.00136 0.00329 -0.00173
O5 -0.00448 -0.00058 -0.00764
O6 -0.00014 -0.00044 -0.00071
O7 -0.00142 0.00232 0.00159
O8 -0.00074 0.00018 -0.00430
O9 0.00005 -0.00137 -0.00062
O10 -0.00099 0.00016 -0.00262
O11 0.00075 0.00091 -0.00214
O12 -0.00323 -0.00179 -0.00164
Al1 -0.00357 0.00214 0.00408
Al2 -0.00239 -0.00050 0.00052
Al3 -0.00105 -0.00073 0.00432
Al4 0.00031 -0.00477 0.00685
Al5 0.00103 -0.00206 -0.00142
Al6 0.00206 -0.00327 0.00647
Al7 0.00441 -0.00022 0.00151
Al8 0.00458 0.00715 0.00465
Al9 0.00033 -0.00217 0.00600
Al10 0.00113 0.00351 0.01300
Al11 -0.00055 -0.00094 0.00170
Al12 0.00060 0.00211 0.00139
S1 0.00027 0.00221 0.00002
S2 -0.00039 -0.00124 -0.00121
S3 -0.00468 -0.00638 0.00843
S4 0.00073 -0.00063 -0.00172
S5 0.00362 -0.00487 0.00814
S6 0.00056 -0.00028 -0.00107
S7 0.00310 -0.00201 0.01023
S8 -0.00018 -0.00164 -0.00061
S9 -0.01719 0.00726 0.01524
S10 0.00019 -0.00048 -0.00235
S11 -0.00084 -0.00063 0.00216
S12 -0.00049 0.00082 -0.00085
Cl1 -0.00003 0.00148 0.00224
Cl2 -0.00095 0.00033 0.00007
Cl3 -0.00011 -0.00055 -0.00122
Cl4 -0.00115 0.00059 -0.00142
Cl5 -0.00012 -0.00116 0.00077
Cl6 -0.00103 -0.00243 0.00118
Cl7 -0.01075 0.00454 0.01770
Cl8 0.00076 0.00033 -0.00161
Cl9 0.00004 0.00004 0.00054
Cl10 0.00018 -0.00021 -0.00149
Cl11 -0.00288 -0.00002 0.00620
Cl12 0.00067 0.00072 -0.00301
Ca1 -0.00029 -0.00032 0.00120
Ca2 0.00067 -0.00223 -0.00588
Ca3 0.00299 -0.00026 0.00222
Ca4 0.00210 0.00394 0.00866
Ca5 0.00184 -0.00105 0.00306
Ca6 0.02904 -0.00773 -0.06702
Ca7 -0.00111 -0.00018 0.00166
Ca8 -0.00455 0.00306 -0.01064
Ca9 -0.00059 0.00054 0.00247
Ca10 0.00134 0.00261 -0.00839
Ca11 0.00114 0.00160 0.00164
Ca12 -0.00204 -0.00186 -0.00586

Ca6 moved by 0.00205 0.00226 -0.01469; energy -59130.444746
O1 -0.00339 -0.00027 0.00349
O2 0.00067 0.00130 0.00132
O3 0.00047 0.00301 0.00032
O4 0.00207 0.00056 0.00120
O5 -0.00063 0.00194 0.00517
O6 -0.00013 -0.00046 0.00085
O7 -0.00187 0.00257 0.00344
O8 0.00012 -0.00057 -0.00013
O9 -0.00061 0.00096 0.00127
O10 -0.00212 -0.00076 0.00370
O11 0.00086 -0.00251 0.00196
O12 -0.00043 0.00392 0.00229
Al1 -0.00180 -0.00095 -0.00331
Al2 -0.00161 -0.00019 0.00022
Al3 0.00133 -0.00013 -0.00549
Al4 0.00291 0.00222 -0.00341
Al5 0.00107 -0.00092 -0.00633
Al6 0.00082 0.00162 0.00002
Al7 0.00308 -0.00281 -0.00402
Al8 -0.00464 -0.00226 -0.00095
Al9 0.00022 0.00310 -0.00788
Al10 0.00402 -0.00903 -0.00742
Al11 -0.00075 0.00140 -0.00413
Al12 0.00033 -0.00292 0.00140
S1 -0.00056 0.00051 -0.00287
S2 -0.00039 -0.00029 0.00266
S3 0.00496 0.00604 -0.00989
S4 0.00015 -0.00081 0.00362
S5 -0.00541 0.00410 -0.01089
S6 0.00058 -0.00035 0.00277
S7 -0.00421 -0.00103 -0.01033
S8 -0.00046 -0.00094 0.00318
S9 0.01716 -0.00914 -0.01899
S10 0.00027 -0.00034 0.00419
S11 0.00047 0.00066 -0.00256
S12 -0.00035 0.00009 0.00297
Cl1 0.00081 -0.00127 -0.00290
Cl2 -0.00103 -0.00118 0.00363
Cl3 -0.00130 0.00167 0.00343
Cl4 -0.00080 -0.00100 0.00346
Cl5 0.00146 0.00258 -0.00425
Cl6 0.00409 0.00099 -0.00162
Cl7 0.00935 -0.00415 -0.02113
Cl8 0.00049 -0.00004 0.00004
Cl9 -0.00037 0.00122 -0.00370
Cl10 0.00085 -0.00099 0.00303
Cl11 0.00073 -0.00196 -0.00467
Cl12 0.00200 0.00216 0.00087
Ca1 0.00044 0.00139 -0.00507
Ca2 -0.00215 0.00016 0.00699
Ca3 -0.00122 0.00523 -0.00599
Ca4 -0.00520 -0.00714 -0.00673
Ca5 0.00158 -0.00134 -0.00148
Ca6 -0.02550 0.00987 0.06951
Ca7 -0.00087 -0.00132 -0.00305
Ca8 0.00187 -0.00552 0.01241
Ca9 -0.00081 0.00069 -0.00356
Ca10 -0.00136 -0.00227 0.00819
Ca11 0.00070 0.00158 -0.00267
Ca12 0.00401 0.00329 0.00778

Ca7 moved by 0.01500 0.00000 0.00000; energy -59130.444423
O1 -0.00250 0.00081 0.00178
O2 -0.00463 0.00012 -0.00033
O3 0.00383 0.00053 -0.00560
O4 0.00067 0.00189 -0.00143
O5 -0.00254 0.00124 -0.00095
O6 0.00207 -0.00185 -0.00021
O7 -0.00460 0.00064 0.00586
O8 -0.00040 -0.00015 -0.00236
O9 0.00040 0.00076 -0.00303
O10 -0.00169 -0.00038 0.00065
O11 0.00172 0.00051 -0.00162
O12 0.00070 0.00194 0.00430
Al1 -0.00219 0.00332 0.01054
Al2 0.00035 -0.00060 0.00080
Al3 0.00038 0.00082 -0.00048
Al4 0.00231 -0.00139 0.00183
Al5 0.00041 0.00100 -0.00594
Al6 0.00069 -0.00063 0.00346
Al7 0.00966 -0.00276 -0.01115
Al8 0.00024 0.00211 0.00178
Al9 0.00024 -0.00101 -0.00149
Al10 0.00086 -0.00434 0.00282
Al11 -0.00180 0.00079 0.00357
Al12 -0.00217 0.00057 0.00087
S1 -0.00040 0.00132 -0.00143
S2 0.02010 0.01373 0.01399
S3 0.00021 0.00004 -0.00092
S4 0.00004 -0.00259 0.00165
S5 -0.00089 -0.00032 -0.00139
S6 -0.00036 -0.00154 0.00169
S7 -0.00060 -0.00143 0.00000
S8 0.01889 -0.00976 -0.01699
S9 0.00048 -0.00103 -0.00227
S10 0.00032 0.00154 0.00193
S11 0.00009 -0.00016 -0.00013
S12 0.00447 -0.00063 0.00060
Cl1 0.00024 0.00016 -0.00065
Cl2 -0.00164 -0.00197 0.00233
Cl3 0.00925 -0.00185 -0.00891
Cl4 -0.00185 -0.00115 0.00074
Cl5 -0.00010 0.00068 -0.00207
Cl6 0.00127 -0.00070 -0.00049
Cl7 -0.00130 0.00094 -0.00064
Cl8 0.00739 -0.00411 0.00436
Cl9 0.00012 0.00042 -0.00120
Cl10 0.00037 -0.00014 0.00084
Cl11 -0.00106 -0.00115 0.00077
Cl12 0.01558 0.01622 0.00931
Ca1 -0.00314 -0.00039 -0.00389
Ca2 -0.00041 -0.00095 0.00047
Ca3 0.00142 0.00316 -0.00182
Ca4 0.00699 -0.00375 0.00132
Ca5 0.02788 -0.00521 0.00496
Ca6 0.00187 0.00065 0.00079
Ca7 -0.11260 -0.00582 -0.00453
Ca8 -0.00188 -0.00140 0.00097
Ca9 -0.00324 0.00275 -0.00342
Ca10 0.00013 0.00021 0.00019
Ca11 0.00962 -0.00077 -0.00091
Ca12 0.00071 0.00105 0.00108

Ca7 moved by -0.01500 0.00000 0.00000; energy -59130.444451
O1 -0.00280 0.00165 0.00060
O2 0.00542 -0.00045 0.00072
O3 0.00050 0.00461 -0.00093
O4 0.00274 0.00195 0.00087
O5 -0.00253 0.00019 -0.00143
O6 -0.00233 0.00094 0.00034
O7 0.00129 0.00426 -0.00083
O8 -0.00021 -0.00024 -0.00210
O9 -0.00095 -0.00119 0.00368
O10 -0.00145 -0.00023 0.00043
O11 -0.00008 -0.00213 0.00142
O12 -0.00436 0.00021 -0.00363
Al1 -0.00325 -0.00216 -0.00977
Al2 -0.00434 -0.00007 -0.00006
Al3 -0.00009 -0.00170 -0.00067
Al4 0.00096 -0.00110 0.00165
Al5 0.00169 -0.00397 -0.00181
Al6 0.00214 -0.00097 0.00310
Al7 -0.00207 -0.00032 0.00862
Al8 -0.00043 0.00270 0.00201
Al9 0.00032 0.00198 -0.00043
Al10 0.00441 -0.00133 0.00270
Al11 0.00047 -0.00032 -0.00593
Al12 0.00310 -0.00136 0.00192
S1 0.00011 0.00140 -0.00140
S2 -0.02179 -0.01601 -0.01348
S3 0.00033 -0.00004 -0.00067
S4 0.00084 0.00115 0.00024
S5 -0.00104 -0.00030 -0.00138
S6 0.00150 0.00087 0.00001
S7 -0.00051 -0.00161 -0.00004
S8 -0.01862 0.00673 0.01848
S9 0.00019 -0.00134 -0.00186
S10 0.00015 -0.00235 -0.00009
S11 -0.00046 0.00020 -0.00026
S12 -0.00532 0.00156 0.00145
Cl1 0.00055 0.00006 0.00002
Cl2 -0.00035 0.00115 0.00136
Cl3 -0.01154 0.00338 0.01188
Cl4 -0.00010 0.00076 0.00129
Cl5 0.00144 0.00072 -0.00140
Cl6 0.00181 -0.00074 0.00015
Cl7 -0.00075 0.00004 -0.00187
Cl8 -0.00609 0.00420 -0.00588
Cl9 -0.00045 0.00083 -0.00195
Cl10 0.00067 -0.00106 0.00069
Cl11 -0.00102 -0.00103 0.00092
Cl12 -0.01224 -0.01255 -0.01091
Ca1 0.00333 0.00147 0.00004
Ca2 -0.00108 -0.00116 0.00061
Ca3 0.00035 0.00179 -0.00194
Ca4 -0.01009 0.00063 0.00069
Ca5 -0.02462 0.00303 -0.00347
Ca6 0.00137 0.00107 0.00104
Ca7 0.11096 0.00435 0.00395
Ca8 -0.00081 -0.00105 0.00072
Ca9 0.00181 -0.00153 0.00235
Ca10 -0.00014 0.00016 -0.00045
Ca11 -0.00780 0.00389 -0.00010
Ca12 0.00124 0.00040 0.00078

Ca7 moved by -0.00317 0.01466 0.00001; energy -59130.444730
O1 -0.00276 0.00094 0.00243
O2 0.00056 -0.00227 -0.00294
O3 0.00244 0.00073 -0.00470
O4 0.00372 0.00309 0.00409
O5 -0.00254 -0.00066 -0.00166
O6 -0.00267 0.00319 0.00325
O7 -0.00050 0.00679 -0.00075
O8 -0.00070 -0.00193 -0.00290
O9 0.00042 0.00234 -0.00178
O10 -0.00118 -0.00264 0.00000
O11 -0.00063 -0.00471 0.00281
O12 -0.00311 0.00109 -0.00263
Al1 -0.00362 0.00239 0.00624
Al2 -0.00337 -0.00363 0.00049
Al3 -0.00014 0.00219 0.00081
Al4 0.00108 0.00036 0.00059
Al5 0.00254 -0.00640 -0.00583
Al6 0.00248 0.00084 0.00238
Al7 0.00346 -0.00068 0.00700
Al8 0.00008 0.00435 0.00339
Al9 0.00018 0.00496 0.00038
Al10 0.00262 -0.00151 0.00444
Al11 0.00219 0.00015 -0.01361
Al12 0.00066 -0.00395 0.00179
S1 0.00007 0.00204 -0.00141
S2 0.00989 0.00819 0.00761
S3 0.00027 -0.00026 -0.00064
S4 0.00016 -0.00305 -0.00034
S5 -0.00102 -0.00059 -0.00131
S6 0.00036 0.00014 0.00326
S7 -0.00068 -0.00185 -0.00057
S8 -0.01359 0.00573 0.01192
S9 0.00037 -0.00160 -0.00271
S10 0.00071 -0.00520 -0.00166
S11 -0.00022 0.00071 -0.00019
S12 -0.00480 0.01023 0.00191
Cl1 0.00058 -0.00007 0.00067
Cl2 -0.00160 -0.00263 0.00302
Cl3 -0.00848 0.00530 0.00850
Cl4 -0.00126 -0.00352 0.00124
Cl5 0.00100 0.00160 -0.00302
Cl6 0.00182 -0.00180 -0.00077
Cl7 -0.00140 -0.00020 -0.00259
Cl8 -0.00614 0.01411 -0.01141
Cl9 -0.00034 0.00153 -0.00169
Cl10 0.00131 -0.00400 0.00018
Cl11 -0.00100 -0.00146 0.00120
Cl12 0.01252 0.01493 0.00765
Ca1 0.00325 0.01173 -0.00024
Ca2 -0.00054 -0.00171 0.00088
Ca3 0.00045 0.00615 -0.00301
Ca4 -0.00183 0.00190 0.00665
Ca5 -0.00762 -0.00984 -0.00654
Ca6 0.00141 0.00208 0.00167
Ca7 0.01739 -0.07005 -0.02513
Ca8 -0.00134 -0.00159 0.00171
Ca9 0.00198 0.01120 -0.00060
Ca10 -0.00024 -0.00001 -0.00055
Ca11 -0.00398 0.00683 0.00283
Ca12 0.00134 0.00001 0.00020

Ca7 moved by 0.00317 -0.01466 -0.00001; energy -59130.444743
O1 -0.00253 0.00152 -0.00005
O2 0.00022 0.00193 0.00333
O3 0.00190 0.00435 -0.00186
O4 -0.00029 0.00076 -0.00461
O5 -0.00253 0.00207 -0.00071
O6 0.00238 -0.00407 -0.00309
O7 -0.00279 -0.00187 0.00576
O8 0.00009 0.00153 -0.00156
O9 -0.00097 -0.00273 0.00238
O10 -0.00195 0.00201 0.00109
O11 0.00227 0.00308 -0.00299
O12 -0.00056 0.00105 0.00324
Al1 -0.00177 -0.00118 -0.00537
Al2 -0.00063 0.00292 0.00027
Al3 0.00043 -0.00306 -0.00197
Al4 0.00218 -0.00285 0.00288
Al5 -0.00044 0.00340 -0.00190
Al6 0.00036 -0.00244 0.00417
Al7 0.00404 -0.00239 -0.00944
Al8 -0.00028 0.00047 0.00041
Al9 0.00037 -0.00397 -0.00233
Al10 0.00264 -0.00413 0.00109
Al11 -0.00349 0.00036 0.01114
Al12 0.00027 0.00312 0.00102
S1 -0.00036 0.00068 -0.00143
S2 -0.01071 -0.00962 -0.00624
S3 0.00028 0.00025 -0.00094
S4 0.00072 0.00160 0.00225
S5 -0.00092 -0.00003 -0.00147
S6 0.00077 -0.00077 -0.00156
S7 -0.00043 -0.00119 0.00052
S8 0.01314 -0.00821 -0.00957
S9 0.00030 -0.00077 -0.00143
S10 -0.00025 0.00439 0.00353
S11 -0.00015 -0.00068 -0.00020
S12 0.00366 -0.00857 -0.00032
Cl1 0.00020 0.00030 -0.00132
Cl2 -0.00037 0.00179 0.00068
Cl3 0.00678 -0.00417 -0.00607
Cl4 -0.00070 0.00313 0.00078
Cl5 0.00034 -0.00020 -0.00044
Cl6 0.00127 0.00036 0.00043
Cl7 -0.00065 0.00118 0.00009
Cl8 0.00806 -0.01511 0.01058
Cl9 0.00002 -0.00029 -0.00145
Cl10 -0.00028 0.00280 0.00135
Cl11 -0.00108 -0.00071 0.00049
Cl12 -0.00944 -0.01189 -0.00955
Ca1 -0.00312 -0.01077 -0.00361
Ca2 -0.00095 -0.00040 0.00020
Ca3 0.00133 -0.00121 -0.00074
Ca4 -0.00124 -0.00505 -0.00467
Ca5 0.01096 0.00736 0.00815
Ca6 0.00183 -0.00037 0.00016
Ca7 -0.02002 0.06882 0.02333
Ca8 -0.00135 -0.00087 -0.00002
Ca9 -0.00333 -0.00988 -0.00049
Ca10 0.00024 0.00038 0.00029
Ca11 0.00589 -0.00364 -0.00390
Ca12 0.00061 0.00144 0.00167

Ca7 moved by -0.00205 -0.00226 0.01469; energy -59130.444794
O1 -0.00237 0.00255 -0.00054
O2 0.00157 -0.00242 -0.00336
O3 0.00229 0.00054 -0.00480
O4 0.00064 0.00271 -0.00326
O5 -0.00242 0.00013 -0.00221
O6 0.00012 0.00028 -0.00316
O7 -0.00008 0.00414 -0.00127
O8 -0.00056 -0.00057 -0.00322
O9 -0.00048 0.00026 -0.00284
O10 -0.00172 0.00000 -0.00041
O11 0.00161 0.00119 -0.00231
O12 -0.00323 -0.00018 -0.00400
Al1 -0.00192 0.00310 0.00571
Al2 -0.00229 -0.00088 0.00496
Al3 0.00081 0.00027 -0.00050
Al4 0.00171 -0.00255 0.00508
Al5 -0.00061 -0.00497 -0.00065
Al6 0.00137 -0.00153 0.00644
Al7 0.00153 -0.00040 0.00914
Al8 0.00014 0.00390 0.00518
Al9 0.00022 -0.00079 -0.00066
Al10 0.00317 -0.00082 0.00600
Al11 -0.00043 -0.00255 0.00574
Al12 0.00104 -0.00043 0.00737
S1 -0.00038 0.00142 -0.00398
S2 0.01175 0.00633 0.01309
S3 0.00028 0.00011 -0.00310
S4 0.00062 -0.00130 0.00317
S5 -0.00100 -0.00053 -0.00367
S6 0.00105 0.00153 0.00183
S7 -0.00076 -0.00142 -0.00203
S8 -0.02198 0.00738 0.02254
S9 0.00020 -0.00146 -0.00398
S10 -0.00006 0.00052 0.00340
S11 -0.00009 0.00030 -0.00303
S12 0.00152 -0.00292 0.00731
Cl1 0.00044 0.00014 -0.00171
Cl2 -0.00006 0.00088 0.00367
Cl3 -0.01063 0.00387 0.01620
Cl4 -0.00093 -0.00148 0.00186
Cl5 0.00072 0.00082 -0.00417
Cl6 0.00178 -0.00130 -0.00130
Cl7 -0.00127 -0.00036 -0.00331
Cl8 0.00381 -0.00685 0.01143
Cl9 0.00004 0.00092 -0.00379
Cl10 0.00033 0.00021 0.00228
Cl11 -0.00124 -0.00119 -0.00031
Cl12 0.00726 0.00621 0.00633
Ca1 -0.00160 -0.00295 -0.00797
Ca2 -0.00090 -0.00137 0.00361
Ca3 0.00085 0.00194 -0.00072
Ca4 -0.00373 0.00264 0.00586
Ca5 0.00145 -0.00445 -0.01265
Ca6 0.00140 0.00143 0.00326
Ca7 0.01078 -0.01415 -0.06572
Ca8 -0.00121 -0.00041 0.00421
Ca9 -0.00283 -0.00109 -0.00676
Ca10 0.00012 0.00014 0.00194
Ca11 0.00298 0.00543 -0.01007
Ca12 0.00116 0.00001 0.00382

Ca7 moved by 0.00205 0.00226 -0.01469; energy -59130.444804
O1 -0.00293 -0.00009 0.00291
O2 -0.00077 0.00208 0.00375
O3 0.00205 0.00456 -0.00176
O4 0.00278 0.00112 0.00270
O5 -0.00265 0.00129 -0.00018
O6 -0.00040 -0.00120 0.00331
O7 -0.00322 0.00077 0.00627
O8 -0.00005 0.00018 -0.00125
O9 -0.00006 -0.00066 0.00345
O10 -0.00141 -0.00062 0.00148
O11 0.00004 -0.00281 0.00209
O12 -0.00044 0.00233 0.00464
Al1 -0.00349 -0.00193 -0.00486
Al2 -0.00171 0.00020 -0.00420
Al3 -0.00052 -0.00114 -0.00064
Al4 0.00156 0.00006 -0.00159
Al5 0.00274 0.00200 -0.00708
Al6 0.00147 -0.00007 0.00013
Al7 0.00602 -0.00268 -0.01161
Al8 -0.00033 0.00091 -0.00138
Al9 0.00033 0.00177 -0.00127
Al10 0.00209 -0.00484 -0.00045
Al11 -0.00091 0.00308 -0.00813
Al12 -0.00011 -0.00038 -0.00459
S1 0.00008 0.00130 0.00114
S2 -0.01267 -0.00797 -0.01160
S3 0.00027 -0.00011 0.00151
S4 0.00026 -0.00015 -0.00128
S5 -0.00094 -0.00009 0.00088
S6 0.00007 -0.00219 -0.00015
S7 -0.00036 -0.00162 0.00198
S8 0.02241 -0.01046 -0.02071
S9 0.00047 -0.00091 -0.00016
S10 0.00052 -0.00133 -0.00155
S11 -0.00027 -0.00026 0.00263
S12 -0.00251 0.00417 -0.00545
Cl1 0.00034 0.00009 0.00107
Cl2 -0.00191 -0.00171 0.00004
Cl3 0.00853 -0.00242 -0.01358
Cl4 -0.00102 0.00109 0.00017
Cl5 0.00062 0.00057 0.00070
Cl6 0.00130 -0.00014 0.00096
Cl7 -0.00077 0.00134 0.00080
Cl8 -0.00234 0.00676 -0.01291
Cl9 -0.00036 0.00032 0.00062
Cl10 0.00071 -0.00140 -0.00074
Cl11 -0.00084 -0.00098 0.00200
Cl12 -0.00462 -0.00337 -0.00861
Ca1 0.00177 0.00402 0.00410
Ca2 -0.00059 -0.00074 -0.00252
Ca3 0.00092 0.00300 -0.00305
Ca4 0.00063 -0.00577 -0.00389
Ca5 0.00202 0.00202 0.01429
Ca6 0.00184 0.00028 -0.00143
Ca7 -0.01307 0.01305 0.06487
Ca8 -0.00147 -0.00203 -0.00250
Ca9 0.00142 0.00231 0.00570
Ca10 -0.00012 0.00023 -0.00220
Ca11 -0.00115 -0.00225 0.00904
Ca12 0.00080 0.00143 -0.00195

Ca8 moved by 0.01500 0.00000 0.00000; energy -59130.444603
O1 0.00255 0.00091 0.00118
O2 0.00058 0.00036 0.00069
O3 0.00244 0.00251 -0.00352
O4 0.00044 0.00379 -0.00291
O5 -0.00397 0.00131 -0.00042
O6 -0.00016 -0.00066 0.00069
O7 -0.00102 0.00265 0.00201
O8 0.00249 0.00123 0.00079
O9 -0.00112 0.00003 0.00019
O10 -0.00156 -0.00187 -0.00294
O11 -0.00137 -0.00150 0.00358
O12 -0.00208 0.00089 0.00054
Al1 -0.00301 0.00038 0.00049
Al2 -0.00173 -0.00115 0.00181
Al3 -0.00194 0.00023 -0.00089
Al4 -0.00169 -0.00410 0.01104
Al5 0.00029 -0.00127 -0.00422
Al6 -0.00424 0.00043 -0.00611
Al7 0.00363 -0.00203 -0.00150
Al8 -0.00036 -0.00008 0.00011
Al9 0.00274 0.00034 -0.00140
Al10 0.00402 -0.00271 0.00348
Al11 0.00129 0.00137 -0.00125
Al12 0.00096 0.00010 0.00013
S1 -0.00035 0.00345 -0.00249
S2 -0.00034 -0.00076 0.00071
S3 0.01849 0.00502 0.01330
S4 0.00064 -0.00079 0.00121
S5 0.01724 -0.00468 -0.01533
S6 0.00069 -0.00033 0.00100
S7 -0.00021 0.00036 0.00022
S8 -0.00033 -0.00121 0.00142
S9 -0.00017 -0.00238 -0.00242
S10 -0.00003 -0.00037 0.00112
S11 -0.00133 -0.00090 0.00097
S12 -0.00057 0.00029 0.00111
Cl1 0.00113 0.00025 -0.00062
Cl2 -0.00128 -0.00074 0.00211
Cl3 -0.00154 0.00047 0.00070
Cl4 -0.00182 -0.00056 0.00165
Cl5 0.00610 -0.00525 -0.00612
Cl6 0.00822 0.00795 -0.00536
Cl7 -0.00471 -0.00034 -0.00151
Cl8 0.00079 0.00023 -0.00075
Cl9 0.01082 0.01115 0.00499
Cl10 0.00109 -0.00050 0.00092
Cl11 -0.00243 -0.00235 0.00043
Cl12 0.00139 0.00138 -0.00034
Ca1 0.00019 0.00062 -0.00199
Ca2 0.01973 -0.00002 0.00101
Ca3 0.00074 0.00547 -0.00364
Ca4 0.00859 0.00271 -0.00135
Ca5 0.00213 -0.00130 0.00085
Ca6 0.01168 0.00058 -0.00099
Ca7 -0.00153 -0.00086 -0.00064
Ca8 -0.08836 -0.02355 0.01045
Ca9 -0.00090 0.00086 -0.00084
Ca10 0.00042 0.00021 0.00008
Ca11 0.00092 0.00151 -0.00067
Ca12 -0.00228 0.00317 -0.00078

Ca8 moved by -0.01500 0.00000 0.00000; energy -59130.444644
O1 -0.00783 0.00157 0.00116
O2 0.00022 -0.00067 -0.00025
O3 0.00189 0.00259 -0.00303
O4 0.00296 0.00005 0.00235
O5 -0.00110 0.00012 -0.00195
O6 -0.00011 -0.00024 -0.00055
O7 -0.00226 0.00225 0.00301
O8 -0.00310 -0.00163 -0.00528
O9 0.00057 -0.00045 0.00044
O10 -0.00159 0.00125 0.00401
O11 0.00301 -0.00013 -0.00376
O12 -0.00159 0.00124 0.00009
Al1 -0.00235 0.00081 0.00032
Al2 -0.00226 0.00045 -0.00106
Al3 0.00223 -0.00111 -0.00025
Al4 0.00500 0.00160 -0.00751
Al5 0.00181 -0.00173 -0.00349
Al6 0.00704 -0.00203 0.01270
Al7 0.00384 -0.00101 -0.00098
Al8 0.00015 0.00488 0.00367
Al9 -0.00218 0.00065 -0.00054
Al10 0.00125 -0.00295 0.00205
Al11 -0.00259 -0.00090 -0.00115
Al12 -0.00003 -0.00090 0.00267
S1 0.00008 -0.00072 -0.00033
S2 -0.00043 -0.00077 0.00072
S3 -0.01716 -0.00483 -0.01395
S4 0.00024 -0.00065 0.00068
S5 -0.01986 0.00431 0.01348
S6 0.00045 -0.00031 0.00068
S7 -0.00090 -0.00341 -0.00026
S8 -0.00031 -0.00137 0.00114
S9 0.00084 -0.00001 -0.00172
S10 0.00049 -0.00045 0.00072
S11 0.00096 0.00094 -0.00136
S12 -0.00026 0.00062 0.00100
Cl1 -0.00035 -0.00002 -0.00002
Cl2 -0.00070 -0.00010 0.00158
Cl3 0.00013 0.00065 0.00151
Cl4 -0.00012 0.00015 0.00037
Cl5 -0.00412 0.00625 0.00226
Cl6 -0.00499 -0.00904 0.00479
Cl7 0.00224 0.00152 -0.00119
Cl8 0.00046 0.00006 -0.00083
Cl9 -0.01140 -0.01045 -0.00832
Cl10 -0.00006 -0.00070 0.00061
Cl11 0.00036 0.00017 0.00127
Cl12 0.00127 0.00149 -0.00182
Ca1 -0.00004 0.00044 -0.00187
Ca2 -0.02124 -0.00226 0.00014
Ca3 0.00105 -0.00054 -0.00010
Ca4 -0.01168 -0.00582 0.00329
Ca5 0.00129 -0.00109 0.00075
Ca6 -0.00845 0.00119 0.00284
Ca7 -0.00045 -0.00063 -0.00073
Ca8 0.08547 0.02111 -0.00970
Ca9 -0.00051 0.00037 -0.00023
Ca10 -0.00041 0.00016 -0.00035
Ca11 0.00092 0.00166 -0.00034
Ca12 0.00421 -0.00169 0.00263

Ca8 moved by -0.00317 0.01466 0.00001; energy -59130.444816
O1 -0.00405 0.00306 0.00074
O2 0.00023 -0.00118 -0.00030
O3 0.00222 0.00187 -0.00384
O4 0.00229 0.00427 0.00043
O5 -0.00242 0.00041 -0.00160
O6 -0.00008 0.00079 0.00108
O7 -0.00243 0.00250 0.00433
O8 -0.00086 -0.00072 -0.00341
O9 0.00025 -0.00158 0.00287
O10 -0.00150 0.00004 0.00090
O11 0.00164 -0.00027 -0.00226
O12 -0.00156 -0.00068 0.00057
Al1 -0.00249 0.00232 -0.00005
Al2 -0.00227 -0.00199 -0.00547
Al3 0.00070 -0.00050 -0.00006
Al4 0.00096 -0.00229 0.00184
Al5 0.00119 -0.00293 -0.00464
Al6 0.00366 -0.00112 0.00763
Al7 0.00380 -0.00037 -0.00163
Al8 -0.00029 0.00344 0.00311
Al9 -0.00033 0.00066 -0.00055
Al10 0.00290 -0.00171 0.00396
Al11 -0.00105 -0.00132 -0.00131
Al12 -0.00027 0.00020 -0.00168
S1 0.00229 -0.00123 0.00355
S2 -0.00045 -0.00098 0.00082
S3 -0.00032 0.00289 -0.00178
S4 0.00045 -0.00088 0.00096
S5 -0.01045 0.00596 0.00751
S6 0.00045 0.00011 0.00106
S7 -0.00063 -0.00439 -0.00071
S8 -0.00032 -0.00140 0.00139
S9 0.00030 -0.00228 -0.00334
S10 0.00028 -0.00061 0.00090
S11 -0.00021 -0.00141 0.00220
S12 -0.00030 0.00087 0.00113
Cl1 0.00158 -0.00244 -0.00123
Cl2 -0.00117 -0.00146 0.00194
Cl3 -0.00105 0.00161 0.00091
Cl4 -0.00134 -0.00076 0.00269
Cl5 -0.00418 0.01272 0.00160
Cl6 0.01039 0.01739 -0.00855
Cl7 -0.00019 0.00686 -0.00165
Cl8 0.00064 -0.00056 -0.00132
Cl9 0.01053 0.02178 0.00868
Cl10 0.00076 -0.00121 0.00173
Cl11 -0.00183 -0.00432 0.00003
Cl12 0.00155 0.00249 -0.00089
Ca1 0.00013 0.00201 -0.00219
Ca2 -0.00197 -0.00721 -0.00688
Ca3 0.00067 0.00871 -0.00392
Ca4 -0.00303 -0.01242 -0.00143
Ca5 0.00183 -0.00157 0.00092
Ca6 0.00050 0.00345 0.00616
Ca7 -0.00105 -0.00112 0.00003
Ca8 -0.00465 -0.06263 -0.00937
Ca9 -0.00067 0.00000 -0.00139
Ca10 -0.00023 0.00548 0.00068
Ca11 0.00080 0.00229 -0.00022
Ca12 0.00062 0.01130 -0.00070

Ca8 moved by 0.00317 -0.01466 -0.00001; energy -59130.444842
O1 -0.00125 -0.00063 0.00166
O2 0.00057 0.00088 0.00073
O3 0.00211 0.00325 -0.00272
O4 0.00112 -0.00048 -0.00097
O5 -0.00266 0.00105 -0.00079
O6 -0.00020 -0.00171 -0.00096
O7 -0.00085 0.00238 0.00066
O8 0.00026 0.00037 -0.00104
O9 -0.00082 0.00117 -0.00227
O10 -0.00164 -0.00063 0.00022
O11 -0.00001 -0.00137 0.00211
O12 -0.00210 0.00282 0.00005
Al1 -0.00287 -0.00115 0.00086
Al2 -0.00172 0.00135 0.00631
Al3 -0.00041 -0.00040 -0.00111
Al4 0.00233 -0.00015 0.00154
Al5 0.00091 -0.00002 -0.00309
Al6 -0.00084 -0.00049 -0.00115
Al7 0.00368 -0.00267 -0.00084
Al8 0.00009 0.00130 0.00071
Al9 0.00087 0.00031 -0.00141
Al10 0.00237 -0.00397 0.00159
Al11 -0.00025 0.00182 -0.00110
Al12 0.00122 -0.00099 0.00451
S1 -0.00264 0.00398 -0.00647
S2 -0.00033 -0.00055 0.00061
S3 0.00074 -0.00293 0.00009
S4 0.00042 -0.00055 0.00094
S5 0.00842 -0.00666 -0.01015
S6 0.00069 -0.00075 0.00063
S7 -0.00047 0.00137 0.00063
S8 -0.00032 -0.00118 0.00117
S9 0.00035 -0.00008 -0.00081
S10 0.00018 -0.00021 0.00095
S11 -0.00016 0.00144 -0.00261
S12 -0.00054 0.00003 0.00099
Cl1 -0.00080 0.00267 0.00060
Cl2 -0.00082 0.00062 0.00176
Cl3 -0.00036 -0.00050 0.00130
Cl4 -0.00061 0.00035 -0.00067
Cl5 0.00598 -0.01155 -0.00539
Cl6 -0.00674 -0.01819 0.00769
Cl7 -0.00213 -0.00573 -0.00101
Cl8 0.00061 0.00086 -0.00026
Cl9 -0.01159 -0.02144 -0.01227
Cl10 0.00028 0.00002 -0.00019
Cl11 -0.00025 0.00215 0.00167
Cl12 0.00112 0.00039 -0.00127
Ca1 0.00002 -0.00096 -0.00168
Ca2 0.00055 0.00520 0.00800
Ca3 0.00113 -0.00377 0.00015
Ca4 -0.00007 0.00929 0.00342
Ca5 0.00159 -0.00082 0.00067
Ca6 0.00271 -0.00180 -0.00429
Ca7 -0.00093 -0.00037 -0.00140
Ca8 0.00221 0.06060 0.01255
Ca9 -0.00073 0.00123 0.00031
Ca10 0.00025 -0.00512 -0.00095
Ca11 0.00104 0.00087 -0.00080
Ca12 0.00130 -0.00994 0.00257

Ca8 moved by -0.00205 -0.00226 0.01469; energy -59130.444739
O1 -0.00335 0.00344 -0.00444
O2 0.00029 -0.00102 -0.00133
O3 0.00254 0.00193 -0.00470
O4 0.00088 0.00375 -0.00313
O5 -0.00182 -0.00078 -0.00293
O6 0.00006 0.00046 -0.00162
O7 -0.00113 0.00357 0.00065
O8 -0.00195 -0.00309 -0.00635
O9 -0.00053 0.00061 -0.00132
O10 -0.00185 -0.00194 -0.00282
O11 0.00236 -0.00038 -0.00506
O12 -0.00223 0.00077 -0.00087
Al1 -0.00288 0.00077 0.00339
Al2 -0.00197 -0.00185 0.00288
Al3 0.00051 0.00088 0.00381
Al4 0.00342 -0.00210 0.01060
Al5 0.00091 -0.00371 0.00119
Al6 0.00173 0.00023 0.01598
Al7 0.00350 -0.00172 0.00165
Al8 -0.00017 0.00649 0.00369
Al9 0.00006 0.00209 0.00371
Al10 0.00211 -0.00189 0.00416
Al11 -0.00070 -0.00133 0.00353
Al12 0.00056 -0.00104 0.00252
S1 -0.00126 0.00436 -0.00081
S2 -0.00051 -0.00117 -0.00120
S3 0.01434 0.00308 0.01836
S4 0.00057 -0.00088 -0.00154
S5 -0.02101 0.00452 0.02210
S6 0.00047 -0.00011 -0.00237
S7 -0.00028 -0.00356 0.00174
S8 -0.00002 -0.00148 -0.00078
S9 0.00061 -0.00227 -0.00144
S10 0.00021 -0.00094 -0.00170
S11 -0.00049 0.00134 0.00145
S12 -0.00047 0.00109 -0.00166
Cl1 -0.00023 0.00079 0.00182
Cl2 -0.00078 0.00003 0.00070
Cl3 -0.00016 -0.00026 -0.00154
Cl4 -0.00065 0.00122 -0.00104
Cl5 -0.00079 0.00226 0.00783
Cl6 -0.00724 -0.01392 0.01128
Cl7 -0.00127 0.00000 0.00569
Cl8 0.00071 -0.00016 -0.00171
Cl9 0.00159 0.00354 0.00574
Cl10 0.00006 0.00000 -0.00091
Cl11 0.00018 0.00083 0.00332
Cl12 0.00111 0.00104 -0.00428
Ca1 -0.00003 -0.00001 0.00053
Ca2 -0.00443 -0.00671 -0.01143
Ca3 0.00103 -0.00264 0.00034
Ca4 -0.00575 -0.00183 0.00789
Ca5 0.00155 -0.00139 0.00394
Ca6 -0.00076 0.00518 -0.01050
Ca7 -0.00077 0.00022 0.00270
Ca8 0.02371 0.00255 -0.07064
Ca9 -0.00064 0.00019 0.00266
Ca10 0.00057 -0.00089 -0.00436
Ca11 0.00087 0.00184 0.00139
Ca12 -0.00035 0.00001 -0.00478

Ca8 moved by 0.00205 0.00226 -0.01469; energy -59130.444707
O1 -0.00195 -0.00099 0.00678
O2 0.00050 0.00071 0.00178
O3 0.00178 0.00317 -0.00186
O4 0.00253 0.00009 0.00258
O5 -0.00325 0.00220 0.00056
O6 -0.00033 -0.00135 0.00175
O7 -0.00216 0.00134 0.00437
O8 0.00134 0.00269 0.00188
O9 -0.00002 -0.00102 0.00195
O10 -0.00129 0.00132 0.00392
O11 -0.00071 -0.00126 0.00489
O12 -0.00143 0.00137 0.00150
Al1 -0.00248 0.00042 -0.00259
Al2 -0.00201 0.00116 -0.00212
Al3 -0.00021 -0.00176 -0.00496
Al4 -0.00007 -0.00036 -0.00712
Al5 0.00118 0.00071 -0.00888
Al6 0.00103 -0.00179 -0.00936
Al7 0.00397 -0.00132 -0.00414
Al8 -0.00004 -0.00169 0.00009
Al9 0.00049 -0.00110 -0.00566
Al10 0.00315 -0.00377 0.00137
Al11 -0.00060 0.00180 -0.00594
Al12 0.00037 0.00023 0.00028
S1 0.00095 -0.00161 -0.00201
S2 -0.00027 -0.00036 0.00264
S3 -0.01321 -0.00293 -0.01955
S4 0.00031 -0.00057 0.00343
S5 0.01796 -0.00472 -0.02388
S6 0.00068 -0.00053 0.00405
S7 -0.00082 0.00051 -0.00177
S8 -0.00062 -0.00109 0.00334
S9 0.00006 -0.00011 -0.00269
S10 0.00025 0.00012 0.00354
S11 0.00013 -0.00129 -0.00183
S12 -0.00036 -0.00018 0.00377
Cl1 0.00102 -0.00057 -0.00246
Cl2 -0.00121 -0.00088 0.00299
Cl3 -0.00124 0.00138 0.00375
Cl4 -0.00130 -0.00163 0.00306
Cl5 0.00239 -0.00099 -0.01145
Cl6 0.01081 0.01324 -0.01193
Cl7 -0.00089 0.00104 -0.00824
Cl8 0.00054 0.00046 0.00012
Cl9 -0.00186 -0.00223 -0.00878
Cl10 0.00097 -0.00119 0.00244
Cl11 -0.00227 -0.00301 -0.00162
Cl12 0.00154 0.00184 0.00214
Ca1 0.00019 0.00107 -0.00439
Ca2 0.00293 0.00459 0.01243
Ca3 0.00076 0.00760 -0.00408
Ca4 0.00276 -0.00130 -0.00588
Ca5 0.00188 -0.00101 -0.00235
Ca6 0.00399 -0.00346 0.01231
Ca7 -0.00121 -0.00172 -0.00408
Ca8 -0.02657 -0.00640 0.07135
Ca9 -0.00076 0.00106 -0.00374
Ca10 -0.00057 0.00125 0.00408
Ca11 0.00097 0.00133 -0.00240
Ca12 0.00228 0.00148 0.00659

Ca9 moved by 0.01500 0.00000 0.00000; energy -59130.444734
O1 -0.00250 0.00001 0.00560
O2 0.00093 -0.00027 0.00051
O3 -0.00062 0.00152 -0.00177
O4 -0.00099 0.00205 -0.00254
O5 -0.00196 0.00179 -0.00445
O6 0.00471 -0.00005 -0.00063
O7 -0.00232 0.00528 0.00478
O8 0.00131 -0.00045 -0.00004
O9 -0.00059 -0.00062 -0.00007
O10 -0.00596 -0.00132 -0.00001
O11 0.00394 -0.00107 -0.00414
O12 -0.00170 0.00146 0.00032
Al1 -0.00216 0.00252 0.00001
Al2 -0.00014 0.00018 0.00008
Al3 0.00531 0.00074 -0.00702
Al4 0.00439 -0.00100 0.00081
Al5 -0.00317 -0.00571 -0.01209
Al6 -0.00232 -0.00037 0.00289
Al7 0.00286 -0.00316 -0.00067
Al8 -0.00205 0.00254 0.00173
Al9 0.00250 0.00127 0.00857
Al10 0.00411 -0.00374 0.00334
Al11 -0.00313 0.00050 0.00909
Al12 0.00013 -0.00025 0.00185
S1 -0.00033 0.00140 -0.00120
S2 -0.00137 -0.00345 0.00043
S3 -0.00001 -0.00004 -0.00076
S4 0.00786 0.00561 -0.00127
S5 -0.00050 -0.00039 -0.00148
S6 0.02494 -0.01329 -0.01764
S7 -0.00038 -0.00147 -0.00001
S8 0.00045 0.00080 0.00103
S9 0.00016 -0.00117 -0.00204
S10 0.00830 -0.00554 0.00254
S11 -0.00018 0.00007 -0.00021
S12 0.01384 0.01171 0.00530
Cl1 0.00049 0.00047 0.00040
Cl2 -0.00024 -0.00107 0.00140
Cl3 -0.00210 0.00032 0.00163
Cl4 -0.00226 -0.00118 -0.00293
Cl5 0.00067 0.00097 -0.00215
Cl6 0.00221 -0.00089 -0.00061
Cl7 -0.00161 0.00040 -0.00138
Cl8 0.00038 0.00134 -0.00068
Cl9 -0.00015 0.00069 -0.00155
Cl10 0.01043 -0.00363 -0.00737
Cl11 -0.00083 -0.00121 0.00083
Cl12 0.00446 0.00293 -0.00132
Ca1 0.01038 0.00122 -0.00254
Ca2 -0.00061 -0.00111 0.00066
Ca3 -0.00541 0.00308 -0.00210
Ca4 0.00017 -0.00390 0.00312
Ca5 0.00910 -0.00445 0.00164
Ca6 0.00175 0.00097 0.00106
Ca7 -0.00350 0.00143 -0.00287
Ca8 -0.00154 -0.00124 0.00088
Ca9 -0.07142 0.00725 0.02295
Ca10 -0.00024 0.00018 -0.00041
Ca11 -0.00470 0.00074 -0.00020
Ca12 0.00124 0.00054 0.00068

Ca9 moved by -0.01500 0.00000 0.00000; energy -59130.444756
O1 -0.00281 0.00245 -0.00320
O2 -0.00014 -0.00004 -0.00007
O3 0.00495 0.00360 -0.00481
O4 0.00441 0.00180 0.00198
O5 -0.00310 -0.00038 0.00208
O6 -0.00497 -0.00083 0.00080
O7 -0.00098 -0.00039 0.00024
O8 -0.00192 0.00007 -0.00442
O9 0.00004 0.00021 0.00069
O10 0.00282 0.00068 0.00109
O11 -0.00232 -0.00057 0.00394
O12 -0.00196 0.00068 0.00032
Al1 -0.00320 -0.00134 0.00079
Al2 -0.00385 -0.00086 0.00068
Al3 -0.00499 -0.00158 0.00588
Al4 -0.00112 -0.00150 0.00267
Al5 0.00532 0.00270 0.00432
Al6 0.00516 -0.00123 0.00367
Al7 0.00462 0.00012 -0.00182
Al8 0.00185 0.00226 0.00205
Al9 -0.00195 -0.00027 -0.01052
Al10 0.00114 -0.00192 0.00220
Al11 0.00181 -0.00003 -0.01151
Al12 0.00080 -0.00056 0.00094
S1 0.00003 0.00132 -0.00163
S2 0.00059 0.00191 0.00100
S3 0.00055 0.00004 -0.00082
S4 -0.00668 -0.00666 0.00293
S5 -0.00143 -0.00023 -0.00129
S6 -0.02308 0.01195 0.01842
S7 -0.00073 -0.00157 -0.00003
S8 -0.00109 -0.00336 0.00152
S9 0.00052 -0.00121 -0.00210
S10 -0.00820 0.00514 -0.00093
S11 -0.00019 -0.00004 -0.00018
S12 -0.01530 -0.01154 -0.00361
Cl1 0.00030 -0.00025 -0.00103
Cl2 -0.00174 0.00022 0.00230
Cl3 0.00070 0.00081 0.00057
Cl4 0.00045 0.00079 0.00499
Cl5 0.00067 0.00043 -0.00131
Cl6 0.00089 -0.00055 0.00026
Cl7 -0.00044 0.00057 -0.00113
Cl8 0.00087 -0.00105 -0.00091
Cl9 -0.00017 0.00055 -0.00159
Cl10 -0.00957 0.00265 0.00928
Cl11 -0.00124 -0.00096 0.00086
Cl12 -0.00173 -0.00010 -0.00081
Ca1 -0.01021 -0.00009 -0.00130
Ca2 -0.00088 -0.00100 0.00042
Ca3 0.00715 0.00187 -0.00168
Ca4 -0.00327 0.00073 -0.00113
Ca5 -0.00567 0.00200 -0.00004
Ca6 0.00149 0.00074 0.00076
Ca7 0.00155 -0.00291 0.00151
Ca8 -0.00115 -0.00122 0.00082
Ca9 0.06990 -0.00558 -0.02267
Ca10 0.00024 0.00019 0.00015
Ca11 0.00654 0.00239 -0.00079
Ca12 0.00072 0.00091 0.00119

Ca9 moved by -0.00317 0.01466 0.00001; energy -59130.444708
O1 -0.00276 0.00435 -0.00404
O2 0.00091 -0.00297 0.00001
O3 0.00207 -0.00161 0.00000
O4 0.00145 0.00268 -0.00429
O5 -0.00333 -0.00076 0.00351
O6 -0.00079 -0.00278 -0.00393
O7 -0.00106 -0.00084 0.00072
O8 0.00041 0.00157 0.00103
O9 -0.00029 -0.00242 0.00016
O10 0.00033 0.00576 0.00537
O11 -0.00019 0.00624 0.00038
O12 -0.00234 -0.00149 -0.00019
Al1 -0.00325 0.00548 0.00070
Al2 -0.00254 0.00159 0.00273
Al3 -0.00029 -0.00354 -0.01025
Al4 0.00001 -0.00624 0.00312
Al5 0.00211 0.00327 0.00522
Al6 0.00278 -0.00524 0.00345
Al7 0.00355 0.00226 -0.00010
Al8 0.00084 0.00407 -0.00008
Al9 -0.00024 -0.00712 -0.01467
Al10 0.00267 -0.00015 0.00024
Al11 -0.00116 -0.00370 0.00864
Al12 0.00073 0.00266 0.00320
S1 -0.00022 0.00076 -0.00242
S2 -0.00085 -0.00524 -0.00026
S3 0.00046 0.00073 -0.00090
S4 0.00619 0.01042 0.00083
S5 -0.00116 0.00048 -0.00130
S6 -0.01892 0.01108 0.01387
S7 -0.00067 -0.00197 0.00047
S8 0.00043 -0.00617 0.00009
S9 0.00045 -0.00141 -0.00122
S10 -0.00846 0.01312 0.00066
S11 -0.00015 -0.00066 -0.00112
S12 0.00850 0.01210 0.00384
Cl1 0.00070 -0.00064 -0.00154
Cl2 -0.00166 -0.00189 0.00063
Cl3 -0.00024 -0.00016 0.00232
Cl4 -0.00132 0.00513 0.00005
Cl5 0.00082 0.00047 -0.00048
Cl6 0.00119 0.00066 -0.00019
Cl7 -0.00050 0.00134 -0.00086
Cl8 0.00100 -0.00414 -0.00118
Cl9 -0.00015 0.00035 -0.00143
Cl10 -0.00695 0.00591 0.00881
Cl11 -0.00139 -0.00124 0.00011
Cl12 0.00378 0.00126 0.00128
Ca1 -0.00287 0.00289 0.00294
Ca2 -0.00107 -0.00126 0.00040
Ca3 0.00443 0.00266 0.00335
Ca4 -0.00478 -0.00552 -0.00380
Ca5 -0.00152 0.00622 0.00089
Ca6 0.00169 0.00001 0.00069
Ca7 0.00161 0.00975 0.00006
Ca8 -0.00107 -0.00178 0.00036
Ca9 0.02062 -0.07374 -0.02757
Ca10 0.00017 0.00106 0.00052
Ca11 0.00161 0.01638 -0.00057
Ca12 0.00069 0.00194 0.00170

Ca9 moved by 0.00317 -0.01466 -0.00001; energy -59130.444688
O1 -0.00254 -0.00188 0.00642
O2 -0.00012 0.00266 0.00044
O3 0.00226 0.00673 -0.00657
O4 0.00197 0.00117 0.00373
O5 -0.00174 0.00217 -0.00587
O6 0.00052 0.00187 0.00406
O7 -0.00224 0.00571 0.00430
O8 -0.00102 -0.00195 -0.00549
O9 -0.00026 0.00200 0.00047
O10 -0.00345 -0.00637 -0.00426
O11 0.00181 -0.00784 -0.00059
O12 -0.00132 0.00363 0.00083
Al1 -0.00210 -0.00430 0.00010
Al2 -0.00145 -0.00228 -0.00197
Al3 0.00057 0.00270 0.00910
Al4 0.00326 0.00373 0.00036
Al5 0.00003 -0.00626 -0.01296
Al6 0.00006 0.00363 0.00312
Al7 0.00393 -0.00529 -0.00241
Al8 -0.00103 0.00073 0.00385
Al9 0.00081 0.00807 0.01268
Al10 0.00258 -0.00550 0.00529
Al11 -0.00014 0.00418 -0.01103
Al12 0.00020 -0.00346 -0.00040
S1 -0.00008 0.00196 -0.00041
S2 0.00007 0.00372 0.00172
S3 0.00008 -0.00074 -0.00069
S4 -0.00496 -0.01154 0.00085
S5 -0.00077 -0.00110 -0.00148
S6 0.02068 -0.01191 -0.01277
S7 -0.00044 -0.00106 -0.00050
S8 -0.00107 0.00359 0.00249
S9 0.00022 -0.00096 -0.00292
S10 0.00821 -0.01318 0.00079
S11 -0.00022 0.00070 0.00072
S12 -0.00970 -0.01142 -0.00191
Cl1 0.00008 0.00087 0.00091
Cl2 -0.00034 0.00104 0.00305
Cl3 -0.00117 0.00126 -0.00012
Cl4 -0.00061 -0.00554 0.00201
Cl5 0.00052 0.00093 -0.00300
Cl6 0.00189 -0.00211 -0.00015
Cl7 -0.00155 -0.00037 -0.00165
Cl8 0.00025 0.00445 -0.00041
Cl9 -0.00017 0.00090 -0.00172
Cl10 0.00778 -0.00700 -0.00694
Cl11 -0.00069 -0.00093 0.00158
Cl12 -0.00103 0.00129 -0.00329
Ca1 0.00300 -0.00186 -0.00677
Ca2 -0.00041 -0.00086 0.00068
Ca3 -0.00265 0.00225 -0.00712
Ca4 0.00173 0.00243 0.00582
Ca5 0.00502 -0.00864 0.00067
Ca6 0.00154 0.00171 0.00113
Ca7 -0.00364 -0.01132 -0.00144
Ca8 -0.00163 -0.00066 0.00134
Ca9 -0.02188 0.07445 0.02741
Ca10 -0.00017 -0.00069 -0.00079
Ca11 0.00025 -0.01300 -0.00045
Ca12 0.00126 -0.00050 0.00016

Ca9 moved by -0.00205 -0.00226 0.01469; energy -59130.444735
O1 -0.00164 0.00175 -0.00278
O2 0.00013 0.00041 -0.00050
O3 0.00270 0.00418 -0.00519
O4 0.00164 0.00056 -0.00178
O5 -0.00272 0.00248 -0.00282
O6 -0.00203 -0.00301 -0.00191
O7 -0.00103 -0.00012 0.00019
O8 -0.00074 0.00140 -0.00523
O9 -0.00018 -0.00031 -0.00065
O10 -0.00126 0.00017 -0.00193
O11 -0.00146 -0.00102 -0.00588
O12 -0.00208 0.00097 -0.00048
Al1 -0.00262 -0.00093 0.00091
Al2 -0.00274 0.00054 0.00352
Al3 -0.00169 -0.00378 0.00466
Al4 0.00065 -0.00114 0.00651
Al5 0.00170 0.00289 0.00427
Al6 0.00029 -0.00174 0.01055
Al7 0.00435 -0.00058 -0.00142
Al8 0.00033 0.00048 0.00517
Al9 0.00441 -0.00476 0.00329
Al10 0.00286 -0.00354 0.00543
Al11 0.00480 0.00690 0.00122
Al12 0.00089 0.00081 0.00406
S1 -0.00029 0.00104 -0.00337
S2 0.00003 0.00036 0.00221
S3 0.00036 0.00022 -0.00352
S4 -0.00455 -0.00596 0.01040
S5 -0.00107 -0.00031 -0.00456
S6 -0.01830 0.00997 0.01853
S7 -0.00073 -0.00095 -0.00198
S8 -0.00109 -0.00192 0.00343
S9 0.00019 -0.00098 -0.00401
S10 0.00330 -0.00353 0.01108
S11 -0.00010 -0.00023 -0.00205
S12 0.00173 0.00044 0.01105
Cl1 0.00100 -0.00105 -0.00273
Cl2 -0.00184 -0.00238 0.00436
Cl3 -0.00117 0.00190 0.00365
Cl4 -0.00386 -0.00181 0.00191
Cl5 0.00072 0.00143 -0.00346
Cl6 0.00134 0.00012 -0.00261
Cl7 -0.00133 0.00092 -0.00350
Cl8 0.00083 -0.00053 0.00136
Cl9 -0.00003 0.00079 -0.00239
Cl10 -0.01125 0.00475 0.02312
Cl11 -0.00171 -0.00180 -0.00112
Cl12 -0.00064 0.00337 0.00367
Ca1 -0.00319 0.00500 -0.01376
Ca2 -0.00057 -0.00107 0.00269
Ca3 0.00483 0.00810 0.00612
Ca4 0.00041 -0.00440 0.00493
Ca5 0.00275 0.00100 -0.00727
Ca6 0.00177 0.00075 0.00393
Ca7 -0.00379 -0.00339 -0.00719
Ca8 -0.00165 -0.00206 0.00394
Ca9 0.03022 -0.01196 -0.07079
Ca10 0.00013 0.00030 0.00218
Ca11 0.00216 -0.00007 -0.00686
Ca12 0.00086 0.00129 0.00335

Ca9 moved by 0.00205 0.00226 -0.01469; energy -59130.444754
O1 -0.00368 0.00073 0.00513
O2 0.00066 -0.00073 0.00092
O3 0.00163 0.00094 -0.00140
O4 0.00179 0.00330 0.00119
O5 -0.00233 -0.00107 0.00041
O6 0.00176 0.00211 0.00202
O7 -0.00227 0.00499 0.00480
O8 0.00012 -0.00180 0.00076
O9 -0.00037 -0.00010 0.00126
O10 -0.00187 -0.00081 0.00298
O11 0.00317 -0.00059 0.00578
O12 -0.00159 0.00116 0.00110
Al1 -0.00274 0.00211 -0.00009
Al2 -0.00125 -0.00122 -0.00273
Al3 0.00203 0.00294 -0.00576
Al4 0.00260 -0.00137 -0.00299
Al5 0.00046 -0.00589 -0.01196
Al6 0.00260 0.00013 -0.00404
Al7 0.00314 -0.00245 -0.00106
Al8 -0.00053 0.00434 -0.00137
Al9 -0.00397 0.00585 -0.00519
Al10 0.00239 -0.00211 0.00013
Al11 -0.00620 -0.00656 -0.00356
Al12 0.00004 -0.00162 -0.00124
S1 -0.00001 0.00168 0.00053
S2 -0.00081 -0.00189 -0.00076
S3 0.00018 -0.00022 0.00191
S4 0.00570 0.00482 -0.00863
S5 -0.00087 -0.00031 0.00178
S6 0.02020 -0.01119 -0.01729
S7 -0.00038 -0.00208 0.00192
S8 0.00045 -0.00065 -0.00086
S9 0.00048 -0.00140 -0.00014
S10 -0.00297 0.00286 -0.00929
S11 -0.00027 0.00027 0.00165
S12 -0.00252 0.00049 -0.00888
Cl1 -0.00021 0.00127 0.00208
Cl2 -0.00015 0.00152 -0.00065
Cl3 -0.00024 -0.00077 -0.00143
Cl4 0.00192 0.00140 0.00021
Cl5 0.00062 -0.00003 -0.00001
Cl6 0.00174 -0.00156 0.00225
Cl7 -0.00072 0.00006 0.00098
Cl8 0.00043 0.00081 -0.00293
Cl9 -0.00029 0.00046 -0.00076
Cl10 0.01154 -0.00530 -0.02052
Cl11 -0.00037 -0.00038 0.00280
Cl12 0.00336 -0.00065 -0.00568
Ca1 0.00334 -0.00394 0.00982
Ca2 -0.00092 -0.00105 -0.00160
Ca3 -0.00302 -0.00308 -0.00981
Ca4 -0.00347 0.00125 -0.00292
Ca5 0.00069 -0.00336 0.00881
Ca6 0.00147 0.00097 -0.00209
Ca7 0.00180 0.00191 0.00576
Ca8 -0.00103 -0.00040 -0.00223
Ca9 -0.03188 0.01275 0.06895
Ca10 -0.00013 0.00007 -0.00243
Ca11 -0.00032 0.00320 0.00582
Ca12 0.00109 0.00016 -0.00147

Ca10 moved by 0.01500 0.00000 0.00000; energy -59130.444655
O1 -0.00326 0.00139 0.00145
O2 0.00150 0.00054 0.00323
O3 0.00314 0.00246 -0.00649
O4 0.00362 0.00292 0.00166
O5 -0.00636 -0.00078 0.00166
O6 -0.00065 -0.00204 -0.00324
O7 -0.00334 0.00261 0.00444
O8 0.00158 -0.00104 -0.00137
O9 0.00383 -0.00030 -0.00063
O10 -0.00196 0.00034 0.00008
O11 0.00092 -0.00126 -0.00004
O12 -0.00509 0.00254 -0.00171
Al1 -0.00509 0.00090 0.00071
Al2 -0.00608 -0.00108 -0.00723
Al3 -0.00113 -0.00157 0.00040
Al4 0.00158 -0.00323 0.00131
Al5 0.00311 -0.00152 -0.00373
Al6 0.00149 0.00005 0.00322
Al7 0.00619 -0.00202 -0.00207
Al8 -0.00321 0.00649 -0.00725
Al9 0.00092 0.00119 -0.00110
Al10 0.01004 -0.00384 0.00730
Al11 -0.00209 0.00122 -0.00078
Al12 0.00034 -0.00103 0.01183
S1 0.01220 -0.00974 -0.00262
S2 -0.00015 -0.00076 0.00064
S3 0.00058 0.00260 -0.00096
S4 0.00063 -0.00066 0.00088
S5 -0.00111 -0.00256 -0.00168
S6 0.00040 -0.00031 0.00083
S7 0.00651 -0.00105 0.00114
S8 -0.00058 -0.00124 0.00121
S9 0.00766 -0.02255 0.01187
S10 0.00014 -0.00050 0.00099
S11 0.01522 0.00972 0.00373
S12 -0.00027 0.00036 0.00089
Cl1 0.01302 -0.00291 0.01285
Cl2 -0.00041 -0.00056 0.00215
Cl3 -0.00069 0.00057 0.00112
Cl4 -0.00079 -0.00010 0.00136
Cl5 0.00096 0.00147 -0.00190
Cl6 0.00233 0.00013 0.00006
Cl7 -0.00142 0.00049 -0.00137
Cl8 0.00045 0.00025 -0.00112
Cl9 -0.00157 -0.00032 -0.00107
Cl10 0.00076 -0.00092 0.00032
Cl11 0.00388 -0.00112 -0.00095
Cl12 0.00137 0.00153 -0.00107
Ca1 0.00054 0.00074 -0.00203
Ca2 -0.00569 0.00175 -0.00011
Ca3 -0.00645 0.00381 -0.00307
Ca4 -0.00146 -0.00218 0.00102
Ca5 0.00166 -0.00127 0.00074
Ca6 0.00850 -0.00156 0.00290
Ca7 -0.00085 -0.00096 -0.00058
Ca8 -0.00092 -0.00138 0.00147
Ca9 -0.00094 0.00074 -0.00042
Ca10 -0.08258 0.02741 -0.03185
Ca11 0.00063 0.00158 -0.00049
Ca12 0.02845 -0.00347 0.00345

Ca10 moved by -0.01500 0.00000 0.00000; energy -59130.444654
O1 -0.00204 0.00108 0.00093
O2 -0.00072 -0.00087 -0.00282
O3 0.00118 0.00265 -0.00005
O4 -0.00020 0.00093 -0.00222
O5 0.00132 0.00221 -0.00404
O6 0.00037 0.00114 0.00337
O7 0.00005 0.00228 0.00058
O8 -0.00221 0.00067 -0.00311
O9 -0.00437 -0.00009 0.00128
O10 -0.00117 -0.00096 0.00101
O11 0.00072 -0.00036 -0.00016
O12 0.00145 -0.00039 0.00234
Al1 -0.00025 0.00030 0.00008
Al2 0.00209 0.00037 0.00797
Al3 0.00144 0.00069 -0.00155
Al4 0.00167 0.00073 0.00217
Al5 -0.00100 -0.00146 -0.00400
Al6 0.00136 -0.00167 0.00335
Al7 0.00128 -0.00100 -0.00041
Al8 0.00300 -0.00171 0.01112
Al9 -0.00037 -0.00020 -0.00083
Al10 -0.00481 -0.00185 -0.00179
Al11 0.00079 -0.00076 -0.00162
Al12 0.00058 0.00022 -0.00899
S1 -0.01269 0.01291 -0.00006
S2 -0.00063 -0.00078 0.00079
S3 -0.00003 -0.00260 -0.00064
S4 0.00025 -0.00078 0.00101
S5 -0.00083 0.00196 -0.00109
S6 0.00074 -0.00033 0.00086
S7 -0.00843 -0.00240 -0.00094
S8 -0.00006 -0.00134 0.00135
S9 -0.00710 0.01987 -0.01578
S10 0.00032 -0.00032 0.00085
S11 -0.01493 -0.00903 -0.00377
S12 -0.00056 0.00055 0.00122
Cl1 -0.01244 0.00319 -0.01403
Cl2 -0.00157 -0.00029 0.00155
Cl3 -0.00072 0.00055 0.00108
Cl4 -0.00116 -0.00030 0.00067
Cl5 0.00038 -0.00006 -0.00157
Cl6 0.00077 -0.00158 -0.00041
Cl7 -0.00063 0.00049 -0.00114
Cl8 0.00081 0.00005 -0.00046
Cl9 0.00124 0.00155 -0.00207
Cl10 0.00028 -0.00027 0.00121
Cl11 -0.00543 -0.00118 0.00229
Cl12 0.00129 0.00135 -0.00108
Ca1 -0.00038 0.00032 -0.00183
Ca2 0.00418 -0.00390 0.00117
Ca3 0.00819 0.00114 -0.00066
Ca4 -0.00162 -0.00096 0.00099
Ca5 0.00176 -0.00112 0.00086
Ca6 -0.00529 0.00321 -0.00106
Ca7 -0.00113 -0.00053 -0.00080
Ca8 -0.00175 -0.00107 0.00024
Ca9 -0.00046 0.00050 -0.00066
Ca10 0.08293 -0.02747 0.03153
Ca11 0.00121 0.00160 -0.00053
Ca12 -0.02666 0.00513 -0.00171

Ca10 moved by -0.00317 0.01466 0.00001; energy -59130.444412
O1 -0.00184 -0.00179 0.00066
O2 0.00045 0.00285 0.00220
O3 0.00052 0.00383 0.00333
O4 0.00021 -0.00220 -0.00422
O5 0.00032 -0.00154 0.00267
O6 -0.00033 -0.00189 -0.00266
O7 0.00053 0.00412 -0.00289
O8 -0.00132 -0.00324 -0.00082
O9 -0.00197 0.00498 -0.00496
O10 -0.00135 -0.00320 0.00102
O11 0.00060 -0.00318 0.00000
O12 -0.00055 0.00843 0.00173
Al1 -0.00200 -0.00537 -0.00033
Al2 -0.00057 0.00062 0.01610
Al3 0.00083 0.00233 -0.00391
Al4 0.00163 0.00482 0.00235
Al5 0.00075 0.00075 -0.00119
Al6 0.00131 0.00288 0.00356
Al7 0.00268 -0.00589 -0.00091
Al8 0.00122 0.00349 -0.00210
Al9 0.00007 0.00350 -0.00282
Al10 -0.00308 -0.00697 -0.01017
Al11 0.00027 0.00240 0.00082
Al12 0.00159 -0.00620 0.00941
S1 -0.01641 0.02683 0.00273
S2 -0.00040 0.00007 0.00080
S3 0.00009 -0.00516 -0.00048
S4 0.00018 -0.00105 0.00184
S5 -0.00098 -0.00315 -0.00176
S6 0.00065 -0.00093 -0.00001
S7 0.00171 0.00509 -0.00150
S8 -0.00020 -0.00060 0.00116
S9 -0.02320 0.04763 -0.03271
S10 0.00032 -0.00069 0.00177
S11 0.00793 0.01438 0.00108
S12 -0.00053 0.00019 0.00028
Cl1 -0.00419 0.00603 -0.00215
Cl2 -0.00124 0.00002 0.00169
Cl3 -0.00062 0.00039 0.00114
Cl4 -0.00093 -0.00033 0.00061
Cl5 0.00102 -0.00202 -0.00017
Cl6 0.00220 -0.00329 -0.00184
Cl7 -0.00075 -0.00095 -0.00203
Cl8 0.00069 0.00042 -0.00059
Cl9 -0.00056 -0.00082 -0.00066
Cl10 0.00032 -0.00042 0.00087
Cl11 -0.00187 0.00489 0.00167
Cl12 0.00128 0.00119 -0.00117
Ca1 -0.00010 0.00010 -0.00215
Ca2 0.00270 0.01124 0.00010
Ca3 0.00379 0.00038 0.00199
Ca4 -0.00178 0.00090 0.00139
Ca5 0.00165 -0.00142 0.00114
Ca6 -0.00336 0.00820 0.00348
Ca7 -0.00099 -0.00090 -0.00078
Ca8 -0.00142 0.00411 0.00047
Ca9 -0.00066 0.00147 -0.00031
Ca10 0.04401 -0.10826 0.02281
Ca11 0.00108 0.00103 -0.00086
Ca12 -0.00941 -0.00810 -0.00473

Ca10 moved by 0.00317 -0.01466 -0.00001; energy -59130.444405
O1 -0.00345 0.00426 0.00170
O2 0.00035 -0.00315 -0.00174
O3 0.00381 0.00129 -0.00993
O4 0.00320 0.00604 0.00364
O5 -0.00539 0.00296 -0.00502
O6 0.00005 0.00099 0.00280
O7 -0.00381 0.00077 0.00788
O8 0.00072 0.00286 -0.00365
O9 0.00140 -0.00537 0.00558
O10 -0.00179 0.00257 0.00005
O11 0.00103 0.00156 -0.00020
O12 -0.00313 -0.00630 -0.00112
Al1 -0.00338 0.00656 0.00114
Al2 -0.00343 -0.00130 -0.01525
Al3 -0.00054 -0.00323 0.00278
Al4 0.00162 -0.00732 0.00115
Al5 0.00134 -0.00372 -0.00653
Al6 0.00153 -0.00449 0.00301
Al7 0.00480 0.00283 -0.00156
Al8 -0.00146 0.00133 0.00585
Al9 0.00048 -0.00250 0.00089
Al10 0.00840 0.00124 0.01576
Al11 -0.00155 -0.00193 -0.00321
Al12 -0.00067 0.00540 -0.00663
S1 0.01503 -0.02252 -0.00493
S2 -0.00037 -0.00160 0.00063
S3 0.00046 0.00517 -0.00113
S4 0.00070 -0.00039 0.00004
S5 -0.00095 0.00253 -0.00103
S6 0.00050 0.00029 0.00169
S7 -0.00284 -0.00813 0.00153
S8 -0.00044 -0.00197 0.00140
S9 0.02518 -0.05206 0.03048
S10 0.00014 -0.00013 0.00007
S11 -0.00800 -0.01417 -0.00132
S12 -0.00030 0.00071 0.00183
Cl1 0.00498 -0.00584 0.00156
Cl2 -0.00075 -0.00087 0.00199
Cl3 -0.00079 0.00072 0.00107
Cl4 -0.00103 -0.00009 0.00142
Cl5 0.00032 0.00341 -0.00328
Cl6 0.00087 0.00186 0.00154
Cl7 -0.00130 0.00193 -0.00048
Cl8 0.00056 -0.00012 -0.00100
Cl9 0.00023 0.00208 -0.00248
Cl10 0.00072 -0.00078 0.00065
Cl11 -0.00007 -0.00712 -0.00006
Cl12 0.00138 0.00169 -0.00098
Ca1 0.00026 0.00096 -0.00169
Ca2 -0.00410 -0.01319 0.00098
Ca3 -0.00204 0.00465 -0.00571
Ca4 -0.00127 -0.00403 0.00059
Ca5 0.00177 -0.00098 0.00046
Ca6 0.00668 -0.00649 -0.00166
Ca7 -0.00099 -0.00060 -0.00059
Ca8 -0.00129 -0.00657 0.00123
Ca9 -0.00075 -0.00023 -0.00076
Ca10 -0.04470 0.10893 -0.02582
Ca11 0.00076 0.00214 -0.00015
Ca12 0.01129 0.00942 0.00651

Ca10 moved by -0.00205 -0.00226 0.01469; energy -59130.444612
O1 -0.00266 0.00168 0.00067
O2 0.00143 -0.00057 -0.00279
O3 0.00286 0.00406 -0.00728
O4 0.00209 0.00100 -0.00038
O5 -0.00350 0.00265 -0.00424
O6 -0.00082 -0.00152 -0.00011
O7 -0.00084 0.00086 0.00197
O8 -0.00004 0.00191 -0.00394
O9 -0.00103 -0.00412 -0.00482
O10 -0.00176 0.00055 -0.00070
O11 0.00103 -0.00025 -0.00097
O12 -0.00359 -0.00128 -0.00183
Al1 -0.00347 -0.00036 0.00786
Al2 -0.00672 0.00846 0.00192
Al3 -0.00043 -0.00249 0.00341
Al4 0.00147 -0.00207 0.00219
Al5 0.00109 -0.00073 -0.00237
Al6 0.00087 -0.00227 0.00336
Al7 0.00343 0.00033 0.00245
Al8 -0.00243 -0.00078 0.00628
Al9 0.00040 -0.00091 0.00225
Al10 0.00591 -0.00412 0.01144
Al11 -0.00048 0.00087 0.00068
Al12 0.00674 0.00632 0.00258
S1 -0.00293 0.00693 0.00968
S2 -0.00033 -0.00092 -0.00199
S3 0.00020 0.00134 0.00067
S4 0.00070 -0.00053 -0.00151
S5 -0.00106 0.00092 0.00006
S6 0.00067 -0.00062 -0.00037
S7 -0.00337 -0.00474 0.00892
S8 -0.00009 -0.00153 -0.00083
S9 0.01832 -0.03490 0.02286
S10 0.00023 -0.00051 -0.00141
S11 -0.00031 -0.00066 0.00903
S12 -0.00057 0.00036 -0.00025
Cl1 0.01376 -0.00185 0.02989
Cl2 -0.00053 0.00021 -0.00101
Cl3 -0.00048 0.00040 0.00019
Cl4 -0.00056 -0.00102 -0.00044
Cl5 0.00054 0.00157 -0.00058
Cl6 0.00185 -0.00345 0.00085
Cl7 -0.00102 0.00019 0.00033
Cl8 0.00058 0.00070 -0.00230
Cl9 0.00016 0.00226 0.00052
Cl10 -0.00005 -0.00152 -0.00181
Cl11 -0.00221 -0.00194 0.01020
Cl12 0.00112 0.00110 -0.00199
Ca1 0.00005 0.00067 0.00132
Ca2 -0.00089 -0.00432 -0.00426
Ca3 -0.00139 0.00867 0.00944
Ca4 -0.00217 -0.00084 0.00188
Ca5 0.00166 -0.00085 0.00226
Ca6 0.00199 0.00074 -0.00788
Ca7 -0.00070 -0.00104 0.00137
Ca8 -0.00120 -0.00116 -0.00324
Ca9 -0.00094 0.00106 0.00176
Ca10 -0.02375 0.03063 -0.08848
Ca11 0.00088 0.00116 0.00235
Ca12 0.00230 -0.00376 -0.01291

Ca10 moved by 0.00205 0.00226 -0.01469; energy -59130.444611
O1 -0.00264 0.00079 0.00172
O2 -0.00060 0.00027 0.00322
O3 0.00145 0.00106 0.00074
O4 0.00134 0.00284 -0.00013
O5 -0.00154 -0.00123 0.00190
O6 0.00053 0.00062 0.00027
O7 -0.00244 0.00401 0.00308
O8 -0.00056 -0.00229 -0.00051
O9 0.00045 0.00360 0.00537
O10 -0.00138 -0.00117 0.00180
O11 0.00060 -0.00137 0.00078
O12 -0.00007 0.00341 0.00249
Al1 -0.00189 0.00150 -0.00699
Al2 0.00265 -0.00900 -0.00124
Al3 0.00072 0.00160 -0.00458
Al4 0.00178 -0.00043 0.00127
Al5 0.00101 -0.00225 -0.00538
Al6 0.00197 0.00065 0.00319
Al7 0.00402 -0.00335 -0.00495
Al8 0.00218 0.00552 -0.00251
Al9 0.00015 0.00190 -0.00421
Al10 -0.00062 -0.00160 -0.00596
Al11 -0.00081 -0.00039 -0.00311
Al12 -0.00568 -0.00704 0.00014
S1 0.00262 -0.00419 -0.01254
S2 -0.00045 -0.00061 0.00342
S3 0.00034 -0.00133 -0.00228
S4 0.00018 -0.00090 0.00341
S5 -0.00087 -0.00153 -0.00285
S6 0.00048 -0.00002 0.00207
S7 0.00203 0.00157 -0.00890
S8 -0.00055 -0.00105 0.00340
S9 -0.01697 0.03147 -0.02664
S10 0.00023 -0.00031 0.00327
S11 -0.00009 0.00065 -0.00946
S12 -0.00027 0.00055 0.00237
Cl1 -0.01400 0.00213 -0.03202
Cl2 -0.00146 -0.00106 0.00473
Cl3 -0.00093 0.00072 0.00202
Cl4 -0.00140 0.00062 0.00247
Cl5 0.00081 -0.00018 -0.00291
Cl6 0.00123 0.00203 -0.00120
Cl7 -0.00104 0.00080 -0.00285
Cl8 0.00067 -0.00040 0.00072
Cl9 -0.00050 -0.00103 -0.00368
Cl10 0.00109 0.00034 0.00335
Cl11 0.00051 -0.00036 -0.00887
Cl12 0.00154 0.00177 -0.00016
Ca1 0.00011 0.00039 -0.00520
Ca2 -0.00060 0.00217 0.00540
Ca3 0.00319 -0.00381 -0.01335
Ca4 -0.00090 -0.00229 0.00012
Ca5 0.00176 -0.00154 -0.00067
Ca6 0.00123 0.00096 0.00976
Ca7 -0.00128 -0.00045 -0.00275
Ca8 -0.00149 -0.00130 0.00497
Ca9 -0.00046 0.00017 -0.00285
Ca10 0.02393 -0.02888 0.08974
Ca11 0.00096 0.00201 -0.00338
Ca12 -0.00030 0.00523 0.01491

Ca11 moved by 0.01500 0.00000 0.00000; energy -59130.444656
O1 -0.00257 0.00150 0.00123
O2 0.00450 -0.00054 0.00182
O3 -0.00148 0.00309 -0.00023
O4 0.00160 0.00150 -0.00038
O5 -0.00199 0.00169 -0.00414
O6 -0.00071 -0.00021 -0.00042
O7 0.00070 0.00351 0.00029
O8 0.00138 0.00024 0.00064
O9 -0.00087 -0.00165 0.00360
O10 -0.00544 -0.00012 -0.00023
O11 0.00214 -0.00249 -0.00240
O12 -0.00349 0.00057 -0.00186
Al1 -0.00179 -0.00010 -0.00960
Al2 -0.00344 0.00069 0.00000
Al3 0.00557 -0.00155 -0.00822
Al4 0.00186 -0.00117 0.00189
Al5 0.00042 -0.00362 -0.00345
Al6 -0.00010 -0.00202 0.00343
Al7 -0.00140 -0.00043 0.00617
Al8 -0.00238 0.00218 0.00156
Al9 0.00174 0.00215 0.00789
Al10 0.00544 -0.00286 0.00316
Al11 -0.00007 0.00167 -0.00129
Al12 0.00260 -0.00035 0.00180
S1 0.00001 0.00122 -0.00141
S2 0.01297 0.00656 -0.00333
S3 0.00026 0.00003 -0.00088
S4 0.01438 -0.01389 -0.00472
S5 -0.00079 -0.00014 -0.00150
S6 0.00104 0.00267 0.00136
S7 -0.00032 -0.00142 -0.00002
S8 0.01108 -0.01253 0.00593
S9 0.00000 -0.00112 -0.00191
S10 0.01170 0.00779 0.00373
S11 -0.00041 -0.00005 -0.00026
S12 -0.00136 -0.00221 0.00109
Cl1 0.00108 -0.00011 -0.00025
Cl2 0.01041 0.00118 0.01392
Cl3 -0.00101 -0.00024 0.00068
Cl4 -0.00147 0.00116 0.00064
Cl5 0.00085 0.00084 -0.00161
Cl6 0.00165 -0.00028 -0.00034
Cl7 -0.00113 0.00050 -0.00127
Cl8 0.00641 -0.00158 -0.00791
Cl9 -0.00033 0.00057 -0.00150
Cl10 0.00235 -0.00215 0.00236
Cl11 -0.00129 -0.00097 0.00017
Cl12 0.00177 0.00244 -0.00084
Ca1 0.01950 0.00352 -0.00205
Ca2 -0.00080 -0.00098 0.00049
Ca3 -0.00276 -0.00102 0.00013
Ca4 -0.00213 -0.00211 0.00112
Ca5 -0.00318 0.00107 0.00037
Ca6 0.00176 0.00055 0.00111
Ca7 0.00772 -0.00387 0.00214
Ca8 -0.00134 -0.00135 0.00078
Ca9 -0.00633 0.00012 -0.00013
Ca10 -0.00029 0.00029 -0.00019
Ca11 -0.08353 0.01286 -0.00802
Ca12 0.00131 0.00097 0.00084

Ca11 moved by -0.01500 0.00000 0.00000; energy -59130.444630
O1 -0.00272 0.00096 0.00114
O2 -0.00368 0.00024 -0.00139
O3 0.00580 0.00202 -0.00631
O4 0.00182 0.00234 -0.00017
O5 -0.00308 -0.00027 0.00176
O6 0.00043 -0.00068 0.00055
O7 -0.00398 0.00139 0.00472
O8 -0.00198 -0.00063 -0.00510
O9 0.00030 0.00123 -0.00296
O10 0.00231 -0.00051 0.00128
O11 -0.00050 0.00088 0.00222
O12 -0.00018 0.00156 0.00248
Al1 -0.00357 0.00129 0.01034
Al2 -0.00056 -0.00138 0.00075
Al3 -0.00524 0.00063 0.00706
Al4 0.00141 -0.00131 0.00160
Al5 0.00167 0.00063 -0.00427
Al6 0.00294 0.00041 0.00312
Al7 0.00886 -0.00264 -0.00861
Al8 0.00218 0.00263 0.00224
Al9 -0.00124 -0.00117 -0.00982
Al10 -0.00017 -0.00279 0.00237
Al11 -0.00123 -0.00120 -0.00111
Al12 -0.00166 -0.00045 0.00101
S1 -0.00031 0.00149 -0.00142
S2 -0.01299 -0.00749 0.00442
S3 0.00029 -0.00004 -0.00072
S4 -0.01296 0.01180 0.00621
S5 -0.00114 -0.00048 -0.00128
S6 0.00010 -0.00330 0.00033
S7 -0.00079 -0.00162 -0.00002
S8 -0.01181 0.01033 -0.00357
S9 0.00067 -0.00125 -0.00223
S10 -0.01162 -0.00914 -0.00221
S11 0.00004 0.00008 -0.00014
S12 0.00052 0.00311 0.00102
Cl1 -0.00030 0.00034 -0.00040
Cl2 -0.01202 -0.00209 -0.00959
Cl3 -0.00040 0.00135 0.00153
Cl4 -0.00048 -0.00156 0.00139
Cl5 0.00049 0.00056 -0.00186
Cl6 0.00144 -0.00116 0.00000
Cl7 -0.00093 0.00048 -0.00124
Cl8 -0.00588 0.00210 0.00690
Cl9 0.00001 0.00068 -0.00165
Cl10 -0.00134 0.00096 -0.00082
Cl11 -0.00079 -0.00121 0.00152
Cl12 0.00089 0.00044 -0.00132
Ca1 -0.01938 -0.00263 -0.00172
Ca2 -0.00069 -0.00114 0.00059
Ca3 0.00453 0.00598 -0.00391
Ca4 -0.00094 -0.00103 0.00088
Ca5 0.00656 -0.00349 0.00124
Ca6 0.00147 0.00117 0.00072
Ca7 -0.00970 0.00244 -0.00354
Ca8 -0.00135 -0.00110 0.00092
Ca9 0.00492 0.00116 -0.00093
Ca10 0.00029 0.00008 -0.00007
Ca11 0.08502 -0.00950 0.00699
Ca12 0.00064 0.00047 0.00103

Ca11 moved by -0.00317 0.01466 0.00001; energy -59130.444562
O1 -0.00277 -0.00067 0.00128
O2 -0.00150 0.00532 0.00438
O3 0.00324 0.01020 -0.00541
O4 0.00164 -0.00024 -0.00019
O5 -0.00208 0.00379 -0.00429
O6 0.00069 -0.00334 0.00088
O7 -0.00376 -0.00133 0.00673
O8 -0.00175 0.00044 -0.00661
O9 -0.00037 -0.00101 0.00297
O10 -0.00132 -0.00326 -0.00462
O11 0.00137 -0.00412 -0.00154
O12 0.00049 0.00393 0.00569
Al1 -0.00207 -0.00660 -0.00634
Al2 -0.00092 0.00154 -0.00159
Al3 -0.00185 -0.00234 0.01211
Al4 0.00191 0.00187 0.00343
Al5 0.00165 0.00436 -0.00460
Al6 0.00134 0.00134 0.00510
Al7 0.00704 -0.00356 -0.01653
Al8 -0.00039 -0.00235 0.00249
Al9 -0.00067 0.00319 0.00735
Al10 0.00175 -0.00748 0.00306
Al11 -0.00107 0.00389 -0.00179
Al12 -0.00029 0.00108 -0.00173
S1 -0.00019 0.00124 -0.00056
S2 0.00557 0.00911 0.00087
S3 0.00026 -0.00037 -0.00149
S4 -0.01628 0.01958 0.00657
S5 -0.00104 -0.00073 -0.00209
S6 0.00160 -0.00587 0.00053
S7 -0.00041 -0.00076 0.00019
S8 -0.01779 0.02525 -0.00887
S9 0.00035 -0.00051 -0.00220
S10 0.00922 0.01156 0.00491
S11 -0.00015 -0.00009 0.00079
S12 -0.00113 -0.00348 0.00167
Cl1 -0.00011 0.00072 0.00022
Cl2 -0.00358 0.00370 -0.00100
Cl3 -0.00065 -0.00124 -0.00054
Cl4 -0.00091 -0.00192 0.00240
Cl5 0.00067 0.00037 -0.00221
Cl6 0.00167 -0.00139 0.00018
Cl7 -0.00117 0.00003 -0.00134
Cl8 -0.00091 0.00888 0.00229
Cl9 -0.00013 0.00047 -0.00173
Cl10 -0.00113 -0.00288 0.00395
Cl11 -0.00073 -0.00083 0.00147
Cl12 0.00127 -0.00166 -0.00221
Ca1 -0.00319 -0.00577 -0.00847
Ca2 -0.00066 -0.00031 0.00076
Ca3 -0.00010 0.00246 -0.00634
Ca4 -0.00153 0.00131 0.00215
Ca5 0.00543 0.01118 -0.00018
Ca6 0.00152 0.00071 0.00084
Ca7 -0.00514 0.00466 0.00296
Ca8 -0.00142 -0.00051 0.00121
Ca9 -0.00034 0.01514 -0.00015
Ca10 0.00005 -0.00040 -0.00063
Ca11 0.02979 -0.09233 0.00525
Ca12 0.00100 0.00005 0.00054

Ca11 moved by 0.00317 -0.01466 -0.00001; energy -59130.444523
O1 -0.00252 0.00313 0.00110
O2 0.00228 -0.00561 -0.00396
O3 0.00107 -0.00512 -0.00111
O4 0.00177 0.00409 -0.00035
O5 -0.00300 -0.00236 0.00191
O6 -0.00096 0.00246 -0.00075
O7 0.00047 0.00621 -0.00169
O8 0.00114 -0.00082 0.00217
O9 -0.00018 0.00060 -0.00236
O10 -0.00182 0.00264 0.00568
O11 0.00028 0.00249 0.00134
O12 -0.00414 -0.00179 -0.00502
Al1 -0.00332 0.00781 0.00718
Al2 -0.00306 -0.00223 0.00234
Al3 0.00219 0.00140 -0.01331
Al4 0.00135 -0.00436 0.00005
Al5 0.00043 -0.00735 -0.00313
Al6 0.00149 -0.00296 0.00146
Al7 0.00045 0.00051 0.01398
Al8 0.00018 0.00716 0.00129
Al9 0.00120 -0.00222 -0.00927
Al10 0.00352 0.00181 0.00246
Al11 -0.00023 -0.00342 -0.00062
Al12 0.00121 -0.00187 0.00453
S1 -0.00010 0.00148 -0.00226
S2 -0.00615 -0.01054 0.00047
S3 0.00028 0.00037 -0.00010
S4 0.01823 -0.02193 -0.00538
S5 -0.00089 0.00011 -0.00068
S6 -0.00046 0.00525 0.00118
S7 -0.00070 -0.00228 -0.00023
S8 0.01617 -0.02635 0.01047
S9 0.00033 -0.00186 -0.00193
S10 -0.00911 -0.01268 -0.00334
S11 -0.00022 0.00013 -0.00118
S12 0.00030 0.00440 0.00045
Cl1 0.00089 -0.00049 -0.00085
Cl2 0.00159 -0.00458 0.00469
Cl3 -0.00077 0.00235 0.00273
Cl4 -0.00105 0.00150 -0.00039
Cl5 0.00068 0.00103 -0.00126
Cl6 0.00142 -0.00006 -0.00053
Cl7 -0.00089 0.00095 -0.00118
Cl8 0.00200 -0.00852 -0.00379
Cl9 -0.00019 0.00078 -0.00141
Cl10 0.00220 0.00169 -0.00246
Cl11 -0.00134 -0.00135 0.00023
Cl12 0.00140 0.00453 0.00004
Ca1 0.00339 0.00692 0.00468
Ca2 -0.00082 -0.00180 0.00032
Ca3 0.00191 0.00257 0.00258
Ca4 -0.00155 -0.00444 -0.00013
Ca5 -0.00194 -0.01341 0.00175
Ca6 0.00172 0.00101 0.00098
Ca7 0.00310 -0.00617 -0.00432
Ca8 -0.00127 -0.00195 0.00048
Ca9 -0.00110 -0.01411 -0.00094
Ca10 -0.00005 0.00077 0.00036
Ca11 -0.02779 0.09510 -0.00431
Ca12 0.00095 0.00140 0.00131

Ca11 moved by -0.00205 -0.00226 0.01469; energy -59130.444728
O1 -0.00248 0.00159 0.00009
O2 0.00171 0.00078 -0.00751
O3 0.00348 0.00115 -0.00528
O4 0.00152 0.00235 -0.00134
O5 -0.00344 -0.00039 -0.00290
O6 -0.00063 0.00024 -0.00099
O7 -0.00137 0.00465 0.00047
O8 -0.00036 -0.00190 -0.00399
O9 0.00055 0.00161 -0.00209
O10 -0.00128 -0.00094 -0.00019
O11 0.00071 -0.00095 -0.00068
O12 -0.00329 0.00157 -0.00241
Al1 -0.00904 -0.00241 0.00621
Al2 -0.00245 -0.00190 0.00367
Al3 -0.00169 0.00229 0.00199
Al4 0.00137 -0.00127 0.00392
Al5 0.00117 -0.00334 -0.00231
Al6 0.00192 0.00006 0.00558
Al7 0.00749 -0.00912 0.00744
Al8 0.00068 0.00558 0.00870
Al9 0.00133 0.00264 0.00003
Al10 0.00337 -0.00214 0.00643
Al11 -0.00018 -0.00024 -0.00056
Al12 0.00059 -0.00173 0.00483
S1 -0.00032 0.00134 -0.00341
S2 -0.00665 -0.00501 0.01085
S3 0.00029 -0.00002 -0.00233
S4 -0.00670 0.00577 0.01262
S5 -0.00107 -0.00066 -0.00302
S6 0.00037 0.00050 0.00100
S7 -0.00094 -0.00117 -0.00301
S8 0.00637 -0.01278 0.01491
S9 0.00012 -0.00112 -0.00428
S10 0.00159 0.00213 0.00947
S11 -0.00006 0.00017 -0.00228
S12 0.00004 0.00137 0.00212
Cl1 0.00109 -0.00025 -0.00316
Cl2 0.01122 0.00129 0.02409
Cl3 -0.00106 0.00017 0.00324
Cl4 -0.00130 0.00208 0.00212
Cl5 0.00070 0.00046 -0.00270
Cl6 0.00137 0.00027 -0.00124
Cl7 -0.00105 0.00062 -0.00217
Cl8 -0.00669 0.00031 0.01379
Cl9 -0.00008 0.00023 -0.00266
Cl10 0.00226 0.00423 0.00154
Cl11 -0.00170 -0.00093 -0.00147
Cl12 0.00174 0.00191 0.00111
Ca1 -0.00199 -0.00648 -0.01371
Ca2 -0.00079 -0.00100 0.00235
Ca3 0.00135 -0.00380 0.00574
Ca4 -0.00170 -0.00214 0.00112
Ca5 0.00122 -0.00409 -0.00389
Ca6 0.00181 0.00081 0.00306
Ca7 -0.00223 0.00225 -0.01086
Ca8 -0.00150 -0.00106 0.00272
Ca9 0.00049 -0.00152 -0.00700
Ca10 0.00007 -0.00009 0.00278
Ca11 0.00316 0.01698 -0.07068
Ca12 0.00090 0.00104 0.00416

Ca11 moved by 0.00205 0.00226 -0.01469; energy -59130.444759
O1 -0.00282 0.00087 0.00226
O2 -0.00096 -0.00114 0.00809
O3 0.00083 0.00399 -0.00131
O4 0.00189 0.00149 0.00078
O5 -0.00160 0.00184 0.00050
O6 0.00035 -0.00114 0.00109
O7 -0.00189 0.00022 0.00452
O8 -0.00027 0.00154 -0.00051
O9 -0.00113 -0.00204 0.00270
O10 -0.00185 0.00031 0.00121
O11 0.00094 -0.00068 0.00046
O12 -0.00036 0.00055 0.00302
Al1 0.00386 0.00367 -0.00540
Al2 -0.00154 0.00123 -0.00290
Al3 0.00203 -0.00323 -0.00304
Al4 0.00189 -0.00122 -0.00040
Al5 0.00092 0.00035 -0.00537
Al6 0.00092 -0.00168 0.00101
Al7 -0.00014 0.00628 -0.00996
Al8 -0.00090 -0.00086 -0.00497
Al9 -0.00081 -0.00168 -0.00185
Al10 0.00188 -0.00352 -0.00088
Al11 -0.00111 0.00072 -0.00182
Al12 0.00035 0.00095 -0.00200
S1 0.00003 0.00137 0.00057
S2 0.00621 0.00372 -0.00949
S3 0.00026 0.00002 0.00073
S4 0.00773 -0.00735 -0.01074
S5 -0.00086 0.00004 0.00023
S6 0.00077 -0.00114 0.00068
S7 -0.00016 -0.00186 0.00298
S8 -0.00727 0.01062 -0.01248
S9 0.00055 -0.00125 0.00014
S10 -0.00112 -0.00296 -0.00760
S11 -0.00031 -0.00014 0.00188
S12 -0.00088 -0.00048 0.00000
Cl1 -0.00030 0.00047 0.00250
Cl2 -0.01236 -0.00221 -0.01943
Cl3 -0.00035 0.00094 -0.00102
Cl4 -0.00066 -0.00247 -0.00008
Cl5 0.00065 0.00093 -0.00078
Cl6 0.00171 -0.00171 0.00089
Cl7 -0.00100 0.00036 -0.00034
Cl8 0.00735 0.00019 -0.01496
Cl9 -0.00024 0.00101 -0.00048
Cl10 -0.00120 -0.00536 0.00001
Cl11 -0.00038 -0.00124 0.00315
Cl12 0.00092 0.00096 -0.00325
Ca1 0.00212 0.00751 0.00973
Ca2 -0.00070 -0.00111 -0.00126
Ca3 0.00046 0.00870 -0.00943
Ca4 -0.00137 -0.00100 0.00087
Ca5 0.00218 0.00167 0.00547
Ca6 0.00142 0.00090 -0.00122
Ca7 0.00025 -0.00373 0.00943
Ca8 -0.00119 -0.00139 -0.00101
Ca9 -0.00189 0.00280 0.00586
Ca10 -0.00006 0.00046 -0.00303
Ca11 -0.00184 -0.01456 0.06851
Ca12 0.00105 0.00041 -0.00228

Ca12 moved by 0.01500 0.00000 0.00000; energy -59130.444445
O1 -0.00141 0.00081 0.00083
O2 -0.00002 -0.00053 -0.00115
O3 0.00189 0.00229 -0.00277
O4 -0.00095 0.00051 -0.00310
O5 -0.00103 0.00132 -0.00284
O6 0.00063 0.00157 0.00425
O7 0.00067 0.00280 -0.00040
O8 -0.00081 0.00046 -0.00259
O9 -0.00516 -0.00054 0.00130
O10 -0.00144 -0.00051 0.00047
O11 0.00048 -0.00038 0.00010
O12 0.00006 -0.00139 0.00263
Al1 -0.00177 0.00093 0.00045
Al2 0.00332 -0.00118 0.00993
Al3 0.00041 -0.00011 -0.00051
Al4 0.00155 0.00076 0.00260
Al5 -0.00163 -0.00143 -0.00375
Al6 0.00068 -0.00149 0.00242
Al7 0.00165 -0.00196 -0.00102
Al8 0.00157 0.00132 0.00556
Al9 0.00029 -0.00007 -0.00077
Al10 0.00117 -0.00090 0.00220
Al11 0.00146 -0.00091 -0.00153
Al12 0.00168 0.00256 -0.00976
S1 0.01704 0.01529 0.01063
S2 -0.00047 -0.00088 0.00065
S3 -0.00030 -0.00191 0.00021
S4 0.00041 -0.00073 0.00082
S5 -0.00094 0.00163 -0.00041
S6 0.00080 -0.00028 0.00077
S7 0.00257 -0.00136 -0.00062
S8 -0.00008 -0.00128 0.00131
S9 -0.00061 -0.00221 -0.00127
S10 0.00024 -0.00035 0.00086
S11 0.02367 -0.01157 -0.01955
S12 -0.00062 0.00061 0.00110
Cl1 0.01117 -0.00329 -0.01171
Cl2 -0.00175 -0.00044 0.00149
Cl3 -0.00087 0.00061 0.00076
Cl4 -0.00125 -0.00020 0.00068
Cl5 0.00002 -0.00098 -0.00121
Cl6 0.00067 -0.00169 -0.00042
Cl7 -0.00121 0.00094 -0.00119
Cl8 0.00091 -0.00006 -0.00044
Cl9 0.00660 -0.00302 0.00334
Cl10 0.00025 -0.00014 0.00138
Cl11 0.01150 0.01140 0.00977
Cl12 0.00130 0.00137 -0.00115
Ca1 -0.00048 0.00036 -0.00177
Ca2 0.00773 -0.00327 0.00004
Ca3 0.00939 0.00037 -0.00157
Ca4 -0.00097 -0.00087 0.00104
Ca5 0.00184 -0.00114 0.00112
Ca6 -0.00071 0.00347 -0.00211
Ca7 -0.00126 -0.00043 -0.00049
Ca8 -0.00460 -0.00229 -0.00112
Ca9 -0.00044 0.00039 -0.00065
Ca10 0.02764 -0.00455 0.00439
Ca11 0.00125 0.00168 -0.00052
Ca12 -0.11171 0.00082 0.00328

Ca12 moved by -0.01500 0.00000 0.00000; energy -59130.444416
O1 -0.00388 0.00164 0.00154
O2 0.00082 0.00022 0.00161
O3 0.00245 0.00281 -0.00380
O4 0.00436 0.00334 0.00257
O5 -0.00405 0.00010 0.00047
O6 -0.00089 -0.00249 -0.00414
O7 -0.00395 0.00210 0.00539
O8 0.00021 -0.00086 -0.00186
O9 0.00460 0.00010 -0.00066
O10 -0.00169 -0.00011 0.00061
O11 0.00116 -0.00125 -0.00029
O12 -0.00374 0.00355 -0.00202
Al1 -0.00360 0.00026 0.00036
Al2 -0.00722 0.00052 -0.00915
Al3 -0.00013 -0.00078 -0.00064
Al4 0.00172 -0.00326 0.00090
Al5 0.00373 -0.00154 -0.00395
Al6 0.00216 -0.00010 0.00414
Al7 0.00584 -0.00110 -0.00146
Al8 -0.00175 0.00348 -0.00182
Al9 0.00027 0.00106 -0.00117
Al10 0.00411 -0.00476 0.00335
Al11 -0.00277 0.00139 -0.00087
Al12 -0.00082 -0.00335 0.01261
S1 -0.01652 -0.01192 -0.01263
S2 -0.00031 -0.00065 0.00078
S3 0.00084 0.00189 -0.00180
S4 0.00047 -0.00071 0.00107
S5 -0.00100 -0.00226 -0.00236
S6 0.00034 -0.00036 0.00091
S7 -0.00366 -0.00167 0.00062
S8 -0.00056 -0.00129 0.00124
S9 0.00128 -0.00013 -0.00289
S10 0.00022 -0.00048 0.00098
S11 -0.02517 0.01218 0.02035
S12 -0.00022 0.00029 0.00100
Cl1 -0.00956 0.00309 0.01031
Cl2 -0.00024 -0.00041 0.00220
Cl3 -0.00054 0.00051 0.00145
Cl4 -0.00071 -0.00021 0.00135
Cl5 0.00131 0.00235 -0.00225
Cl6 0.00242 0.00024 0.00008
Cl7 -0.00085 0.00005 -0.00132
Cl8 0.00035 0.00035 -0.00114
Cl9 -0.00698 0.00446 -0.00655
Cl10 0.00079 -0.00105 0.00016
Cl11 -0.01423 -0.01432 -0.00860
Cl12 0.00137 0.00150 -0.00101
Ca1 0.00064 0.00069 -0.00209
Ca2 -0.00920 0.00121 0.00103
Ca3 -0.00760 0.00457 -0.00219
Ca4 -0.00210 -0.00227 0.00096
Ca5 0.00158 -0.00125 0.00048
Ca6 0.00398 -0.00175 0.00393
Ca7 -0.00073 -0.00106 -0.00088
Ca8 0.00188 -0.00019 0.00280
Ca9 -0.00096 0.00085 -0.00043
Ca10 -0.02747 0.00470 -0.00454
Ca11 0.00059 0.00149 -0.00049
Ca12 0.11361 0.00052 -0.00227

Ca12 moved by -0.00317 0.01466 0.00001; energy -59130.444746
O1 -0.00240 -0.00028 0.00038
O2 0.00150 0.00282 0.00486
O3 0.00205 0.00342 -0.00203
O4 0.00163 0.00018 -0.00194
O5 -0.00472 -0.00197 0.00293
O6 -0.00056 -0.00178 -0.00271
O7 -0.00091 0.00380 0.00022
O8 0.00059 -0.00401 -0.00047
O9 0.00088 0.00338 -0.00472
O10 -0.00163 -0.00209 -0.00007
O11 0.00080 -0.00259 -0.00058
O12 -0.00385 0.00573 -0.00016
Al1 -0.00440 -0.00294 0.00041
Al2 -0.00363 -0.00010 0.00658
Al3 -0.00076 0.00052 -0.00164
Al4 0.00144 0.00108 0.00331
Al5 0.00174 -0.00060 -0.00187
Al6 0.00179 0.00241 0.00502
Al7 0.00476 -0.00501 -0.00196
Al8 -0.00092 0.00672 -0.00903
Al9 0.00068 0.00329 -0.00164
Al10 0.00470 -0.00546 -0.00123
Al11 -0.00059 0.00180 0.00038
Al12 0.00206 -0.00369 0.00999
S1 0.00995 0.01049 0.00478
S2 -0.00012 -0.00001 0.00077
S3 -0.00011 -0.00223 -0.00195
S4 0.00047 -0.00090 0.00106
S5 -0.00046 -0.00513 -0.00377
S6 0.00062 -0.00082 0.00021
S7 -0.00262 0.00427 0.00178
S8 -0.00047 -0.00061 0.00130
S9 0.00055 -0.00106 0.00000
S10 0.00022 -0.00076 0.00109
S11 -0.01796 0.00984 0.01216
S12 -0.00050 0.00013 0.00055
Cl1 -0.00759 0.00500 0.00778
Cl2 -0.00067 0.00045 0.00058
Cl3 -0.00052 0.00036 0.00215
Cl4 -0.00068 -0.00132 0.00043
Cl5 -0.00013 -0.00155 -0.00052
Cl6 0.00124 -0.00403 0.00007
Cl7 -0.00024 -0.00291 -0.00184
Cl8 0.00045 0.00106 -0.00090
Cl9 -0.00748 0.01543 -0.01287
Cl10 0.00017 -0.00129 -0.00055
Cl11 0.00877 0.01152 0.00887
Cl12 0.00138 0.00105 -0.00070
Ca1 0.00010 0.00017 -0.00108
Ca2 -0.00550 0.00425 0.00384
Ca3 0.00044 0.00598 0.00367
Ca4 -0.00196 0.00212 -0.00019
Ca5 0.00146 -0.00137 0.00038
Ca6 0.00433 0.01135 0.00100
Ca7 -0.00062 -0.00146 -0.00149
Ca8 0.00173 0.01018 0.00257
Ca9 -0.00094 0.00185 0.00020
Ca10 -0.00999 -0.00845 -0.00766
Ca11 0.00109 0.00094 -0.00025
Ca12 0.02535 -0.06721 -0.02555

Ca12 moved by 0.00317 -0.01466 -0.00001; energy -59130.444734
O1 -0.00290 0.00276 0.00198
O2 -0.00072 -0.00315 -0.00446
O3 0.00228 0.00168 -0.00453
O4 0.00179 0.00370 0.00142
O5 -0.00034 0.00341 -0.00534
O6 0.00030 0.00089 0.00286
O7 -0.00239 0.00109 0.00482
O8 -0.00120 0.00362 -0.00400
O9 -0.00143 -0.00382 0.00538
O10 -0.00150 0.00148 0.00114
O11 0.00084 0.00098 0.00037
O12 0.00019 -0.00362 0.00079
Al1 -0.00095 0.00414 0.00039
Al2 -0.00035 -0.00057 -0.00591
Al3 0.00106 -0.00141 0.00050
Al4 0.00182 -0.00361 0.00018
Al5 0.00037 -0.00240 -0.00585
Al6 0.00107 -0.00402 0.00157
Al7 0.00271 0.00200 -0.00053
Al8 0.00075 -0.00200 0.01286
Al9 -0.00014 -0.00232 -0.00028
Al10 0.00054 -0.00018 0.00679
Al11 -0.00072 -0.00135 -0.00280
Al12 -0.00115 0.00293 -0.00723
S1 -0.01018 -0.00787 -0.00754
S2 -0.00066 -0.00152 0.00067
S3 0.00065 0.00224 0.00034
S4 0.00041 -0.00054 0.00082
S5 -0.00147 0.00451 0.00097
S6 0.00052 0.00018 0.00148
S7 0.00175 -0.00792 -0.00133
S8 -0.00017 -0.00197 0.00126
S9 0.00013 -0.00131 -0.00414
S10 0.00024 -0.00006 0.00075
S11 0.01730 -0.00990 -0.01227
S12 -0.00033 0.00077 0.00156
Cl1 0.00868 -0.00480 -0.00868
Cl2 -0.00131 -0.00130 0.00311
Cl3 -0.00089 0.00076 0.00006
Cl4 -0.00127 0.00090 0.00159
Cl5 0.00145 0.00294 -0.00294
Cl6 0.00185 0.00256 -0.00040
Cl7 -0.00181 0.00390 -0.00067
Cl8 0.00080 -0.00076 -0.00068
Cl9 0.00650 -0.01290 0.00897
Cl10 0.00086 0.00010 0.00208
Cl11 -0.01124 -0.01386 -0.00742
Cl12 0.00129 0.00182 -0.00146
Ca1 0.00005 0.00089 -0.00277
Ca2 0.00395 -0.00638 -0.00271
Ca3 0.00134 -0.00101 -0.00741
Ca4 -0.00112 -0.00525 0.00217
Ca5 0.00195 -0.00102 0.00121
Ca6 -0.00115 -0.00972 0.00083
Ca7 -0.00136 -0.00003 0.00011
Ca8 -0.00439 -0.01254 -0.00088
Ca9 -0.00047 -0.00061 -0.00128
Ca10 0.01006 0.00893 0.00737
Ca11 0.00074 0.00223 -0.00076
Ca12 -0.02266 0.06828 0.02784

Ca12 moved by -0.00205 -0.00226 0.01469; energy -59130.444805
O1 -0.00271 0.00014 0.00039
O2 -0.00035 -0.00040 -0.00324
O3 0.00284 0.00358 -0.00500
O4 0.00176 0.00005 -0.00197
O5 -0.00150 0.00293 -0.00415
O6 -0.00030 -0.00274 -0.00379
O7 -0.00144 0.00169 -0.00066
O8 -0.00107 0.00148 -0.00436
O9 0.00087 0.00088 -0.00346
O10 -0.00167 -0.00039 -0.00053
O11 0.00116 -0.00118 -0.00113
O12 -0.00191 0.00242 -0.00344
Al1 -0.00246 -0.00030 0.00477
Al2 -0.00182 0.00171 0.00588
Al3 0.00025 -0.00107 0.00266
Al4 0.00195 0.00057 0.00184
Al5 0.00172 0.00064 -0.00022
Al6 0.00069 -0.00082 0.00334
Al7 0.00429 -0.00138 0.00469
Al8 0.00043 -0.00058 0.00928
Al9 0.00003 -0.00027 0.00219
Al10 0.00021 -0.00556 0.00582
Al11 -0.00115 0.00171 0.00225
Al12 -0.00156 -0.00045 0.01135
S1 0.01129 0.00760 0.01048
S2 -0.00054 -0.00082 -0.00181
S3 0.00051 -0.00086 0.00150
S4 0.00057 -0.00082 -0.00136
S5 -0.00117 0.00081 0.00121
S6 0.00056 -0.00083 -0.00109
S7 0.00123 -0.00443 0.00494
S8 -0.00006 -0.00127 -0.00160
S9 0.00076 0.00016 -0.00083
S10 0.00030 -0.00071 -0.00146
S11 -0.02553 0.01065 0.02286
S12 -0.00045 0.00046 -0.00092
Cl1 -0.00913 0.00378 0.01478
Cl2 -0.00091 -0.00028 -0.00060
Cl3 -0.00064 0.00059 -0.00031
Cl4 -0.00071 -0.00077 -0.00012
Cl5 0.00174 0.00219 -0.00005
Cl6 0.00163 -0.00198 0.00073
Cl7 -0.00124 0.00133 0.00027
Cl8 0.00083 0.00045 -0.00296
Cl9 0.00276 -0.00605 0.01106
Cl10 0.00026 -0.00144 -0.00134
Cl11 0.00445 0.00342 0.00855
Cl12 0.00112 0.00132 -0.00226
Ca1 0.00019 0.00128 0.00146
Ca2 0.00106 0.00267 -0.00899
Ca3 -0.00143 0.00668 0.00304
Ca4 -0.00159 -0.00219 0.00222
Ca5 0.00186 -0.00121 0.00290
Ca6 -0.00066 -0.00073 -0.00566
Ca7 -0.00086 -0.00139 0.00220
Ca8 -0.00294 -0.00480 -0.00531
Ca9 -0.00096 0.00118 0.00185
Ca10 -0.00063 -0.00275 -0.01409
Ca11 0.00075 0.00126 0.00259
Ca12 0.01929 -0.01520 -0.06444

Ca12 moved by 0.00205 0.00226 -0.01469; energy -59130.444787
O1 -0.00259 0.00232 0.00198
O2 0.00114 0.00009 0.00368
O3 0.00149 0.00153 -0.00155
O4 0.00166 0.00382 0.00145
O5 -0.00358 -0.00150 0.00177
O6 0.00004 0.00183 0.00393
O7 -0.00187 0.00319 0.00568
O8 0.00047 -0.00187 -0.00010
O9 -0.00142 -0.00133 0.00413
O10 -0.00146 -0.00022 0.00162
O11 0.00047 -0.00044 0.00095
O12 -0.00173 -0.00028 0.00405
Al1 -0.00290 0.00150 -0.00398
Al2 -0.00212 -0.00238 -0.00519
Al3 0.00003 0.00018 -0.00382
Al4 0.00131 -0.00309 0.00163
Al5 0.00038 -0.00360 -0.00751
Al6 0.00216 -0.00079 0.00322
Al7 0.00320 -0.00166 -0.00715
Al8 -0.00060 0.00534 -0.00551
Al9 0.00052 0.00125 -0.00414
Al10 0.00503 -0.00013 -0.00028
Al11 -0.00016 -0.00125 -0.00467
Al12 0.00241 -0.00029 -0.00855
S1 -0.01143 -0.00477 -0.01334
S2 -0.00024 -0.00071 0.00325
S3 0.00003 0.00086 -0.00310
S4 0.00031 -0.00062 0.00326
S5 -0.00077 -0.00144 -0.00399
S6 0.00058 0.00019 0.00278
S7 -0.00219 0.00105 -0.00471
S8 -0.00058 -0.00131 0.00416
S9 -0.00008 -0.00252 -0.00330
S10 0.00016 -0.00011 0.00331
S11 0.02408 -0.01009 -0.02262
S12 -0.00038 0.00044 0.00304
Cl1 0.01061 -0.00392 -0.01585
Cl2 -0.00107 -0.00056 0.00430
Cl3 -0.00077 0.00052 0.00252
Cl4 -0.00124 0.00037 0.00214
Cl5 -0.00041 -0.00081 -0.00343
Cl6 0.00146 0.00052 -0.00108
Cl7 -0.00082 -0.00035 -0.00279
Cl8 0.00042 -0.00015 0.00140
Cl9 -0.00331 0.00772 -0.01433
Cl10 0.00077 0.00025 0.00287
Cl11 -0.00652 -0.00557 -0.00676
Cl12 0.00154 0.00155 0.00010
Ca1 -0.00004 -0.00024 -0.00533
Ca2 -0.00255 -0.00479 0.01009
Ca3 0.00323 -0.00173 -0.00677
Ca4 -0.00148 -0.00094 -0.00021
Ca5 0.00156 -0.00117 -0.00130
Ca6 0.00389 0.00246 0.00747
Ca7 -0.00113 -0.00009 -0.00358
Ca8 0.00024 0.00234 0.00701
Ca9 -0.00044 0.00005 -0.00293
Ca10 0.00057 0.00316 0.01378
Ca11 0.00110 0.00191 -0.00362
Ca12 -0.01697 0.01626 0.06588
```

The force constants are Φ(iα, jβ) = −ΔF(jβ)/Δu(iα), with the forces at rest taken off. In the first cell the force on O1 changes by -0.37155 eV/Å along its shift, so its spring that way is 0.37155/0.015 = 24.770 eV/Å² from this one sense. The two senses are averaged, and symmetry supplies the other atoms.

An exact Φ is symmetric, and each row sums to zero over the atoms, since moving the whole crystal costs nothing. The raw one is asymmetric by 0.00044 eV/Å² in root mean square and 0.0075 at most, and its sums miss zero by up to 0.00067. Both faults were taken out. That repair, weighted by the masses and applied to a mode's eigenvector, measures the mode's noise, which is taken as no less than the root-mean-square asymmetry divided by the mode's mean mass, weighted by the squared displacements. For the lowest mode its size is 1.93e-05 eV/Å²/amu, which is worth 521.47 × √1.93e-05 = 2.3 cm⁻¹. A mode whose frequency is under its own noise can't be told from zero.

Each site's own block of Φ gives the springs that hold it when all other atoms stand still, and the frequencies at which it would rattle alone:

| Site | Atoms | Principal springs (eV/Å²) | Lone frequencies (cm⁻¹) |
| --- | --- | --- | --- |
| O1 | 1 | 7.07 24.09 25.21 | 347 640 655 |
| O2 | 1 | 5.96 23.84 24.60 | 318 637 647 |
| O3 | 1 | 6.97 23.08 25.42 | 344 626 657 |
| O4 | 1 | 5.90 21.71 24.26 | 317 607 642 |
| O5 | 1 | 5.78 23.81 26.06 | 313 636 666 |
| O6 | 1 | 5.75 24.29 27.15 | 313 643 679 |
| O7 | 1 | 5.45 24.03 28.27 | 304 639 693 |
| O8 | 1 | 6.24 22.33 23.62 | 326 616 634 |
| O9 | 1 | 5.64 22.87 24.64 | 310 623 647 |
| O10 | 1 | 6.15 22.39 23.84 | 323 617 637 |
| O11 | 1 | 5.98 22.75 23.40 | 319 622 631 |
| O12 | 1 | 5.77 25.97 27.74 | 313 664 687 |
| Al1 | 1 | 18.86 20.85 25.48 | 436 458 507 |
| Al2 | 1 | 19.61 23.00 23.78 | 445 482 490 |
| Al3 | 1 | 18.01 19.76 22.99 | 426 446 481 |
| Al4 | 1 | 19.97 20.68 21.59 | 449 457 466 |
| Al5 | 1 | 18.95 22.33 27.24 | 437 474 524 |
| Al6 | 1 | 19.06 21.64 25.16 | 438 467 504 |
| Al7 | 1 | 20.98 23.44 26.21 | 460 486 514 |
| Al8 | 1 | 16.89 19.37 23.97 | 413 442 491 |
| Al9 | 1 | 20.04 22.42 24.30 | 449 475 495 |
| Al10 | 1 | 18.17 23.29 26.88 | 428 485 520 |
| Al11 | 1 | 19.08 21.62 22.74 | 438 467 479 |
| Al12 | 1 | 21.51 23.36 26.81 | 466 485 520 |
| S1 | 1 | 4.62 5.88 15.51 | 198 223 363 |
| S2 | 1 | 3.92 6.16 16.48 | 182 229 374 |
| S3 | 1 | 5.38 5.57 15.13 | 214 217 358 |
| S4 | 1 | 4.98 5.40 15.05 | 206 214 357 |
| S5 | 1 | 3.50 5.58 17.49 | 172 217 385 |
| S6 | 1 | 3.20 7.64 18.81 | 165 255 399 |
| S7 | 1 | 2.37 5.28 13.91 | 142 212 343 |
| S8 | 1 | 3.99 5.51 18.70 | 184 216 398 |
| S9 | 1 | 3.63 7.25 18.98 | 175 248 401 |
| S10 | 1 | 3.07 4.93 17.38 | 161 204 384 |
| S11 | 1 | 3.77 6.87 18.88 | 179 241 400 |
| S12 | 1 | 2.94 5.94 14.54 | 158 224 351 |
| Cl1 | 1 | 0.69 3.71 5.94 | 73 169 213 |
| Cl2 | 1 | 2.57 2.93 4.98 | 140 150 195 |
| Cl3 | 1 | 0.74 3.57 5.91 | 75 166 213 |
| Cl4 | 1 | 1.33 3.16 6.22 | 101 156 218 |
| Cl5 | 1 | 2.45 3.16 4.87 | 137 156 193 |
| Cl6 | 1 | 1.42 3.06 6.18 | 104 153 218 |
| Cl7 | 1 | 1.21 2.85 5.20 | 96 148 200 |
| Cl8 | 1 | 2.48 2.90 4.02 | 138 149 176 |
| Cl9 | 1 | 2.45 2.99 4.04 | 137 151 176 |
| Cl10 | 1 | 1.21 3.02 5.06 | 96 152 197 |
| Cl11 | 1 | 1.57 2.19 6.32 | 110 130 220 |
| Cl12 | 1 | 1.53 2.15 6.64 | 108 129 226 |
| Ca1 | 1 | 3.17 5.30 6.80 | 147 190 215 |
| Ca2 | 1 | 4.48 5.30 7.46 | 174 190 225 |
| Ca3 | 1 | 5.40 5.52 7.07 | 191 194 219 |
| Ca4 | 1 | 5.34 5.57 7.23 | 190 194 222 |
| Ca5 | 1 | 4.10 5.36 9.20 | 167 191 250 |
| Ca6 | 1 | 3.23 4.33 6.98 | 148 171 218 |
| Ca7 | 1 | 3.07 6.32 7.62 | 144 207 227 |
| Ca8 | 1 | 3.10 5.24 6.81 | 145 189 215 |
| Ca9 | 1 | 2.84 4.41 7.21 | 139 173 221 |
| Ca10 | 1 | 3.56 5.47 9.68 | 155 193 256 |
| Ca11 | 1 | 4.53 5.26 6.84 | 175 189 215 |
| Ca12 | 1 | 2.87 6.41 7.53 | 140 209 226 |

### The modes

Dividing Φ by the square roots of the two masses gives the dynamical matrix, whose eigenvalues are the squared frequencies. Three are the crystal's rigid translations, which leaves 177 optical modes. The matrix was first split by the point group's representations, so that each mode has a label however close two frequencies lie. By symmetry the optical modes are 177A, allowed in both Raman and infrared spectra.

For the highest mode the eigenvalue is 2.3567 eV/Å²/amu, and 521.47 × √2.3567 = 800.5 cm⁻¹. These are transverse frequencies, without the field of a long polar wave. The number of atoms that take part is the inverse of the sum of the squares of their shares of the kinetic energy.

| Mode | cm⁻¹ | THz | Symmetry | Allowed in | Atoms taking part | Kinetic energy and motion |
| --- | --- | --- | --- | --- | --- | --- |
| 1 | 40.4 | 1.21 | A | Raman and infrared | 12.9 | Cl 53%, Ca 19% |
| 2 | 40.9 | 1.23 | A | Raman and infrared | 12.0 | Cl 66%, Ca 24% |
| 3 | 48.4 | 1.45 | A | Raman and infrared | 25.5 | Ca 39%, Cl 39%, S 22% |
| 4 | 50.6 | 1.52 | A | Raman and infrared | 27.1 | Cl 38%, Ca 23%, S 16% |
| 5 | 53.5 | 1.60 | A | Raman and infrared | 9.0 | Cl 59%, Ca 26% |
| 6 | 59.3 | 1.78 | A | Raman and infrared | 32.0 | Cl 39%, Ca 25% |
| 7 | 61.9 | 1.86 | A | Raman and infrared | 18.5 | Cl 41%, Ca 28%, S 25% |
| 8 | 64.7 | 1.94 | A | Raman and infrared | 10.1 | Cl 59%, Ca 15% |
| 9 | 71.2 | 2.13 | A | Raman and infrared | 17.0 | Cl 45%, Ca 34% |
| 10 | 73.0 | 2.19 | A | Raman and infrared | 11.4 | Cl 69%, Ca 19% |
| 11 | 75.1 | 2.25 | A | Raman and infrared | 27.5 | Ca 37%, S 28%, Cl 22% |
| 12 | 76.4 | 2.29 | A | Raman and infrared | 24.4 | Cl 49%, Ca 26% |
| 13 | 78.9 | 2.37 | A | Raman and infrared | 23.3 | Cl 53%, Ca 25%, S 17% |
| 14 | 79.9 | 2.40 | A | Raman and infrared | 25.6 | Cl 36%, Ca 32%, S 22% |
| 15 | 82.2 | 2.46 | A | Raman and infrared | 24.3 | Ca 35%, S 31%, Cl 30% |
| 16 | 82.7 | 2.48 | A | Raman and infrared | 27.3 | Cl 38%, Ca 35%, S 18% |
| 17 | 87.1 | 2.61 | A | Raman and infrared | 13.6 | Ca 51%, Cl 24%, S 20% |
| 18 | 88.7 | 2.66 | A | Raman and infrared | 25.3 | Cl 41%, Ca 39%, S 16% |
| 19 | 91.9 | 2.75 | A | Raman and infrared | 17.2 | Ca 45%, Cl 27%, S 23% |
| 20 | 94.2 | 2.82 | A | Raman and infrared | 19.2 | Cl 48%, Ca 34%, S 17% |
| 21 | 97.2 | 2.91 | A | Raman and infrared | 20.7 | Ca 42%, Cl 28%, S 26% |
| 22 | 98.7 | 2.96 | A | Raman and infrared | 23.0 | Cl 40%, Ca 34%, S 20% |
| 23 | 101.5 | 3.04 | A | Raman and infrared | 18.7 | Ca 44%, Cl 38%, S 16% |
| 24 | 102.7 | 3.08 | A | Raman and infrared | 24.6 | Cl 38%, Ca 33%, S 19% |
| 25 | 104.7 | 3.14 | A | Raman and infrared | 19.1 | Cl 47%, Ca 27%, S 15% |
| 26 | 107.9 | 3.23 | A | Raman and infrared | 25.6 | Ca 38%, Cl 35%, S 19% |
| 27 | 110.4 | 3.31 | A | Raman and infrared | 18.2 | Cl 61%, Ca 31% |
| 28 | 112.6 | 3.37 | A | Raman and infrared | 15.2 | Cl 52%, Ca 37% |
| 29 | 113.5 | 3.40 | A | Raman and infrared | 18.9 | Cl 37%, Ca 33%, S 21% |
| 30 | 116.7 | 3.50 | A | Raman and infrared | 15.9 | Cl 52%, Ca 27% |
| 31 | 119.7 | 3.59 | A | Raman and infrared | 25.4 | Cl 47%, Ca 25%, S 20% |
| 32 | 122.4 | 3.67 | A | Raman and infrared | 25.8 | Cl 41%, Ca 35%, S 20% |
| 33 | 124.5 | 3.73 | A | Raman and infrared | 17.4 | Cl 53%, Ca 34% |
| 34 | 125.9 | 3.77 | A | Raman and infrared | 14.3 | Cl 53%, Ca 29% |
| 35 | 129.2 | 3.87 | A | Raman and infrared | 12.1 | Cl 53%, S 25% |
| 36 | 129.9 | 3.89 | A | Raman and infrared | 17.2 | Cl 55%, Ca 22%, S 17% |
| 37 | 130.8 | 3.92 | A | Raman and infrared | 28.4 | Cl 44%, Ca 31%, S 16% |
| 38 | 133.7 | 4.01 | A | Raman and infrared | 24.6 | Cl 42%, Ca 28%, S 22% |
| 39 | 135.0 | 4.05 | A | Raman and infrared | 17.0 | Cl 45%, S 24%, Ca 23% |
| 40 | 135.6 | 4.07 | A | Raman and infrared | 19.1 | Cl 38%, Ca 28%, S 27% |
| 41 | 136.4 | 4.09 | A | Raman and infrared | 26.6 | Cl 41%, Ca 26%, S 21% |
| 42 | 138.4 | 4.15 | A | Raman and infrared | 19.2 | S 36%, Cl 27%, Ca 24% |
| 43 | 142.9 | 4.28 | A | Raman and infrared | 27.8 | S 31%, Cl 29%, Ca 24% |
| 44 | 143.3 | 4.29 | A | Raman and infrared | 23.8 | Cl 37%, S 31%, Ca 22% |
| 45 | 147.5 | 4.42 | A | Raman and infrared | 17.9 | Ca 38%, Cl 28%, S 27% |
| 46 | 148.4 | 4.45 | A | Raman and infrared | 27.2 | S 35%, Cl 26%, Ca 24% |
| 47 | 151.8 | 4.55 | A | Raman and infrared | 25.6 | Ca 34%, Cl 29%, S 25% |
| 48 | 152.7 | 4.58 | A | Raman and infrared | 22.0 | Cl 46%, Ca 25%, S 22% |
| 49 | 156.9 | 4.70 | A | Raman and infrared | 24.1 | S 36%, Ca 31%, Cl 24% |
| 50 | 157.7 | 4.73 | A | Raman and infrared | 24.2 | S 38%, Cl 28%, Ca 19% |
| 51 | 160.8 | 4.82 | A | Raman and infrared | 24.7 | S 33%, Cl 24%, Ca 22% |
| 52 | 162.5 | 4.87 | A | Raman and infrared | 37.1 | S 27%, Ca 24%, Al 21% |
| 53 | 163.9 | 4.91 | A | Raman and infrared | 22.2 | S 32%, Cl 29%, Ca 28% |
| 54 | 165.8 | 4.97 | A | Raman and infrared | 22.9 | S 43%, Cl 26%, Ca 19% |
| 55 | 167.1 | 5.01 | A | Raman and infrared | 19.0 | Cl 44%, Ca 18%, Al 15% |
| 56 | 168.2 | 5.04 | A | Raman and infrared | 19.6 | Cl 49%, Ca 27%, S 16% |
| 57 | 170.8 | 5.12 | A | Raman and infrared | 35.5 | Cl 29%, Ca 21%, Al 20% |
| 58 | 172.6 | 5.17 | A | Raman and infrared | 34.4 | S 32%, Ca 24%, Al 21% |
| 59 | 174.5 | 5.23 | A | Raman and infrared | 35.9 | Cl 28%, Ca 22%, S 21% |
| 60 | 176.8 | 5.30 | A | Raman and infrared | 29.1 | Cl 31%, S 26%, Ca 16% |
| 61 | 178.9 | 5.36 | A | Raman and infrared | 26.8 | Cl 30%, S 29%, Ca 26% |
| 62 | 180.7 | 5.42 | A | Raman and infrared | 32.8 | Cl 30%, S 29%, Ca 23% |
| 63 | 183.2 | 5.49 | A | Raman and infrared | 26.7 | Cl 43%, Ca 30%, S 19% |
| 64 | 186.3 | 5.58 | A | Raman and infrared | 21.8 | S 41%, Ca 25%, Cl 16% |
| 65 | 187.5 | 5.62 | A | Raman and infrared | 30.9 | S 31%, Ca 28%, Cl 23% |
| 66 | 188.6 | 5.65 | A | Raman and infrared | 32.3 | Cl 26%, S 26%, Al 21% |
| 67 | 190.8 | 5.72 | A | Raman and infrared | 33.1 | S 29%, Ca 25%, Cl 19% |
| 68 | 191.5 | 5.74 | A | Raman and infrared | 32.3 | S 31%, Ca 29%, Cl 20% |
| 69 | 193.8 | 5.81 | A | Raman and infrared | 26.7 | Ca 36%, Cl 26%, S 22% |
| 70 | 196.3 | 5.88 | A | Raman and infrared | 19.1 | Cl 34%, S 27%, Ca 27% |
| 71 | 198.0 | 5.94 | A | Raman and infrared | 15.8 | Cl 33%, S 31%, Ca 18% |
| 72 | 199.7 | 5.99 | A | Raman and infrared | 21.4 | S 39%, Cl 33%, Ca 17% |
| 73 | 202.0 | 6.05 | A | Raman and infrared | 19.5 | S 46%, Cl 26%, Ca 17% |
| 74 | 203.2 | 6.09 | A | Raman and infrared | 29.5 | Cl 34%, S 26%, Ca 25% |
| 75 | 204.0 | 6.11 | A | Raman and infrared | 34.5 | Cl 25%, S 25%, Al 21% |
| 76 | 206.3 | 6.19 | A | Raman and infrared | 32.8 | Ca 26%, S 24%, Cl 22% |
| 77 | 208.9 | 6.26 | A | Raman and infrared | 27.9 | S 36%, Ca 31%, Cl 16% |
| 78 | 210.3 | 6.31 | A | Raman and infrared | 24.1 | Cl 33%, Ca 26%, S 17% |
| 79 | 211.0 | 6.32 | A | Raman and infrared | 34.8 | S 30%, Al 25%, Ca 20% |
| 80 | 213.5 | 6.40 | A | Raman and infrared | 28.3 | Al 43%, O 23%, S 17% |
| 81 | 216.4 | 6.49 | A | Raman and infrared | 21.2 | S 32%, Cl 28%, Ca 26% |
| 82 | 218.6 | 6.55 | A | Raman and infrared | 30.6 | Ca 32%, Cl 27%, S 26% |
| 83 | 221.7 | 6.65 | A | Raman and infrared | 28.9 | Ca 34%, Cl 30%, S 23% |
| 84 | 228.6 | 6.85 | A | Raman and infrared | 26.4 | Ca 34%, S 27%, Cl 25% |
| 85 | 230.5 | 6.91 | A | Raman and infrared | 27.7 | Ca 33%, S 30%, Cl 24% |
| 86 | 233.0 | 6.99 | A | Raman and infrared | 19.7 | Ca 40%, S 21%, Cl 17% |
| 87 | 233.4 | 7.00 | A | Raman and infrared | 24.7 | Ca 41%, Cl 24%, S 22% |
| 88 | 235.9 | 7.07 | A | Raman and infrared | 32.7 | Ca 34%, Al 21%, Cl 17% |
| 89 | 237.7 | 7.13 | A | Raman and infrared | 31.5 | Ca 31%, S 28%, Cl 20% |
| 90 | 238.9 | 7.16 | A | Raman and infrared | 19.0 | Ca 42%, S 26%, Cl 25% |
| 91 | 239.6 | 7.18 | A | Raman and infrared | 17.0 | S 37%, Ca 31% |
| 92 | 243.3 | 7.29 | A | Raman and infrared | 19.6 | Cl 40%, Ca 38% |
| 93 | 246.0 | 7.37 | A | Raman and infrared | 27.7 | Ca 50%, Cl 20% |
| 94 | 248.0 | 7.43 | A | Raman and infrared | 23.9 | Ca 32%, S 25%, Cl 23% |
| 95 | 250.7 | 7.52 | A | Raman and infrared | 32.3 | Ca 34%, S 22%, Cl 20% |
| 96 | 253.1 | 7.59 | A | Raman and infrared | 26.3 | S 37%, Ca 30%, Cl 19% |
| 97 | 254.1 | 7.62 | A | Raman and infrared | 14.8 | Ca 49%, Cl 23%, S 15% |
| 98 | 256.0 | 7.67 | A | Raman and infrared | 17.5 | Ca 35%, S 30%, Cl 23% |
| 99 | 257.5 | 7.72 | A | Raman and infrared | 17.3 | S 29%, Ca 28%, Cl 27% |
| 100 | 259.3 | 7.77 | A | Raman and infrared | 25.6 | Ca 41%, S 27% |
| 101 | 260.7 | 7.81 | A | Raman and infrared | 15.0 | Ca 46%, Cl 25%, S 20% |
| 102 | 262.9 | 7.88 | A | Raman and infrared | 25.3 | Ca 35%, S 29% |
| 103 | 263.6 | 7.90 | A | Raman and infrared | 23.9 | S 32%, Ca 28%, O 17% |
| 104 | 265.6 | 7.96 | A | Raman and infrared | 33.0 | Al 32%, Ca 24%, O 23% |
| 105 | 269.0 | 8.06 | A | Raman and infrared | 28.4 | Ca 36%, O 24%, S 17% |
| 106 | 269.9 | 8.09 | A | Raman and infrared | 27.9 | S 36%, Ca 28%, O 18% |
| 107 | 271.1 | 8.13 | A | Raman and infrared | 29.4 | Ca 46%, S 19% |
| 108 | 273.4 | 8.20 | A | Raman and infrared | 22.8 | Ca 31%, Cl 26%, S 24% |
| 109 | 276.7 | 8.29 | A | Raman and infrared | 18.0 | Ca 44%, S 22%, Cl 16% |
| 110 | 278.5 | 8.35 | A | Raman and infrared | 32.2 | O 33%, Ca 21%, Al 17% |
| 111 | 285.2 | 8.55 | A | Raman and infrared | 25.3 | S 31%, O 26%, Ca 24% |
| 112 | 289.4 | 8.68 | A | Raman and infrared | 13.2 | S 33%, Ca 33%, Al 19% |
| 113 | 290.6 | 8.71 | A | Raman and infrared | 24.9 | S 33%, Ca 29%, O 16% |
| 114 | 295.9 | 8.87 | A | Raman and infrared | 17.4 | Al 62%, O 23% |
| 115 | 298.8 | 8.96 | A | Raman and infrared | 22.9 | Al 51%, O 20% |
| 116 | 299.4 | 8.97 | A | Raman and infrared | 38.7 | Ca 30%, Al 22%, O 19% |
| 117 | 310.2 | 9.30 | A | Raman and infrared | 11.3 | Ca 31%, S 29%, O 27% |
| 118 | 318.7 | 9.56 | A | Raman and infrared | 9.6 | S 31%, Ca 30%, O 27% |
| 119 | 319.6 | 9.58 | A | Raman and infrared | 21.5 | O 46%, Al 38% |
| 120 | 322.6 | 9.67 | A | Raman and infrared | 23.3 | Al 34%, O 31%, S 24% |
| 121 | 326.1 | 9.78 | A | Raman and infrared | 18.8 | O 60%, S 22% |
| 122 | 330.4 | 9.91 | A | Raman and infrared | 13.4 | O 52%, S 24%, Al 15% |
| 123 | 331.0 | 9.92 | A | Raman and infrared | 13.3 | O 56%, S 20%, Al 15% |
| 124 | 340.4 | 10.20 | A | Raman and infrared | 15.8 | O 45%, Al 32%, S 18% |
| 125 | 345.2 | 10.35 | A | Raman and infrared | 18.2 | Al 49%, O 39% |
| 126 | 347.1 | 10.41 | A | Raman and infrared | 27.7 | Al 35%, O 30%, S 26% |
| 127 | 349.1 | 10.47 | A | Raman and infrared | 21.2 | O 43%, Al 39% |
| 128 | 365.9 | 10.97 | A | Raman and infrared | 16.5 | O 51%, S 25%, Al 20% |
| 129 | 369.0 | 11.06 | A | Raman and infrared | 17.5 | O 45%, Al 27%, S 24% |
| 130 | 372.4 | 11.16 | A | Raman and infrared | 18.2 | O 40%, S 31%, Al 24% |
| 131 | 380.4 | 11.40 | A | Raman and infrared | 15.2 | O 41%, Al 30%, S 28% |
| 132 | 412.2 | 12.36 | A | Raman and infrared | 26.1 | O 45%, S 31%, Al 21% |
| 133 | 424.7 | 12.73 | A | Raman and infrared | 16.3 | Al 49%, S 31%, O 19% |
| 134 | 431.1 | 12.92 | A | Raman and infrared | 16.9 | Al 51%, S 31%, O 18% |
| 135 | 436.9 | 13.10 | A | Raman and infrared | 17.0 | Al 61%, S 24% |
| 136 | 441.4 | 13.23 | A | Raman and infrared | 18.7 | Al 53%, S 28%, O 19% |
| 137 | 451.1 | 13.52 | A | Raman and infrared | 17.6 | Al 45%, S 31%, O 24% |
| 138 | 466.8 | 13.99 | A | Raman and infrared | 24.3 | Al 51%, O 29%, S 20% |
| 139 | 467.9 | 14.03 | A | Raman and infrared | 18.6 | Al 55%, S 30% |
| 140 | 489.7 | 14.68 | A | Raman and infrared | 19.2 | Al 56%, S 28%, O 16% |
| 141 | 501.7 | 15.04 | A | Raman and infrared | 19.4 | Al 58%, S 33% |
| 142 | 518.8 | 15.55 | A | Raman and infrared | 16.9 | Al 72%, S 24% |
| 143 | 545.9 | 16.36 | A | Raman and infrared | 10.6 | Al 76% |
| 144 | 549.7 | 16.48 | A | Raman and infrared | 11.2 | Al 76%, S 17% |
| 145 | 553.6 | 16.60 | A | Raman and infrared | 7.5 | Al 82% |
| 146 | 555.0 | 16.64 | A | Raman and infrared | 12.7 | Al 77% |
| 147 | 559.7 | 16.78 | A | Raman and infrared | 12.3 | Al 82% |
| 148 | 565.8 | 16.96 | A | Raman and infrared | 11.7 | Al 78% |
| 149 | 567.3 | 17.01 | A | Raman and infrared | 10.1 | Al 69%, S 23% |
| 150 | 573.1 | 17.18 | A | Raman and infrared | 14.4 | Al 77% |
| 151 | 581.1 | 17.42 | A | Raman and infrared | 15.9 | Al 73%, S 18% |
| 152 | 597.3 | 17.91 | A | Raman and infrared | 7.1 | Al 73%, S 18% |
| 153 | 607.5 | 18.21 | A | Raman and infrared | 12.8 | Al 66%, S 25% |
| 154 | 646.5 | 19.38 | A | Raman and infrared | 6.8 | O 69%, Al 30%; stretches Al–O |
| 155 | 652.9 | 19.57 | A | Raman and infrared | 5.3 | O 74%, Al 25%; stretches Al–O |
| 156 | 655.2 | 19.64 | A | Raman and infrared | 7.3 | O 70%, Al 29%; stretches Al–O |
| 157 | 668.6 | 20.04 | A | Raman and infrared | 9.2 | O 75%, Al 24%; stretches Al–O |
| 158 | 672.5 | 20.16 | A | Raman and infrared | 6.6 | O 74%, Al 26%; stretches Al–O |
| 159 | 675.9 | 20.26 | A | Raman and infrared | 9.4 | O 73%, Al 26%; stretches Al–O |
| 160 | 678.6 | 20.34 | A | Raman and infrared | 11.2 | O 74%, Al 25%; stretches Al–O |
| 161 | 688.3 | 20.63 | A | Raman and infrared | 12.9 | O 74%, Al 25%; stretches Al–O |
| 162 | 692.4 | 20.76 | A | Raman and infrared | 10.0 | O 76%, Al 23%; stretches Al–O |
| 163 | 696.8 | 20.89 | A | Raman and infrared | 9.8 | O 73%, Al 26%; stretches Al–O |
| 164 | 701.8 | 21.04 | A | Raman and infrared | 10.9 | O 72%, Al 27%; stretches Al–O |
| 165 | 704.8 | 21.13 | A | Raman and infrared | 13.3 | O 77%, Al 23%; stretches Al–O |
| 166 | 719.0 | 21.56 | A | Raman and infrared | 9.1 | O 77%, Al 23%; stretches Al–O |
| 167 | 730.3 | 21.89 | A | Raman and infrared | 8.1 | O 82%, Al 18%; stretches Al–O |
| 168 | 734.3 | 22.01 | A | Raman and infrared | 8.8 | O 80%, Al 20%; stretches Al–O |
| 169 | 734.7 | 22.03 | A | Raman and infrared | 15.5 | O 81%, Al 19%; stretches Al–O |
| 170 | 748.0 | 22.42 | A | Raman and infrared | 13.1 | O 78%, Al 21%; stretches Al–O |
| 171 | 755.6 | 22.65 | A | Raman and infrared | 8.9 | O 80%, Al 19%; stretches Al–O |
| 172 | 761.0 | 22.81 | A | Raman and infrared | 9.6 | O 75%, Al 25%; stretches Al–O |
| 173 | 768.6 | 23.04 | A | Raman and infrared | 14.0 | O 73%, Al 26%; stretches Al–O |
| 174 | 773.3 | 23.18 | A | Raman and infrared | 7.1 | O 76%, Al 23%; stretches Al–O |
| 175 | 784.3 | 23.51 | A | Raman and infrared | 12.9 | O 69%, Al 30%; stretches Al–O |
| 176 | 793.1 | 23.78 | A | Raman and infrared | 10.0 | O 69%, Al 30%; stretches Al–O |
| 177 | 800.5 | 24.00 | A | Raman and infrared | 6.7 | O 75%, Al 25%; stretches Al–O |

The eigenvectors of the lowest and highest modes follow, weighted by mass and of unit length, with one partner of any degenerate set:

| Atom | 40 cm⁻¹ (A) | 41 cm⁻¹ (A) | 48 cm⁻¹ (A) | 793 cm⁻¹ (A) | 801 cm⁻¹ (A) |
| --- | --- | --- | --- | --- | --- |
| O1 | 0.056 0.063 0.026 | -0.029 -0.015 0.015 | 0.008 0.000 0.010 | -0.008 0.080 -0.055 | 0.118 0.074 -0.096 |
| O2 | 0.048 0.062 -0.031 | -0.013 -0.026 -0.002 | -0.012 0.004 0.002 | -0.115 -0.063 -0.078 | 0.013 -0.103 -0.096 |
| O3 | 0.054 0.063 0.003 | -0.017 -0.025 -0.018 | -0.017 0.000 -0.014 | 0.091 0.054 -0.073 | 0.115 0.021 -0.112 |
| O4 | 0.057 0.061 -0.007 | -0.021 -0.019 0.012 | -0.007 -0.007 0.026 | -0.027 -0.047 -0.048 | -0.089 -0.073 -0.095 |
| O5 | 0.049 0.061 0.024 | -0.022 -0.019 -0.010 | 0.000 0.000 0.010 | 0.054 0.281 -0.154 | -0.005 0.102 -0.100 |
| O6 | 0.057 0.062 -0.009 | -0.017 -0.021 0.013 | -0.008 0.002 0.013 | -0.018 -0.373 -0.202 | -0.216 -0.128 -0.120 |
| O7 | 0.059 0.063 0.015 | -0.024 -0.024 -0.009 | -0.004 0.005 0.008 | -0.168 -0.306 0.119 | 0.394 0.173 -0.281 |
| O8 | 0.052 0.059 -0.011 | -0.021 -0.015 -0.021 | -0.001 0.000 -0.015 | -0.045 0.164 -0.026 | -0.039 -0.001 -0.065 |
| O9 | 0.050 0.066 -0.001 | -0.021 -0.017 0.009 | -0.001 -0.006 0.010 | 0.041 -0.104 0.043 | 0.075 0.069 -0.089 |
| O10 | 0.055 0.063 0.002 | -0.019 -0.021 0.001 | -0.014 -0.002 0.005 | -0.009 0.113 0.049 | -0.024 -0.049 -0.076 |
| O11 | 0.053 0.055 0.023 | -0.020 -0.023 -0.010 | -0.008 0.005 -0.010 | -0.022 0.187 0.000 | 0.016 0.060 -0.051 |
| O12 | 0.057 0.065 -0.028 | -0.023 -0.020 0.004 | -0.002 -0.008 0.001 | 0.169 -0.283 0.089 | -0.384 -0.194 -0.254 |
| Al1 | 0.056 0.077 -0.023 | -0.017 -0.034 0.003 | -0.019 -0.004 0.016 | 0.039 0.070 0.050 | -0.062 0.000 0.103 |
| Al2 | 0.061 0.082 -0.007 | -0.025 -0.024 0.008 | 0.001 -0.002 0.014 | 0.079 0.122 -0.041 | -0.194 -0.021 0.173 |
| Al3 | 0.065 0.081 -0.010 | -0.028 -0.025 -0.030 | -0.020 0.000 -0.005 | 0.017 -0.100 0.014 | -0.019 -0.017 0.074 |
| Al4 | 0.068 0.079 0.011 | -0.033 -0.028 0.014 | 0.014 -0.009 0.008 | -0.016 -0.066 0.037 | -0.045 0.014 0.066 |
| Al5 | 0.069 0.075 0.025 | -0.020 -0.031 0.017 | -0.009 0.006 0.013 | 0.016 0.109 0.037 | 0.020 0.002 0.108 |
| Al6 | 0.063 0.066 0.022 | -0.032 -0.021 -0.018 | 0.006 -0.003 -0.004 | 0.014 -0.120 0.051 | -0.020 -0.011 0.067 |
| Al7 | 0.064 0.076 -0.017 | -0.019 -0.034 -0.014 | -0.011 0.004 0.002 | 0.036 0.160 0.003 | 0.086 -0.006 0.195 |
| Al8 | 0.056 0.065 -0.014 | -0.029 -0.019 -0.022 | -0.005 0.000 0.009 | 0.028 -0.079 0.030 | 0.011 0.022 0.087 |
| Al9 | 0.068 0.069 0.027 | -0.022 -0.026 -0.010 | -0.019 -0.001 0.002 | -0.010 -0.226 0.060 | 0.018 -0.054 0.079 |
| Al10 | 0.068 0.079 0.002 | -0.025 -0.022 -0.023 | -0.006 -0.008 -0.003 | -0.022 -0.037 0.014 | 0.072 0.082 0.129 |
| Al11 | 0.067 0.063 0.011 | -0.021 -0.026 0.013 | -0.005 0.007 0.017 | -0.058 0.048 0.024 | 0.077 -0.002 0.082 |
| Al12 | 0.062 0.084 -0.011 | -0.027 -0.022 0.016 | -0.001 -0.003 0.022 | -0.087 0.345 0.023 | 0.090 0.039 0.143 |
| S1 | -0.013 0.059 -0.001 | -0.032 0.022 0.011 | 0.098 -0.002 -0.001 | 0.000 -0.011 -0.010 | -0.001 0.004 -0.008 |
| S2 | -0.021 0.042 -0.024 | 0.052 -0.090 0.022 | -0.095 -0.009 0.017 | 0.001 -0.009 -0.021 | 0.007 -0.004 -0.017 |
| S3 | 0.020 0.079 0.000 | -0.028 0.032 0.038 | 0.172 -0.038 0.030 | 0.002 0.010 -0.026 | -0.001 0.001 -0.004 |
| S4 | 0.030 0.043 -0.032 | -0.025 -0.078 -0.039 | -0.172 0.034 -0.059 | 0.000 0.007 -0.003 | 0.005 -0.001 -0.010 |
| S5 | 0.028 0.044 0.037 | -0.031 0.050 -0.025 | 0.153 -0.010 -0.049 | -0.005 0.010 -0.021 | -0.004 0.003 -0.015 |
| S6 | 0.055 0.053 0.048 | 0.032 -0.111 0.044 | -0.131 0.007 0.047 | 0.002 -0.010 0.010 | 0.002 -0.003 -0.011 |
| S7 | 0.032 0.029 -0.031 | -0.059 0.044 0.003 | 0.105 -0.024 -0.008 | -0.007 -0.004 0.025 | -0.002 0.003 -0.011 |
| S8 | 0.000 0.039 -0.033 | 0.038 -0.062 0.000 | -0.095 0.019 -0.022 | 0.006 -0.011 -0.040 | 0.004 -0.010 0.007 |
| S9 | 0.052 0.108 0.008 | -0.034 0.040 -0.038 | 0.116 -0.038 -0.062 | 0.010 0.003 0.026 | -0.014 -0.001 -0.020 |
| S10 | 0.043 -0.009 0.058 | -0.003 -0.089 0.004 | -0.158 -0.011 0.017 | -0.002 0.010 0.003 | -0.002 -0.004 -0.012 |
| S11 | -0.005 0.084 -0.017 | -0.040 0.005 0.023 | 0.103 -0.018 0.028 | 0.005 -0.007 0.010 | -0.007 0.001 -0.020 |
| S12 | 0.063 -0.005 0.002 | 0.030 -0.066 0.020 | -0.097 0.028 0.009 | -0.004 -0.008 0.022 | -0.001 0.000 -0.013 |
| Cl1 | -0.076 -0.002 -0.011 | -0.118 0.002 -0.020 | 0.100 0.079 0.025 | -0.001 -0.001 0.004 | -0.002 0.003 0.010 |
| Cl2 | -0.100 -0.176 -0.028 | -0.046 -0.044 -0.043 | -0.231 0.004 -0.002 | 0.000 0.000 0.001 | 0.000 -0.003 0.009 |
| Cl3 | 0.010 -0.024 0.010 | 0.172 0.022 0.040 | -0.065 -0.035 -0.018 | 0.000 -0.001 0.003 | -0.002 0.003 0.010 |
| Cl4 | -0.293 -0.150 -0.116 | -0.142 -0.023 -0.083 | -0.159 0.015 -0.113 | 0.000 0.001 0.002 | -0.001 -0.001 0.007 |
| Cl5 | -0.046 -0.088 0.021 | 0.095 0.163 0.042 | 0.242 0.008 -0.015 | 0.000 0.000 0.001 | -0.001 -0.003 0.009 |
| Cl6 | -0.089 -0.073 -0.013 | 0.263 0.112 0.090 | 0.130 -0.012 0.059 | 0.000 0.002 0.002 | -0.001 -0.001 0.008 |
| Cl7 | -0.129 -0.157 0.057 | 0.237 0.400 -0.091 | 0.158 -0.033 -0.057 | 0.000 0.002 0.002 | 0.001 0.001 0.007 |
| Cl8 | -0.031 -0.155 -0.056 | 0.009 -0.118 -0.017 | -0.211 0.059 -0.028 | 0.001 0.001 0.000 | -0.001 -0.003 0.007 |
| Cl9 | -0.019 -0.025 -0.026 | -0.007 0.190 0.058 | 0.223 -0.071 0.027 | 0.000 -0.001 0.001 | 0.000 -0.002 0.006 |
| Cl10 | -0.259 -0.366 0.121 | -0.076 -0.155 0.015 | -0.152 0.085 0.036 | 0.000 0.002 0.003 | 0.002 0.001 0.008 |
| Cl11 | -0.077 -0.004 -0.067 | -0.113 0.227 -0.057 | 0.086 0.008 -0.079 | 0.001 -0.001 0.003 | 0.002 0.002 0.009 |
| Cl12 | 0.008 -0.203 0.010 | 0.162 -0.190 0.097 | -0.065 -0.032 0.084 | 0.001 -0.002 0.003 | 0.002 0.003 0.009 |
| Ca1 | -0.010 -0.216 0.054 | -0.036 -0.070 -0.046 | -0.244 0.117 -0.056 | 0.000 -0.002 -0.002 | 0.001 0.003 -0.008 |
| Ca2 | 0.012 0.093 -0.023 | -0.033 0.017 0.107 | 0.201 -0.023 -0.010 | -0.003 0.001 0.003 | 0.002 0.005 -0.009 |
| Ca3 | -0.219 -0.126 -0.012 | -0.112 0.016 -0.021 | -0.073 -0.054 0.023 | 0.000 -0.002 -0.006 | 0.000 0.000 -0.018 |
| Ca4 | -0.089 -0.109 -0.003 | 0.244 0.092 0.019 | 0.082 0.081 -0.024 | 0.000 -0.001 -0.005 | 0.000 -0.001 -0.018 |
| Ca5 | 0.027 0.023 0.007 | 0.064 -0.111 0.060 | -0.121 -0.001 0.019 | 0.004 0.017 -0.005 | -0.006 -0.003 -0.010 |
| Ca6 | 0.006 0.046 0.005 | -0.039 0.067 -0.059 | 0.160 -0.033 -0.054 | -0.001 -0.014 -0.008 | 0.005 -0.004 -0.010 |
| Ca7 | -0.011 -0.105 0.010 | 0.083 -0.071 0.011 | -0.099 0.082 -0.047 | -0.007 0.011 0.002 | 0.006 -0.004 -0.013 |
| Ca8 | 0.008 -0.086 0.060 | 0.005 0.213 -0.030 | 0.243 -0.112 0.032 | 0.001 -0.001 0.001 | -0.002 0.002 -0.009 |
| Ca9 | 0.040 -0.006 0.075 | 0.038 -0.092 0.035 | -0.141 0.031 0.069 | 0.002 -0.011 -0.010 | 0.002 -0.003 -0.009 |
| Ca10 | 0.007 0.081 -0.033 | -0.065 0.039 -0.035 | 0.141 0.005 -0.003 | 0.001 0.014 -0.007 | -0.002 -0.002 -0.011 |
| Ca11 | 0.013 0.047 -0.083 | -0.009 -0.089 -0.056 | -0.205 0.008 0.001 | 0.003 -0.006 0.005 | -0.004 0.009 -0.010 |
| Ca12 | -0.039 -0.014 0.009 | -0.059 0.121 -0.024 | 0.108 -0.098 0.071 | 0.000 0.011 -0.003 | 0.000 -0.003 -0.011 |

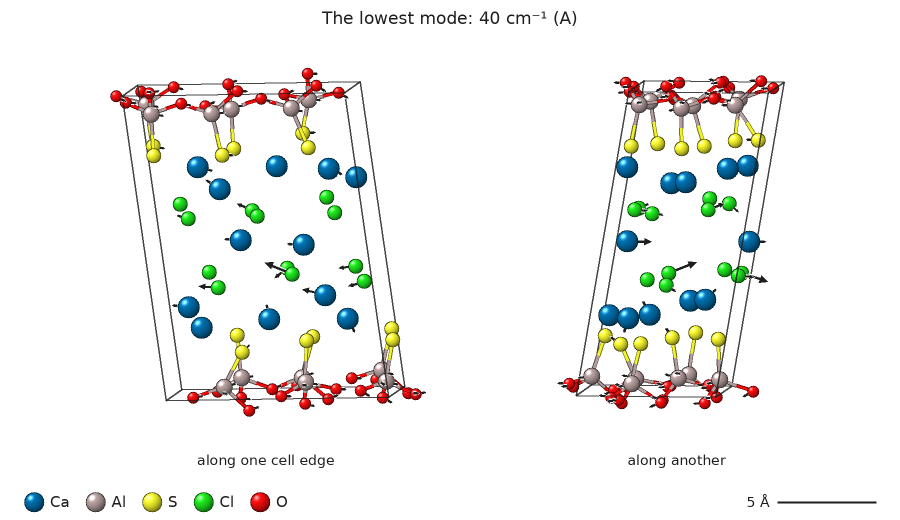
The lowest mode of polymorph S2 of CaAlSClO, at 40 cm⁻¹ (A). Its kinetic energy and motion: Cl 53%, Ca 19%. The arrows give the atoms' displacements, much enlarged and seen along two edges of the cell. Those under 15% of the largest are left out.

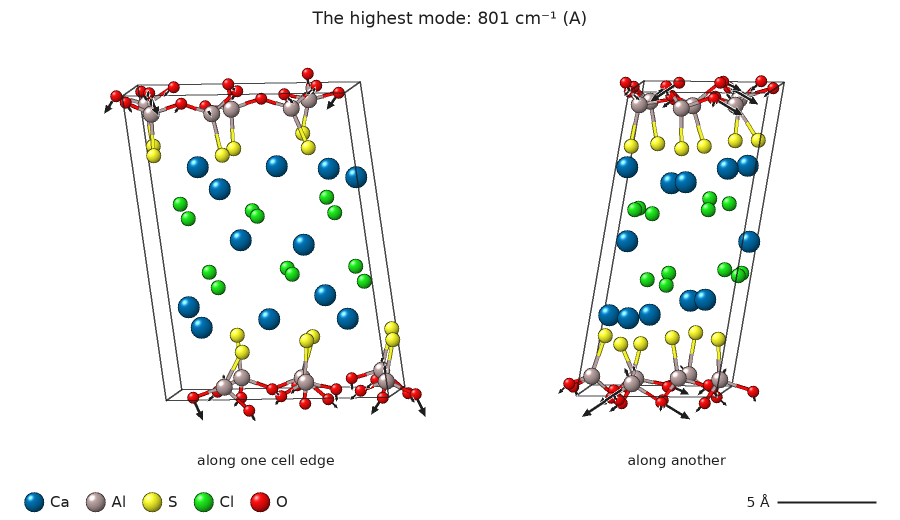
The highest mode of polymorph S2 of CaAlSClO, at 801 cm⁻¹ (A). Its kinetic energy and motion: O 75%, Al 25%; stretches Al–O. The arrows give the atoms' displacements, much enlarged and seen along two edges of the cell. Those under 15% of the largest are left out.

### Convergence and error bars

To test the settings, a mode was frozen in, by 0.03 Å for the atom that moves most, in both senses. The table has its normal coordinate Q in Å √amu, and the returned forces projected on it, in eV/(Å √amu). The frequency is 521.47 times the root of (F₋ − F₊)/2Q.

| Mode | k-mesh | Cutoff (eV) | Q | F₊ | F₋ | cm⁻¹ |
| --- | --- | --- | --- | --- | --- | --- |
| 233 cm⁻¹ (A) | 3×2×2 | 500 | 0.59103 | -0.120879 | 0.116351 | 233.61 |
| 233 cm⁻¹ (A) | 5×3×3 | 500 | 0.59103 | -0.120855 | 0.116378 | 233.61 |
| 233 cm⁻¹ (A) | 3×2×2 | 650 | 0.59103 | -0.120960 | 0.116336 | 233.64 |
| 801 cm⁻¹ (A) | 3×2×2 | 500 | 0.23348 | -0.547656 | 0.555616 | 801.55 |
| 801 cm⁻¹ (A) | 5×3×3 | 500 | 0.23348 | -0.547642 | 0.555615 | 801.55 |
| 801 cm⁻¹ (A) | 3×2×2 | 650 | 0.23348 | -0.547610 | 0.555529 | 801.50 |

So the mode at 233 cm⁻¹ (A) moves by 0.00 for the finer mesh, 0.03 for the higher cutoff, 0.19 for freezing the mode in place of single atoms and 0.04 for the noise in the force constants, which add in quadrature to ±0.2 cm⁻¹.

So the mode at 801 cm⁻¹ (A) moves by 0.00 for the finer mesh, 0.05 for the higher cutoff, 1.02 for freezing the mode in place of single atoms and 0.05 for the noise in the force constants, which add in quadrature to ±1.1 cm⁻¹.

The error bars are numerical, and rounded up. They leave out the functional's own error, which is usually the larger, and all effects of temperature.

### Against the learned potential

The search for structures calculated the same modes in its learned interatomic potential, which is neither PET-MAD nor PET-OMat, and returned the frequencies in the last column.

| Place | DFT (cm⁻¹) | Potential (cm⁻¹) |
| --- | --- | --- |
| 1 | 40 | 39 |
| 2 | 41 | 40 |
| 3 | 48 | 50 |
| 4 | 51 | 52 |
| 5 | 53 | 54 |
| 6 | 59 | 61 |
| 7 | 62 | 63 |
| 8 | 65 | 65 |
| 9 | 71 | 72 |
| 10 | 73 | 73 |
| 11 | 75 | 76 |
| 12 | 76 | 77 |
| 13 | 79 | 78 |
| 14 | 80 | 80 |
| 15 | 82 | 82 |
| 16 | 83 | 83 |
| 17 | 87 | 88 |
| 18 | 89 | 89 |
| 19 | 92 | 92 |
| 20 | 94 | 95 |
| 21 | 97 | 98 |
| 22 | 99 | 99 |
| 23 | 102 | 101 |
| 24 | 103 | 104 |
| 25 | 105 | 106 |
| 26 | 108 | 109 |
| 27 | 110 | 111 |
| 28 | 113 | 113 |
| 29 | 113 | 115 |
| 30 | 117 | 118 |
| 31 | 120 | 121 |
| 32 | 122 | 124 |
| 33 | 125 | 125 |
| 34 | 126 | 127 |
| 35 | 129 | 130 |
| 36 | 130 | 131 |
| 37 | 131 | 132 |
| 38 | 134 | 135 |
| 39 | 135 | 137 |
| 40 | 136 | 137 |
| 41 | 136 | 138 |
| 42 | 138 | 140 |
| 43 | 143 | 144 |
| 44 | 143 | 146 |
| 45 | 148 | 150 |
| 46 | 148 | 150 |
| 47 | 152 | 154 |
| 48 | 153 | 155 |
| 49 | 157 | 159 |
| 50 | 158 | 160 |
| 51 | 161 | 163 |
| 52 | 162 | 165 |
| 53 | 164 | 166 |
| 54 | 166 | 168 |
| 55 | 167 | 169 |
| 56 | 168 | 170 |
| 57 | 171 | 173 |
| 58 | 173 | 176 |
| 59 | 174 | 177 |
| 60 | 177 | 179 |
| 61 | 179 | 182 |
| 62 | 181 | 183 |
| 63 | 183 | 186 |
| 64 | 186 | 189 |
| 65 | 188 | 190 |
| 66 | 189 | 192 |
| 67 | 191 | 194 |
| 68 | 192 | 195 |
| 69 | 194 | 197 |
| 70 | 196 | 199 |
| 71 | 198 | 201 |
| 72 | 200 | 202 |
| 73 | 202 | 205 |
| 74 | 203 | 206 |
| 75 | 204 | 207 |
| 76 | 206 | 210 |
| 77 | 209 | 212 |
| 78 | 210 | 213 |
| 79 | 211 | 215 |
| 80 | 214 | 218 |
| 81 | 216 | 221 |
| 82 | 219 | 223 |
| 83 | 222 | 226 |
| 84 | 229 | 233 |
| 85 | 230 | 234 |
| 86 | 233 | 236 |
| 87 | 233 | 237 |
| 88 | 236 | 240 |
| 89 | 238 | 242 |
| 90 | 239 | 243 |
| 91 | 240 | 245 |
| 92 | 243 | 248 |
| 93 | 246 | 251 |
| 94 | 248 | 252 |
| 95 | 251 | 256 |
| 96 | 253 | 257 |
| 97 | 254 | 258 |
| 98 | 256 | 260 |
| 99 | 257 | 262 |
| 100 | 259 | 264 |
| 101 | 261 | 265 |
| 102 | 263 | 269 |
| 103 | 264 | 269 |
| 104 | 266 | 271 |
| 105 | 269 | 274 |
| 106 | 270 | 275 |
| 107 | 271 | 276 |
| 108 | 273 | 278 |
| 109 | 277 | 282 |
| 110 | 278 | 283 |
| 111 | 285 | 290 |
| 112 | 289 | 295 |
| 113 | 291 | 296 |
| 114 | 296 | 302 |
| 115 | 299 | 305 |
| 116 | 299 | 305 |
| 117 | 310 | 317 |
| 118 | 319 | 326 |
| 119 | 320 | 326 |
| 120 | 323 | 329 |
| 121 | 326 | 332 |
| 122 | 330 | 337 |
| 123 | 331 | 338 |
| 124 | 340 | 346 |
| 125 | 345 | 352 |
| 126 | 347 | 354 |
| 127 | 349 | 356 |
| 128 | 366 | 372 |
| 129 | 369 | 375 |
| 130 | 372 | 378 |
| 131 | 380 | 386 |
| 132 | 412 | 418 |
| 133 | 425 | 430 |
| 134 | 431 | 437 |
| 135 | 437 | 441 |
| 136 | 441 | 446 |
| 137 | 451 | 456 |
| 138 | 467 | 471 |
| 139 | 468 | 474 |
| 140 | 490 | 495 |
| 141 | 502 | 508 |
| 142 | 519 | 523 |
| 143 | 546 | 551 |
| 144 | 550 | 555 |
| 145 | 554 | 558 |
| 146 | 555 | 561 |
| 147 | 560 | 565 |
| 148 | 566 | 572 |
| 149 | 567 | 574 |
| 150 | 573 | 579 |
| 151 | 581 | 587 |
| 152 | 597 | 604 |
| 153 | 608 | 614 |
| 154 | 647 | 649 |
| 155 | 653 | 655 |
| 156 | 655 | 658 |
| 157 | 669 | 672 |
| 158 | 673 | 675 |
| 159 | 676 | 678 |
| 160 | 679 | 682 |
| 161 | 688 | 692 |
| 162 | 692 | 696 |
| 163 | 697 | 702 |
| 164 | 702 | 705 |
| 165 | 705 | 709 |
| 166 | 719 | 724 |
| 167 | 730 | 738 |
| 168 | 734 | 740 |
| 169 | 735 | 741 |
| 170 | 748 | 755 |
| 171 | 756 | 762 |
| 172 | 761 | 768 |
| 173 | 769 | 776 |
| 174 | 773 | 780 |
| 175 | 784 | 791 |
| 176 | 793 | 800 |
| 177 | 801 | 810 |

Paired in order of frequency, the learned potential's 177 optical modes differ from DFT's by 4 cm⁻¹ in root mean square, and by 9 at most. Above 100 cm⁻¹ the potential is 1.5% higher at the median. Its lowest is 39 cm⁻¹ and its highest 810. Each method is on its own relaxed cell.

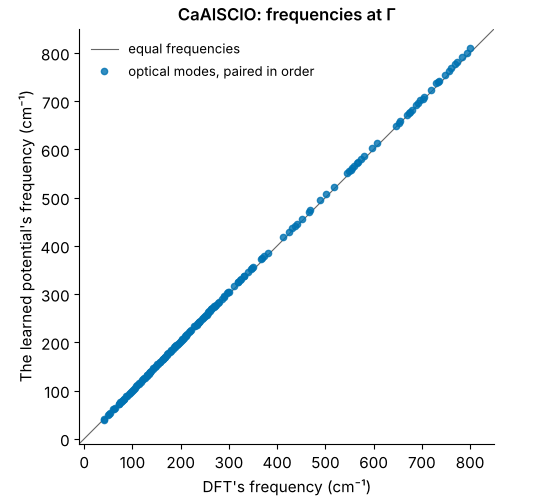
The optical frequencies at Γ of polymorph S2 of CaAlSClO, in the learned potential against DFT, paired in order of frequency and not by symmetry. An imaginary frequency is drawn as negative.

```
Our DFT code, r²SCAN+rVV10, a relaxation of the cell and the atoms: 60 atoms (P1 at rest), 3×2×2 k-points, 500 eV, 16 s on one NVIDIA GB200 GPU
Our DFT code, r²SCAN+rVV10, the forces and stress at rest: 60 atoms (P1 at rest), 3×2×2 k-points, 500 eV, 4 s on one NVIDIA GB200 GPU
Our DFT code, r²SCAN+rVV10, the forces of a displaced cell: 60 atoms (P1 at rest), 3×2×2 k-points, 500 eV, 4 s (median of 360 runs) on one NVIDIA GB200 GPU
Our DFT code, r²SCAN+rVV10, the forces of a frozen mode: 60 atoms (P1 at rest), 3×2×2 k-points, 500 eV, 4 s (median of 4 runs) on one NVIDIA GB200 GPU
Our DFT code, r²SCAN+rVV10, the forces of a frozen mode: 60 atoms (P1 at rest), 5×3×3 k-points, 500 eV, 7 s (median of 4 runs) on one NVIDIA GB200 GPU
Our DFT code, r²SCAN+rVV10, the forces of a frozen mode: 60 atoms (P1 at rest), 3×2×2 k-points, 650 eV, 6 s (median of 4 runs) on one NVIDIA GB200 GPU
```

### Limits

Only Γ was calculated, so these modes say nothing of distortions that enlarge the cell. They are harmonic, at 0 K.

## Raman spectrum: polymorph S2 of CaAlSClO

### The Raman tensors

A vibration scatters light if it changes the polarisability. The modes are from r²SCAN+rVV10. Third-order perturbation theory in r²SCAN, in our DFT code, gives how a shift of each atom changes the cell's polarisability. It bounds its own error by the change between its k-meshes and by a sum rule.

It returned these slopes of the polarisability in Å², for a shift of each atom along each axis, and 0.502 Å² as the bound on any one's error. They were then made to sum to zero over the atoms, and averaged over the symmetry.

| Atom | Shift | xx | yy | zz | yz | xz | xy |
| --- | --- | --- | --- | --- | --- | --- | --- |
| O1 | x | -0.0820 | 0.6383 | 0.2359 | -0.6315 | 1.1896 | -0.8148 |
| O1 | y | -1.8845 | 0.0891 | -0.1742 | 0.0729 | -0.2613 | 0.5215 |
| O1 | z | 0.5651 | -0.3622 | -0.7444 | 0.2824 | 0.0801 | -0.5363 |
| O2 | x | -0.8179 | 0.7297 | 0.0073 | 0.6790 | -0.5785 | -0.4770 |
| O2 | y | -0.8623 | -0.2438 | -0.3389 | -0.1523 | 0.1497 | 0.6707 |
| O2 | z | -0.1650 | -0.5432 | 0.3092 | 0.2809 | -0.0231 | 0.0536 |
| O3 | x | -0.2603 | 1.3169 | 0.0794 | 0.0428 | -0.1588 | -0.4443 |
| O3 | y | 0.0212 | -1.1772 | -0.2123 | -1.3273 | 0.4892 | 1.1839 |
| O3 | z | -0.2469 | -0.0269 | 0.6301 | 0.0306 | -0.2153 | 0.7069 |
| O4 | x | -0.7475 | 0.7367 | -0.0703 | -0.1152 | -0.6669 | -0.1975 |
| O4 | y | 0.0017 | 0.6762 | -0.0994 | 1.3528 | -0.1889 | 0.3890 |
| O4 | z | -0.6863 | 1.0421 | -0.4149 | -0.1216 | -0.3090 | -0.0232 |
| O5 | x | 0.7457 | -0.1775 | 0.2276 | -0.6317 | 1.0420 | -0.3997 |
| O5 | y | -1.3904 | 0.6610 | 0.3420 | -0.3939 | -0.1515 | 0.4725 |
| O5 | z | 1.2099 | -0.1004 | -0.9872 | 0.5796 | -0.0320 | -0.0600 |
| O6 | x | -0.8227 | -0.0558 | 0.3899 | 0.4030 | -0.9642 | -1.1873 |
| O6 | y | -1.0867 | 1.2344 | 0.4107 | 0.3560 | 0.4599 | 0.2121 |
| O6 | z | -0.8753 | 0.5495 | 0.4308 | 0.0290 | 0.1323 | 0.1096 |
| O7 | x | -0.6970 | 1.2440 | -0.1930 | 0.1932 | 0.6777 | 0.1764 |
| O7 | y | 0.0987 | -0.2530 | 0.1253 | -1.1557 | 0.4185 | 0.4862 |
| O7 | z | 0.2347 | -1.9070 | 0.2285 | -0.0358 | -0.2565 | -0.3090 |
| O8 | x | -0.6037 | 1.8268 | -0.0622 | 0.1112 | 0.0677 | -0.5368 |
| O8 | y | -1.0405 | 0.3638 | 0.0597 | 0.9289 | 0.0054 | 1.0085 |
| O8 | z | 0.8862 | 1.1207 | -0.4424 | -0.0010 | 0.0082 | 0.0387 |
| O9 | x | -0.9142 | -0.1585 | -0.1285 | -0.6803 | 0.8121 | -0.8687 |
| O9 | y | -1.0054 | 0.8744 | -0.0628 | -0.0099 | -0.4381 | 0.5624 |
| O9 | z | 0.8236 | 1.1627 | -0.1044 | 0.0903 | 0.0858 | -0.2245 |
| O10 | x | -0.4962 | 0.6526 | -0.0817 | 0.2176 | -1.3168 | -0.5035 |
| O10 | y | -1.3951 | 0.4713 | 0.1230 | 0.3224 | -0.0629 | 0.6740 |
| O10 | z | -1.6048 | -0.5453 | 0.3915 | 0.1511 | -0.0276 | -0.0015 |
| O11 | x | -0.7799 | 1.7797 | 0.0001 | 0.2253 | 0.2809 | -0.5059 |
| O11 | y | 0.1202 | -0.0765 | -0.1357 | -1.0008 | 0.5274 | 0.6588 |
| O11 | z | -0.3347 | -1.5162 | 0.6448 | -0.3057 | -0.1795 | 0.2758 |
| O12 | x | -0.3924 | 1.8455 | -0.2106 | -0.1955 | -0.1813 | 0.1256 |
| O12 | y | -0.1561 | -0.2148 | -0.5256 | 0.8830 | -0.7037 | 1.0791 |
| O12 | z | 0.1856 | 1.1743 | -0.2788 | -0.0187 | -0.2434 | 0.1493 |
| Al1 | x | 1.5381 | -0.7293 | 0.1983 | 0.6721 | -0.2719 | 0.7797 |
| Al1 | y | 0.7648 | -1.5715 | -0.4508 | 0.7988 | 0.1559 | -0.9704 |
| Al1 | z | -2.6779 | -2.1302 | -2.3822 | -1.0790 | -0.0896 | -0.2660 |
| Al2 | x | 2.6270 | -0.5377 | 1.0085 | 0.0593 | -0.6960 | 0.0552 |
| Al2 | y | -0.3541 | -1.3354 | -0.1532 | 0.1488 | -0.3689 | -0.8374 |
| Al2 | z | 1.4698 | 2.3428 | 2.2093 | 0.4215 | 0.8853 | 0.7310 |
| Al3 | x | 3.1869 | -0.9027 | 1.3219 | -0.0292 | 1.1752 | 0.3695 |
| Al3 | y | 0.2607 | -2.6380 | 0.0491 | 0.0483 | 0.3870 | -0.9325 |
| Al3 | z | -0.1985 | -2.1042 | -2.9130 | 0.4619 | 0.8519 | -0.3110 |
| Al4 | x | 0.1584 | -0.5379 | -0.1764 | -0.3902 | 0.5697 | 0.2564 |
| Al4 | y | 0.4729 | -1.9908 | -1.0413 | -0.7285 | 0.1016 | -0.3055 |
| Al4 | z | 2.3456 | 1.7172 | 3.1361 | -0.8156 | -0.5268 | 0.4380 |
| Al5 | x | -1.2060 | -1.0207 | -0.7424 | 0.6496 | -0.6609 | 0.4195 |
| Al5 | y | -0.3902 | -4.7320 | -1.9564 | 0.9279 | -0.0175 | 0.0957 |
| Al5 | z | -2.4447 | -1.0483 | -2.5018 | -0.5439 | -0.2597 | 1.2239 |
| Al6 | x | 2.4818 | -0.8880 | 0.8085 | 0.0359 | -0.5239 | 0.3911 |
| Al6 | y | 0.5556 | 0.1124 | -0.0576 | 0.6573 | -0.4743 | -0.7392 |
| Al6 | z | 1.3297 | 2.3588 | 3.0465 | 0.0692 | 0.6546 | -0.3041 |
| Al7 | x | 2.2508 | -0.3614 | 1.0984 | -0.0322 | 0.4932 | -0.2881 |
| Al7 | y | -0.1289 | -1.1718 | -0.3678 | -0.3560 | 0.5932 | -0.5895 |
| Al7 | z | -1.1386 | -1.7676 | -2.2723 | -0.2507 | 1.0087 | 0.1773 |
| Al8 | x | 4.5594 | -0.6593 | 0.3334 | -0.5569 | -0.5679 | 0.3102 |
| Al8 | y | -0.0680 | -3.2320 | -1.5142 | -0.7433 | -0.3856 | -1.3140 |
| Al8 | z | 1.6364 | 0.9523 | 2.3931 | -1.3787 | 0.1934 | 0.6250 |
| Al9 | x | 0.0336 | -0.1338 | -0.3580 | 0.5680 | -0.5330 | 0.5022 |
| Al9 | y | 0.0608 | -2.6197 | -1.3367 | 0.5052 | 0.1799 | -0.5279 |
| Al9 | z | -2.1939 | -0.6364 | -2.6656 | -0.6775 | -0.3106 | 0.0447 |
| Al10 | x | 3.7021 | 0.4531 | 1.8340 | -0.1809 | -1.2924 | -0.2092 |
| Al10 | y | 1.0603 | 2.0973 | 0.6738 | 0.9047 | -0.5318 | -0.4712 |
| Al10 | z | 0.7356 | 2.8511 | 2.5542 | -0.1341 | 0.8654 | -1.3434 |
| Al11 | x | 1.8977 | -0.7603 | 0.1695 | 0.0277 | 0.7650 | 1.0324 |
| Al11 | y | 0.8261 | 0.7155 | 0.3997 | -0.6508 | 0.1527 | -0.3894 |
| Al11 | z | -1.3878 | -2.7388 | -2.6034 | 0.8403 | 0.1735 | -0.9877 |
| Al12 | x | 0.4104 | -1.3496 | -0.2565 | -0.4499 | 0.6443 | 0.6957 |
| Al12 | y | 0.4758 | -2.8182 | -0.3844 | -0.6860 | -0.0777 | -0.9355 |
| Al12 | z | 2.5261 | 0.2365 | 2.4466 | -0.3689 | -0.5181 | -0.4254 |
| S1 | x | -1.8889 | -1.0475 | -1.9078 | -0.4560 | -1.4319 | -1.2209 |
| S1 | y | 0.2888 | 4.6872 | 0.9356 | -1.5978 | -0.1783 | -0.1241 |
| S1 | z | -2.4068 | -3.1138 | -4.3965 | 0.5025 | -0.9443 | -0.5502 |
| S2 | x | -0.6444 | 0.4900 | 0.9608 | 0.3352 | 1.3378 | 1.5023 |
| S2 | y | 0.3812 | -1.2363 | 0.1791 | 1.9570 | 0.2275 | 0.2374 |
| S2 | z | 1.9161 | 3.3238 | 4.5248 | -0.0046 | 0.5042 | 0.6630 |
| S3 | x | 1.0012 | -0.1398 | -0.7099 | -0.0636 | -1.4274 | 0.2404 |
| S3 | y | 1.1988 | 4.6452 | 1.4922 | -0.6332 | -0.0476 | 0.4103 |
| S3 | z | -1.3032 | -0.7686 | -4.6124 | 0.6325 | -0.8330 | -0.2467 |
| S4 | x | -2.9232 | -0.7637 | -0.1381 | 0.1758 | 1.4837 | 0.1450 |
| S4 | y | -0.1914 | -1.5861 | -0.1423 | 0.2416 | -0.2943 | -0.8576 |
| S4 | z | 1.3231 | 0.4703 | 4.4881 | -0.1332 | 0.4446 | 0.1973 |
| S5 | x | -2.5347 | -0.7651 | -0.2864 | 0.2919 | -1.7157 | -0.8046 |
| S5 | y | 0.1990 | 1.7720 | 0.4328 | -0.7007 | 0.4189 | -1.0426 |
| S5 | z | -1.6440 | -0.8868 | -5.1552 | 0.2458 | 0.0328 | 0.5185 |
| S6 | x | 2.7825 | 0.8882 | 0.6705 | -1.1292 | 1.2456 | -0.0171 |
| S6 | y | 1.5754 | 9.7436 | 2.1208 | 2.2212 | -0.8168 | 0.4251 |
| S6 | z | 2.0180 | 3.2986 | 2.8033 | 0.6992 | 0.2576 | -1.5289 |
| S7 | x | 0.4396 | -0.1153 | -0.3716 | -0.2471 | -0.5125 | 0.4307 |
| S7 | y | 0.7543 | 2.1471 | 1.8883 | -1.8047 | -0.5137 | -0.0803 |
| S7 | z | -2.6132 | -2.6990 | -4.2453 | 0.9864 | -0.4725 | -0.7355 |
| S8 | x | -2.7922 | -0.5028 | -2.6419 | -0.1293 | 1.7903 | 0.3073 |
| S8 | y | 0.3611 | 0.9090 | 0.3589 | 1.1180 | -0.3722 | -0.0140 |
| S8 | z | 1.7107 | 2.1630 | 3.5540 | -0.0020 | -1.8801 | -0.2413 |
| S9 | x | -6.7814 | -1.7696 | -1.8017 | 0.8590 | -0.6913 | 0.1056 |
| S9 | y | -0.6589 | -7.2239 | -1.2459 | -2.5806 | 1.0532 | -0.1928 |
| S9 | z | -1.8121 | -2.9078 | -2.6807 | -0.0146 | -0.6773 | 1.3829 |
| S10 | x | -0.3628 | 0.5063 | -0.9647 | -0.2603 | 1.3467 | 0.8865 |
| S10 | y | 0.8910 | 1.0332 | 1.0044 | 0.9642 | -0.2261 | 1.2155 |
| S10 | z | 1.6054 | 1.1803 | 4.7794 | 0.3573 | -0.5635 | -0.3829 |
| S11 | x | 0.2028 | -0.0211 | 1.6180 | 0.1555 | -1.6699 | 0.1423 |
| S11 | y | 0.6879 | 2.5111 | 0.9625 | -1.5173 | 0.1063 | -0.0661 |
| S11 | z | -1.5550 | -2.5833 | -3.7777 | 0.5473 | 1.5208 | -0.0324 |
| S12 | x | -3.3229 | -0.3584 | -0.7636 | 0.6601 | 1.1217 | -0.4294 |
| S12 | y | 0.0810 | 0.3201 | -0.7595 | 1.5239 | 0.8076 | -0.0531 |
| S12 | z | 2.7737 | 2.5600 | 4.9494 | -0.5619 | -0.0739 | 1.1415 |
| Cl1 | x | -1.4080 | -0.4872 | -0.2155 | 0.2361 | 0.2845 | -0.0053 |
| Cl1 | y | -0.0993 | 0.9349 | 0.0385 | -0.3924 | 0.3066 | -0.1376 |
| Cl1 | z | 0.2144 | -1.2247 | -2.1316 | -0.1433 | 0.4016 | 0.4604 |
| Cl2 | x | 0.9218 | 1.0626 | -0.5843 | 0.5524 | -0.5975 | 0.4241 |
| Cl2 | y | 0.9125 | 1.6840 | 1.2081 | 0.3593 | 0.5050 | 0.1651 |
| Cl2 | z | -0.6010 | 0.9391 | 1.0879 | -0.0603 | -0.7102 | 0.6516 |
| Cl3 | x | 1.4344 | 0.4558 | 0.3310 | -0.2929 | -0.2797 | -0.0213 |
| Cl3 | y | 0.0275 | -1.0550 | -0.0742 | 0.3683 | -0.3378 | 0.1087 |
| Cl3 | z | -0.1435 | 1.0467 | 1.9378 | 0.3115 | -0.3977 | -0.5160 |
| Cl4 | x | 0.7996 | 0.5229 | -0.1604 | -1.0290 | -0.5231 | 0.4872 |
| Cl4 | y | 0.2130 | -1.1254 | -0.0658 | -0.4323 | -1.0367 | 0.2537 |
| Cl4 | z | -0.7052 | -0.4538 | -0.8643 | 0.0191 | -0.3985 | -0.7305 |
| Cl5 | x | -0.9652 | -1.1362 | 0.5758 | -0.4982 | 0.5754 | -0.4629 |
| Cl5 | y | -0.9527 | -1.7126 | -1.1931 | -0.3796 | -0.5118 | -0.1794 |
| Cl5 | z | 0.6335 | -0.8485 | -1.1856 | 0.0601 | 0.6933 | -0.6669 |
| Cl6 | x | -0.7443 | -0.5420 | 0.1841 | 0.9963 | 0.5240 | -0.5081 |
| Cl6 | y | -0.1385 | 0.9557 | 0.0882 | 0.4575 | 1.0351 | -0.3100 |
| Cl6 | z | 0.6909 | 0.4120 | 0.8312 | 0.0506 | 0.3467 | 0.7012 |
| Cl7 | x | 2.4698 | 0.8622 | 0.1784 | -0.9676 | -0.4485 | -0.1476 |
| Cl7 | y | 0.1391 | 0.3115 | 0.0831 | 0.2385 | -0.9327 | 0.3826 |
| Cl7 | z | -0.4397 | 0.3794 | 0.0305 | -0.1814 | -0.3653 | -0.8014 |
| Cl8 | x | 1.0179 | -0.9586 | 1.2819 | -0.2403 | 0.1443 | -0.7237 |
| Cl8 | y | -0.2287 | 0.7698 | 0.8547 | -0.5455 | -0.0943 | -0.6058 |
| Cl8 | z | 0.2118 | 0.5380 | 3.5081 | 0.3506 | 0.7069 | -0.1788 |
| Cl9 | x | -1.0547 | 0.9292 | -1.2825 | 0.2242 | -0.1429 | 0.6562 |
| Cl9 | y | 0.1786 | -0.7049 | -0.8798 | 0.5595 | 0.1418 | 0.5965 |
| Cl9 | z | -0.2189 | -0.6110 | -3.5478 | -0.3341 | -0.7976 | 0.1900 |
| Cl10 | x | -2.5011 | -0.8822 | -0.0503 | 0.9409 | 0.4549 | 0.1734 |
| Cl10 | y | -0.1090 | -0.3241 | -0.1818 | -0.2674 | 0.9420 | -0.4015 |
| Cl10 | z | 0.4563 | -0.3443 | 0.1740 | 0.2502 | 0.2918 | 0.8771 |
| Cl11 | x | 0.4958 | 1.0609 | -0.6440 | -0.1632 | 0.1669 | 0.6484 |
| Cl11 | y | 0.4723 | -0.5812 | -0.2877 | 0.7432 | -0.2326 | 0.6124 |
| Cl11 | z | 0.2192 | 0.2766 | -2.1300 | -0.1214 | -0.7660 | -0.3029 |
| Cl12 | x | -0.5619 | -1.1055 | 0.5906 | 0.1627 | -0.2099 | -0.6182 |
| Cl12 | y | -0.4726 | 0.5990 | 0.3518 | -0.6849 | 0.2404 | -0.6182 |
| Cl12 | z | -0.1902 | -0.3885 | 2.0227 | 0.1983 | 0.6876 | 0.2943 |
| Ca1 | x | 0.4007 | 0.5539 | -0.2137 | 0.1478 | -0.7653 | -0.2009 |
| Ca1 | y | 0.2739 | 1.8685 | -0.7220 | 1.0109 | 0.5521 | -0.2041 |
| Ca1 | z | 1.7465 | 2.6034 | 0.2479 | -0.0643 | -0.0609 | 0.5177 |
| Ca2 | x | 0.6730 | 1.4818 | 0.1356 | -0.2530 | -0.0892 | 0.5948 |
| Ca2 | y | -0.1438 | -0.9271 | -0.2130 | 1.1742 | -0.1744 | 0.6786 |
| Ca2 | z | -2.6500 | 0.6063 | -2.2096 | -0.1951 | -0.1703 | 0.0028 |
| Ca3 | x | -0.3509 | -0.1183 | 0.8783 | -0.3580 | -0.1496 | -0.2075 |
| Ca3 | y | -0.0524 | -0.1177 | 0.3285 | -0.2153 | -0.7019 | 0.4309 |
| Ca3 | z | -0.0175 | 0.6785 | 1.1653 | -0.2725 | 0.5881 | -0.7732 |
| Ca4 | x | 0.3162 | 0.0941 | -0.9531 | 0.4265 | 0.1673 | 0.1786 |
| Ca4 | y | -0.0204 | 0.2793 | -0.2964 | 0.1480 | 0.7159 | -0.4001 |
| Ca4 | z | -0.0509 | -0.5567 | -1.0086 | 0.1116 | -0.4663 | 0.8048 |
| Ca5 | x | 0.6299 | -0.1951 | 0.0400 | -0.0445 | -0.0395 | -0.0408 |
| Ca5 | y | 0.3216 | -1.4282 | 0.3067 | -1.2030 | -0.0760 | -0.1925 |
| Ca5 | z | 2.1742 | 0.1572 | 2.0707 | 0.3737 | 0.1520 | 0.0787 |
| Ca6 | x | -0.5037 | 0.8666 | -0.4292 | 0.4179 | 0.3578 | -0.2849 |
| Ca6 | y | -0.1453 | 0.4937 | 0.0462 | 0.6246 | 0.4055 | -0.1429 |
| Ca6 | z | -1.5280 | -1.6100 | -2.8993 | -0.0854 | -0.2154 | 0.3860 |
| Ca7 | x | 0.3393 | 0.2538 | 0.0790 | 0.1592 | -1.0227 | -0.3559 |
| Ca7 | y | -0.4410 | 0.6257 | -0.2157 | 0.2891 | -0.1346 | 0.1683 |
| Ca7 | z | 1.6779 | 2.5545 | 0.9407 | -0.2330 | 0.3009 | 0.0764 |
| Ca8 | x | -0.2531 | -0.4780 | 0.4998 | -0.1190 | 0.7953 | 0.2305 |
| Ca8 | y | -0.2338 | -1.8596 | 0.6577 | -1.0215 | -0.5723 | 0.1934 |
| Ca8 | z | -1.6679 | -2.5776 | -0.2633 | -0.2041 | 0.3741 | -0.5247 |
| Ca9 | x | 0.7760 | -0.8671 | 0.5586 | -0.2225 | -0.3747 | 0.2331 |
| Ca9 | y | -0.1866 | -0.3256 | -0.1283 | -0.7659 | -0.3830 | 0.1036 |
| Ca9 | z | 1.5383 | 1.4132 | 2.8153 | -0.0314 | 0.4223 | -0.3216 |
| Ca10 | x | -0.4871 | 0.4251 | -0.0606 | 0.0669 | -0.1152 | 0.2526 |
| Ca10 | y | -0.2307 | 1.3371 | -0.3392 | 1.2796 | -0.1868 | 0.2129 |
| Ca10 | z | -2.1755 | -0.0829 | -2.0999 | -0.4826 | -0.1057 | 0.0173 |
| Ca11 | x | -0.3874 | -1.1026 | -0.1737 | 0.0117 | 0.1573 | -0.6022 |
| Ca11 | y | -0.2273 | 0.4182 | 0.0255 | -1.1390 | 0.2970 | -0.4902 |
| Ca11 | z | 2.6182 | -0.7263 | 2.1026 | 0.0269 | 0.1998 | -0.0776 |
| Ca12 | x | -0.0048 | -0.0480 | 0.3372 | -0.3376 | 0.9482 | 0.3309 |
| Ca12 | y | 0.6188 | -1.0590 | 0.0090 | -0.0997 | 0.1112 | -0.0841 |
| Ca12 | z | -1.7995 | -2.2988 | -0.9362 | -0.1039 | 0.0256 | -0.1315 |

Summing over the atoms with a mode's eigenvector, over the roots of the masses, gives its Raman tensor, in Å²/√amu. A degenerate mode has one for each partner.

| cm⁻¹ | Symmetry | xx | yy | zz | yz | xz | xy |
| --- | --- | --- | --- | --- | --- | --- | --- |
| 40.4 | A | 0.127 | -0.161 | 0.020 | 0.020 | 0.005 | 0.005 |
| 40.9 | A | 0.134 | -0.197 | 0.009 | -0.001 | -0.002 | 0.031 |
| 48.4 | A | -0.177 | 0.124 | -0.005 | 0.055 | -0.087 | -0.056 |
| 50.6 | A | -0.191 | 0.107 | 0.011 | 0.005 | -0.002 | 0.038 |
| 53.5 | A | 0.066 | -0.122 | -0.042 | 0.098 | -0.054 | -0.022 |
| 59.3 | A | 0.054 | -0.224 | 0.054 | 0.022 | 0.014 | -0.018 |
| 61.9 | A | 0.047 | 0.003 | -0.071 | -0.187 | -0.007 | -0.084 |
| 64.7 | A | 0.151 | 0.098 | -0.042 | 0.101 | -0.001 | 0.020 |
| 71.2 | A | 0.126 | -0.158 | -0.120 | 0.116 | -0.165 | 0.083 |
| 73.0 | A | -0.031 | -0.156 | 0.128 | 0.068 | 0.005 | 0.025 |
| 75.1 | A | -0.099 | 0.033 | -0.109 | 0.001 | -0.008 | 0.035 |
| 76.4 | A | -0.167 | -0.040 | 0.168 | 0.014 | -0.013 | 0.038 |
| 78.9 | A | -0.014 | 0.063 | -0.055 | -0.120 | -0.164 | -0.003 |
| 79.9 | A | -0.095 | 0.360 | -0.144 | -0.075 | -0.032 | -0.010 |
| 82.2 | A | 0.042 | 0.116 | 0.294 | -0.062 | 0.031 | -0.006 |
| 82.7 | A | -0.103 | 0.213 | 0.231 | -0.063 | 0.054 | 0.013 |
| 87.1 | A | 0.005 | 0.178 | 0.282 | 0.094 | 0.096 | -0.038 |
| 88.7 | A | -0.068 | -0.026 | -0.177 | -0.076 | -0.056 | -0.035 |
| 91.9 | A | 0.212 | 0.183 | 0.100 | 0.043 | -0.107 | 0.042 |
| 94.2 | A | 0.229 | 0.117 | 0.544 | 0.013 | 0.162 | 0.048 |
| 97.2 | A | -0.028 | 0.119 | -0.048 | -0.005 | 0.082 | -0.039 |
| 98.7 | A | -0.163 | -0.210 | -0.037 | 0.069 | -0.185 | 0.027 |
| 101.5 | A | -0.186 | -0.041 | -0.407 | -0.048 | 0.043 | 0.003 |
| 102.7 | A | 0.313 | 0.411 | 0.399 | 0.089 | -0.017 | -0.050 |
| 104.7 | A | 0.037 | 0.015 | 0.129 | -0.051 | 0.110 | -0.033 |
| 107.9 | A | 0.284 | 0.336 | 0.541 | 0.044 | 0.066 | -0.086 |
| 110.4 | A | -0.022 | 0.051 | -0.140 | -0.026 | 0.048 | -0.057 |
| 112.6 | A | 0.200 | 0.032 | 0.463 | 0.103 | -0.100 | 0.110 |
| 113.5 | A | -0.135 | -0.133 | -0.348 | 0.047 | -0.059 | -0.015 |
| 116.7 | A | 0.433 | 0.101 | 0.674 | -0.071 | 0.078 | 0.023 |
| 119.7 | A | -0.034 | 0.201 | -0.167 | 0.032 | -0.031 | 0.067 |
| 122.4 | A | -0.522 | -0.238 | -0.045 | 0.040 | 0.158 | 0.103 |
| 124.5 | A | 0.053 | 0.014 | 0.240 | -0.011 | -0.018 | -0.168 |
| 125.9 | A | -0.102 | 0.077 | -0.033 | 0.007 | 0.036 | 0.089 |
| 129.2 | A | -0.092 | 0.089 | -0.066 | 0.003 | 0.051 | 0.041 |
| 129.9 | A | -0.013 | 0.102 | 0.128 | -0.063 | 0.073 | 0.028 |
| 130.8 | A | -0.106 | 0.062 | -0.215 | 0.048 | 0.024 | 0.025 |
| 133.7 | A | 0.277 | 0.230 | 0.152 | -0.037 | -0.116 | -0.017 |
| 135.0 | A | -0.037 | -0.236 | -0.118 | 0.083 | 0.077 | 0.151 |
| 135.6 | A | -0.031 | -0.085 | -0.075 | -0.034 | -0.082 | -0.052 |
| 136.4 | A | -0.195 | -0.116 | -0.087 | 0.075 | 0.138 | 0.095 |
| 138.4 | A | 0.100 | -0.398 | 0.029 | 0.036 | -0.101 | -0.065 |
| 142.9 | A | 0.329 | 0.276 | 0.208 | -0.032 | 0.100 | 0.087 |
| 143.3 | A | 0.312 | 0.170 | 0.112 | -0.058 | 0.054 | 0.023 |
| 147.5 | A | 0.095 | 0.230 | -0.008 | 0.089 | -0.002 | -0.015 |
| 148.4 | A | 0.023 | -0.278 | -0.019 | -0.116 | -0.055 | 0.008 |
| 151.8 | A | 0.072 | 0.279 | -0.044 | 0.090 | 0.105 | 0.075 |
| 152.7 | A | -0.468 | -0.536 | -0.479 | 0.026 | 0.014 | -0.046 |
| 156.9 | A | 0.255 | 0.351 | -0.033 | 0.104 | 0.001 | 0.109 |
| 157.7 | A | -0.152 | -0.110 | -0.204 | -0.022 | -0.132 | 0.052 |
| 160.8 | A | -0.164 | -0.114 | -0.054 | -0.313 | 0.033 | 0.027 |
| 162.5 | A | -0.111 | -0.036 | -0.028 | 0.177 | 0.073 | 0.008 |
| 163.9 | A | 0.041 | 0.138 | 0.012 | -0.118 | 0.029 | 0.147 |
| 165.8 | A | 0.389 | 0.277 | -0.049 | -0.011 | -0.063 | 0.021 |
| 167.1 | A | -0.074 | -0.324 | -0.005 | -0.067 | 0.136 | 0.020 |
| 168.2 | A | -0.115 | -0.012 | 0.021 | 0.044 | 0.017 | -0.029 |
| 170.8 | A | -0.237 | -0.419 | -0.211 | -0.083 | -0.101 | -0.130 |
| 172.6 | A | -0.175 | 0.322 | 0.163 | 0.184 | 0.036 | 0.153 |
| 174.5 | A | 0.388 | 0.123 | -0.007 | 0.019 | 0.036 | 0.154 |
| 176.8 | A | -0.672 | -0.087 | -0.145 | -0.016 | -0.115 | -0.172 |
| 178.9 | A | 0.152 | 0.483 | 0.366 | 0.055 | -0.046 | 0.097 |
| 180.7 | A | 0.025 | 0.566 | 0.073 | -0.032 | -0.149 | 0.095 |
| 183.2 | A | 0.168 | 0.258 | -0.456 | -0.191 | -0.110 | 0.080 |
| 186.3 | A | 0.078 | 0.208 | 0.138 | -0.039 | 0.031 | 0.104 |
| 187.5 | A | 0.170 | 0.315 | 0.293 | 0.022 | -0.007 | 0.054 |
| 188.6 | A | -0.233 | 0.312 | 0.130 | -0.088 | -0.014 | 0.011 |
| 190.8 | A | -0.196 | 0.044 | -0.034 | -0.028 | 0.028 | -0.025 |
| 191.5 | A | -0.149 | 0.406 | 0.166 | 0.040 | 0.003 | 0.041 |
| 193.8 | A | -0.227 | 0.067 | -0.150 | 0.048 | -0.005 | -0.029 |
| 196.3 | A | -0.071 | 0.501 | 0.271 | -0.020 | 0.061 | 0.053 |
| 198.0 | A | 0.016 | -0.535 | -0.050 | -0.012 | -0.081 | -0.008 |
| 199.7 | A | -0.031 | 0.313 | 0.292 | -0.057 | -0.106 | -0.094 |
| 202.0 | A | 0.133 | 0.256 | 0.204 | -0.042 | 0.090 | 0.030 |
| 203.2 | A | 0.097 | -0.360 | -0.286 | 0.196 | 0.104 | 0.113 |
| 204.0 | A | 0.158 | -0.168 | -0.081 | 0.118 | 0.016 | 0.045 |
| 206.3 | A | -0.045 | -0.321 | -0.160 | 0.212 | 0.103 | 0.102 |
| 208.9 | A | -0.084 | 0.246 | 0.149 | 0.064 | -0.002 | 0.068 |
| 210.3 | A | -0.146 | -0.267 | -0.177 | -0.008 | 0.119 | 0.068 |
| 211.0 | A | 0.176 | -0.077 | 0.129 | -0.057 | -0.243 | -0.083 |
| 213.5 | A | 0.111 | -0.236 | -0.121 | 0.068 | 0.000 | 0.012 |
| 216.4 | A | 0.137 | 0.055 | -0.028 | -0.113 | -0.321 | 0.057 |
| 218.6 | A | -0.077 | -0.004 | 0.016 | -0.211 | -0.147 | 0.019 |
| 221.7 | A | 0.286 | -0.329 | 0.247 | -0.321 | 0.080 | -0.078 |
| 228.6 | A | 0.194 | -0.235 | -0.046 | -0.118 | -0.176 | 0.033 |
| 230.5 | A | 0.077 | -0.092 | 0.014 | 0.111 | 0.027 | -0.138 |
| 233.0 | A | 0.109 | -0.195 | -0.032 | -0.015 | 0.135 | -0.027 |
| 233.4 | A | -0.285 | 0.147 | -0.124 | 0.054 | -0.139 | 0.155 |
| 235.9 | A | -0.071 | -0.101 | 0.084 | 0.080 | 0.072 | -0.092 |
| 237.7 | A | -0.102 | 0.169 | 0.032 | 0.060 | 0.130 | -0.173 |
| 238.9 | A | 0.075 | 0.319 | 0.108 | 0.024 | 0.283 | 0.184 |
| 239.6 | A | -0.198 | -0.044 | -0.066 | 0.071 | 0.132 | -0.023 |
| 243.3 | A | -0.064 | 0.014 | -0.001 | 0.037 | 0.020 | 0.002 |
| 246.0 | A | 0.136 | -0.062 | -0.239 | 0.054 | -0.230 | 0.010 |
| 248.0 | A | -0.191 | -0.193 | -0.151 | 0.022 | 0.115 | -0.032 |
| 250.7 | A | 0.608 | 0.208 | 0.520 | -0.133 | -0.196 | -0.083 |
| 253.1 | A | 0.256 | 0.301 | 0.159 | 0.118 | 0.038 | -0.069 |
| 254.1 | A | -0.164 | 0.009 | -0.002 | 0.071 | -0.009 | 0.013 |
| 256.0 | A | 0.057 | 0.424 | -0.121 | -0.005 | 0.191 | -0.091 |
| 257.5 | A | 0.029 | -0.291 | 0.172 | -0.206 | 0.069 | 0.158 |
| 259.3 | A | 0.047 | -0.083 | -0.031 | -0.196 | 0.204 | 0.056 |
| 260.7 | A | -0.128 | 0.236 | -0.480 | 0.167 | -0.113 | 0.226 |
| 262.9 | A | 0.090 | 0.060 | 0.176 | -0.085 | -0.021 | 0.042 |
| 263.6 | A | 0.064 | 0.255 | 0.135 | -0.170 | 0.062 | -0.058 |
| 265.6 | A | -0.009 | -0.252 | 0.022 | 0.014 | -0.001 | -0.046 |
| 269.0 | A | 0.181 | -0.029 | 0.181 | 0.037 | -0.098 | -0.049 |
| 269.9 | A | 0.107 | 0.074 | -0.277 | 0.068 | -0.079 | 0.035 |
| 271.1 | A | -0.218 | 0.285 | -0.096 | 0.028 | -0.035 | -0.044 |
| 273.4 | A | 0.023 | -0.431 | -0.242 | 0.089 | 0.151 | 0.010 |
| 276.7 | A | -0.156 | 0.103 | -0.062 | 0.004 | -0.088 | -0.049 |
| 278.5 | A | 0.054 | 0.055 | -0.318 | -0.030 | 0.006 | -0.014 |
| 285.2 | A | 0.226 | -0.034 | -0.050 | -0.018 | -0.032 | 0.062 |
| 289.4 | A | -0.172 | -0.458 | 0.212 | 0.230 | 0.075 | 0.117 |
| 290.6 | A | -0.202 | 0.084 | -0.129 | -0.127 | 0.067 | -0.092 |
| 295.9 | A | 0.269 | -0.352 | 0.050 | 0.045 | -0.131 | 0.010 |
| 298.8 | A | 0.345 | -0.025 | -0.154 | 0.038 | -0.039 | 0.048 |
| 299.4 | A | -0.904 | -0.704 | 0.110 | 0.116 | 0.065 | -0.169 |
| 310.2 | A | 0.082 | -0.316 | -0.081 | -0.141 | -0.137 | -0.106 |
| 318.7 | A | -0.193 | -0.840 | -0.144 | -0.306 | -0.040 | -0.066 |
| 319.6 | A | -0.298 | -0.263 | -0.033 | 0.182 | -0.196 | 0.012 |
| 322.6 | A | 0.200 | -0.699 | -0.049 | -0.449 | 0.385 | -0.068 |
| 326.1 | A | -0.008 | -0.278 | 0.094 | -0.007 | -0.032 | -0.033 |
| 330.4 | A | 0.113 | -0.763 | -0.058 | -0.142 | 0.178 | -0.089 |
| 331.0 | A | -0.131 | 0.123 | 0.117 | 0.034 | -0.120 | 0.026 |
| 340.4 | A | 0.072 | -0.208 | -0.115 | -0.123 | 0.042 | -0.019 |
| 345.2 | A | -0.563 | -0.398 | -0.226 | -0.137 | -0.076 | -0.077 |
| 347.1 | A | -0.500 | -0.500 | -0.600 | 0.177 | 0.022 | -0.160 |
| 349.1 | A | 0.371 | -0.047 | -0.014 | -0.020 | -0.072 | -0.013 |
| 365.9 | A | -0.288 | 0.246 | 0.052 | 0.078 | -0.017 | 0.101 |
| 369.0 | A | -0.112 | -0.303 | -0.108 | -0.108 | 0.135 | -0.072 |
| 372.4 | A | 0.231 | -0.049 | -0.019 | -0.065 | 0.025 | 0.067 |
| 380.4 | A | 0.100 | 0.018 | 0.019 | -0.081 | 0.031 | 0.051 |
| 412.2 | A | -0.050 | 0.057 | -0.059 | 0.277 | -0.271 | 0.042 |
| 424.7 | A | -0.264 | -0.223 | 0.047 | 0.044 | -0.041 | 0.068 |
| 431.1 | A | -0.219 | -0.076 | 0.004 | -0.115 | 0.180 | 0.134 |
| 436.9 | A | -0.012 | 0.349 | 0.054 | -0.024 | -0.209 | -0.115 |
| 441.4 | A | -0.180 | 0.116 | -0.061 | 0.211 | -0.164 | -0.263 |
| 451.1 | A | 0.052 | 0.157 | 0.075 | 0.309 | -0.111 | -0.120 |
| 466.8 | A | -0.041 | -0.012 | -0.008 | -0.215 | 0.173 | -0.082 |
| 467.9 | A | 0.132 | 0.049 | -0.010 | -0.182 | 0.142 | -0.065 |
| 489.7 | A | 0.354 | 0.942 | -0.020 | -0.010 | 0.020 | 0.074 |
| 501.7 | A | -0.331 | -0.035 | 0.030 | 0.114 | -0.114 | -0.035 |
| 518.8 | A | 0.072 | 0.155 | -0.232 | 0.408 | 0.376 | -0.146 |
| 545.9 | A | -0.108 | 0.005 | -0.020 | -0.084 | -0.035 | 0.074 |
| 549.7 | A | 0.077 | 0.473 | 0.352 | 0.104 | 0.259 | -0.030 |
| 553.6 | A | 0.163 | -0.314 | -0.134 | 0.014 | -0.103 | -0.150 |
| 555.0 | A | -0.073 | 0.053 | 0.034 | -0.042 | -0.066 | 0.039 |
| 559.7 | A | 0.450 | -0.440 | 0.090 | -0.054 | 0.045 | 0.017 |
| 565.8 | A | 0.390 | -0.161 | 0.380 | -0.100 | 0.190 | -0.136 |
| 567.3 | A | 0.095 | -0.164 | -0.091 | -0.029 | -0.137 | 0.133 |
| 573.1 | A | 0.191 | 0.271 | 0.233 | 0.107 | -0.127 | -0.076 |
| 581.1 | A | 0.671 | 0.748 | 1.462 | -0.093 | -0.044 | 0.235 |
| 597.3 | A | 0.114 | 0.042 | 0.124 | -0.021 | 0.099 | 0.048 |
| 607.5 | A | -1.544 | -1.736 | -2.189 | 0.065 | 0.053 | 0.371 |
| 646.5 | A | -0.285 | -0.469 | -0.539 | -0.157 | -0.057 | -0.590 |
| 652.9 | A | 0.347 | -0.746 | 0.116 | -0.027 | 0.022 | -0.162 |
| 655.2 | A | -0.804 | 0.169 | -0.437 | 0.082 | -0.071 | -0.227 |
| 668.6 | A | 0.497 | -0.211 | 0.318 | 0.287 | -0.001 | 0.129 |
| 672.5 | A | 0.600 | -0.510 | -0.194 | -0.080 | -0.050 | 0.182 |
| 675.9 | A | 0.024 | -0.302 | -0.299 | -0.090 | 0.054 | 0.036 |
| 678.6 | A | -0.109 | 0.009 | -0.076 | -0.193 | 0.132 | 0.153 |
| 688.3 | A | 0.004 | -0.357 | -0.675 | 0.197 | 0.057 | -0.225 |
| 692.4 | A | 0.384 | -0.196 | -0.015 | 0.126 | -0.177 | -0.130 |
| 696.8 | A | -0.220 | 0.145 | -0.030 | -0.138 | 0.373 | 0.076 |
| 701.8 | A | -0.004 | 0.253 | 0.543 | -0.132 | -0.264 | 0.344 |
| 704.8 | A | -0.253 | 0.155 | -0.246 | 0.086 | -0.197 | -0.119 |
| 719.0 | A | 0.262 | -0.145 | -0.040 | -0.277 | -0.095 | -0.108 |
| 730.3 | A | -0.220 | 0.283 | -0.023 | 0.027 | -0.126 | 0.027 |
| 734.3 | A | 0.454 | -0.205 | 0.039 | -0.144 | 0.090 | -0.045 |
| 734.7 | A | -0.248 | 0.331 | -0.048 | -0.112 | -0.111 | 0.019 |
| 748.0 | A | 0.083 | -0.091 | 0.042 | 0.061 | 0.029 | -0.066 |
| 755.6 | A | 0.036 | -0.224 | -0.390 | 0.138 | -0.107 | 0.072 |
| 761.0 | A | -0.161 | -0.145 | -0.081 | 0.005 | 0.013 | 0.343 |
| 768.6 | A | 0.082 | -0.042 | 0.037 | -0.229 | 0.115 | -0.115 |
| 773.3 | A | -0.091 | 0.738 | 0.045 | 0.021 | 0.191 | 0.055 |
| 784.3 | A | 0.013 | -0.326 | -0.154 | -0.184 | 0.062 | 0.346 |
| 793.1 | A | -0.013 | -0.339 | 0.030 | -0.229 | -0.009 | -0.070 |
| 800.5 | A | 0.025 | 0.036 | 0.060 | -0.288 | 0.380 | 0.001 |

### The lines of a powder

A powder sees only a tensor's mean a and its anisotropy γ, summed in squares over any partners. The activity, here for each primitive cell, is 45a² + 7γ², and the depolarisation ratio is 3γ²/(45a² + 4γ²), which is 0.75 unless the mode keeps the whole symmetry. For the strongest line, at 608 cm⁻¹ (A), a² = 3.3225 and γ² = 0.7619 Å⁴/amu, so 45a² + 7γ² = 154.84. A line's area is the activity times (ν₀ − ν)⁴ (n + 1)/ν, where ν₀ is the laser's 18,797 cm⁻¹ and n is the mode's occupation, here 0.057 at 300 K. These modes include polar ones. Light that is sent straight back makes a wave along its own path, whose field mixes those modes and moves some of their scattering to other frequencies. So the waves were found for 300 directions, and each one's scattering was shared among the modes that it is made of, with a weight of 1/(1 + (Δ/15 cm⁻¹)⁴) for its distance Δ from each. That usually lowers a polar line's activity, and mixing can raise it. The depolarisation ratios are those of the plain tensors. For this line the activity that is seen becomes 157.60. As the share of the light that is sent straight back, this line's is 13.9 × 10⁻⁹ per cm and steradian.

| cm⁻¹ | Symmetry | a² | γ² | Activity (Å⁴/amu) | Activity seen | Depolarisation | Area (strongest = 100) | Kinetic energy and motion |
| --- | --- | --- | --- | --- | --- | --- | --- | --- |
| 40.4 | A | 0 | 0.0650 | 0.456 | 0.597 | 0.75 | 34.6 | Cl 53%, Ca 19% |
| 40.9 | A | 0.0003 | 0.0867 | 0.621 | 0.475 | 0.72 | 26.8 | Cl 66%, Ca 24% |
| 48.4 | A | 0.0004 | 0.110 | 0.783 | 0.770 | 0.72 | 31.6 | Ca 39%, Cl 39%, S 22% |
| 50.6 | A | 0.0006 | 0.0741 | 0.545 | 0.551 | 0.69 | 20.8 | Cl 38%, Ca 23%, S 16% |
| 53.5 | A | 0.0011 | 0.0658 | 0.508 | 0.503 | 0.64 | 17.1 | Cl 59%, Ca 26% |
| 59.3 | A | 0.0015 | 0.0801 | 0.628 | 0.584 | 0.62 | 16.3 | Cl 39%, Ca 25% |
| 61.9 | A | 0 | 0.137 | 0.963 | 1.01 | 0.75 | 26.0 | Cl 41%, Ca 28%, S 25% |
| 64.7 | A | 0.0048 | 0.0613 | 0.644 | 0.635 | 0.40 | 15.1 | Cl 59%, Ca 15% |
| 71.2 | A | 0.0026 | 0.214 | 1.61 | 1.59 | 0.66 | 31.7 | Cl 45%, Ca 34% |
| 73.0 | A | 0.0004 | 0.0770 | 0.556 | 0.597 | 0.71 | 11.3 | Cl 69%, Ca 19% |
| 75.1 | A | 0.0034 | 0.0228 | 0.312 | 0.334 | 0.28 | 6.0 | Ca 37%, S 28%, Cl 22% |
| 76.4 | A | 0.0002 | 0.0912 | 0.646 | 0.632 | 0.73 | 11.0 | Cl 49%, Ca 26% |
| 78.9 | A | 0 | 0.134 | 0.938 | 0.963 | 0.75 | 15.8 | Cl 53%, Ca 25%, S 17% |
| 79.9 | A | 0.0016 | 0.252 | 1.84 | 1.83 | 0.70 | 29.3 | Cl 36%, Ca 32%, S 22% |
| 82.2 | A | 0.0227 | 0.0648 | 1.48 | 1.87 | 0.15 | 28.5 | Ca 35%, S 31%, Cl 30% |
| 82.7 | A | 0.0129 | 0.127 | 1.47 | 1.10 | 0.35 | 16.6 | Cl 38%, Ca 35%, S 18% |
| 87.1 | A | 0.0240 | 0.117 | 1.90 | 2.01 | 0.23 | 27.6 | Ca 51%, Cl 24%, S 20% |
| 88.7 | A | 0.0082 | 0.0487 | 0.709 | 0.809 | 0.26 | 10.7 | Cl 41%, Ca 39%, S 16% |
| 91.9 | A | 0.0273 | 0.0551 | 1.61 | 1.76 | 0.11 | 21.9 | Ca 45%, Cl 27%, S 23% |
| 94.2 | A | 0.0881 | 0.233 | 5.59 | 5.17 | 0.14 | 61.5 | Cl 48%, Ca 34%, S 17% |
| 97.2 | A | 0.0002 | 0.0497 | 0.357 | 0.643 | 0.72 | 7.2 | Ca 42%, Cl 28%, S 26% |
| 98.7 | A | 0.0188 | 0.143 | 1.85 | 1.58 | 0.30 | 17.3 | Cl 40%, Ca 34%, S 20% |
| 101.5 | A | 0.0447 | 0.114 | 2.81 | 3.25 | 0.14 | 33.8 | Ca 44%, Cl 38%, S 16% |
| 102.7 | A | 0.140 | 0.0406 | 6.59 | 6.17 | 0.02 | 62.7 | Cl 38%, Ca 33%, S 19% |
| 104.7 | A | 0.0036 | 0.0586 | 0.574 | 1.15 | 0.44 | 11.3 | Cl 47%, Ca 27%, S 15% |
| 107.9 | A | 0.150 | 0.0970 | 7.42 | 6.49 | 0.04 | 60.5 | Ca 38%, Cl 35%, S 19% |
| 110.4 | A | 0.0014 | 0.0465 | 0.387 | 0.583 | 0.56 | 5.2 | Cl 61%, Ca 31% |
| 112.6 | A | 0.0536 | 0.240 | 4.09 | 3.98 | 0.21 | 34.4 | Cl 52%, Ca 37% |
| 113.5 | A | 0.0423 | 0.0635 | 2.35 | 3.06 | 0.09 | 26.1 | Cl 37%, Ca 33%, S 21% |
| 116.7 | A | 0.162 | 0.284 | 9.28 | 8.75 | 0.10 | 70.9 | Cl 52%, Ca 27% |
| 119.7 | A | 0 | 0.123 | 0.862 | 0.885 | 0.75 | 6.9 | Cl 47%, Ca 25%, S 20% |
| 122.4 | A | 0.0719 | 0.284 | 5.23 | 5.20 | 0.20 | 38.8 | Cl 41%, Ca 35%, S 20% |
| 124.5 | A | 0.0104 | 0.130 | 1.38 | 1.43 | 0.39 | 10.4 | Cl 53%, Ca 34% |
| 125.9 | A | 0.0004 | 0.0523 | 0.383 | 0.352 | 0.69 | 2.5 | Cl 53%, Ca 29% |
| 129.2 | A | 0.0005 | 0.0416 | 0.315 | 0.430 | 0.66 | 2.9 | Cl 53%, S 25% |
| 129.9 | A | 0.0052 | 0.0468 | 0.562 | 0.752 | 0.33 | 5.0 | Cl 55%, Ca 22%, S 17% |
| 130.8 | A | 0.0075 | 0.0691 | 0.820 | 0.745 | 0.34 | 4.9 | Cl 44%, Ca 31%, S 16% |
| 133.7 | A | 0.0482 | 0.0570 | 2.57 | 2.25 | 0.07 | 14.4 | Cl 42%, Ca 28%, S 22% |
| 135.0 | A | 0.0169 | 0.136 | 1.72 | 2.21 | 0.31 | 13.9 | Cl 45%, S 24%, Ca 23% |
| 135.6 | A | 0.0040 | 0.0340 | 0.420 | 0.673 | 0.32 | 4.2 | Cl 38%, Ca 28%, S 27% |
| 136.4 | A | 0.0176 | 0.111 | 1.57 | 1.24 | 0.27 | 7.6 | Cl 41%, Ca 26%, S 21% |
| 138.4 | A | 0.0080 | 0.265 | 2.22 | 2.35 | 0.56 | 14.1 | S 36%, Cl 27%, Ca 24% |
| 142.9 | A | 0.0734 | 0.0669 | 3.77 | 2.91 | 0.06 | 16.6 | S 31%, Cl 29%, Ca 24% |
| 143.3 | A | 0.0393 | 0.0522 | 2.13 | 2.31 | 0.08 | 13.1 | Cl 37%, S 31%, Ca 22% |
| 147.5 | A | 0.0112 | 0.0673 | 0.973 | 1.08 | 0.26 | 5.8 | Ca 38%, Cl 28%, S 27% |
| 148.4 | A | 0.0083 | 0.129 | 1.28 | 1.13 | 0.43 | 6.0 | S 35%, Cl 26%, Ca 24% |
| 151.8 | A | 0.0104 | 0.155 | 1.55 | 1.56 | 0.43 | 8.0 | Ca 34%, Cl 29%, S 25% |
| 152.7 | A | 0.244 | 0.0129 | 11.1 | 11.1 | 0.00 | 56.5 | Cl 46%, Ca 25%, S 22% |
| 156.9 | A | 0.0365 | 0.188 | 2.96 | 2.86 | 0.24 | 13.9 | S 36%, Ca 31%, Cl 24% |
| 157.7 | A | 0.0242 | 0.0685 | 1.57 | 1.53 | 0.15 | 7.3 | S 38%, Cl 28%, Ca 19% |
| 160.8 | A | 0.0122 | 0.308 | 2.71 | 2.90 | 0.52 | 13.5 | S 33%, Cl 24%, Ca 22% |
| 162.5 | A | 0.0034 | 0.117 | 0.970 | 1.06 | 0.57 | 4.8 | S 27%, Ca 24%, Al 21% |
| 163.9 | A | 0.0040 | 0.122 | 1.03 | 1.33 | 0.55 | 6.0 | S 32%, Cl 29%, Ca 28% |
| 165.8 | A | 0.0423 | 0.169 | 3.08 | 2.80 | 0.20 | 12.4 | S 43%, Cl 26%, Ca 19% |
| 167.1 | A | 0.0181 | 0.155 | 1.90 | 1.77 | 0.32 | 7.7 | Cl 44%, Ca 18%, Al 15% |
| 168.2 | A | 0.0012 | 0.0240 | 0.224 | 0.759 | 0.48 | 3.3 | Cl 49%, Ca 27%, S 16% |
| 170.8 | A | 0.0837 | 0.141 | 4.75 | 4.26 | 0.10 | 17.9 | Cl 29%, Ca 21%, Al 20% |
| 172.6 | A | 0.0106 | 0.369 | 3.06 | 3.16 | 0.57 | 13.0 | S 32%, Ca 24%, Al 21% |
| 174.5 | A | 0.0282 | 0.197 | 2.65 | 2.92 | 0.29 | 11.8 | Cl 28%, Ca 22%, S 21% |
| 176.8 | A | 0.0908 | 0.441 | 7.17 | 7.18 | 0.23 | 28.5 | Cl 31%, S 26%, Ca 16% |
| 178.9 | A | 0.111 | 0.128 | 5.91 | 6.19 | 0.07 | 24.0 | Cl 30%, S 29%, Ca 26% |
| 180.7 | A | 0.0489 | 0.366 | 4.76 | 4.33 | 0.30 | 16.6 | Cl 30%, S 29%, Ca 23% |
| 183.2 | A | 0.0001 | 0.619 | 4.34 | 4.06 | 0.75 | 15.1 | Cl 43%, Ca 30%, S 19% |
| 186.3 | A | 0.0201 | 0.0524 | 1.27 | 1.80 | 0.14 | 6.5 | S 41%, Ca 25%, Cl 16% |
| 187.5 | A | 0.0672 | 0.0286 | 3.23 | 2.67 | 0.03 | 9.6 | S 31%, Ca 28%, Cl 23% |
| 188.6 | A | 0.0048 | 0.256 | 2.01 | 1.95 | 0.62 | 7.0 | Cl 26%, S 26%, Al 21% |
| 190.8 | A | 0.0038 | 0.0516 | 0.533 | 0.827 | 0.41 | 2.9 | S 29%, Ca 25%, Cl 19% |
| 191.5 | A | 0.0199 | 0.242 | 2.59 | 2.39 | 0.39 | 8.3 | S 31%, Ca 29%, Cl 20% |
| 193.8 | A | 0.0107 | 0.0797 | 1.04 | 1.15 | 0.30 | 3.9 | Ca 36%, Cl 26%, S 22% |
| 196.3 | A | 0.0545 | 0.269 | 4.34 | 5.13 | 0.23 | 17.1 | Cl 34%, S 27%, Ca 27% |
| 198.0 | A | 0.0359 | 0.292 | 3.66 | 2.86 | 0.31 | 9.4 | Cl 33%, S 31%, Ca 18% |
| 199.7 | A | 0.0365 | 0.182 | 2.92 | 2.64 | 0.23 | 8.5 | S 39%, Cl 33%, Ca 17% |
| 202.0 | A | 0.0392 | 0.0439 | 2.07 | 2.26 | 0.07 | 7.2 | S 46%, Cl 26%, Ca 17% |
| 203.2 | A | 0.0334 | 0.367 | 4.07 | 3.98 | 0.37 | 12.5 | Cl 34%, S 26%, Ca 25% |
| 204.0 | A | 0.0009 | 0.134 | 0.978 | 0.910 | 0.70 | 2.8 | Cl 25%, S 25%, Al 21% |
| 206.3 | A | 0.0308 | 0.255 | 3.17 | 3.01 | 0.32 | 9.2 | Ca 26%, S 24%, Cl 22% |
| 208.9 | A | 0.0108 | 0.113 | 1.28 | 1.57 | 0.36 | 4.7 | S 36%, Ca 31%, Cl 16% |
| 210.3 | A | 0.0387 | 0.0687 | 2.22 | 1.93 | 0.10 | 5.7 | Cl 33%, Ca 26%, S 17% |
| 211.0 | A | 0.0058 | 0.262 | 2.10 | 2.18 | 0.60 | 6.5 | S 30%, Al 25%, Ca 20% |
| 213.5 | A | 0.0067 | 0.108 | 1.06 | 1.02 | 0.44 | 2.9 | Al 43%, O 23%, S 17% |
| 216.4 | A | 0.0030 | 0.378 | 2.78 | 2.83 | 0.69 | 8.0 | S 32%, Cl 28%, Ca 26% |
| 218.6 | A | 0.0005 | 0.207 | 1.47 | 1.68 | 0.73 | 4.7 | Ca 32%, Cl 27%, S 26% |
| 221.7 | A | 0.0046 | 0.703 | 5.13 | 4.75 | 0.70 | 13.0 | Ca 34%, Cl 30%, S 23% |
| 228.6 | A | 0.0008 | 0.277 | 1.98 | 2.06 | 0.73 | 5.4 | Ca 34%, S 27%, Cl 25% |
| 230.5 | A | 0 | 0.118 | 0.826 | 1.12 | 0.75 | 2.9 | Ca 33%, S 30%, Cl 24% |
| 233.0 | A | 0.0015 | 0.127 | 0.958 | 1.37 | 0.66 | 3.5 | Ca 40%, S 21%, Cl 17% |
| 233.4 | A | 0.0076 | 0.282 | 2.32 | 1.73 | 0.57 | 4.3 | Ca 41%, Cl 24%, S 22% |
| 235.9 | A | 0.0009 | 0.0895 | 0.665 | 0.895 | 0.68 | 2.2 | Ca 34%, Al 21%, Cl 17% |
| 237.7 | A | 0.0011 | 0.206 | 1.49 | 1.37 | 0.71 | 3.4 | Ca 31%, S 28%, Cl 20% |
| 238.9 | A | 0.0280 | 0.395 | 4.03 | 2.94 | 0.42 | 7.1 | Ca 42%, S 26%, Cl 25% |
| 239.6 | A | 0.0105 | 0.0896 | 1.10 | 1.46 | 0.32 | 3.5 | S 37%, Ca 31% |
| 243.3 | A | 0.0003 | 0.0103 | 0.0849 | 1.01 | 0.57 | 2.4 | Cl 40%, Ca 38% |
| 246.0 | A | 0.0030 | 0.272 | 2.04 | 1.75 | 0.67 | 4.1 | Ca 50%, Cl 20% |
| 248.0 | A | 0.0318 | 0.0454 | 1.75 | 2.70 | 0.08 | 6.2 | Ca 32%, S 25%, Cl 23% |
| 250.7 | A | 0.198 | 0.322 | 11.2 | 8.10 | 0.09 | 18.2 | Ca 34%, S 22%, Cl 20% |
| 253.1 | A | 0.0570 | 0.0763 | 3.10 | 3.05 | 0.08 | 6.8 | S 37%, Ca 30%, Cl 19% |
| 254.1 | A | 0.0027 | 0.0439 | 0.430 | 1.75 | 0.44 | 3.9 | Ca 49%, Cl 23%, S 15% |
| 256.0 | A | 0.0144 | 0.366 | 3.21 | 2.96 | 0.52 | 6.4 | Ca 35%, S 30%, Cl 23% |
| 257.5 | A | 0.0009 | 0.385 | 2.73 | 2.69 | 0.73 | 5.8 | S 29%, Ca 28%, Cl 27% |
| 259.3 | A | 0.0005 | 0.262 | 1.86 | 1.68 | 0.73 | 3.6 | Ca 41%, S 27% |
| 260.7 | A | 0.0154 | 0.659 | 5.30 | 4.99 | 0.59 | 10.5 | Ca 46%, Cl 25%, S 20% |
| 262.9 | A | 0.0119 | 0.0396 | 0.811 | 1.25 | 0.17 | 2.6 | Ca 35%, S 29% |
| 263.6 | A | 0.0229 | 0.137 | 1.99 | 1.53 | 0.26 | 3.2 | S 32%, Ca 28%, O 17% |
| 265.6 | A | 0.0063 | 0.0743 | 0.805 | 1.15 | 0.38 | 2.4 | Al 32%, Ca 24%, O 23% |
| 269.0 | A | 0.0124 | 0.0846 | 1.15 | 1.25 | 0.28 | 2.5 | Ca 36%, O 24%, S 17% |
| 269.9 | A | 0.0010 | 0.172 | 1.25 | 1.32 | 0.70 | 2.6 | S 36%, Ca 28%, O 18% |
| 271.1 | A | 0.0001 | 0.218 | 1.53 | 1.54 | 0.75 | 3.1 | Ca 46%, S 19% |
| 273.4 | A | 0.0470 | 0.248 | 3.85 | 2.77 | 0.24 | 5.4 | Ca 31%, Cl 26%, S 24% |
| 276.7 | A | 0.0015 | 0.0824 | 0.643 | 1.42 | 0.62 | 2.7 | Ca 44%, S 22%, Cl 16% |
| 278.5 | A | 0.0049 | 0.142 | 1.21 | 1.41 | 0.54 | 2.7 | O 33%, Ca 21%, Al 17% |
| 285.2 | A | 0.0022 | 0.0874 | 0.712 | 2.27 | 0.58 | 4.2 | S 31%, O 26%, Ca 24% |
| 289.4 | A | 0.0194 | 0.555 | 4.76 | 3.56 | 0.54 | 6.4 | S 33%, Ca 33%, Al 19% |
| 290.6 | A | 0.0067 | 0.154 | 1.38 | 2.06 | 0.50 | 3.7 | S 33%, Ca 29%, O 16% |
| 295.9 | A | 0.0001 | 0.356 | 2.50 | 3.54 | 0.75 | 6.2 | Al 62%, O 23% |
| 298.8 | A | 0.0030 | 0.217 | 1.66 | 4.06 | 0.65 | 7.0 | Al 51%, O 20% |
| 299.4 | A | 0.249 | 1.00 | 18.2 | 8.47 | 0.20 | 14.5 | Ca 30%, Al 22%, O 19% |
| 310.2 | A | 0.0110 | 0.270 | 2.38 | 3.41 | 0.51 | 5.5 | Ca 31%, S 29%, O 27% |
| 318.7 | A | 0.154 | 0.753 | 12.2 | 10.5 | 0.23 | 16.4 | S 31%, Ca 30%, O 27% |
| 319.6 | A | 0.0393 | 0.278 | 3.71 | 6.30 | 0.29 | 9.8 | O 46%, Al 38% |
| 322.6 | A | 0.0333 | 1.71 | 13.5 | 11.5 | 0.62 | 17.6 | Al 34%, O 31%, S 24% |
| 326.1 | A | 0.0041 | 0.117 | 1.00 | 2.40 | 0.54 | 3.6 | O 60%, S 22% |
| 330.4 | A | 0.0556 | 0.826 | 8.28 | 6.04 | 0.43 | 8.9 | O 52%, S 24%, Al 15% |
| 331.0 | A | 0.0013 | 0.111 | 0.837 | 2.02 | 0.66 | 3.0 | O 56%, S 20%, Al 15% |
| 340.4 | A | 0.0071 | 0.113 | 1.11 | 1.78 | 0.44 | 2.5 | O 45%, Al 32%, S 18% |
| 345.2 | A | 0.156 | 0.177 | 8.28 | 6.31 | 0.07 | 8.7 | Al 49%, O 39% |
| 347.1 | A | 0.285 | 0.183 | 14.1 | 10.9 | 0.04 | 14.9 | Al 35%, O 30%, S 26% |
| 349.1 | A | 0.0107 | 0.180 | 1.74 | 5.36 | 0.45 | 7.3 | O 43%, Al 39% |
| 365.9 | A | 0 | 0.269 | 1.89 | 1.88 | 0.75 | 2.4 | O 51%, S 25%, Al 20% |
| 369.0 | A | 0.0304 | 0.142 | 2.36 | 2.53 | 0.22 | 3.2 | O 45%, Al 27%, S 24% |
| 372.4 | A | 0.0029 | 0.0990 | 0.826 | 1.19 | 0.56 | 1.5 | O 40%, S 31%, Al 24% |
| 380.4 | A | 0.0021 | 0.0369 | 0.351 | 0.276 | 0.46 | 0.3 | O 41%, Al 30%, S 28% |
| 412.2 | A | 0.0003 | 0.467 | 3.29 | 3.23 | 0.74 | 3.5 | O 45%, S 31%, Al 21% |
| 424.7 | A | 0.0214 | 0.111 | 1.74 | 1.77 | 0.24 | 1.8 | Al 49%, S 31%, O 19% |
| 431.1 | A | 0.0094 | 0.228 | 2.02 | 2.01 | 0.51 | 2.0 | Al 51%, S 31%, O 18% |
| 436.9 | A | 0.0170 | 0.284 | 2.75 | 2.74 | 0.45 | 2.7 | Al 61%, S 24% |
| 441.4 | A | 0.0017 | 0.489 | 3.50 | 3.49 | 0.72 | 3.4 | Al 53%, S 28%, O 19% |
| 451.1 | A | 0.0090 | 0.375 | 3.03 | 3.07 | 0.59 | 2.9 | Al 45%, S 31%, O 24% |
| 466.8 | A | 0.0004 | 0.249 | 1.76 | 1.84 | 0.74 | 1.7 | Al 51%, O 29%, S 20% |
| 467.9 | A | 0.0033 | 0.188 | 1.46 | 1.34 | 0.63 | 1.2 | Al 55%, S 30% |
| 489.7 | A | 0.181 | 0.724 | 13.2 | 13.1 | 0.20 | 11.1 | Al 56%, S 28%, O 16% |
| 501.7 | A | 0.0125 | 0.193 | 1.91 | 1.69 | 0.43 | 1.4 | Al 58%, S 33% |
| 518.8 | A | 0 | 1.11 | 7.80 | 7.81 | 0.75 | 6.1 | Al 72%, S 24% |
| 545.9 | A | 0.0017 | 0.0519 | 0.438 | 0.434 | 0.55 | 0.3 | Al 76% |
| 549.7 | A | 0.0904 | 0.361 | 6.59 | 6.63 | 0.20 | 4.8 | Al 76%, S 17% |
| 553.6 | A | 0.0090 | 0.274 | 2.32 | 2.27 | 0.55 | 1.6 | Al 82% |
| 555.0 | A | 0 | 0.0368 | 0.258 | 0.568 | 0.75 | 0.4 | Al 77% |
| 559.7 | A | 0.0011 | 0.617 | 4.37 | 4.38 | 0.74 | 3.1 | Al 82% |
| 565.8 | A | 0.0413 | 0.491 | 5.30 | 5.02 | 0.39 | 3.5 | Al 78% |
| 567.3 | A | 0.0028 | 0.166 | 1.29 | 1.23 | 0.63 | 0.9 | Al 69%, S 23% |
| 573.1 | A | 0.0537 | 0.105 | 3.15 | 3.20 | 0.11 | 2.2 | Al 77% |
| 581.1 | A | 0.922 | 0.768 | 46.9 | 46.4 | 0.05 | 31.2 | Al 73%, S 18% |
| 597.3 | A | 0.0087 | 0.0439 | 0.699 | 1.06 | 0.23 | 0.7 | Al 73%, S 18% |
| 607.5 | A | 3.32 | 0.762 | 155 | 158 | 0.01 | 100.0 | Al 66%, S 25% |
| 646.5 | A | 0.186 | 1.18 | 16.6 | 9.60 | 0.27 | 5.6 | O 69%, Al 30%; stretches Al–O |
| 652.9 | A | 0.0089 | 1.08 | 7.94 | 7.21 | 0.69 | 4.2 | O 74%, Al 25%; stretches Al–O |
| 655.2 | A | 0.128 | 0.914 | 12.1 | 8.81 | 0.29 | 5.1 | O 70%, Al 29%; stretches Al–O |
| 668.6 | A | 0.0405 | 0.704 | 6.75 | 6.16 | 0.46 | 3.5 | O 75%, Al 24%; stretches Al–O |
| 672.5 | A | 0.0012 | 1.11 | 7.80 | 7.46 | 0.74 | 4.2 | O 74%, Al 26%; stretches Al–O |
| 675.9 | A | 0.0368 | 0.142 | 2.65 | 3.04 | 0.19 | 1.7 | O 73%, Al 26%; stretches Al–O |
| 678.6 | A | 0.0035 | 0.245 | 1.87 | 2.47 | 0.65 | 1.4 | O 74%, Al 25%; stretches Al–O |
| 688.3 | A | 0.117 | 0.624 | 9.65 | 5.35 | 0.24 | 2.9 | O 74%, Al 25%; stretches Al–O |
| 692.4 | A | 0.0033 | 0.456 | 3.34 | 3.41 | 0.69 | 1.8 | O 76%, Al 23%; stretches Al–O |
| 696.8 | A | 0.0012 | 0.591 | 4.19 | 4.47 | 0.73 | 2.4 | O 73%, Al 26%; stretches Al–O |
| 701.8 | A | 0.0696 | 0.839 | 9.01 | 5.97 | 0.39 | 3.1 | O 72%, Al 27%; stretches Al–O |
| 704.8 | A | 0.0132 | 0.345 | 3.01 | 5.03 | 0.52 | 2.6 | O 77%, Al 23%; stretches Al–O |
| 719.0 | A | 0.0007 | 0.426 | 3.01 | 5.33 | 0.74 | 2.7 | O 77%, Al 23%; stretches Al–O |
| 730.3 | A | 0.0002 | 0.244 | 1.72 | 3.01 | 0.74 | 1.5 | O 82%, Al 18%; stretches Al–O |
| 734.3 | A | 0.0093 | 0.426 | 3.40 | 3.78 | 0.60 | 1.9 | O 80%, Al 20%; stretches Al–O |
| 734.7 | A | 0.0001 | 0.335 | 2.35 | 2.51 | 0.75 | 1.2 | O 81%, Al 19%; stretches Al–O |
| 748.0 | A | 0.0001 | 0.0517 | 0.368 | 0.424 | 0.73 | 0.2 | O 78%, Al 21%; stretches Al–O |
| 755.6 | A | 0.0372 | 0.246 | 3.39 | 4.25 | 0.28 | 2.0 | O 80%, Al 19%; stretches Al–O |
| 761.0 | A | 0.0166 | 0.358 | 3.25 | 3.36 | 0.49 | 1.6 | O 75%, Al 25%; stretches Al–O |
| 768.6 | A | 0.0006 | 0.249 | 1.77 | 2.78 | 0.73 | 1.3 | O 73%, Al 26%; stretches Al–O |
| 773.3 | A | 0.0533 | 0.711 | 7.38 | 5.86 | 0.41 | 2.7 | O 76%, Al 23%; stretches Al–O |
| 784.3 | A | 0.0242 | 0.559 | 5.00 | 4.50 | 0.50 | 2.1 | O 69%, Al 30%; stretches Al–O |
| 793.1 | A | 0.0115 | 0.294 | 2.58 | 2.64 | 0.52 | 1.2 | O 69%, Al 30%; stretches Al–O |
| 800.5 | A | 0.0016 | 0.684 | 4.86 | 3.45 | 0.73 | 1.5 | O 75%, Al 25%; stretches Al–O |

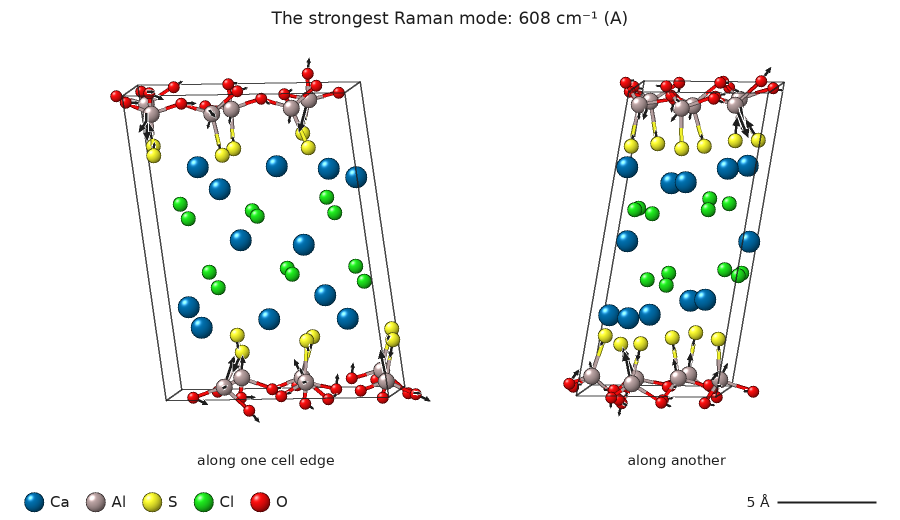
The strongest Raman mode of polymorph S2 of CaAlSClO, at 608 cm⁻¹ (A). Its kinetic energy and motion: Al 66%, S 25%. The arrows give the atoms' displacements, much enlarged and seen along two edges of the cell. Those under 15% of the largest are left out.

With each line a Lorentzian of 6 cm⁻¹, an assumed width, the spectrum's peaks are as follows, in % of the tallest.

| cm⁻¹ | Height |
| --- | --- |
| 41 | 48.5 |
| 49 | 44.9 |
| 62 | 40.4 |
| 72 | 46.9 |
| 81 | 69.2 |
| 88 | 58.0 |
| 94 | 80.0 |
| 102 | 100.0 |
| 108 | 86.4 |
| 114 | 86.7 |
| 116 | 87.7 |
| 135 | 43.0 |
| 143 | 38.5 |
| 153 | 59.4 |
| 167 | 36.5 |
| 178 | 54.4 |
| 197 | 32.8 |
| 202 | 30.4 |
| 217 | 17.4 |
| 221 | 17.3 |
| 234 | 14.3 |
| 238 | 16.3 |
| 251 | 25.0 |
| 270 | 11.8 |
| 290 | 11.5 |
| 299 | 19.0 |
| 311 | 8.7 |
| 320 | 25.5 |
| 330 | 13.0 |
| 347 | 19.3 |
| 368 | 4.3 |
| 412 | 2.8 |
| 425 | 2.1 |
| 432 | 2.6 |
| 438 | 3.3 |
| 441 | 3.5 |
| 451 | 2.6 |
| 467 | 2.4 |
| 490 | 7.9 |
| 502 | 1.8 |
| 519 | 4.6 |
| 550 | 4.7 |
| 560 | 4.1 |
| 566 | 5.0 |
| 581 | 22.6 |
| 608 | 68.4 |
| 647 | 5.4 |
| 654 | 6.6 |
| 672 | 5.0 |
| 689 | 3.3 |
| 692 | 3.2 |
| 697 | 3.4 |
| 702 | 4.0 |
| 719 | 2.4 |
| 734 | 2.8 |
| 756 | 2.0 |
| 761 | 1.8 |
| 773 | 2.5 |
| 784 | 1.8 |
| 793 | 1.3 |
| 800 | 1.3 |

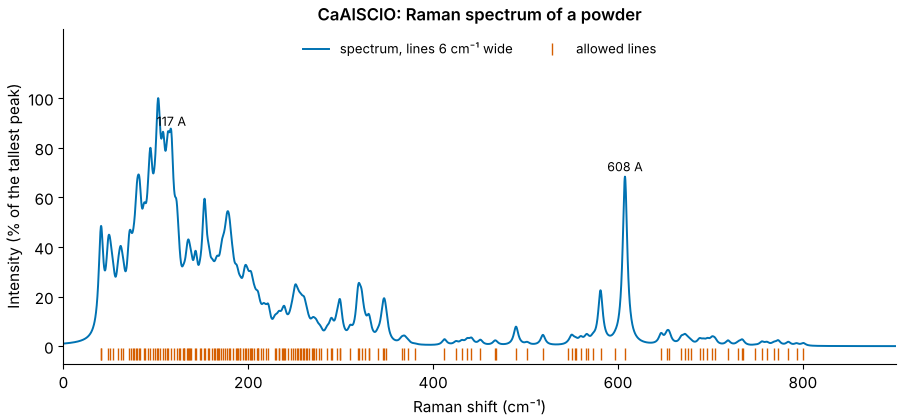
The Stokes Raman spectrum of a powder of polymorph S2 of CaAlSClO, for a laser at 532 nm and 300 K, with resonance left out, with an assumed width of 6 cm⁻¹. The ticks mark every real line that symmetry allows.

### Error bars

The program's bound of 0.502 Å² is 5% of the largest slope, 9.74 Å². An area goes as a slope's square, so the strongest lines' areas are within about 11%, and weak lines' less well.

The error bars are numerical, and rounded up. They leave out the functional's own error, which is usually the larger, and all effects of temperature.

```
Our DFT code, r²SCAN, the Raman tensors by third-order perturbation theory: 60 atoms (P1 at rest), 3×2×1 k-points, 500 eV, 7.7 min on one NVIDIA GB200 GPU
```

### Limits

The polarisability is the static one. Widths are assumed, and overtones and longitudinal lines are left out.
